# Simulated properties of KRb4Mg9Au4H27, polymorph F1 (part 2 of 4)

The nominal charges in KRb4Mg9Au4H27 are K +1, Rb +1, Mg +2, Au +1 and H -1. A structure search gave the polymorphs and their orderings their names. “The learned potential” is the interatomic potential of that search. PET-MAD and PET-OMat are open learned potentials, and are named wherever they're used. Our DFT code, like VASP, is a plane-wave DFT code. These logs supplement a report on the compound, whose other calculations supply the inputs that aren't derived here.

F1-1, one ordering of polymorph F1, as relaxed in r²SCAN+rVV10 with no U, in fractional coordinates:
P1; a 8.734, b 9.422, c 9.596, α 105.7, β 117.1, γ 92.3
K 0.926 0.115 0.431
Rb 0.464 0.135 0.542
Rb 0.293 0.299 0.179
Rb 0.134 0.483 0.825
Rb 0.775 0.326 0.126
Mg 0.546 0.887 0.017
Mg 0.879 0.882 0.015
Mg 0.214 0.885 0.017
Mg 0.813 0.725 0.229
Mg 0.152 0.733 0.239
Mg 0.486 0.729 0.239
Mg 0.183 0.784 0.617
Mg 0.499 0.720 0.620
Mg 0.841 0.791 0.625
H 0.699 0.738 0.004
H 0.451 0.482 0.545
H 0.745 0.022 0.067
H 0.039 0.738 0.008
H 0.821 0.587 0.647
H 0.061 0.016 0.034
H 0.372 0.742 0.010
H 0.158 0.285 0.408
H 0.398 0.022 0.047
H 0.967 0.599 0.209
H 0.952 0.302 0.931
H 0.995 0.880 0.250
H 0.289 0.595 0.192
H 0.644 0.258 0.359
H 0.334 0.882 0.252
H 0.626 0.590 0.201
H 0.404 0.303 0.941
H 0.665 0.877 0.253
H 0.434 0.838 0.779
H 0.083 0.550 0.537
H 0.292 0.800 0.480
H 0.741 0.816 0.774
H 0.828 0.997 0.614
H 0.590 0.754 0.475
H 0.089 0.804 0.772
H 0.171 0.998 0.628
H 0.932 0.777 0.473
Au 0.728 0.425 0.497
Au 0.247 0.480 0.520
Au 0.289 0.146 0.794
Au 0.900 0.144 0.783
K has 7 H at 2.65–2.95 Å; Rb has 6 to 8 H at 2.70–3.34 Å (uncounted ones from 3.33); Mg has 5 or 6 H at 1.87–2.13 Å; Au has 2 or 3 H at 1.63–1.79 Å.
By those neighbours, no two K share an anion; the Rb polyhedra share corners, edges and faces with one another and form chains; the Mg polyhedra share corners and edges with one another and form sheets; no two Au share an anion. All the bonds between cations and anions together form a three-dimensional network.

F1-2, an ordering of polymorph F1, as relaxed in r²SCAN+rVV10 with no U, in fractional coordinates:
P1; a 8.742, b 9.411, c 9.605, α 72.4, β 63.0, γ 88.3
K 0.890 0.295 0.826
Rb 0.078 0.133 0.458
Rb 0.508 0.127 0.566
Rb 0.695 0.483 0.178
Rb 0.353 0.326 0.879
Mg 0.470 0.883 0.985
Mg 0.136 0.880 0.986
Mg 0.804 0.883 0.982
Mg 0.415 0.726 0.769
Mg 0.085 0.729 0.761
Mg 0.750 0.724 0.762
Mg 0.434 0.783 0.382
Mg 0.116 0.718 0.382
Mg 0.784 0.792 0.374
H 0.303 0.736 0.997
H 0.083 0.483 0.465
H 0.321 0.020 0.939
H 0.968 0.736 0.992
H 0.820 0.587 0.358
H 0.974 0.016 0.966
H 0.637 0.738 0.991
H 0.226 0.286 0.609
H 0.650 0.020 0.954
H 0.241 0.597 0.790
H 0.981 0.303 0.056
H 0.252 0.877 0.752
H 0.900 0.589 0.807
H 0.731 0.267 0.654
H 0.917 0.877 0.749
H 0.571 0.590 0.795
H 0.560 0.306 0.044
H 0.588 0.874 0.750
H 0.344 0.833 0.222
H 0.449 0.546 0.466
H 0.188 0.800 0.520
H 0.032 0.814 0.226
H 0.796 0.000 0.376
H 0.883 0.758 0.525
H 0.682 0.801 0.228
H 0.453 0.001 0.362
H 0.540 0.782 0.525
Au 0.777 0.431 0.512
Au 0.263 0.479 0.488
Au 0.515 0.148 0.193
Au 0.888 0.145 0.205
K has 8 H at 2.66–3.02 Å; Rb has 6 to 8 H at 2.72–3.32 Å (uncounted ones from 3.36); Mg has 5 or 6 H at 1.87–2.15 Å; Au has 2 or 3 H at 1.63–1.78 Å.
By those neighbours, no two K share an anion; the Rb polyhedra share corners and edges with one another and form chains; the Mg polyhedra share corners and edges with one another and form sheets; no two Au share an anion. All the bonds between cations and anions together form a three-dimensional network.

F1-3, an ordering of polymorph F1, as relaxed in r²SCAN+rVV10 with no U, in fractional coordinates:
P1; a 8.738, b 9.342, c 9.597, α 105.1, β 116.9, γ 92.1
K 0.126 0.493 0.830
Rb 0.463 0.129 0.539
Rb 0.286 0.297 0.177
Rb 0.924 0.124 0.428
Rb 0.755 0.323 0.107
Mg 0.545 0.881 0.013
Mg 0.877 0.877 0.013
Mg 0.214 0.883 0.016
Mg 0.815 0.723 0.232
Mg 0.152 0.728 0.239
Mg 0.486 0.724 0.237
Mg 0.185 0.781 0.620
Mg 0.502 0.719 0.622
Mg 0.842 0.792 0.627
H 0.700 0.732 0.004
H 0.453 0.485 0.546
H 0.741 0.018 0.059
H 0.040 0.734 0.007
H 0.831 0.589 0.655
H 0.059 0.013 0.033
H 0.369 0.736 0.007
H 0.172 0.286 0.408
H 0.399 0.020 0.046
H 0.969 0.594 0.214
H 0.955 0.313 0.928
H 0.994 0.874 0.246
H 0.289 0.591 0.191
H 0.632 0.272 0.356
H 0.333 0.878 0.249
H 0.632 0.587 0.207
H 0.383 0.321 0.935
H 0.661 0.871 0.248
H 0.435 0.837 0.778
H 0.084 0.542 0.546
H 0.291 0.797 0.480
H 0.742 0.814 0.774
H 0.827 0.001 0.622
H 0.592 0.755 0.476
H 0.090 0.804 0.773
H 0.185 0.002 0.639
H 0.935 0.780 0.475
Au 0.726 0.433 0.500
Au 0.251 0.480 0.526
Au 0.284 0.158 0.796
Au 0.901 0.152 0.786
K has 8 H at 2.63–3.09 Å; Rb has 6 to 8 H at 2.71–3.32 Å (uncounted ones from 3.36); Mg has 5 or 6 H at 1.88–2.18 Å; Au has 2 or 3 H at 1.62–1.78 Å.
By those neighbours, no two K share an anion; the Rb polyhedra share corners, edges and faces with one another and form chains; the Mg polyhedra share corners and edges with one another and form sheets; no two Au share an anion. All the bonds between cations and anions together form a three-dimensional network.

A calculation below may use another cell or other axes, or relax the structure again.

## The vibrations under pressure: polymorph F1 of KRb4Mg9Au4H27

### Ordering F1-1 (P1)

It stands for 59% of the polymorph at 300 K. Its modes are its own, so what follows isn't averaged with other orderings.

The modes are from r²SCAN+rVV10, in our DFT code.

Pressure shortens bonds and usually raises their frequencies, and a mode that falls instead may point to a coming distortion. The elastic constants and the atoms' shifts under strain, from strained cells, gave the cell and the atoms for a small pressure of each sign. Each of those cells then had its force constants calculated as the relaxed one had, by displacements of 0.015 Å in r²SCAN+rVV10, in our DFT code.

### The squeezed cell

Its vectors, as rows in Å, are:

```
 8.7164  -0.0064  -0.0003
-0.3783   9.3477   0.0022
-4.3539  -2.7515   8.0634
```

It returned this stress in GPa, positive in tension:

```
-0.2782   0.0004   0.0000
 0.0004  -0.2776   0.0004
 0.0000   0.0004  -0.2759
```

So its pressure is +0.2782 GPa from the relaxed cell's -0.0009, at a volume -1.20% from it. The largest force left on an atom is 2.7 meV/Å. Its displaced cells returned these forces in eV/Å, with the shifts in Å:

```
at rest
H1 -0.00008 0.00005 0.00010
H2 -0.00038 -0.00035 -0.00083
H3 0.00025 -0.00028 0.00016
H4 0.00012 0.00024 0.00018
H5 0.00034 -0.00142 -0.00222
H6 -0.00024 -0.00025 -0.00047
H7 0.00003 0.00006 0.00022
H8 0.00064 0.00113 0.00000
H9 0.00022 -0.00023 0.00013
H10 0.00020 0.00025 0.00017
H11 -0.00003 -0.00065 -0.00064
H12 0.00012 -0.00020 -0.00025
H13 -0.00007 0.00026 0.00023
H14 -0.00022 0.00133 0.00138
H15 -0.00006 0.00018 -0.00012
H16 0.00001 0.00043 0.00023
H17 -0.00016 -0.00045 -0.00078
H18 -0.00026 0.00005 -0.00001
H19 0.00004 0.00040 -0.00003
H20 0.00101 -0.00087 -0.00061
H21 -0.00030 -0.00038 -0.00004
H22 0.00007 0.00067 -0.00027
H23 -0.00025 0.00033 0.00101
H24 -0.00006 0.00023 0.00025
H25 -0.00020 -0.00014 0.00023
H26 -0.00007 0.00035 0.00051
H27 -0.00013 0.00009 -0.00020
Mg1 -0.00001 -0.00027 -0.00013
Mg2 -0.00013 -0.00016 0.00070
Mg3 0.00015 -0.00011 0.00023
Mg4 0.00020 -0.00021 -0.00037
Mg5 -0.00022 0.00005 -0.00013
Mg6 -0.00003 -0.00057 -0.00053
Mg7 0.00043 -0.00006 0.00001
Mg8 -0.00060 -0.00054 0.00012
Mg9 -0.00014 -0.00018 0.00005
K1 -0.00033 -0.00060 0.00030
Rb1 0.00016 0.00007 -0.00020
Rb2 0.00017 0.00025 0.00016
Rb3 -0.00012 0.00080 0.00026
Rb4 -0.00013 0.00086 0.00011
Au1 0.00025 0.00038 0.00113
Au2 -0.00055 0.00003 0.00015
Au3 0.00024 0.00002 0.00006
Au4 0.00013 -0.00060 -0.00024

H1 moved by 0.01500 -0.00001 0.00000
H1 -0.05770 -0.00224 0.00072
H2 -0.00051 -0.00045 -0.00086
H3 -0.00287 -0.00035 0.00020
H4 0.00481 0.00067 0.00109
H5 0.00031 -0.00162 -0.00242
H6 0.00063 0.00081 -0.00056
H7 0.00509 -0.00031 -0.00082
H8 0.00062 0.00149 0.00014
H9 0.00109 -0.00128 0.00014
H10 0.00090 -0.00103 0.00219
H11 -0.00001 -0.00076 -0.00075
H12 0.00396 0.00088 0.00666
H13 0.00113 0.00027 0.00017
H14 -0.00027 0.00115 0.00117
H15 0.00277 0.00008 -0.00006
H16 0.00059 0.00185 -0.00169
H17 -0.00016 -0.00037 -0.00068
H18 0.00348 -0.00062 -0.00674
H19 0.00102 -0.00185 0.00378
H20 0.00104 -0.00100 -0.00051
H21 0.00071 -0.00081 0.00162
H22 0.00124 0.00326 -0.00464
H23 -0.00011 0.00043 0.00067
H24 0.00080 0.00062 -0.00145
H25 0.00095 -0.00016 0.00026
H26 0.00008 0.00030 0.00076
H27 -0.00110 0.00011 -0.00021
Mg1 0.01436 -0.00626 -0.00203
Mg2 0.01663 0.00756 0.00302
Mg3 -0.00385 -0.00006 0.00013
Mg4 0.01131 -0.00018 -0.00074
Mg5 -0.00328 0.00145 -0.00196
Mg6 -0.00288 -0.00225 0.00143
Mg7 -0.00057 -0.00004 -0.00145
Mg8 0.00188 -0.00041 -0.00010
Mg9 -0.00152 -0.00041 0.00143
K1 0.00030 -0.00060 0.00025
Rb1 -0.00009 0.00007 -0.00027
Rb2 -0.00011 0.00020 0.00016
Rb3 -0.00118 0.00071 0.00015
Rb4 0.00032 0.00103 0.00009
Au1 0.00035 0.00058 0.00136
Au2 -0.00053 0.00005 0.00053
Au3 0.00021 -0.00002 -0.00013
Au4 0.00016 -0.00047 -0.00006

H1 moved by -0.01500 0.00001 0.00000
H1 0.05745 0.00032 -0.00051
H2 -0.00025 -0.00026 -0.00081
H3 0.00336 -0.00033 0.00009
H4 -0.00451 -0.00019 -0.00071
H5 0.00036 -0.00122 -0.00202
H6 -0.00113 -0.00130 -0.00039
H7 -0.00512 0.00044 0.00128
H8 0.00066 0.00077 -0.00013
H9 -0.00063 0.00083 0.00012
H10 -0.00052 0.00152 -0.00185
H11 -0.00005 -0.00054 -0.00053
H12 -0.00377 -0.00127 -0.00711
H13 -0.00127 0.00025 0.00029
H14 -0.00017 0.00152 0.00158
H15 -0.00289 0.00029 -0.00016
H16 -0.00055 -0.00099 0.00214
H17 -0.00015 -0.00053 -0.00088
H18 -0.00396 0.00074 0.00676
H19 -0.00093 0.00268 -0.00385
H20 0.00098 -0.00073 -0.00072
H21 -0.00131 0.00004 -0.00170
H22 -0.00112 -0.00191 0.00409
H23 -0.00038 0.00024 0.00135
H24 -0.00093 -0.00017 0.00195
H25 -0.00135 -0.00010 0.00019
H26 -0.00021 0.00040 0.00026
H27 0.00083 0.00007 -0.00018
Mg1 -0.01527 0.00671 0.00181
Mg2 -0.01590 -0.00683 -0.00157
Mg3 0.00415 -0.00020 0.00033
Mg4 -0.01090 -0.00019 -0.00016
Mg5 0.00285 -0.00135 0.00168
Mg6 0.00281 0.00111 -0.00252
Mg7 0.00142 -0.00008 0.00147
Mg8 -0.00308 -0.00067 0.00032
Mg9 0.00124 0.00005 -0.00132
K1 -0.00096 -0.00061 0.00036
Rb1 0.00041 0.00008 -0.00013
Rb2 0.00046 0.00030 0.00017
Rb3 0.00094 0.00091 0.00037
Rb4 -0.00059 0.00069 0.00014
Au1 0.00016 0.00018 0.00089
Au2 -0.00057 0.00002 -0.00023
Au3 0.00027 0.00005 0.00025
Au4 0.00011 -0.00074 -0.00042

H1 moved by -0.00061 0.01499 0.00000
H1 0.00100 -0.05850 0.00864
H2 -0.00033 -0.00042 -0.00055
H3 0.00046 0.01250 0.00390
H4 -0.00052 -0.00098 0.00016
H5 0.00042 -0.00154 -0.00229
H6 0.00088 -0.00063 -0.00057
H7 0.00018 -0.00115 0.00034
H8 0.00084 0.00145 0.00018
H9 -0.00098 -0.00046 0.00005
H10 -0.00302 0.00138 -0.00348
H11 -0.00003 -0.00039 -0.00055
H12 0.00061 -0.00191 0.00084
H13 -0.00013 0.00000 0.00001
H14 -0.00031 0.00158 0.00145
H15 -0.00020 -0.00016 -0.00029
H16 0.00346 0.00178 -0.00338
H17 -0.00013 -0.00021 -0.00067
H18 -0.00104 -0.00169 0.00164
H19 -0.00161 0.00123 -0.00297
H20 0.00103 -0.00071 -0.00071
H21 -0.00062 -0.00066 -0.00128
H22 0.00174 0.00111 -0.00313
H23 -0.00019 0.00040 0.00100
H24 0.00027 0.00006 -0.00106
H25 -0.00026 -0.00038 -0.00006
H26 -0.00011 0.00044 0.00051
H27 -0.00008 -0.00035 -0.00132
Mg1 -0.00504 0.01748 0.00087
Mg2 0.00463 0.01775 0.00154
Mg3 0.00035 0.00129 0.00018
Mg4 -0.00050 0.01020 -0.00541
Mg5 0.00104 0.00206 0.00075
Mg6 -0.00106 0.00161 0.00026
Mg7 0.00153 0.00031 0.00168
Mg8 -0.00067 0.00108 0.00197
Mg9 -0.00127 0.00012 0.00144
K1 -0.00033 -0.00035 -0.00037
Rb1 0.00018 -0.00031 -0.00025
Rb2 0.00008 -0.00043 -0.00006
Rb3 -0.00033 0.00059 -0.00020
Rb4 -0.00004 -0.00211 0.00019
Au1 0.00019 0.00025 0.00118
Au2 -0.00051 -0.00057 0.00004
Au3 0.00026 -0.00009 0.00002
Au4 0.00011 -0.00069 -0.00026

H1 moved by 0.00061 -0.01499 0.00000
H1 -0.00102 0.05738 -0.00882
H2 -0.00043 -0.00029 -0.00112
H3 0.00004 -0.01283 -0.00351
H4 0.00074 0.00145 0.00020
H5 0.00025 -0.00130 -0.00216
H6 -0.00136 0.00012 -0.00037
H7 -0.00010 0.00127 0.00010
H8 0.00044 0.00081 -0.00017
H9 0.00142 -0.00002 0.00022
H10 0.00346 -0.00089 0.00387
H11 -0.00002 -0.00091 -0.00073
H12 -0.00045 0.00149 -0.00142
H13 -0.00001 0.00054 0.00045
H14 -0.00013 0.00108 0.00130
H15 0.00008 0.00053 0.00005
H16 -0.00349 -0.00094 0.00389
H17 -0.00019 -0.00070 -0.00089
H18 0.00059 0.00178 -0.00174
H19 0.00167 -0.00043 0.00292
H20 0.00099 -0.00103 -0.00051
H21 0.00002 -0.00010 0.00119
H22 -0.00159 0.00021 0.00261
H23 -0.00031 0.00026 0.00102
H24 -0.00040 0.00040 0.00156
H25 -0.00015 0.00011 0.00052
H26 -0.00003 0.00026 0.00050
H27 -0.00019 0.00055 0.00092
Mg1 0.00412 -0.01733 -0.00110
Mg2 -0.00414 -0.01756 -0.00013
Mg3 -0.00005 -0.00149 0.00026
Mg4 0.00090 -0.01072 0.00500
Mg5 -0.00147 -0.00202 -0.00101
Mg6 0.00100 -0.00281 -0.00133
Mg7 -0.00068 -0.00044 -0.00166
Mg8 -0.00054 -0.00217 -0.00174
Mg9 0.00098 -0.00049 -0.00134
K1 -0.00033 -0.00084 0.00097
Rb1 0.00015 0.00047 -0.00014
Rb2 0.00027 0.00094 0.00038
Rb3 0.00008 0.00101 0.00071
Rb4 -0.00023 0.00386 0.00002
Au1 0.00032 0.00050 0.00107
Au2 -0.00059 0.00064 0.00026
Au3 0.00022 0.00013 0.00010
Au4 0.00016 -0.00051 -0.00021

H1 moved by -0.00683 -0.00431 0.01264
H1 0.02672 0.02499 -0.04931
H2 -0.00025 -0.00043 -0.00055
H3 0.00165 -0.00341 -0.00271
H4 -0.00253 0.00042 -0.00115
H5 0.00036 -0.00108 -0.00187
H6 -0.00106 -0.00058 -0.00120
H7 -0.00156 0.00065 -0.00030
H8 0.00077 0.00161 0.00008
H9 0.00017 0.00040 -0.00054
H10 0.00236 -0.00053 0.00101
H11 -0.00001 -0.00058 -0.00064
H12 0.00385 0.00132 0.00078
H13 -0.00060 0.00034 0.00037
H14 -0.00017 0.00159 0.00168
H15 -0.00148 0.00016 -0.00032
H16 -0.00286 -0.00181 0.00285
H17 -0.00018 -0.00049 -0.00090
H18 -0.00740 0.00215 0.00742
H19 0.00268 -0.00128 0.00209
H20 0.00110 -0.00093 -0.00053
H21 -0.00012 -0.00082 0.00157
H22 -0.00448 -0.00407 0.00639
H23 -0.00051 0.00012 0.00156
H24 -0.00103 -0.00054 0.00337
H25 -0.00070 -0.00023 0.00061
H26 0.00000 0.00025 0.00066
H27 0.00029 -0.00034 0.00154
Mg1 -0.00653 -0.00247 0.00834
Mg2 -0.00793 -0.00894 0.00761
Mg3 0.00191 -0.00052 0.00101
Mg4 -0.00458 -0.00731 0.02087
Mg5 -0.00114 0.00004 0.00072
Mg6 0.00361 0.00082 -0.00133
Mg7 -0.00098 0.00009 -0.00162
Mg8 -0.00204 0.00028 -0.00617
Mg9 0.00276 0.00010 -0.00305
K1 -0.00061 -0.00126 0.00009
Rb1 0.00023 0.00002 -0.00071
Rb2 0.00041 0.00058 0.00017
Rb3 0.00028 0.00074 0.00056
Rb4 -0.00042 0.00185 0.00033
Au1 0.00012 0.00019 0.00073
Au2 -0.00047 -0.00007 0.00062
Au3 0.00026 -0.00010 0.00017
Au4 0.00010 -0.00092 -0.00030

H1 moved by 0.00683 0.00431 -0.01264
H1 -0.02746 -0.02441 0.04757
H2 -0.00051 -0.00028 -0.00112
H3 -0.00117 0.00273 0.00302
H4 0.00277 0.00005 0.00151
H5 0.00031 -0.00176 -0.00257
H6 0.00057 0.00008 0.00026
H7 0.00164 -0.00052 0.00073
H8 0.00050 0.00065 -0.00008
H9 0.00029 -0.00087 0.00080
H10 -0.00196 0.00103 -0.00068
H11 -0.00005 -0.00072 -0.00063
H12 -0.00365 -0.00172 -0.00135
H13 0.00045 0.00019 0.00008
H14 -0.00027 0.00108 0.00107
H15 0.00135 0.00021 0.00007
H16 0.00285 0.00263 -0.00237
H17 -0.00013 -0.00042 -0.00066
H18 0.00680 -0.00199 -0.00734
H19 -0.00262 0.00209 -0.00213
H20 0.00092 -0.00081 -0.00069
H21 -0.00049 0.00006 -0.00166
H22 0.00472 0.00550 -0.00702
H23 0.00002 0.00056 0.00046
H24 0.00089 0.00099 -0.00288
H25 0.00031 -0.00004 -0.00015
H26 -0.00013 0.00045 0.00036
H27 -0.00055 0.00052 -0.00194
Mg1 0.00652 0.00188 -0.00866
Mg2 0.00814 0.00901 -0.00608
Mg3 -0.00161 0.00031 -0.00055
Mg4 0.00512 0.00607 -0.01974
Mg5 0.00072 0.00003 -0.00097
Mg6 -0.00365 -0.00197 0.00029
Mg7 0.00183 -0.00021 0.00164
Mg8 0.00088 -0.00136 0.00646
Mg9 -0.00309 -0.00045 0.00316
K1 -0.00006 0.00005 0.00052
Rb1 0.00011 0.00012 0.00031
Rb2 -0.00006 -0.00007 0.00016
Rb3 -0.00053 0.00087 -0.00005
Rb4 0.00015 -0.00012 -0.00011
Au1 0.00039 0.00057 0.00153
Au2 -0.00063 0.00015 -0.00031
Au3 0.00022 0.00013 -0.00006
Au4 0.00016 -0.00028 -0.00018

H2 moved by 0.01500 -0.00001 0.00000
H1 -0.00021 0.00010 0.00020
H2 -0.15337 0.01319 -0.01622
H3 0.00019 -0.00025 0.00007
H4 0.00015 0.00022 0.00030
H5 0.00399 -0.00027 -0.00168
H6 -0.00026 -0.00030 -0.00041
H7 0.00010 0.00008 0.00012
H8 0.00567 0.00157 0.00119
H9 0.00033 -0.00031 0.00000
H10 0.00001 0.00023 0.00035
H11 -0.00009 -0.00065 -0.00062
H12 0.00011 -0.00023 -0.00014
H13 -0.00036 0.00034 0.00016
H14 0.00090 0.00116 0.00116
H15 -0.00023 0.00012 -0.00007
H16 0.00018 0.00051 0.00005
H17 -0.00016 -0.00047 -0.00084
H18 -0.00014 0.00005 -0.00001
H19 0.00001 -0.00083 -0.00064
H20 0.02451 -0.00298 0.00214
H21 -0.00026 -0.00186 0.00008
H22 0.00035 0.00086 -0.00002
H23 -0.00006 0.00040 0.00105
H24 0.00085 0.00126 0.00001
H25 0.00034 -0.00015 0.00013
H26 0.00012 0.00025 0.00047
H27 0.00064 -0.00055 -0.00021
Mg1 -0.00002 -0.00038 0.00046
Mg2 0.00006 -0.00029 0.00019
Mg3 -0.00002 -0.00009 0.00030
Mg4 -0.00003 -0.00006 -0.00081
Mg5 0.00002 0.00012 -0.00079
Mg6 -0.00001 -0.00088 0.00016
Mg7 0.00007 0.00333 0.00121
Mg8 0.00386 -0.00358 -0.00087
Mg9 -0.00106 -0.00075 0.00009
K1 -0.00037 -0.00039 0.00041
Rb1 0.00072 -0.00004 -0.00011
Rb2 0.00065 0.00029 -0.00044
Rb3 -0.00050 0.00033 0.00094
Rb4 -0.00022 0.00080 -0.00001
Au1 -0.00320 0.00043 0.00166
Au2 0.11610 -0.00990 0.01121
Au3 0.00042 0.00007 0.00009
Au4 0.00022 -0.00052 -0.00030

H2 moved by -0.01500 0.00001 0.00000
H1 0.00004 0.00001 0.00000
H2 0.16442 -0.01451 0.01633
H3 0.00031 -0.00030 0.00024
H4 0.00008 0.00025 0.00007
H5 -0.00321 -0.00255 -0.00275
H6 -0.00022 -0.00019 -0.00053
H7 -0.00005 0.00005 0.00032
H8 -0.00431 0.00067 -0.00120
H9 0.00011 -0.00016 0.00026
H10 0.00040 0.00025 0.00000
H11 0.00003 -0.00064 -0.00066
H12 0.00012 -0.00017 -0.00036
H13 0.00022 0.00019 0.00030
H14 -0.00131 0.00149 0.00159
H15 0.00010 0.00025 -0.00017
H16 -0.00016 0.00034 0.00041
H17 -0.00015 -0.00043 -0.00072
H18 -0.00037 0.00005 -0.00001
H19 0.00005 0.00164 0.00058
H20 -0.02321 0.00162 -0.00329
H21 -0.00035 0.00109 -0.00016
H22 -0.00020 0.00048 -0.00051
H23 -0.00044 0.00028 0.00098
H24 -0.00096 -0.00078 0.00049
H25 -0.00073 -0.00012 0.00033
H26 -0.00025 0.00045 0.00055
H27 -0.00090 0.00076 -0.00019
Mg1 0.00000 -0.00015 -0.00072
Mg2 -0.00032 -0.00003 0.00120
Mg3 0.00032 -0.00014 0.00014
Mg4 0.00043 -0.00036 0.00007
Mg5 -0.00046 -0.00002 0.00053
Mg6 -0.00004 -0.00027 -0.00121
Mg7 0.00074 -0.00344 -0.00120
Mg8 -0.00497 0.00241 0.00108
Mg9 0.00078 0.00036 0.00000
K1 -0.00030 -0.00084 0.00019
Rb1 -0.00038 0.00019 -0.00028
Rb2 -0.00029 0.00021 0.00076
Rb3 0.00025 0.00128 -0.00042
Rb4 -0.00007 0.00092 0.00022
Au1 0.00347 0.00039 0.00065
Au2 -0.12832 0.01019 -0.01277
Au3 0.00006 -0.00003 0.00003
Au4 0.00005 -0.00068 -0.00019

H2 moved by -0.00061 0.01499 0.00000
H1 -0.00018 -0.00002 -0.00007
H2 0.01922 -0.03082 -0.00090
H3 0.00020 -0.00026 0.00009
H4 0.00004 0.00029 0.00030
H5 0.00004 -0.00152 -0.00200
H6 -0.00034 -0.00021 -0.00027
H7 0.00019 0.00012 0.00015
H8 0.00684 0.00395 0.00394
H9 0.00038 -0.00023 0.00000
H10 0.00019 0.00021 0.00012
H11 -0.00007 -0.00065 -0.00053
H12 0.00011 -0.00005 -0.00023
H13 -0.00009 0.00053 0.00003
H14 -0.00052 0.00130 0.00144
H15 -0.00017 0.00042 -0.00016
H16 0.00017 0.00039 0.00002
H17 -0.00011 -0.00042 -0.00077
H18 -0.00017 0.00016 -0.00018
H19 -0.00007 -0.00092 -0.00072
H20 -0.00636 -0.00305 0.00378
H21 -0.00058 -0.00095 0.00025
H22 0.00021 0.00103 0.00015
H23 -0.00017 0.00058 0.00115
H24 0.00068 0.00141 -0.00002
H25 -0.00032 0.00022 0.00057
H26 0.00005 0.00039 0.00056
H27 -0.00024 0.00057 -0.00034
Mg1 -0.00026 -0.00037 0.00042
Mg2 0.00025 -0.00029 0.00020
Mg3 0.00000 -0.00026 0.00000
Mg4 0.00004 -0.00041 0.00015
Mg5 0.00009 -0.00010 -0.00038
Mg6 -0.00017 -0.00088 0.00012
Mg7 -0.00209 0.00025 -0.00032
Mg8 0.00301 0.01773 0.00376
Mg9 -0.00032 -0.00053 -0.00026
K1 -0.00038 -0.00025 0.00055
Rb1 0.00071 0.00046 -0.00013
Rb2 0.00083 0.00074 0.00000
Rb3 -0.00064 0.00076 0.00034
Rb4 -0.00016 0.00095 0.00048
Au1 0.00186 0.00042 0.00078
Au2 -0.02223 0.00976 -0.01166
Au3 0.00042 0.00011 0.00000
Au4 0.00006 -0.00055 -0.00040

H2 moved by 0.00061 -0.01499 0.00000
H1 0.00001 0.00013 0.00027
H2 -0.02123 0.02967 -0.00125
H3 0.00029 -0.00029 0.00022
H4 0.00019 0.00019 0.00006
H5 0.00064 -0.00132 -0.00245
H6 -0.00014 -0.00029 -0.00067
H7 -0.00014 0.00000 0.00029
H8 -0.00560 -0.00164 -0.00390
H9 0.00006 -0.00024 0.00026
H10 0.00021 0.00028 0.00021
H11 0.00001 -0.00065 -0.00075
H12 0.00012 -0.00035 -0.00026
H13 -0.00005 0.00000 0.00042
H14 0.00009 0.00136 0.00131
H15 0.00004 -0.00005 -0.00008
H16 -0.00014 0.00046 0.00043
H17 -0.00020 -0.00048 -0.00079
H18 -0.00034 -0.00006 0.00016
H19 0.00013 0.00170 0.00065
H20 0.00863 0.00143 -0.00497
H21 -0.00004 0.00016 -0.00033
H22 -0.00006 0.00032 -0.00067
H23 -0.00032 0.00010 0.00088
H24 -0.00078 -0.00092 0.00050
H25 -0.00008 -0.00050 -0.00012
H26 -0.00018 0.00031 0.00046
H27 -0.00003 -0.00039 -0.00005
Mg1 0.00023 -0.00016 -0.00067
Mg2 -0.00050 -0.00002 0.00119
Mg3 0.00030 0.00004 0.00045
Mg4 0.00036 -0.00001 -0.00090
Mg5 -0.00053 0.00020 0.00012
Mg6 0.00011 -0.00027 -0.00117
Mg7 0.00290 -0.00030 0.00035
Mg8 -0.00408 -0.01759 -0.00309
Mg9 0.00001 0.00016 0.00036
K1 -0.00028 -0.00096 0.00005
Rb1 -0.00037 -0.00043 -0.00026
Rb2 -0.00047 -0.00023 0.00032
Rb3 0.00038 0.00084 0.00019
Rb4 -0.00011 0.00078 -0.00026
Au1 -0.00138 0.00033 0.00148
Au2 0.02207 -0.01058 0.01196
Au3 0.00006 -0.00008 0.00012
Au4 0.00021 -0.00066 -0.00008

H2 moved by -0.00683 -0.00431 0.01264
H1 -0.00002 0.00029 0.00045
H2 0.05424 0.00148 -0.00979
H3 0.00029 -0.00016 0.00033
H4 0.00025 0.00020 0.00023
H5 -0.00091 -0.00166 -0.00263
H6 -0.00013 -0.00023 -0.00043
H7 -0.00016 0.00001 0.00036
H8 -0.00010 0.00252 -0.00188
H9 0.00006 -0.00021 0.00029
H10 0.00053 0.00055 -0.00009
H11 0.00007 -0.00066 -0.00064
H12 0.00031 -0.00011 -0.00014
H13 -0.00004 -0.00025 0.00077
H14 -0.00081 0.00147 0.00146
H15 -0.00003 -0.00023 0.00014
H16 -0.00034 0.00044 0.00036
H17 -0.00029 -0.00050 -0.00074
H18 -0.00044 0.00008 0.00010
H19 -0.00012 0.00128 0.00019
H20 -0.00778 0.00523 -0.01026
H21 0.00007 -0.00112 -0.00016
H22 0.00020 0.00088 -0.00042
H23 -0.00037 0.00029 0.00094
H24 -0.00099 -0.00096 0.00027
H25 -0.00041 -0.00012 0.00034
H26 -0.00007 0.00035 0.00042
H27 -0.00064 0.00064 -0.00020
Mg1 0.00034 -0.00036 -0.00060
Mg2 -0.00058 -0.00026 0.00073
Mg3 0.00024 -0.00010 -0.00008
Mg4 0.00039 -0.00039 -0.00042
Mg5 -0.00105 0.00028 -0.00046
Mg6 0.00058 -0.00013 -0.00117
Mg7 -0.00016 -0.00160 -0.00032
Mg8 -0.00217 -0.00131 0.00314
Mg9 0.00057 -0.00016 0.00029
K1 -0.00027 -0.00065 0.00011
Rb1 -0.00002 -0.00009 0.00013
Rb2 -0.00019 0.00049 0.00266
Rb3 0.00038 0.00123 -0.00045
Rb4 -0.00009 0.00111 0.00012
Au1 0.00193 0.00026 0.00121
Au2 -0.04248 -0.00718 0.01589
Au3 0.00004 -0.00004 0.00012
Au4 0.00017 -0.00060 -0.00020

H2 moved by 0.00683 0.00431 -0.01264
H1 -0.00015 -0.00018 -0.00026
H2 -0.05488 -0.00221 0.00911
H3 0.00020 -0.00040 -0.00002
H4 -0.00002 0.00027 0.00013
H5 0.00160 -0.00118 -0.00181
H6 -0.00035 -0.00027 -0.00052
H7 0.00021 0.00012 0.00008
H8 0.00145 -0.00026 0.00186
H9 0.00038 -0.00026 -0.00004
H10 -0.00013 -0.00005 0.00043
H11 -0.00013 -0.00064 -0.00064
H12 -0.00007 -0.00029 -0.00035
H13 -0.00011 0.00079 -0.00032
H14 0.00038 0.00119 0.00130
H15 -0.00009 0.00060 -0.00038
H16 0.00036 0.00041 0.00010
H17 -0.00002 -0.00041 -0.00083
H18 -0.00007 0.00002 -0.00012
H19 0.00020 -0.00049 -0.00026
H20 0.00986 -0.00682 0.00902
H21 -0.00067 0.00032 0.00008
H22 -0.00006 0.00045 -0.00011
H23 -0.00013 0.00038 0.00108
H24 0.00088 0.00144 0.00023
H25 0.00000 -0.00015 0.00012
H26 -0.00006 0.00035 0.00060
H27 0.00037 -0.00046 -0.00019
Mg1 -0.00037 -0.00018 0.00034
Mg2 0.00032 -0.00005 0.00067
Mg3 0.00007 -0.00011 0.00053
Mg4 0.00001 -0.00003 -0.00032
Mg5 0.00061 -0.00019 0.00019
Mg6 -0.00064 -0.00103 0.00011
Mg7 0.00099 0.00151 0.00035
Mg8 0.00102 0.00010 -0.00297
Mg9 -0.00086 -0.00021 -0.00019
K1 -0.00039 -0.00056 0.00049
Rb1 0.00036 0.00024 -0.00053
Rb2 0.00055 -0.00002 -0.00248
Rb3 -0.00063 0.00038 0.00097
Rb4 -0.00018 0.00061 0.00009
Au1 -0.00149 0.00052 0.00103
Au2 0.04113 0.00725 -0.01630
Au3 0.00044 0.00007 0.00000
Au4 0.00009 -0.00061 -0.00028

H3 moved by 0.01500 -0.00001 0.00000
H1 -0.00320 0.00021 0.00012
H2 -0.00044 -0.00040 -0.00083
H3 -0.07410 0.00102 -0.00029
H4 0.00100 -0.00086 0.00010
H5 0.00038 -0.00190 -0.00261
H6 0.00830 -0.00074 -0.00162
H7 0.00086 0.00112 0.00028
H8 0.00079 0.00187 0.00082
H9 0.00853 0.00018 0.00129
H10 0.00012 -0.00086 0.00011
H11 0.00009 -0.00048 -0.00073
H12 0.00095 -0.00427 0.00215
H13 0.00041 0.00028 0.00023
H14 -0.00017 0.00093 0.00089
H15 0.00114 0.00023 -0.00008
H16 -0.00003 0.00136 0.00020
H17 -0.00006 -0.00057 -0.00069
H18 0.00051 0.00393 -0.00218
H19 0.00069 0.00179 0.00342
H20 0.00108 -0.00096 -0.00057
H21 -0.00008 -0.00046 0.00072
H22 0.00032 -0.00064 -0.00310
H23 -0.00024 0.00035 0.00077
H24 0.00011 0.00041 -0.00060
H25 0.00097 -0.00022 0.00016
H26 -0.00005 0.00033 0.00073
H27 -0.00041 0.00011 -0.00021
Mg1 0.02851 0.01431 0.00480
Mg2 0.02763 -0.01553 -0.00465
Mg3 -0.00472 -0.00011 0.00007
Mg4 0.00293 -0.00014 -0.00035
Mg5 -0.00184 0.00114 -0.00068
Mg6 -0.00163 -0.00170 0.00007
Mg7 -0.00048 -0.00031 -0.00115
Mg8 0.00117 -0.00061 0.00009
Mg9 -0.00118 0.00007 0.00117
K1 0.00166 -0.00061 0.00036
Rb1 0.00009 0.00005 -0.00026
Rb2 -0.00078 0.00012 0.00011
Rb3 -0.00039 0.00080 0.00027
Rb4 0.00100 0.00057 0.00004
Au1 0.00049 0.00081 0.00148
Au2 -0.00060 -0.00012 0.00038
Au3 0.00038 0.00026 -0.00031
Au4 0.00028 -0.00077 0.00007

H3 moved by -0.01500 0.00001 0.00000
H1 0.00303 0.00006 0.00008
H2 -0.00032 -0.00031 -0.00084
H3 0.07472 0.00124 0.00161
H4 -0.00078 0.00132 0.00026
H5 0.00030 -0.00094 -0.00184
H6 -0.00868 0.00023 0.00065
H7 -0.00079 -0.00101 0.00016
H8 0.00048 0.00040 -0.00081
H9 -0.00818 -0.00066 -0.00105
H10 0.00027 0.00136 0.00022
H11 -0.00014 -0.00081 -0.00055
H12 -0.00074 0.00385 -0.00263
H13 -0.00055 0.00025 0.00023
H14 -0.00027 0.00174 0.00187
H15 -0.00126 0.00012 -0.00016
H16 0.00006 -0.00050 0.00024
H17 -0.00025 -0.00033 -0.00087
H18 -0.00101 -0.00385 0.00217
H19 -0.00060 -0.00098 -0.00347
H20 0.00094 -0.00077 -0.00065
H21 -0.00052 -0.00031 -0.00080
H22 -0.00020 0.00198 0.00256
H23 -0.00026 0.00032 0.00125
H24 -0.00024 0.00004 0.00110
H25 -0.00137 -0.00006 0.00028
H26 -0.00008 0.00037 0.00029
H27 0.00015 0.00007 -0.00019
Mg1 -0.03006 -0.01629 -0.00558
Mg2 -0.02650 0.01382 0.00555
Mg3 0.00502 -0.00005 0.00038
Mg4 -0.00253 -0.00029 -0.00034
Mg5 0.00141 -0.00104 0.00043
Mg6 0.00156 0.00056 -0.00113
Mg7 0.00132 0.00019 0.00117
Mg8 -0.00238 -0.00047 0.00013
Mg9 0.00090 -0.00043 -0.00106
K1 -0.00232 -0.00060 0.00023
Rb1 0.00024 0.00009 -0.00014
Rb2 0.00112 0.00037 0.00021
Rb3 0.00014 0.00081 0.00024
Rb4 -0.00126 0.00107 0.00017
Au1 0.00002 -0.00006 0.00078
Au2 -0.00049 0.00019 -0.00007
Au3 0.00010 -0.00023 0.00043
Au4 -0.00001 -0.00044 -0.00054

H3 moved by -0.00061 0.01499 0.00000
H1 0.00004 0.01261 0.00076
H2 -0.00035 -0.00034 -0.00067
H3 0.00299 -0.07033 -0.01324
H4 -0.00095 -0.00009 0.00037
H5 0.00038 -0.00099 -0.00204
H6 0.00020 -0.00167 -0.00067
H7 0.00105 -0.00037 0.00038
H8 0.00094 0.00161 0.00067
H9 -0.00100 -0.00162 -0.00015
H10 -0.00001 0.00239 -0.00038
H11 0.00027 -0.00054 -0.00084
H12 -0.00155 0.00167 -0.00194
H13 -0.00008 0.00046 0.00026
H14 -0.00035 0.00159 0.00176
H15 -0.00008 -0.00012 -0.00017
H16 0.00028 0.00228 -0.00043
H17 -0.00042 -0.00040 -0.00095
H18 0.00115 0.00140 -0.00137
H19 0.00053 -0.00024 0.00080
H20 0.00101 -0.00085 -0.00070
H21 -0.00034 -0.00023 -0.00025
H22 -0.00044 0.00024 0.00074
H23 -0.00034 -0.00006 0.00085
H24 -0.00008 0.00031 0.00025
H25 -0.00024 -0.00038 0.00012
H26 0.00008 -0.00005 0.00035
H27 -0.00014 0.00028 -0.00079
Mg1 0.01143 0.02106 0.00456
Mg2 -0.01275 0.02219 0.00558
Mg3 0.00037 0.00153 0.00004
Mg4 0.00012 -0.00239 0.00356
Mg5 0.00104 -0.00077 0.00020
Mg6 -0.00116 -0.00120 -0.00028
Mg7 0.00021 0.00010 0.00030
Mg8 -0.00084 -0.00037 -0.00098
Mg9 0.00027 0.00006 0.00024
K1 -0.00041 0.00102 0.00052
Rb1 0.00024 0.00017 0.00039
Rb2 0.00003 -0.00010 -0.00009
Rb3 -0.00022 0.00031 -0.00008
Rb4 -0.00083 0.01201 0.00190
Au1 -0.00005 0.00001 0.00107
Au2 -0.00036 -0.00016 0.00044
Au3 0.00007 0.00030 0.00014
Au4 0.00028 -0.00033 -0.00022

H3 moved by 0.00061 -0.01499 0.00000
H1 -0.00021 -0.01271 -0.00061
H2 -0.00041 -0.00037 -0.00100
H3 -0.00271 0.07002 0.01393
H4 0.00119 0.00057 -0.00002
H5 0.00029 -0.00184 -0.00241
H6 -0.00071 0.00117 -0.00027
H7 -0.00099 0.00051 0.00006
H8 0.00034 0.00065 -0.00066
H9 0.00147 0.00115 0.00041
H10 0.00042 -0.00189 0.00074
H11 -0.00032 -0.00075 -0.00044
H12 0.00179 -0.00206 0.00144
H13 -0.00006 0.00008 0.00020
H14 -0.00009 0.00107 0.00099
H15 -0.00004 0.00049 -0.00007
H16 -0.00028 -0.00143 0.00090
H17 0.00011 -0.00050 -0.00062
H18 -0.00166 -0.00128 0.00135
H19 -0.00044 0.00106 -0.00082
H20 0.00101 -0.00089 -0.00053
H21 -0.00026 -0.00054 0.00018
H22 0.00057 0.00111 -0.00125
H23 -0.00016 0.00073 0.00117
H24 -0.00005 0.00014 0.00026
H25 -0.00017 0.00011 0.00034
H26 -0.00022 0.00075 0.00067
H27 -0.00013 -0.00009 0.00040
Mg1 -0.01225 -0.02185 -0.00505
Mg2 0.01354 -0.02299 -0.00449
Mg3 -0.00006 -0.00177 0.00041
Mg4 0.00029 0.00193 -0.00434
Mg5 -0.00150 0.00085 -0.00045
Mg6 0.00111 0.00004 -0.00079
Mg7 0.00063 -0.00022 -0.00029
Mg8 -0.00036 -0.00073 0.00122
Mg9 -0.00056 -0.00043 -0.00015
K1 -0.00024 -0.00222 0.00008
Rb1 0.00009 -0.00002 -0.00077
Rb2 0.00031 0.00061 0.00042
Rb3 -0.00003 0.00129 0.00059
Rb4 0.00052 -0.00959 -0.00154
Au1 0.00056 0.00075 0.00118
Au2 -0.00073 0.00023 -0.00013
Au3 0.00041 -0.00026 -0.00003
Au4 -0.00001 -0.00088 -0.00025

H3 moved by -0.00683 -0.00431 0.01264
H1 0.00139 -0.00044 -0.00188
H2 -0.00044 -0.00040 -0.00077
H3 0.03332 0.00869 -0.01532
H4 0.00002 0.00090 -0.00057
H5 0.00031 -0.00076 -0.00162
H6 -0.00470 0.00029 -0.00066
H7 -0.00062 -0.00023 -0.00061
H8 0.00097 0.00187 0.00020
H9 -0.00351 -0.00014 -0.00117
H10 0.00037 -0.00040 0.00028
H11 -0.00019 -0.00084 -0.00067
H12 0.00195 -0.00190 -0.00018
H13 -0.00027 0.00016 0.00032
H14 -0.00033 0.00187 0.00194
H15 -0.00068 0.00015 -0.00025
H16 -0.00007 -0.00107 0.00029
H17 -0.00015 -0.00044 -0.00093
H18 -0.00258 -0.00518 0.00213
H19 0.00205 0.00193 0.00137
H20 0.00107 -0.00107 -0.00056
H21 -0.00008 -0.00054 0.00052
H22 -0.00158 0.00304 0.00326
H23 -0.00033 0.00029 0.00134
H24 -0.00036 -0.00011 0.00156
H25 -0.00069 0.00007 0.00046
H26 -0.00003 0.00028 0.00061
H27 -0.00001 -0.00043 0.00057
Mg1 -0.01376 -0.00936 0.00459
Mg2 -0.01194 0.00390 0.01009
Mg3 0.00245 -0.00069 0.00071
Mg4 -0.00103 0.00174 -0.00012
Mg5 -0.00104 0.00064 -0.00003
Mg6 0.00222 0.00101 -0.00092
Mg7 -0.00052 0.00014 -0.00102
Mg8 -0.00137 -0.00136 -0.00165
Mg9 0.00158 -0.00024 -0.00180
K1 -0.00124 -0.00138 -0.00089
Rb1 0.00014 0.00033 -0.00090
Rb2 0.00065 0.00034 0.00031
Rb3 -0.00003 0.00093 0.00027
Rb4 -0.00063 -0.00059 0.00026
Au1 -0.00016 -0.00001 0.00061
Au2 -0.00044 0.00019 0.00053
Au3 0.00039 -0.00036 0.00047
Au4 -0.00012 -0.00079 -0.00017

H3 moved by 0.00683 0.00431 -0.01264
H1 -0.00155 0.00067 0.00207
H2 -0.00033 -0.00031 -0.00090
H3 -0.03285 -0.00888 0.01560
H4 0.00020 -0.00043 0.00094
H5 0.00036 -0.00208 -0.00282
H6 0.00423 -0.00080 -0.00027
H7 0.00068 0.00036 0.00104
H8 0.00031 0.00040 -0.00020
H9 0.00396 -0.00032 0.00141
H10 0.00002 0.00091 0.00005
H11 0.00014 -0.00045 -0.00061
H12 -0.00172 0.00152 -0.00033
H13 0.00013 0.00037 0.00014
H14 -0.00011 0.00080 0.00081
H15 0.00055 0.00022 0.00000
H16 0.00010 0.00191 0.00016
H17 -0.00016 -0.00047 -0.00064
H18 0.00203 0.00520 -0.00212
H19 -0.00197 -0.00112 -0.00140
H20 0.00095 -0.00067 -0.00066
H21 -0.00052 -0.00023 -0.00060
H22 0.00174 -0.00174 -0.00383
H23 -0.00017 0.00038 0.00068
H24 0.00023 0.00056 -0.00106
H25 0.00029 -0.00035 0.00000
H26 -0.00010 0.00042 0.00041
H27 -0.00025 0.00061 -0.00096
Mg1 0.01354 0.00874 -0.00509
Mg2 0.01191 -0.00445 -0.00859
Mg3 -0.00215 0.00048 -0.00027
Mg4 0.00141 -0.00216 -0.00059
Mg5 0.00062 -0.00055 -0.00022
Mg6 -0.00226 -0.00214 -0.00013
Mg7 0.00136 -0.00026 0.00103
Mg8 0.00020 0.00029 0.00189
Mg9 -0.00188 -0.00013 0.00191
K1 0.00056 0.00016 0.00163
Rb1 0.00019 -0.00018 0.00051
Rb2 -0.00031 0.00017 0.00001
Rb3 -0.00022 0.00068 0.00024
Rb4 0.00035 0.00227 -0.00003
Au1 0.00067 0.00077 0.00164
Au2 -0.00066 -0.00012 -0.00022
Au3 0.00010 0.00039 -0.00036
Au4 0.00038 -0.00042 -0.00031

H4 moved by 0.01500 -0.00001 0.00000
H1 0.00454 -0.00038 -0.00067
H2 -0.00034 -0.00043 -0.00068
H3 0.00114 -0.00131 0.00018
H4 -0.05817 -0.00101 0.00125
H5 0.00028 -0.00136 -0.00197
H6 -0.00369 -0.00103 -0.00057
H7 0.00467 0.00027 0.00093
H8 0.00057 0.00094 -0.00019
H9 0.00096 0.00081 0.00002
H10 0.00088 0.00167 -0.00194
H11 -0.00014 -0.00067 -0.00060
H12 0.00449 -0.00115 -0.00741
H13 0.00076 -0.00149 0.00237
H14 -0.00008 0.00146 0.00144
H15 0.00383 0.00131 0.00679
H16 0.00124 0.00046 0.00028
H17 -0.00010 -0.00050 -0.00077
H18 0.00256 0.00005 -0.00010
H19 0.00128 0.00033 0.00001
H20 0.00114 -0.00083 -0.00087
H21 -0.00132 -0.00043 -0.00001
H22 0.00121 -0.00092 0.00304
H23 -0.00029 0.00029 0.00107
H24 0.00050 -0.00027 0.00202
H25 0.00088 0.00203 -0.00386
H26 -0.00004 0.00046 0.00030
H27 0.00083 0.00064 -0.00191
Mg1 -0.00411 -0.00036 -0.00008
Mg2 0.01363 -0.00547 -0.00123
Mg3 0.01689 0.00760 0.00203
Mg4 -0.00311 -0.00184 0.00145
Mg5 0.01108 -0.00014 -0.00022
Mg6 -0.00296 0.00093 -0.00233
Mg7 -0.00077 -0.00045 0.00157
Mg8 -0.00158 -0.00069 -0.00150
Mg9 0.00201 -0.00018 0.00000
K1 -0.00067 -0.00010 0.00090
Rb1 0.00038 -0.00011 -0.00048
Rb2 0.00036 0.00029 0.00012
Rb3 0.00143 0.00124 0.00052
Rb4 -0.00036 0.00061 0.00014
Au1 0.00013 0.00018 0.00105
Au2 -0.00042 0.00015 0.00014
Au3 0.00044 0.00001 0.00011
Au4 0.00005 -0.00059 -0.00033

H4 moved by -0.01500 0.00001 0.00000
H1 -0.00478 0.00050 0.00089
H2 -0.00042 -0.00028 -0.00099
H3 -0.00063 0.00076 0.00014
H4 0.05840 -0.00046 -0.00082
H5 0.00040 -0.00148 -0.00247
H6 0.00321 0.00040 -0.00038
H7 -0.00454 -0.00014 -0.00048
H8 0.00071 0.00132 0.00019
H9 -0.00053 -0.00126 0.00024
H10 -0.00045 -0.00118 0.00228
H11 0.00009 -0.00063 -0.00068
H12 -0.00423 0.00076 0.00697
H13 -0.00093 0.00202 -0.00190
H14 -0.00035 0.00120 0.00132
H15 -0.00398 -0.00093 -0.00699
H16 -0.00122 0.00038 0.00018
H17 -0.00021 -0.00040 -0.00079
H18 -0.00307 0.00006 0.00010
H19 -0.00121 0.00049 -0.00007
H20 0.00089 -0.00091 -0.00035
H21 0.00073 -0.00034 -0.00008
H22 -0.00107 0.00227 -0.00359
H23 -0.00021 0.00038 0.00096
H24 -0.00063 0.00072 -0.00152
H25 -0.00130 -0.00229 0.00430
H26 -0.00009 0.00024 0.00073
H27 -0.00110 -0.00045 0.00151
Mg1 0.00409 -0.00022 -0.00018
Mg2 -0.01483 0.00614 0.00264
Mg3 -0.01567 -0.00680 -0.00156
Mg4 0.00351 0.00143 -0.00222
Mg5 -0.01152 0.00027 -0.00016
Mg6 0.00293 -0.00206 0.00124
Mg7 0.00162 0.00033 -0.00155
Mg8 0.00037 -0.00039 0.00175
Mg9 -0.00230 -0.00019 0.00010
K1 0.00001 -0.00111 -0.00030
Rb1 -0.00005 0.00026 0.00009
Rb2 -0.00001 0.00022 0.00021
Rb3 -0.00163 0.00033 -0.00004
Rb4 0.00008 0.00111 0.00008
Au1 0.00038 0.00058 0.00120
Au2 -0.00068 -0.00008 0.00017
Au3 0.00004 0.00002 0.00001
Au4 0.00021 -0.00061 -0.00015

H4 moved by -0.00061 0.01499 0.00000
H1 0.00016 -0.00112 0.00018
H2 -0.00040 -0.00030 -0.00088
H3 -0.00088 -0.00061 0.00024
H4 0.00214 -0.05998 0.00642
H5 0.00034 -0.00153 -0.00201
H6 0.00011 0.01397 0.00080
H7 -0.00040 -0.00106 0.00032
H8 0.00060 0.00158 0.00046
H9 0.00137 -0.00054 0.00010
H10 0.00331 0.00133 -0.00314
H11 -0.00013 0.00033 -0.00060
H12 -0.00105 -0.00174 0.00176
H13 -0.00401 0.00218 -0.00345
H14 -0.00019 0.00158 0.00134
H15 0.00075 -0.00150 0.00125
H16 -0.00019 0.00020 -0.00004
H17 -0.00019 -0.00025 -0.00072
H18 -0.00035 -0.00032 -0.00023
H19 -0.00004 0.00025 -0.00033
H20 0.00103 -0.00083 -0.00068
H21 -0.00028 -0.00078 -0.00097
H22 -0.00127 0.00082 -0.00234
H23 -0.00034 0.00069 0.00074
H24 -0.00035 -0.00001 -0.00103
H25 0.00136 0.00009 -0.00202
H26 0.00004 0.00041 0.00051
H27 0.00010 -0.00013 -0.00122
Mg1 0.00012 0.00101 -0.00001
Mg2 -0.00536 0.01649 0.00127
Mg3 0.00566 0.01819 0.00071
Mg4 -0.00092 0.00199 0.00036
Mg5 -0.00082 0.00968 -0.00312
Mg6 0.00131 0.00171 0.00041
Mg7 -0.00038 0.00010 0.00135
Mg8 -0.00007 -0.00019 0.00138
Mg9 -0.00003 0.00034 0.00227
K1 -0.00026 -0.00071 0.00007
Rb1 0.00020 0.00006 -0.00037
Rb2 -0.00011 -0.00116 -0.00023
Rb3 -0.00081 0.00206 -0.00001
Rb4 -0.00004 -0.00029 -0.00011
Au1 0.00026 0.00012 0.00124
Au2 -0.00062 -0.00042 -0.00004
Au3 0.00017 0.00011 -0.00001
Au4 0.00045 -0.00181 0.00038

H4 moved by 0.00061 -0.01499 0.00000
H1 -0.00031 0.00123 0.00002
H2 -0.00037 -0.00041 -0.00079
H3 0.00137 0.00005 0.00008
H4 -0.00194 0.05932 -0.00623
H5 0.00034 -0.00131 -0.00243
H6 -0.00058 -0.01421 -0.00173
H7 0.00043 0.00118 0.00012
H8 0.00068 0.00068 -0.00045
H9 -0.00092 0.00006 0.00016
H10 -0.00295 -0.00084 0.00352
H11 0.00008 -0.00162 -0.00069
H12 0.00134 0.00132 -0.00232
H13 0.00391 -0.00166 0.00396
H14 -0.00025 0.00109 0.00142
H15 -0.00093 0.00185 -0.00156
H16 0.00021 0.00066 0.00050
H17 -0.00012 -0.00066 -0.00085
H18 -0.00016 0.00042 0.00020
H19 0.00012 0.00056 0.00028
H20 0.00099 -0.00091 -0.00055
H21 -0.00032 0.00002 0.00089
H22 0.00141 0.00052 0.00182
H23 -0.00015 -0.00003 0.00127
H24 0.00022 0.00047 0.00153
H25 -0.00178 -0.00038 0.00249
H26 -0.00017 0.00029 0.00051
H27 -0.00037 0.00032 0.00083
Mg1 -0.00015 -0.00153 -0.00027
Mg2 0.00425 -0.01621 0.00012
Mg3 -0.00456 -0.01785 -0.00026
Mg4 0.00132 -0.00245 -0.00111
Mg5 0.00037 -0.00964 0.00310
Mg6 -0.00136 -0.00291 -0.00147
Mg7 0.00123 -0.00022 -0.00134
Mg8 -0.00113 -0.00090 -0.00114
Mg9 -0.00026 -0.00070 -0.00217
K1 -0.00040 -0.00048 0.00054
Rb1 0.00013 0.00010 -0.00001
Rb2 0.00045 0.00168 0.00055
Rb3 0.00065 -0.00054 0.00045
Rb4 -0.00022 0.00201 0.00033
Au1 0.00025 0.00064 0.00102
Au2 -0.00047 0.00049 0.00035
Au3 0.00031 -0.00007 0.00013
Au4 -0.00018 0.00059 -0.00083

H4 moved by -0.00683 -0.00431 0.01264
H1 -0.00156 0.00062 -0.00048
H2 -0.00030 -0.00023 -0.00076
H3 0.00009 0.00046 -0.00061
H4 0.02732 0.02314 -0.04935
H5 0.00050 -0.00100 -0.00136
H6 0.00123 -0.00497 -0.00297
H7 -0.00265 0.00041 -0.00100
H8 0.00068 0.00148 0.00006
H9 -0.00047 -0.00048 -0.00057
H10 -0.00257 -0.00186 0.00277
H11 0.00008 -0.00092 -0.00071
H12 -0.00749 0.00214 0.00713
H13 0.00260 -0.00084 0.00099
H14 -0.00025 0.00172 0.00170
H15 0.00360 0.00171 0.00083
H16 -0.00047 0.00037 0.00032
H17 -0.00018 -0.00036 -0.00089
H18 -0.00142 0.00002 -0.00008
H19 -0.00038 0.00038 0.00034
H20 0.00074 -0.00079 -0.00019
H21 0.00023 -0.00093 0.00161
H22 0.00212 -0.00011 0.00112
H23 -0.00023 0.00006 0.00141
H24 0.00013 -0.00024 0.00159
H25 -0.00415 -0.00356 0.00630
H26 -0.00021 0.00014 0.00087
H27 -0.00122 -0.00080 0.00280
Mg1 0.00193 -0.00052 0.00057
Mg2 -0.00629 -0.00279 0.00896
Mg3 -0.00760 -0.00871 0.00716
Mg4 0.00400 0.00110 -0.00094
Mg5 -0.00528 -0.00549 0.01852
Mg6 -0.00092 -0.00074 0.00046
Mg7 0.00291 0.00065 -0.00316
Mg8 -0.00159 -0.00031 -0.00103
Mg9 -0.00151 0.00117 -0.00378
K1 0.00019 -0.00136 -0.00038
Rb1 -0.00012 -0.00025 -0.00051
Rb2 0.00010 0.00073 0.00044
Rb3 -0.00115 0.00024 0.00171
Rb4 0.00000 0.00146 0.00024
Au1 0.00026 -0.00022 0.00078
Au2 -0.00075 -0.00029 0.00036
Au3 -0.00006 -0.00019 0.00021
Au4 0.00012 -0.00006 -0.00047

H4 moved by 0.00683 0.00431 -0.01264
H1 0.00141 -0.00051 0.00067
H2 -0.00047 -0.00048 -0.00091
H3 0.00041 -0.00102 0.00092
H4 -0.02765 -0.02227 0.04784
H5 0.00018 -0.00184 -0.00308
H6 -0.00173 0.00436 0.00204
H7 0.00271 -0.00029 0.00145
H8 0.00060 0.00078 -0.00005
H9 0.00090 0.00001 0.00084
H10 0.00293 0.00233 -0.00240
H11 -0.00013 -0.00038 -0.00057
H12 0.00764 -0.00248 -0.00754
H13 -0.00273 0.00137 -0.00054
H14 -0.00018 0.00094 0.00106
H15 -0.00376 -0.00134 -0.00114
H16 0.00048 0.00048 0.00013
H17 -0.00013 -0.00054 -0.00067
H18 0.00089 0.00009 0.00006
H19 0.00047 0.00043 -0.00039
H20 0.00129 -0.00095 -0.00104
H21 -0.00082 0.00017 -0.00170
H22 -0.00198 0.00144 -0.00164
H23 -0.00026 0.00061 0.00061
H24 -0.00026 0.00070 -0.00109
H25 0.00383 0.00335 -0.00594
H26 0.00008 0.00057 0.00016
H27 0.00094 0.00099 -0.00319
Mg1 -0.00196 -0.00001 -0.00084
Mg2 0.00607 0.00242 -0.00761
Mg3 0.00837 0.00889 -0.00657
Mg4 -0.00358 -0.00153 0.00021
Mg5 0.00493 0.00488 -0.01696
Mg6 0.00089 -0.00042 -0.00152
Mg7 -0.00209 -0.00077 0.00319
Mg8 0.00038 -0.00077 0.00127
Mg9 0.00127 -0.00155 0.00390
K1 -0.00084 0.00014 0.00098
Rb1 0.00045 0.00040 0.00012
Rb2 0.00024 -0.00022 -0.00012
Rb3 0.00093 0.00134 -0.00123
Rb4 -0.00027 0.00027 -0.00001
Au1 0.00024 0.00099 0.00148
Au2 -0.00034 0.00036 -0.00005
Au3 0.00054 0.00022 -0.00010
Au4 0.00015 -0.00115 -0.00001

H5 moved by 0.01500 -0.00001 0.00000
H1 -0.00011 0.00014 0.00014
H2 0.00320 -0.00051 -0.00044
H3 0.00029 -0.00023 0.00017
H4 0.00006 0.00023 0.00034
H5 -0.02012 -0.00544 -0.01000
H6 -0.00047 -0.00019 -0.00044
H7 0.00017 0.00004 0.00041
H8 0.00104 0.00134 0.00019
H9 0.00043 -0.00016 0.00027
H10 0.00022 0.00025 0.00006
H11 -0.00005 -0.00065 -0.00068
H12 0.00012 -0.00013 -0.00022
H13 -0.00008 0.00030 0.00049
H14 -0.01394 0.00297 0.00326
H15 -0.00001 0.00012 0.00000
H16 -0.00009 0.00047 0.00020
H17 -0.00013 -0.00051 -0.00070
H18 -0.00028 0.00013 0.00005
H19 0.00061 0.00030 -0.00012
H20 0.00320 -0.00066 -0.00060
H21 0.00019 -0.00059 0.00004
H22 0.00083 -0.00174 -0.00158
H23 -0.00040 0.00027 0.00093
H24 0.00039 -0.00143 0.00067
H25 0.00166 0.00152 0.00143
H26 0.00007 0.00057 0.00054
H27 0.00028 0.00056 -0.00037
Mg1 -0.00037 -0.00043 -0.00018
Mg2 0.00023 -0.00047 0.00097
Mg3 0.00033 -0.00016 -0.00053
Mg4 0.00023 -0.00036 0.00003
Mg5 -0.00025 0.00006 -0.00041
Mg6 0.00004 -0.00051 -0.00130
Mg7 -0.00063 -0.00012 0.00039
Mg8 -0.00259 0.00054 0.00036
Mg9 0.00114 0.00176 0.00012
K1 -0.00044 -0.00053 0.00050
Rb1 0.00009 0.00004 -0.00029
Rb2 -0.00015 0.00023 -0.00035
Rb3 0.00292 -0.00082 0.00258
Rb4 -0.00022 0.00102 0.00024
Au1 0.02440 0.00311 0.00422
Au2 -0.00216 0.00020 -0.00009
Au3 0.00043 0.00008 -0.00009
Au4 -0.00007 -0.00059 -0.00023

H5 moved by -0.01500 0.00001 0.00000
H1 -0.00006 -0.00003 0.00006
H2 -0.00400 -0.00021 -0.00125
H3 0.00021 -0.00033 0.00015
H4 0.00018 0.00024 0.00002
H5 0.02066 0.00185 0.00427
H6 -0.00001 -0.00030 -0.00051
H7 -0.00012 0.00009 0.00003
H8 0.00024 0.00091 -0.00018
H9 0.00001 -0.00031 -0.00001
H10 0.00017 0.00024 0.00028
H11 -0.00001 -0.00064 -0.00060
H12 0.00011 -0.00027 -0.00027
H13 -0.00006 0.00023 -0.00003
H14 0.01355 -0.00021 -0.00040
H15 -0.00011 0.00024 -0.00024
H16 0.00011 0.00038 0.00026
H17 -0.00018 -0.00039 -0.00086
H18 -0.00023 -0.00003 -0.00007
H19 -0.00054 0.00051 0.00007
H20 -0.00116 -0.00108 -0.00062
H21 -0.00079 -0.00017 -0.00012
H22 -0.00069 0.00311 0.00107
H23 -0.00009 0.00040 0.00109
H24 -0.00051 0.00189 -0.00018
H25 -0.00205 -0.00177 -0.00096
H26 -0.00020 0.00013 0.00048
H27 -0.00055 -0.00037 -0.00003
Mg1 0.00035 -0.00011 -0.00009
Mg2 -0.00048 0.00016 0.00043
Mg3 -0.00003 -0.00005 0.00099
Mg4 0.00018 -0.00006 -0.00077
Mg5 -0.00020 0.00003 0.00015
Mg6 -0.00010 -0.00064 0.00024
Mg7 0.00148 0.00000 -0.00037
Mg8 0.00141 -0.00164 -0.00012
Mg9 -0.00151 -0.00234 0.00004
K1 -0.00020 -0.00069 0.00010
Rb1 0.00023 0.00010 -0.00010
Rb2 0.00048 0.00028 0.00066
Rb3 -0.00308 0.00235 -0.00198
Rb4 -0.00004 0.00071 -0.00003
Au1 -0.02384 -0.00146 -0.00093
Au2 0.00106 -0.00013 0.00039
Au3 0.00005 -0.00004 0.00021
Au4 0.00034 -0.00061 -0.00025

H5 moved by -0.00061 0.01499 0.00000
H1 -0.00028 -0.00008 0.00035
H2 0.00063 -0.00040 -0.00053
H3 -0.00024 0.00013 0.00082
H4 0.00018 0.00013 0.00067
H5 -0.00259 -0.12697 -0.08469
H6 0.00000 0.00031 0.00006
H7 0.00021 0.00009 0.00050
H8 0.00077 0.00091 -0.00027
H9 0.00065 0.00060 0.00141
H10 0.00025 -0.00006 0.00000
H11 -0.00010 -0.00044 -0.00033
H12 0.00009 -0.00011 -0.00022
H13 -0.00018 -0.00004 -0.00016
H14 0.00155 0.01114 0.02614
H15 -0.00006 0.00042 -0.00013
H16 0.00007 0.00025 -0.00002
H17 -0.00012 -0.00027 -0.00032
H18 -0.00032 0.00058 -0.00010
H19 -0.00059 0.00034 0.00007
H20 0.00091 -0.00085 -0.00043
H21 -0.00088 -0.00059 -0.00015
H22 -0.00424 0.00498 0.00268
H23 -0.00013 0.00111 0.00122
H24 -0.00240 0.00232 -0.00131
H25 0.00357 0.00200 0.00220
H26 0.00007 0.00107 0.00083
H27 0.00123 0.00079 -0.00096
Mg1 0.00051 -0.00105 -0.00092
Mg2 -0.00006 -0.00026 -0.00128
Mg3 -0.00046 -0.00067 -0.00146
Mg4 0.00027 -0.00006 0.00031
Mg5 -0.00026 0.00031 -0.00018
Mg6 -0.00016 -0.00065 0.00092
Mg7 -0.00094 0.00042 0.00084
Mg8 0.00254 0.00147 0.00111
Mg9 0.00220 0.02352 -0.00217
K1 0.00082 -0.00188 0.00063
Rb1 -0.00042 -0.00109 0.00014
Rb2 -0.00057 0.00063 -0.00005
Rb3 -0.00311 0.00322 -0.00158
Rb4 0.00051 0.00140 -0.00034
Au1 0.00170 0.07838 0.05808
Au2 -0.00109 -0.00088 -0.00014
Au3 0.00023 0.00012 -0.00053
Au4 0.00023 -0.00027 -0.00071

H5 moved by 0.00061 -0.01499 0.00000
H1 0.00011 0.00018 -0.00015
H2 -0.00136 -0.00031 -0.00113
H3 0.00073 -0.00068 -0.00050
H4 0.00005 0.00034 -0.00031
H5 0.00326 0.12435 0.08521
H6 -0.00048 -0.00080 -0.00100
H7 -0.00015 0.00003 -0.00005
H8 0.00051 0.00135 0.00027
H9 -0.00021 -0.00106 -0.00114
H10 0.00015 0.00055 0.00033
H11 0.00004 -0.00085 -0.00094
H12 0.00015 -0.00029 -0.00028
H13 0.00003 0.00056 0.00061
H14 -0.00201 -0.00854 -0.02373
H15 -0.00007 -0.00005 -0.00011
H16 -0.00005 0.00058 0.00048
H17 -0.00019 -0.00063 -0.00123
H18 -0.00019 -0.00047 0.00008
H19 0.00065 0.00047 -0.00012
H20 0.00110 -0.00088 -0.00078
H21 0.00027 -0.00019 0.00006
H22 0.00429 -0.00357 -0.00314
H23 -0.00037 -0.00043 0.00081
H24 0.00220 -0.00181 0.00176
H25 -0.00390 -0.00225 -0.00170
H26 -0.00020 -0.00035 0.00020
H27 -0.00146 -0.00059 0.00054
Mg1 -0.00053 0.00052 0.00064
Mg2 -0.00020 -0.00005 0.00265
Mg3 0.00076 0.00045 0.00188
Mg4 0.00014 -0.00035 -0.00104
Mg5 -0.00018 -0.00021 -0.00007
Mg6 0.00009 -0.00049 -0.00195
Mg7 0.00176 -0.00052 -0.00080
Mg8 -0.00368 -0.00250 -0.00086
Mg9 -0.00221 -0.02189 0.00203
K1 -0.00146 0.00065 -0.00004
Rb1 0.00074 0.00121 -0.00054
Rb2 0.00089 -0.00013 0.00035
Rb3 0.00293 -0.00161 0.00216
Rb4 -0.00076 0.00033 0.00054
Au1 -0.00147 -0.07996 -0.06028
Au2 -0.00002 0.00092 0.00043
Au3 0.00025 -0.00008 0.00063
Au4 0.00004 -0.00094 0.00022

H5 moved by -0.00683 -0.00431 0.01264
H1 -0.00018 -0.00001 0.00025
H2 -0.00190 -0.00006 -0.00121
H3 0.00004 -0.00027 0.00043
H4 0.00034 0.00046 0.00101
H5 0.00499 -0.03469 -0.07681
H6 -0.00003 -0.00005 -0.00020
H7 0.00015 0.00014 0.00043
H8 0.00043 0.00092 0.00000
H9 0.00026 -0.00017 0.00050
H10 0.00004 0.00023 0.00042
H11 0.00000 -0.00081 -0.00069
H12 -0.00003 -0.00023 -0.00003
H13 0.00013 0.00030 0.00044
H14 0.00679 0.01558 -0.00073
H15 0.00018 0.00023 0.00014
H16 0.00004 0.00015 0.00071
H17 -0.00012 -0.00059 -0.00083
H18 -0.00037 -0.00018 0.00039
H19 -0.00040 0.00042 -0.00004
H20 -0.00061 -0.00092 -0.00065
H21 -0.00022 -0.00033 -0.00008
H22 -0.00168 0.00388 0.00063
H23 -0.00014 0.00028 0.00072
H24 0.00128 -0.00138 0.00077
H25 0.00002 0.00011 -0.00014
H26 -0.00013 0.00023 0.00035
H27 -0.00096 -0.00067 -0.00007
Mg1 0.00026 -0.00026 -0.00066
Mg2 0.00001 -0.00014 -0.00016
Mg3 -0.00034 -0.00032 -0.00002
Mg4 0.00064 -0.00003 -0.00104
Mg5 -0.00029 0.00016 -0.00061
Mg6 -0.00032 -0.00051 -0.00131
Mg7 0.00076 -0.00010 0.00065
Mg8 0.00043 -0.00149 0.00151
Mg9 -0.00178 -0.01259 0.00368
K1 0.00015 -0.00057 0.00043
Rb1 -0.00007 0.00023 0.00017
Rb2 -0.00023 0.00049 -0.00013
Rb3 0.00108 0.00006 0.00121
Rb4 0.00026 0.00091 -0.00040
Au1 -0.00922 0.03230 0.07115
Au2 0.00032 -0.00014 -0.00014
Au3 0.00028 0.00004 0.00012
Au4 0.00015 -0.00060 -0.00016

H5 moved by 0.00683 0.00431 -0.01264
H1 0.00002 0.00012 -0.00005
H2 0.00114 -0.00065 -0.00046
H3 0.00045 -0.00028 -0.00012
H4 -0.00010 0.00002 -0.00064
H5 -0.00357 0.03320 0.07237
H6 -0.00045 -0.00044 -0.00075
H7 -0.00010 -0.00001 0.00002
H8 0.00085 0.00134 0.00001
H9 0.00019 -0.00030 -0.00023
H10 0.00036 0.00026 -0.00008
H11 -0.00005 -0.00049 -0.00059
H12 0.00026 -0.00017 -0.00047
H13 -0.00027 0.00023 0.00002
H14 -0.00729 -0.01303 0.00356
H15 -0.00030 0.00014 -0.00038
H16 -0.00002 0.00071 -0.00025
H17 -0.00019 -0.00032 -0.00073
H18 -0.00014 0.00029 -0.00040
H19 0.00047 0.00039 -0.00001
H20 0.00264 -0.00082 -0.00057
H21 -0.00038 -0.00043 0.00000
H22 0.00181 -0.00250 -0.00116
H23 -0.00035 0.00039 0.00130
H24 -0.00140 0.00181 -0.00026
H25 -0.00043 -0.00039 0.00059
H26 0.00000 0.00047 0.00067
H27 0.00070 0.00086 -0.00033
Mg1 -0.00028 -0.00027 0.00039
Mg2 -0.00027 -0.00017 0.00156
Mg3 0.00064 0.00010 0.00047
Mg4 -0.00023 -0.00038 0.00029
Mg5 -0.00016 -0.00007 0.00035
Mg6 0.00026 -0.00063 0.00023
Mg7 0.00009 -0.00002 -0.00063
Mg8 -0.00162 0.00039 -0.00125
Mg9 0.00141 0.01242 -0.00337
K1 -0.00080 -0.00065 0.00017
Rb1 0.00040 -0.00009 -0.00056
Rb2 0.00057 0.00001 0.00045
Rb3 -0.00131 0.00155 -0.00070
Rb4 -0.00052 0.00082 0.00061
Au1 0.00909 -0.03300 -0.06918
Au2 -0.00142 0.00020 0.00043
Au3 0.00020 -0.00001 0.00000
Au4 0.00012 -0.00061 -0.00031

H6 moved by 0.01500 -0.00001 0.00000
H1 0.00080 0.00121 0.00000
H2 -0.00040 -0.00046 -0.00075
H3 0.00868 0.00052 -0.00028
H4 -0.00334 0.00052 0.00013
H5 0.00010 -0.00119 -0.00202
H6 -0.07859 0.00080 -0.00091
H7 0.00083 -0.00116 0.00025
H8 0.00041 0.00071 -0.00068
H9 0.00955 -0.00073 -0.00012
H10 0.00010 0.00084 0.00008
H11 -0.00038 -0.00153 -0.00038
H12 0.00061 0.00240 -0.00193
H13 -0.00016 -0.00002 0.00023
H14 0.00000 0.00148 0.00160
H15 0.00051 -0.00268 0.00160
H16 0.00048 0.00047 0.00028
H17 -0.00012 -0.00030 -0.00093
H18 0.00092 0.00019 -0.00008
H19 0.00180 0.00028 -0.00016
H20 0.00107 -0.00095 -0.00078
H21 -0.00055 -0.00055 -0.00001
H22 0.00178 0.00250 0.00356
H23 -0.00051 0.00022 0.00096
H24 -0.00016 -0.00001 0.00142
H25 0.00077 -0.00167 -0.00304
H26 -0.00014 0.00042 0.00037
H27 -0.00012 0.00036 -0.00114
Mg1 -0.00536 -0.00008 -0.00034
Mg2 0.02813 0.01642 0.00257
Mg3 0.03285 -0.01912 -0.00149
Mg4 -0.00097 -0.00116 0.00036
Mg5 0.00201 0.00004 -0.00006
Mg6 -0.00146 0.00041 -0.00137
Mg7 -0.00087 -0.00011 0.00117
Mg8 -0.00205 -0.00093 -0.00117
Mg9 0.00270 -0.00036 0.00000
K1 -0.00076 -0.00065 0.00122
Rb1 0.00009 0.00015 -0.00095
Rb2 0.00258 0.00072 0.00057
Rb3 0.00005 0.00105 0.00047
Rb4 -0.00134 0.00206 0.00041
Au1 0.00022 0.00014 0.00104
Au2 -0.00053 0.00039 0.00036
Au3 0.00047 -0.00032 0.00044
Au4 0.00028 -0.00028 -0.00045

H6 moved by -0.01500 0.00001 0.00000
H1 -0.00095 -0.00111 0.00019
H2 -0.00036 -0.00025 -0.00092
H3 -0.00830 -0.00109 0.00060
H4 0.00356 0.00013 0.00021
H5 0.00057 -0.00165 -0.00242
H6 0.07800 0.00166 0.00032
H7 -0.00080 0.00128 0.00019
H8 0.00088 0.00155 0.00069
H9 -0.00899 0.00025 0.00038
H10 0.00031 -0.00034 0.00025
H11 0.00033 0.00023 -0.00089
H12 -0.00036 -0.00281 0.00144
H13 0.00001 0.00056 0.00022
H14 -0.00044 0.00119 0.00116
H15 -0.00065 0.00305 -0.00183
H16 -0.00047 0.00038 0.00018
H17 -0.00019 -0.00060 -0.00063
H18 -0.00143 -0.00011 0.00007
H19 -0.00173 0.00052 0.00009
H20 0.00095 -0.00078 -0.00044
H21 -0.00004 -0.00022 -0.00008
H22 -0.00163 -0.00117 -0.00411
H23 0.00002 0.00045 0.00107
H24 0.00003 0.00046 -0.00092
H25 -0.00120 0.00139 0.00349
H26 0.00001 0.00028 0.00065
H27 -0.00015 -0.00018 0.00075
Mg1 0.00534 -0.00039 0.00009
Mg2 -0.02988 -0.01822 -0.00135
Mg3 -0.03096 0.01732 0.00176
Mg4 0.00135 0.00074 -0.00111
Mg5 -0.00246 0.00004 -0.00014
Mg6 0.00143 -0.00155 0.00031
Mg7 0.00174 0.00000 -0.00114
Mg8 0.00084 -0.00014 0.00142
Mg9 -0.00299 -0.00001 0.00008
K1 0.00010 -0.00055 -0.00063
Rb1 0.00023 0.00000 0.00056
Rb2 -0.00222 -0.00019 -0.00023
Rb3 -0.00029 0.00056 0.00004
Rb4 0.00107 -0.00037 -0.00020
Au1 0.00029 0.00061 0.00122
Au2 -0.00056 -0.00032 -0.00005
Au3 0.00001 0.00035 -0.00032
Au4 -0.00003 -0.00093 -0.00003

H6 moved by -0.00061 0.01499 0.00000
H1 0.00093 -0.00032 0.00016
H2 -0.00043 -0.00031 -0.00083
H3 -0.00057 -0.00175 0.00006
H4 -0.00044 0.01418 -0.00093
H5 0.00040 -0.00087 -0.00178
H6 0.00222 -0.06380 -0.00851
H7 -0.00102 -0.00011 0.00030
H8 0.00057 0.00172 0.00097
H9 0.00042 -0.00164 0.00019
H10 0.00091 0.00163 -0.00055
H11 -0.00065 0.00262 -0.00163
H12 0.00127 0.00053 -0.00145
H13 -0.00109 0.00204 -0.00053
H14 -0.00011 0.00168 0.00141
H15 -0.00121 0.00107 -0.00149
H16 0.00001 0.00079 0.00009
H17 -0.00012 -0.00049 -0.00095
H18 -0.00031 -0.00020 -0.00024
H19 0.00015 0.00030 -0.00001
H20 0.00091 -0.00069 -0.00066
H21 -0.00027 -0.00008 -0.00061
H22 0.00078 0.00031 0.00118
H23 -0.00037 0.00063 0.00042
H24 -0.00037 0.00024 0.00023
H25 -0.00105 -0.00027 0.00189
H26 -0.00004 -0.00005 0.00039
H27 0.00011 0.00000 -0.00027
Mg1 0.00011 0.00110 0.00000
Mg2 0.00966 0.02013 0.00232
Mg3 -0.01428 0.02380 0.00220
Mg4 -0.00118 -0.00077 0.00005
Mg5 -0.00017 -0.00148 0.00450
Mg6 0.00127 -0.00119 -0.00001
Mg7 0.00102 0.00011 -0.00020
Mg8 -0.00104 -0.00103 -0.00027
Mg9 -0.00038 0.00106 -0.00104
K1 -0.00071 -0.00015 0.00077
Rb1 0.00057 0.00063 0.00010
Rb2 0.00256 0.00462 0.00219
Rb3 0.00021 -0.00051 -0.00066
Rb4 0.00092 -0.00019 -0.00037
Au1 0.00026 0.00014 0.00095
Au2 -0.00057 -0.00025 0.00019
Au3 0.00044 0.00030 0.00008
Au4 0.00073 -0.00348 0.00235

H6 moved by 0.00061 -0.01499 0.00000
H1 -0.00110 0.00044 0.00004
H2 -0.00033 -0.00040 -0.00084
H3 0.00109 0.00120 0.00025
H4 0.00068 -0.01393 0.00129
H5 0.00027 -0.00196 -0.00266
H6 -0.00317 0.06425 0.00758
H7 0.00108 0.00025 0.00014
H8 0.00071 0.00054 -0.00097
H9 -0.00003 0.00118 0.00007
H10 -0.00052 -0.00114 0.00090
H11 0.00058 -0.00384 0.00032
H12 -0.00103 -0.00091 0.00095
H13 0.00096 -0.00152 0.00100
H14 -0.00033 0.00098 0.00134
H15 0.00108 -0.00068 0.00124
H16 0.00001 0.00007 0.00036
H17 -0.00019 -0.00042 -0.00061
H18 -0.00020 0.00032 0.00021
H19 -0.00007 0.00052 -0.00003
H20 0.00111 -0.00105 -0.00056
H21 -0.00033 -0.00068 0.00054
H22 -0.00062 0.00104 -0.00168
H23 -0.00013 0.00005 0.00160
H24 0.00025 0.00022 0.00028
H25 0.00064 0.00001 -0.00141
H26 -0.00009 0.00075 0.00063
H27 -0.00038 0.00019 -0.00012
Mg1 -0.00014 -0.00165 -0.00027
Mg2 -0.01082 -0.02083 -0.00102
Mg3 0.01580 -0.02462 -0.00188
Mg4 0.00159 0.00033 -0.00080
Mg5 -0.00028 0.00154 -0.00479
Mg6 -0.00133 0.00003 -0.00106
Mg7 -0.00016 -0.00024 0.00021
Mg8 -0.00016 -0.00006 0.00050
Mg9 0.00009 -0.00143 0.00112
K1 0.00005 -0.00105 -0.00016
Rb1 -0.00024 -0.00047 -0.00048
Rb2 -0.00207 -0.00389 -0.00173
Rb3 -0.00046 0.00211 0.00118
Rb4 -0.00118 0.00191 0.00059
Au1 0.00025 0.00062 0.00131
Au2 -0.00052 0.00032 0.00012
Au3 0.00004 -0.00026 0.00003
Au4 -0.00044 0.00220 -0.00272

H6 moved by -0.00683 -0.00431 0.01264
H1 -0.00085 -0.00046 -0.00068
H2 -0.00031 -0.00015 -0.00074
H3 -0.00444 -0.00044 -0.00041
H4 0.00181 -0.00278 -0.00169
H5 0.00046 -0.00123 -0.00199
H6 0.03524 0.01181 -0.01175
H7 0.00004 0.00063 -0.00067
H8 0.00055 0.00243 0.00147
H9 -0.00344 0.00041 -0.00079
H10 -0.00004 -0.00116 0.00034
H11 0.00056 -0.00226 -0.00031
H12 -0.00203 -0.00426 0.00160
H13 0.00029 -0.00059 0.00039
H14 -0.00028 0.00134 0.00172
H15 0.00164 -0.00164 0.00032
H16 -0.00021 0.00016 0.00053
H17 -0.00016 -0.00044 -0.00081
H18 -0.00079 -0.00020 0.00017
H19 -0.00054 0.00068 0.00005
H20 0.00088 -0.00054 -0.00022
H21 -0.00010 -0.00061 0.00065
H22 0.00182 0.00170 -0.00006
H23 0.00010 -0.00033 0.00223
H24 0.00023 0.00025 0.00089
H25 -0.00309 0.00256 0.00363
H26 -0.00018 0.00031 0.00068
H27 -0.00055 -0.00019 0.00125
Mg1 0.00253 -0.00037 0.00043
Mg2 -0.01458 -0.01149 0.00599
Mg3 -0.01305 0.00465 0.00768
Mg4 0.00228 0.00135 -0.00107
Mg5 -0.00112 0.00202 -0.00092
Mg6 -0.00106 0.00019 -0.00067
Mg7 0.00245 0.00004 -0.00180
Mg8 -0.00153 -0.00070 -0.00040
Mg9 -0.00140 -0.00117 -0.00281
K1 0.00109 -0.00073 -0.00127
Rb1 -0.00086 -0.00008 -0.00161
Rb2 -0.00101 -0.00035 0.00068
Rb3 0.00006 0.00111 0.00074
Rb4 0.00047 0.00016 0.00036
Au1 0.00027 0.00020 0.00106
Au2 -0.00079 -0.00097 -0.00011
Au3 -0.00007 -0.00009 0.00013
Au4 -0.00032 0.00126 -0.00220

H6 moved by 0.00683 0.00431 -0.01264
H1 0.00069 0.00057 0.00087
H2 -0.00045 -0.00056 -0.00093
H3 0.00493 -0.00012 0.00070
H4 -0.00157 0.00337 0.00201
H5 0.00022 -0.00161 -0.00245
H6 -0.03522 -0.01189 0.01094
H7 0.00001 -0.00050 0.00111
H8 0.00073 -0.00015 -0.00146
H9 0.00387 -0.00088 0.00107
H10 0.00045 0.00165 -0.00001
H11 -0.00063 0.00097 -0.00097
H12 0.00223 0.00379 -0.00207
H13 -0.00044 0.00113 0.00007
H14 -0.00016 0.00132 0.00103
H15 -0.00176 0.00201 -0.00057
H16 0.00023 0.00069 -0.00008
H17 -0.00016 -0.00046 -0.00075
H18 0.00027 0.00030 -0.00019
H19 0.00062 0.00013 -0.00010
H20 0.00114 -0.00120 -0.00100
H21 -0.00050 -0.00016 -0.00073
H22 -0.00167 -0.00035 -0.00044
H23 -0.00061 0.00101 -0.00024
H24 -0.00036 0.00020 -0.00038
H25 0.00272 -0.00288 -0.00321
H26 0.00005 0.00039 0.00034
H27 0.00028 0.00037 -0.00164
Mg1 -0.00255 -0.00016 -0.00070
Mg2 0.01381 0.01081 -0.00488
Mg3 0.01336 -0.00491 -0.00709
Mg4 -0.00186 -0.00176 0.00034
Mg5 0.00065 -0.00192 0.00071
Mg6 0.00102 -0.00133 -0.00039
Mg7 -0.00161 -0.00017 0.00182
Mg8 0.00031 -0.00038 0.00063
Mg9 0.00114 0.00081 0.00292
K1 -0.00174 -0.00048 0.00185
Rb1 0.00118 0.00023 0.00121
Rb2 0.00134 0.00085 -0.00035
Rb3 -0.00030 0.00050 -0.00024
Rb4 -0.00074 0.00156 -0.00014
Au1 0.00023 0.00056 0.00120
Au2 -0.00031 0.00103 0.00042
Au3 0.00056 0.00013 -0.00003
Au4 0.00061 -0.00252 0.00178

H7 moved by 0.01500 -0.00001 0.00000
H1 0.00506 0.00041 0.00108
H2 -0.00031 -0.00019 -0.00095
H3 0.00106 0.00078 0.00019
H4 0.00468 0.00001 -0.00058
H5 0.00048 -0.00123 -0.00193
H6 0.00058 -0.00126 -0.00036
H7 -0.06234 -0.00513 -0.00278
H8 0.00073 0.00090 0.00003
H9 -0.00307 -0.00008 0.00005
H10 0.00142 0.00021 0.00020
H11 0.00003 -0.00056 -0.00057
H12 0.00282 -0.00011 -0.00016
H13 0.00073 0.00189 -0.00163
H14 -0.00031 0.00146 0.00156
H15 0.00374 -0.00114 -0.00710
H16 0.00063 -0.00104 0.00208
H17 -0.00027 -0.00045 -0.00087
H18 0.00385 0.00079 0.00720
H19 0.00102 0.00215 -0.00332
H20 0.00091 -0.00078 -0.00051
H21 0.00041 0.00018 -0.00175
H22 0.00138 0.00084 -0.00040
H23 -0.00025 0.00035 0.00127
H24 -0.00082 0.00019 0.00019
H25 0.00117 -0.00219 0.00432
H26 -0.00014 0.00028 0.00048
H27 0.00072 -0.00047 0.00161
Mg1 0.01739 0.00886 0.00137
Mg2 -0.00431 -0.00031 0.00074
Mg3 0.01620 -0.00708 -0.00143
Mg4 -0.00283 0.00141 -0.00231
Mg5 -0.00314 -0.00126 0.00160
Mg6 0.01078 -0.00040 -0.00058
Mg7 0.00237 0.00005 0.00008
Mg8 -0.00137 -0.00035 0.00174
Mg9 -0.00138 0.00027 -0.00138
K1 -0.00060 -0.00114 -0.00027
Rb1 0.00020 0.00026 0.00019
Rb2 0.00033 0.00033 0.00022
Rb3 0.00258 0.00298 0.00206
Rb4 -0.00036 0.00104 0.00010
Au1 0.00029 0.00024 0.00096
Au2 -0.00055 -0.00007 -0.00025
Au3 0.00019 0.00006 0.00019
Au4 0.00030 -0.00065 -0.00038

H7 moved by -0.01500 0.00001 0.00000
H1 -0.00515 -0.00029 -0.00087
H2 -0.00046 -0.00052 -0.00072
H3 -0.00058 -0.00133 0.00013
H4 -0.00453 0.00047 0.00096
H5 0.00019 -0.00161 -0.00251
H6 -0.00105 0.00078 -0.00058
H7 0.06238 0.00317 0.00330
H8 0.00055 0.00137 -0.00003
H9 0.00352 -0.00051 0.00020
H10 -0.00102 0.00028 0.00015
H11 -0.00008 -0.00073 -0.00070
H12 -0.00259 -0.00029 -0.00031
H13 -0.00085 -0.00136 0.00209
H14 -0.00013 0.00120 0.00119
H15 -0.00382 0.00152 0.00691
H16 -0.00063 0.00189 -0.00163
H17 -0.00004 -0.00046 -0.00069
H18 -0.00439 -0.00068 -0.00717
H19 -0.00095 -0.00133 0.00325
H20 0.00111 -0.00095 -0.00071
H21 -0.00101 -0.00094 0.00167
H22 -0.00124 0.00051 -0.00014
H23 -0.00025 0.00032 0.00076
H24 0.00069 0.00026 0.00030
H25 -0.00156 0.00193 -0.00389
H26 0.00001 0.00042 0.00055
H27 -0.00099 0.00066 -0.00201
Mg1 -0.01646 -0.00829 -0.00163
Mg2 0.00405 -0.00005 0.00066
Mg3 -0.01686 0.00790 0.00190
Mg4 0.00325 -0.00181 0.00154
Mg5 0.00268 0.00136 -0.00188
Mg6 -0.01084 -0.00070 -0.00059
Mg7 -0.00152 -0.00017 -0.00007
Mg8 0.00017 -0.00073 -0.00149
Mg9 0.00109 -0.00063 0.00148
K1 -0.00006 -0.00007 0.00086
Rb1 0.00013 -0.00012 -0.00058
Rb2 0.00001 0.00018 0.00011
Rb3 -0.00282 -0.00140 -0.00159
Rb4 0.00009 0.00069 0.00012
Au1 0.00022 0.00053 0.00129
Au2 -0.00054 0.00014 0.00056
Au3 0.00029 -0.00001 -0.00009
Au4 -0.00004 -0.00055 -0.00009

H7 moved by -0.00061 0.01499 0.00000
H1 -0.00067 -0.00118 0.00013
H2 -0.00037 -0.00030 -0.00087
H3 0.00128 -0.00073 0.00024
H4 0.00015 -0.00087 0.00036
H5 0.00030 -0.00139 -0.00215
H6 -0.00149 -0.00045 -0.00054
H7 -0.00150 -0.06577 0.00243
H8 0.00065 0.00131 -0.00012
H9 -0.00022 0.01379 0.00219
H10 0.00031 -0.00006 -0.00010
H11 0.00002 -0.00040 -0.00059
H12 0.00000 -0.00059 -0.00043
H13 0.00358 0.00191 -0.00299
H14 -0.00017 0.00177 0.00168
H15 -0.00085 -0.00151 0.00164
H16 -0.00327 0.00200 -0.00304
H17 -0.00015 0.00045 -0.00084
H18 0.00017 -0.00175 0.00119
H19 0.00137 0.00077 -0.00204
H20 0.00101 -0.00094 -0.00053
H21 -0.00014 -0.00074 -0.00099
H22 0.00008 0.00047 -0.00060
H23 -0.00035 0.00037 0.00104
H24 -0.00003 -0.00008 -0.00088
H25 -0.00200 0.00045 -0.00248
H26 0.00000 0.00075 0.00021
H27 -0.00049 -0.00010 -0.00145
Mg1 0.00633 0.01795 0.00006
Mg2 0.00007 0.00111 0.00078
Mg3 -0.00667 0.01830 0.00049
Mg4 0.00154 0.00178 0.00056
Mg5 -0.00126 0.00235 0.00063
Mg6 -0.00023 0.00868 -0.00259
Mg7 0.00024 0.00039 0.00212
Mg8 -0.00135 -0.00011 0.00137
Mg9 0.00102 -0.00015 0.00148
K1 -0.00032 -0.00065 0.00007
Rb1 0.00007 0.00005 -0.00036
Rb2 0.00056 -0.00130 -0.00021
Rb3 0.00322 0.00661 0.00360
Rb4 -0.00040 -0.00028 -0.00017
Au1 0.00033 0.00008 0.00118
Au2 -0.00063 -0.00030 0.00001
Au3 -0.00002 -0.00118 0.00076
Au4 0.00029 -0.00052 -0.00028

H7 moved by 0.00061 -0.01499 0.00000
H1 0.00049 0.00129 0.00007
H2 -0.00039 -0.00041 -0.00080
H3 -0.00078 0.00016 0.00007
H4 0.00011 0.00134 0.00000
H5 0.00037 -0.00144 -0.00229
H6 0.00101 -0.00006 -0.00040
H7 0.00185 0.06486 -0.00206
H8 0.00063 0.00096 0.00012
H9 0.00066 -0.01400 -0.00190
H10 0.00009 0.00056 0.00044
H11 -0.00007 -0.00090 -0.00068
H12 0.00023 0.00019 -0.00007
H13 -0.00376 -0.00140 0.00349
H14 -0.00027 0.00090 0.00108
H15 0.00078 0.00185 -0.00196
H16 0.00333 -0.00116 0.00354
H17 -0.00016 -0.00135 -0.00073
H18 -0.00075 0.00184 -0.00129
H19 -0.00130 0.00004 0.00199
H20 0.00101 -0.00080 -0.00070
H21 -0.00045 -0.00002 0.00091
H22 0.00007 0.00087 0.00007
H23 -0.00015 0.00029 0.00097
H24 -0.00010 0.00054 0.00138
H25 0.00160 -0.00074 0.00295
H26 -0.00013 -0.00005 0.00080
H27 0.00022 0.00029 0.00106
Mg1 -0.00554 -0.01795 -0.00033
Mg2 -0.00033 -0.00141 0.00061
Mg3 0.00604 -0.01785 -0.00003
Mg4 -0.00113 -0.00225 -0.00131
Mg5 0.00081 -0.00231 -0.00088
Mg6 0.00018 -0.00991 0.00179
Mg7 0.00062 -0.00051 -0.00210
Mg8 0.00015 -0.00098 -0.00114
Mg9 -0.00131 -0.00022 -0.00139
K1 -0.00033 -0.00055 0.00054
Rb1 0.00026 0.00010 -0.00003
Rb2 -0.00021 0.00181 0.00054
Rb3 -0.00363 -0.00520 -0.00329
Rb4 0.00012 0.00200 0.00039
Au1 0.00018 0.00068 0.00108
Au2 -0.00047 0.00037 0.00030
Au3 0.00050 0.00119 -0.00062
Au4 -0.00002 -0.00068 -0.00020

H7 moved by -0.00683 -0.00431 0.01264
H1 -0.00318 0.00031 -0.00133
H2 -0.00050 -0.00051 -0.00069
H3 -0.00039 -0.00050 -0.00063
H4 -0.00143 0.00077 -0.00038
H5 0.00044 -0.00128 -0.00201
H6 -0.00023 0.00035 -0.00136
H7 0.02675 0.02279 -0.04621
H8 0.00060 0.00168 0.00006
H9 0.00184 -0.00488 -0.00244
H10 -0.00047 0.00029 0.00030
H11 -0.00001 -0.00060 -0.00076
H12 -0.00113 -0.00024 -0.00040
H13 -0.00338 -0.00232 0.00281
H14 -0.00022 0.00137 0.00143
H15 -0.00732 0.00312 0.00735
H16 0.00218 -0.00049 0.00088
H17 -0.00014 -0.00069 -0.00079
H18 0.00347 0.00156 0.00114
H19 -0.00306 -0.00228 0.00452
H20 0.00102 -0.00111 -0.00053
H21 -0.00113 -0.00131 0.00288
H22 -0.00074 0.00055 0.00025
H23 -0.00017 0.00027 0.00116
H24 0.00023 -0.00029 0.00188
H25 0.00310 -0.00178 0.00267
H26 -0.00003 0.00001 0.00099
H27 0.00007 -0.00033 0.00130
Mg1 -0.00816 -0.00957 0.00654
Mg2 0.00178 -0.00038 0.00143
Mg3 -0.00703 -0.00203 0.00868
Mg4 -0.00071 -0.00048 0.00081
Mg5 0.00338 0.00104 -0.00076
Mg6 -0.00499 -0.00610 0.01578
Mg7 -0.00009 0.00111 -0.00410
Mg8 0.00108 -0.00069 -0.00264
Mg9 -0.00161 0.00007 -0.00177
K1 -0.00051 -0.00089 0.00018
Rb1 0.00037 -0.00035 -0.00086
Rb2 0.00003 0.00076 0.00042
Rb3 0.00019 0.00150 0.00229
Rb4 0.00000 0.00129 0.00028
Au1 0.00038 0.00044 0.00094
Au2 -0.00074 0.00000 0.00098
Au3 0.00023 0.00060 -0.00021
Au4 0.00024 -0.00077 -0.00010

H7 moved by 0.00683 0.00431 -0.01264
H1 0.00302 -0.00020 0.00154
H2 -0.00026 -0.00020 -0.00098
H3 0.00087 -0.00005 0.00095
H4 0.00169 -0.00030 0.00073
H5 0.00023 -0.00157 -0.00244
H6 -0.00024 -0.00085 0.00041
H7 -0.02729 -0.02235 0.04481
H8 0.00068 0.00058 -0.00006
H9 -0.00141 0.00431 0.00271
H10 0.00086 0.00020 0.00004
H11 -0.00005 -0.00069 -0.00052
H12 0.00135 -0.00016 -0.00010
H13 0.00320 0.00281 -0.00232
H14 -0.00022 0.00129 0.00132
H15 0.00711 -0.00269 -0.00751
H16 -0.00215 0.00134 -0.00044
H17 -0.00018 -0.00021 -0.00076
H18 -0.00401 -0.00145 -0.00123
H19 0.00320 0.00315 -0.00465
H20 0.00100 -0.00062 -0.00070
H21 0.00052 0.00054 -0.00297
H22 0.00090 0.00079 -0.00078
H23 -0.00033 0.00040 0.00086
H24 -0.00034 0.00075 -0.00138
H25 -0.00354 0.00151 -0.00221
H26 -0.00011 0.00070 0.00003
H27 -0.00035 0.00052 -0.00170
Mg1 0.00863 0.00946 -0.00667
Mg2 -0.00204 0.00007 -0.00003
Mg3 0.00739 0.00177 -0.00829
Mg4 0.00114 0.00004 -0.00156
Mg5 -0.00382 -0.00095 0.00053
Mg6 0.00504 0.00423 -0.01518
Mg7 0.00098 -0.00124 0.00415
Mg8 -0.00230 -0.00037 0.00290
Mg9 0.00132 -0.00044 0.00188
K1 -0.00014 -0.00032 0.00042
Rb1 -0.00005 0.00049 0.00046
Rb2 0.00031 -0.00025 -0.00009
Rb3 -0.00041 0.00014 -0.00173
Rb4 -0.00026 0.00044 -0.00006
Au1 0.00013 0.00032 0.00132
Au2 -0.00036 0.00006 -0.00068
Au3 0.00025 -0.00056 0.00032
Au4 0.00003 -0.00043 -0.00038

H8 moved by 0.01500 -0.00001 0.00000
H1 -0.00010 0.00025 0.00031
H2 0.00463 0.00610 0.00316
H3 0.00040 0.00003 0.00073
H4 0.00004 0.00019 0.00018
H5 0.00073 -0.00128 -0.00221
H6 -0.00048 -0.00033 -0.00074
H7 0.00012 0.00008 0.00022
H8 -0.02258 -0.01038 -0.00237
H9 0.00045 -0.00023 -0.00001
H10 0.00005 0.00027 0.00022
H11 -0.00010 -0.00071 -0.00068
H12 -0.00015 -0.00008 -0.00008
H13 -0.00014 0.00038 0.00023
H14 -0.00015 0.00129 0.00142
H15 -0.00002 0.00001 -0.00027
H16 0.00021 0.00047 0.00020
H17 -0.00001 -0.00050 -0.00097
H18 0.00000 0.00027 0.00019
H19 0.00004 0.00076 0.00019
H20 0.00353 -0.00621 -0.00269
H21 -0.00048 -0.00065 -0.00004
H22 0.00015 0.00078 -0.00014
H23 -0.00007 0.00034 0.00085
H24 0.00015 0.00048 0.00019
H25 -0.00002 -0.00024 0.00000
H26 -0.00020 0.00032 0.00032
H27 0.00017 -0.00023 -0.00019
Mg1 -0.00033 -0.00043 -0.00049
Mg2 0.00030 -0.00040 0.00021
Mg3 0.00004 0.00007 0.00065
Mg4 0.00016 -0.00032 -0.00066
Mg5 0.00027 0.00012 -0.00020
Mg6 -0.00048 -0.00069 -0.00038
Mg7 0.00115 0.00018 0.00059
Mg8 0.00045 -0.00104 0.00035
Mg9 -0.00072 -0.00035 0.00018
K1 0.00633 0.00464 -0.00021
Rb1 0.00258 -0.00141 0.00088
Rb2 0.00326 0.00140 -0.00172
Rb3 -0.00028 0.00093 0.00089
Rb4 -0.00019 0.00127 -0.00039
Au1 0.00040 0.00029 0.00112
Au2 0.00027 0.00488 0.00135
Au3 0.00033 0.00016 0.00002
Au4 0.00028 -0.00050 -0.00018

H8 moved by -0.01500 0.00001 0.00000
H1 -0.00007 -0.00014 -0.00012
H2 -0.00536 -0.00674 -0.00478
H3 0.00009 -0.00059 -0.00043
H4 0.00019 0.00028 0.00018
H5 -0.00006 -0.00156 -0.00223
H6 -0.00001 -0.00017 -0.00021
H7 -0.00006 0.00005 0.00021
H8 0.02410 0.01346 0.00275
H9 0.00000 -0.00024 0.00026
H10 0.00035 0.00023 0.00012
H11 0.00005 -0.00059 -0.00060
H12 0.00039 -0.00033 -0.00042
H13 0.00000 0.00015 0.00024
H14 -0.00029 0.00138 0.00134
H15 -0.00010 0.00036 0.00003
H16 -0.00019 0.00038 0.00025
H17 -0.00030 -0.00041 -0.00060
H18 -0.00051 -0.00017 -0.00021
H19 0.00003 0.00000 -0.00028
H20 -0.00149 0.00452 0.00150
H21 -0.00013 -0.00015 -0.00003
H22 -0.00002 0.00056 -0.00039
H23 -0.00043 0.00033 0.00118
H24 -0.00028 -0.00003 0.00031
H25 -0.00038 -0.00004 0.00045
H26 0.00007 0.00038 0.00070
H27 -0.00043 0.00041 -0.00020
Mg1 0.00030 -0.00010 0.00025
Mg2 -0.00055 0.00009 0.00120
Mg3 0.00026 -0.00028 -0.00019
Mg4 0.00024 -0.00011 -0.00008
Mg5 -0.00072 -0.00003 -0.00007
Mg6 0.00043 -0.00046 -0.00068
Mg7 -0.00035 -0.00027 -0.00058
Mg8 -0.00161 -0.00006 -0.00012
Mg9 0.00043 -0.00001 -0.00008
K1 -0.00723 -0.00610 0.00084
Rb1 -0.00217 0.00148 -0.00121
Rb2 -0.00281 -0.00085 0.00194
Rb3 0.00002 0.00067 -0.00038
Rb4 -0.00010 0.00045 0.00060
Au1 0.00010 0.00047 0.00114
Au2 -0.00155 -0.00537 -0.00139
Au3 0.00015 -0.00012 0.00010
Au4 -0.00002 -0.00071 -0.00030

H8 moved by -0.00061 0.01499 0.00000
H1 0.00028 0.00038 0.00097
H2 -0.00014 0.00216 0.00185
H3 0.00098 0.00022 0.00157
H4 -0.00007 0.00067 0.00064
H5 0.00054 -0.00164 -0.00243
H6 -0.00065 0.00033 0.00103
H7 -0.00021 0.00023 0.00080
H8 -0.01065 -0.08280 -0.03904
H9 -0.00024 0.00046 0.00046
H10 0.00013 0.00076 0.00015
H11 -0.00007 -0.00084 -0.00056
H12 0.00050 0.00130 0.00037
H13 -0.00005 0.00036 0.00015
H14 -0.00024 0.00098 0.00124
H15 -0.00031 0.00093 0.00002
H16 -0.00002 0.00044 0.00020
H17 -0.00006 -0.00059 -0.00081
H18 -0.00009 0.00052 0.00033
H19 0.00072 0.00486 0.00293
H20 0.00033 0.00519 0.00427
H21 0.00008 0.00148 -0.00128
H22 0.00078 0.00108 0.00017
H23 -0.00022 0.00071 0.00097
H24 0.00028 0.00071 -0.00005
H25 -0.00139 0.00081 0.00106
H26 -0.00030 0.00128 0.00033
H27 -0.00075 0.00102 -0.00060
Mg1 0.00000 -0.00058 -0.00267
Mg2 -0.00105 -0.00126 -0.00138
Mg3 0.00101 -0.00095 -0.00098
Mg4 -0.00024 -0.00107 -0.00039
Mg5 0.00014 -0.00095 0.00050
Mg6 0.00006 -0.00098 -0.00049
Mg7 0.00242 -0.00322 0.00213
Mg8 -0.00219 0.00003 0.00333
Mg9 0.00003 -0.00093 0.00013
K1 0.00314 0.00272 0.00003
Rb1 -0.00042 0.00132 -0.00044
Rb2 0.00251 0.00180 -0.00144
Rb3 0.00042 0.00189 -0.00005
Rb4 -0.00069 0.00208 -0.00030
Au1 0.00035 0.00035 0.00149
Au2 0.00505 0.05867 0.02714
Au3 0.00033 0.00035 -0.00064
Au4 -0.00004 -0.00024 -0.00069

H8 moved by 0.00061 -0.01499 0.00000
H1 -0.00045 -0.00027 -0.00077
H2 -0.00063 -0.00294 -0.00352
H3 -0.00049 -0.00077 -0.00126
H4 0.00030 -0.00021 -0.00028
H5 0.00014 -0.00121 -0.00201
H6 0.00017 -0.00083 -0.00199
H7 0.00027 -0.00010 -0.00036
H8 0.01142 0.08110 0.03577
H9 0.00068 -0.00093 -0.00020
H10 0.00027 -0.00028 0.00020
H11 0.00002 -0.00045 -0.00071
H12 -0.00027 -0.00173 -0.00087
H13 -0.00009 0.00016 0.00032
H14 -0.00020 0.00169 0.00151
H15 0.00019 -0.00058 -0.00026
H16 0.00004 0.00040 0.00026
H17 -0.00025 -0.00031 -0.00075
H18 -0.00042 -0.00042 -0.00035
H19 -0.00065 -0.00404 -0.00299
H20 0.00165 -0.00695 -0.00546
H21 -0.00068 -0.00232 0.00121
H22 -0.00064 0.00025 -0.00071
H23 -0.00028 -0.00005 0.00106
H24 -0.00042 -0.00027 0.00054
H25 0.00098 -0.00109 -0.00061
H26 0.00017 -0.00060 0.00069
H27 0.00048 -0.00085 0.00021
Mg1 -0.00003 0.00005 0.00242
Mg2 0.00080 0.00096 0.00281
Mg3 -0.00071 0.00075 0.00144
Mg4 0.00065 0.00068 -0.00036
Mg5 -0.00059 0.00108 -0.00078
Mg6 -0.00011 -0.00014 -0.00058
Mg7 -0.00165 0.00323 -0.00204
Mg8 0.00112 -0.00099 -0.00300
Mg9 -0.00032 0.00058 -0.00001
K1 -0.00397 -0.00403 0.00058
Rb1 0.00083 -0.00124 0.00009
Rb2 -0.00215 -0.00134 0.00175
Rb3 -0.00068 -0.00029 0.00057
Rb4 0.00040 -0.00036 0.00048
Au1 0.00016 0.00042 0.00076
Au2 -0.00551 -0.05448 -0.02377
Au3 0.00015 -0.00032 0.00075
Au4 0.00031 -0.00097 0.00022

H8 moved by -0.00683 -0.00431 0.01264
H1 -0.00007 0.00002 -0.00006
H2 -0.00178 -0.00076 -0.00366
H3 0.00065 0.00002 0.00025
H4 0.00004 0.00050 0.00015
H5 0.00025 -0.00165 -0.00216
H6 -0.00059 0.00041 0.00063
H7 0.00008 -0.00009 0.00009
H8 0.01245 -0.00109 -0.01728
H9 0.00002 -0.00056 0.00065
H10 0.00019 -0.00021 -0.00025
H11 -0.00011 -0.00044 -0.00017
H12 0.00012 0.00005 -0.00077
H13 -0.00003 -0.00015 -0.00011
H14 -0.00029 0.00144 0.00115
H15 0.00001 0.00047 -0.00064
H16 0.00008 0.00020 0.00008
H17 -0.00016 -0.00027 0.00000
H18 -0.00032 -0.00011 -0.00033
H19 0.00009 -0.00020 0.00027
H20 0.00046 0.00343 -0.00141
H21 0.00024 0.00243 -0.00056
H22 0.00021 0.00071 0.00003
H23 -0.00032 0.00059 0.00131
H24 0.00020 0.00025 0.00021
H25 -0.00050 -0.00018 0.00056
H26 -0.00018 0.00040 0.00093
H27 -0.00057 0.00032 -0.00037
Mg1 -0.00040 -0.00025 -0.00003
Mg2 -0.00046 -0.00107 0.00039
Mg3 0.00084 -0.00060 0.00012
Mg4 0.00010 0.00007 0.00023
Mg5 -0.00008 0.00014 0.00154
Mg6 -0.00006 -0.00030 -0.00014
Mg7 0.00152 0.00053 -0.00207
Mg8 -0.00164 0.00122 -0.00223
Mg9 0.00006 -0.00010 -0.00036
K1 -0.00582 -0.00519 0.00139
Rb1 0.00040 -0.00114 0.00067
Rb2 -0.00331 -0.00098 0.00354
Rb3 0.00038 0.00043 -0.00087
Rb4 -0.00095 0.00095 0.00031
Au1 0.00010 0.00059 0.00103
Au2 -0.00097 0.00158 0.01828
Au3 -0.00019 -0.00050 0.00010
Au4 0.00028 -0.00089 -0.00045

H8 moved by 0.00683 0.00431 -0.01264
H1 -0.00010 0.00009 0.00025
H2 0.00101 0.00001 0.00196
H3 -0.00016 -0.00058 0.00006
H4 0.00019 -0.00003 0.00021
H5 0.00042 -0.00119 -0.00228
H6 0.00011 -0.00092 -0.00159
H7 -0.00003 0.00022 0.00035
H8 -0.01132 0.00377 0.01799
H9 0.00043 0.00008 -0.00040
H10 0.00020 0.00072 0.00059
H11 0.00005 -0.00086 -0.00111
H12 0.00011 -0.00045 0.00027
H13 -0.00011 0.00069 0.00057
H14 -0.00014 0.00122 0.00161
H15 -0.00013 -0.00010 0.00040
H16 -0.00006 0.00066 0.00038
H17 -0.00015 -0.00064 -0.00157
H18 -0.00019 0.00021 0.00031
H19 -0.00002 0.00095 -0.00037
H20 0.00155 -0.00518 0.00015
H21 -0.00084 -0.00321 0.00049
H22 -0.00007 0.00063 -0.00056
H23 -0.00017 0.00008 0.00070
H24 -0.00033 0.00019 0.00029
H25 0.00010 -0.00010 -0.00011
H26 0.00004 0.00029 0.00009
H27 0.00030 -0.00014 -0.00002
Mg1 0.00036 -0.00028 -0.00021
Mg2 0.00021 0.00076 0.00101
Mg3 -0.00054 0.00040 0.00034
Mg4 0.00030 -0.00050 -0.00098
Mg5 -0.00036 -0.00006 -0.00180
Mg6 0.00001 -0.00085 -0.00092
Mg7 -0.00072 -0.00061 0.00207
Mg8 0.00048 -0.00230 0.00243
Mg9 -0.00035 -0.00026 0.00046
K1 0.00502 0.00387 -0.00084
Rb1 -0.00008 0.00130 -0.00107
Rb2 0.00390 0.00158 -0.00340
Rb3 -0.00062 0.00117 0.00138
Rb4 0.00068 0.00078 -0.00010
Au1 0.00041 0.00017 0.00123
Au2 -0.00006 -0.00178 -0.01827
Au3 0.00068 0.00055 0.00001
Au4 -0.00001 -0.00031 -0.00002

H9 moved by 0.01500 -0.00001 0.00000
H1 0.00077 -0.00112 0.00009
H2 -0.00027 -0.00019 -0.00091
H3 0.00866 -0.00119 -0.00007
H4 0.00087 0.00141 0.00017
H5 0.00055 -0.00098 -0.00192
H6 0.00897 0.00035 0.00040
H7 -0.00327 -0.00043 0.00017
H8 0.00086 0.00068 -0.00027
H9 -0.07540 -0.00021 0.00119
H10 0.00071 0.00027 0.00019
H11 0.00004 -0.00079 -0.00045
H12 0.00132 -0.00036 -0.00020
H13 -0.00007 0.00063 0.00028
H14 -0.00042 0.00186 0.00209
H15 0.00038 0.00364 -0.00207
H16 -0.00011 -0.00022 0.00029
H17 -0.00062 0.00016 -0.00095
H18 0.00013 -0.00285 0.00163
H19 0.00157 -0.00132 -0.00418
H20 0.00090 -0.00072 -0.00051
H21 -0.00020 -0.00018 -0.00107
H22 0.00161 0.00077 -0.00015
H23 -0.00031 0.00026 0.00123
H24 -0.00023 0.00032 0.00022
H25 0.00044 0.00105 0.00305
H26 -0.00028 0.00030 0.00075
H27 -0.00006 -0.00018 0.00071
Mg1 0.02878 -0.01692 -0.00338
Mg2 -0.00539 -0.00022 0.00105
Mg3 0.03090 0.01760 0.00339
Mg4 -0.00098 0.00067 -0.00106
Mg5 -0.00191 -0.00087 0.00059
Mg6 0.00243 -0.00055 -0.00070
Mg7 0.00266 0.00006 0.00014
Mg8 -0.00182 0.00000 0.00152
Mg9 -0.00125 -0.00030 -0.00103
K1 -0.00094 -0.00053 -0.00084
Rb1 0.00005 -0.00001 0.00069
Rb2 0.00205 0.00071 0.00034
Rb3 0.00006 0.00068 0.00001
Rb4 -0.00143 -0.00086 -0.00022
Au1 0.00004 -0.00005 0.00084
Au2 -0.00053 -0.00016 -0.00034
Au3 0.00049 0.00001 -0.00004
Au4 0.00025 -0.00024 -0.00069

H9 moved by -0.01500 0.00001 0.00000
H1 -0.00095 0.00121 0.00010
H2 -0.00049 -0.00052 -0.00076
H3 -0.00805 0.00061 0.00039
H4 -0.00062 -0.00095 0.00019
H5 0.00013 -0.00186 -0.00253
H6 -0.00957 -0.00086 -0.00136
H7 0.00332 0.00073 0.00026
H8 0.00041 0.00158 0.00029
H9 0.07587 0.00259 -0.00034
H10 -0.00031 0.00022 0.00015
H11 -0.00009 -0.00050 -0.00083
H12 -0.00108 -0.00006 -0.00029
H13 -0.00006 -0.00009 0.00017
H14 -0.00002 0.00080 0.00067
H15 -0.00048 -0.00328 0.00183
H16 0.00012 0.00109 0.00015
H17 0.00031 -0.00107 -0.00060
H18 -0.00065 0.00294 -0.00165
H19 -0.00152 0.00212 0.00411
H20 0.00112 -0.00102 -0.00071
H21 -0.00040 -0.00059 0.00099
H22 -0.00147 0.00056 -0.00040
H23 -0.00019 0.00040 0.00079
H24 0.00010 0.00013 0.00027
H25 -0.00082 -0.00132 -0.00260
H26 0.00015 0.00040 0.00027
H27 -0.00021 0.00036 -0.00110
Mg1 -0.02732 0.01497 0.00282
Mg2 0.00513 -0.00003 0.00036
Mg3 -0.03207 -0.01936 -0.00325
Mg4 0.00140 -0.00109 0.00031
Mg5 0.00145 0.00097 -0.00084
Mg6 -0.00248 -0.00060 -0.00030
Mg7 -0.00181 -0.00018 -0.00013
Mg8 0.00063 -0.00108 -0.00127
Mg9 0.00095 -0.00006 0.00114
K1 0.00028 -0.00067 0.00142
Rb1 0.00027 0.00016 -0.00108
Rb2 -0.00174 -0.00018 0.00000
Rb3 -0.00032 0.00092 0.00049
Rb4 0.00116 0.00255 0.00043
Au1 0.00046 0.00081 0.00142
Au2 -0.00057 0.00022 0.00065
Au3 -0.00001 0.00003 0.00015
Au4 0.00002 -0.00097 0.00022

H9 moved by -0.00061 0.01499 0.00000
H1 -0.00117 -0.00015 0.00019
H2 -0.00046 -0.00036 -0.00084
H3 0.00031 -0.00161 0.00003
H4 0.00112 -0.00006 0.00036
H5 0.00041 -0.00060 -0.00183
H6 -0.00108 -0.00170 -0.00049
H7 0.00038 0.01388 -0.00036
H8 0.00063 0.00184 -0.00013
H9 0.00186 -0.06130 -0.00957
H10 0.00024 0.00048 0.00009
H11 -0.00009 -0.00066 -0.00078
H12 0.00010 -0.00047 -0.00047
H13 0.00084 0.00205 -0.00045
H14 -0.00017 0.00196 0.00220
H15 0.00120 0.00120 -0.00150
H16 -0.00071 0.00208 -0.00035
H17 0.00027 0.00301 -0.00202
H18 -0.00140 0.00112 -0.00127
H19 -0.00063 0.00005 0.00176
H20 0.00095 -0.00091 -0.00057
H21 0.00006 -0.00031 -0.00021
H22 -0.00020 0.00056 -0.00028
H23 -0.00030 0.00001 0.00084
H24 -0.00009 0.00046 -0.00022
H25 0.00043 -0.00049 0.00152
H26 0.00002 0.00048 0.00003
H27 -0.00042 0.00002 -0.00038
Mg1 -0.01065 0.02018 0.00262
Mg2 0.00014 0.00113 0.00070
Mg3 0.01206 0.02268 0.00321
Mg4 0.00149 -0.00084 0.00010
Mg5 -0.00150 -0.00050 0.00033
Mg6 -0.00002 -0.00241 0.00382
Mg7 0.00040 0.00094 -0.00076
Mg8 -0.00031 -0.00120 -0.00023
Mg9 -0.00051 -0.00015 0.00008
K1 0.00012 -0.00004 0.00093
Rb1 -0.00029 0.00073 0.00007
Rb2 -0.00128 0.00252 0.00089
Rb3 -0.00030 -0.00029 -0.00065
Rb4 -0.00137 -0.00028 -0.00039
Au1 0.00041 -0.00028 0.00093
Au2 -0.00054 0.00016 0.00045
Au3 -0.00004 -0.00252 0.00281
Au4 0.00008 -0.00042 -0.00020

H9 moved by 0.00061 -0.01499 0.00000
H1 0.00101 0.00027 0.00000
H2 -0.00030 -0.00035 -0.00083
H3 0.00015 0.00106 0.00028
H4 -0.00089 0.00054 0.00000
H5 0.00027 -0.00223 -0.00261
H6 0.00065 0.00121 -0.00045
H7 -0.00033 -0.01398 0.00079
H8 0.00064 0.00042 0.00013
H9 -0.00136 0.06180 0.01003
H10 0.00016 0.00002 0.00025
H11 0.00003 -0.00064 -0.00050
H12 0.00013 0.00007 -0.00003
H13 -0.00099 -0.00153 0.00092
H14 -0.00027 0.00070 0.00056
H15 -0.00131 -0.00081 0.00124
H16 0.00074 -0.00124 0.00082
H17 -0.00057 -0.00384 0.00043
H18 0.00089 -0.00100 0.00124
H19 0.00069 0.00078 -0.00178
H20 0.00107 -0.00083 -0.00066
H21 -0.00065 -0.00045 0.00014
H22 0.00034 0.00079 -0.00024
H23 -0.00020 0.00065 0.00118
H24 -0.00003 0.00000 0.00073
H25 -0.00083 0.00022 -0.00104
H26 -0.00015 0.00023 0.00099
H27 0.00015 0.00017 0.00000
Mg1 0.01168 -0.02123 -0.00307
Mg2 -0.00040 -0.00147 0.00070
Mg3 -0.01274 -0.02335 -0.00294
Mg4 -0.00109 0.00040 -0.00085
Mg5 0.00105 0.00057 -0.00059
Mg6 -0.00003 0.00124 -0.00491
Mg7 0.00045 -0.00106 0.00077
Mg8 -0.00089 0.00011 0.00046
Mg9 0.00022 -0.00022 0.00001
K1 -0.00077 -0.00116 -0.00032
Rb1 0.00061 -0.00058 -0.00046
Rb2 0.00150 -0.00184 -0.00047
Rb3 0.00006 0.00190 0.00117
Rb4 0.00109 0.00201 0.00061
Au1 0.00010 0.00104 0.00133
Au2 -0.00055 -0.00009 -0.00014
Au3 0.00051 0.00249 -0.00260
Au4 0.00018 -0.00078 -0.00028

H9 moved by -0.00683 -0.00431 0.01264
H1 -0.00017 0.00059 -0.00061
H2 -0.00052 -0.00054 -0.00073
H3 -0.00269 0.00033 -0.00052
H4 -0.00061 -0.00025 -0.00064
H5 0.00034 -0.00078 -0.00168
H6 -0.00453 -0.00007 -0.00192
H7 0.00141 -0.00189 -0.00162
H8 0.00042 0.00141 0.00073
H9 0.03582 0.01011 -0.01282
H10 -0.00005 0.00008 0.00043
H11 -0.00002 -0.00053 -0.00080
H12 -0.00043 -0.00022 -0.00014
H13 -0.00038 -0.00101 0.00030
H14 -0.00001 0.00219 0.00220
H15 -0.00227 -0.00511 0.00212
H16 0.00034 -0.00032 0.00017
H17 -0.00025 -0.00291 -0.00015
H18 0.00116 -0.00136 0.00018
H19 -0.00318 0.00296 0.00406
H20 0.00099 -0.00102 -0.00056
H21 -0.00074 -0.00060 0.00166
H22 -0.00098 0.00083 -0.00028
H23 -0.00006 0.00038 0.00108
H24 -0.00006 -0.00014 0.00080
H25 0.00139 0.00092 0.00059
H26 -0.00004 -0.00020 0.00146
H27 0.00023 0.00010 0.00036
Mg1 -0.01262 0.00490 0.00752
Mg2 0.00215 -0.00024 0.00094
Mg3 -0.01478 -0.01121 0.00481
Mg4 -0.00062 0.00034 -0.00035
Mg5 0.00232 0.00163 -0.00093
Mg6 -0.00151 0.00138 -0.00088
Mg7 -0.00065 -0.00095 -0.00215
Mg8 0.00140 -0.00112 -0.00163
Mg9 -0.00083 -0.00038 -0.00046
K1 -0.00138 -0.00082 -0.00045
Rb1 0.00144 -0.00006 -0.00220
Rb2 -0.00041 -0.00054 0.00082
Rb3 -0.00056 0.00131 0.00087
Rb4 0.00040 0.00147 0.00076
Au1 0.00064 -0.00010 0.00057
Au2 -0.00055 0.00029 0.00099
Au3 0.00030 0.00210 -0.00205
Au4 0.00015 -0.00097 0.00013

H9 moved by 0.00683 0.00431 -0.01264
H1 -0.00001 -0.00048 0.00081
H2 -0.00024 -0.00017 -0.00094
H3 0.00318 -0.00089 0.00084
H4 0.00085 0.00073 0.00099
H5 0.00034 -0.00206 -0.00276
H6 0.00405 -0.00042 0.00095
H7 -0.00134 0.00215 0.00204
H8 0.00085 0.00085 -0.00073
H9 -0.03511 -0.01020 0.01326
H10 0.00044 0.00041 -0.00010
H11 -0.00003 -0.00077 -0.00048
H12 0.00065 -0.00018 -0.00036
H13 0.00025 0.00152 0.00015
H14 -0.00043 0.00047 0.00055
H15 0.00212 0.00539 -0.00233
H16 -0.00033 0.00118 0.00028
H17 -0.00007 0.00204 -0.00142
H18 -0.00167 0.00147 -0.00021
H19 0.00330 -0.00220 -0.00416
H20 0.00103 -0.00071 -0.00067
H21 0.00014 -0.00018 -0.00174
H22 0.00113 0.00051 -0.00024
H23 -0.00044 0.00029 0.00094
H24 -0.00006 0.00058 -0.00030
H25 -0.00179 -0.00118 -0.00012
H26 -0.00009 0.00092 -0.00046
H27 -0.00051 0.00008 -0.00075
Mg1 0.01271 -0.00556 -0.00766
Mg2 -0.00240 -0.00008 0.00045
Mg3 0.01470 0.01072 -0.00465
Mg4 0.00104 -0.00076 -0.00039
Mg5 -0.00275 -0.00153 0.00069
Mg6 0.00143 -0.00252 -0.00014
Mg7 0.00153 0.00083 0.00216
Mg8 -0.00262 0.00004 0.00187
Mg9 0.00053 0.00001 0.00056
K1 0.00073 -0.00038 0.00105
Rb1 -0.00111 0.00021 0.00179
Rb2 0.00074 0.00106 -0.00049
Rb3 0.00031 0.00029 -0.00037
Rb4 -0.00066 0.00025 -0.00054
Au1 -0.00012 0.00086 0.00168
Au2 -0.00055 -0.00022 -0.00069
Au3 0.00019 -0.00213 0.00223
Au4 0.00011 -0.00023 -0.00061

H10 moved by 0.01500 -0.00001 0.00000
H1 0.00063 -0.00316 0.00195
H2 -0.00058 -0.00037 -0.00055
H3 0.00018 -0.00050 0.00025
H4 0.00077 0.00340 -0.00165
H5 0.00036 -0.00137 -0.00238
H6 -0.00035 0.00046 -0.00057
H7 0.00125 0.00023 0.00014
H8 0.00049 0.00106 -0.00011
H9 0.00073 -0.00017 0.00014
H10 -0.08612 -0.00660 -0.00200
H11 -0.00007 -0.00117 -0.00129
H12 -0.00320 -0.00039 -0.00028
H13 0.00886 0.00141 0.00003
H14 -0.00011 0.00137 0.00128
H15 0.00077 0.00150 -0.00008
H16 0.00834 -0.00007 -0.00018
H17 0.00006 -0.00038 -0.00067
H18 0.00067 -0.00111 -0.00005
H19 0.00006 0.00021 0.00124
H20 0.00046 -0.00062 -0.00043
H21 0.00098 0.00052 0.00354
H22 -0.00021 0.00055 -0.00016
H23 -0.00005 -0.00010 0.00057
H24 0.00183 0.00024 0.00034
H25 -0.00015 0.00013 -0.00095
H26 -0.00024 0.00043 0.00058
H27 0.00151 -0.00101 -0.00441
Mg1 -0.00179 0.00056 -0.00102
Mg2 0.00251 -0.00023 0.00059
Mg3 -0.00111 -0.00112 0.00107
Mg4 0.03393 -0.01826 -0.00242
Mg5 0.03387 0.02093 0.00421
Mg6 -0.00546 -0.00069 -0.00076
Mg7 0.00336 -0.00023 -0.00003
Mg8 -0.00175 0.00031 -0.00138
Mg9 -0.00164 -0.00028 0.00140
K1 -0.00016 -0.00040 0.00063
Rb1 -0.00001 -0.00018 -0.00043
Rb2 -0.00106 0.00144 0.00027
Rb3 -0.00082 0.00086 0.00116
Rb4 0.00309 0.00324 0.00087
Au1 0.00032 0.00042 0.00116
Au2 -0.00035 -0.00036 0.00002
Au3 0.00023 -0.00015 0.00003
Au4 -0.00005 -0.00036 0.00030

H10 moved by -0.01500 0.00001 0.00000
H1 -0.00078 0.00327 -0.00176
H2 -0.00019 -0.00034 -0.00111
H3 0.00033 -0.00007 0.00007
H4 -0.00056 -0.00292 0.00200
H5 0.00031 -0.00147 -0.00207
H6 -0.00014 -0.00097 -0.00036
H7 -0.00119 -0.00008 0.00030
H8 0.00079 0.00120 0.00011
H9 -0.00029 -0.00029 0.00012
H10 0.08670 0.00388 0.00177
H11 0.00001 -0.00013 0.00001
H12 0.00344 -0.00018 -0.00021
H13 -0.00889 -0.00086 0.00043
H14 -0.00032 0.00129 0.00147
H15 -0.00091 -0.00112 -0.00016
H16 -0.00842 0.00093 0.00065
H17 -0.00037 -0.00052 -0.00089
H18 -0.00117 0.00122 0.00003
H19 0.00001 0.00060 -0.00129
H20 0.00157 -0.00111 -0.00080
H21 -0.00159 -0.00128 -0.00361
H22 0.00035 0.00079 -0.00036
H23 -0.00045 0.00076 0.00145
H24 -0.00196 0.00022 0.00018
H25 -0.00026 -0.00041 0.00141
H26 0.00011 0.00026 0.00043
H27 -0.00175 0.00120 0.00402
Mg1 0.00174 -0.00110 0.00075
Mg2 -0.00277 -0.00007 0.00075
Mg3 0.00143 0.00090 -0.00062
Mg4 -0.03535 0.01953 0.00191
Mg5 -0.03270 -0.01919 -0.00411
Mg6 0.00540 -0.00051 -0.00032
Mg7 -0.00251 0.00011 0.00008
Mg8 0.00055 -0.00139 0.00161
Mg9 0.00134 -0.00009 -0.00131
K1 -0.00051 -0.00080 -0.00002
Rb1 0.00034 0.00032 0.00004
Rb2 0.00141 -0.00092 0.00006
Rb3 0.00058 0.00074 -0.00064
Rb4 -0.00335 -0.00155 -0.00066
Au1 0.00019 0.00035 0.00110
Au2 -0.00075 0.00044 0.00027
Au3 0.00025 0.00019 0.00008
Au4 0.00032 -0.00084 -0.00078

H10 moved by -0.00061 0.01499 0.00000
H1 -0.00139 0.00125 -0.00122
H2 -0.00038 -0.00039 -0.00051
H3 -0.00087 0.00183 -0.00051
H4 0.00151 0.00124 -0.00107
H5 0.00034 -0.00172 -0.00233
H6 0.00036 0.00114 -0.00134
H7 -0.00006 -0.00026 0.00015
H8 0.00067 0.00166 -0.00035
H9 0.00023 -0.00001 0.00003
H10 -0.00136 -0.07157 -0.00890
H11 -0.00027 0.00018 0.00021
H12 -0.00003 0.01337 -0.00041
H13 -0.00162 -0.00159 0.00014
H14 -0.00019 0.00140 0.00119
H15 0.00097 -0.00031 0.00000
H16 0.00048 -0.00089 0.00015
H17 0.00005 -0.00020 -0.00045
H18 -0.00129 -0.00019 0.00005
H19 -0.00023 0.00017 -0.00039
H20 0.00128 -0.00032 -0.00198
H21 0.00045 -0.00109 0.00106
H22 0.00012 0.00078 -0.00083
H23 -0.00036 0.00102 0.00150
H24 -0.00006 0.00003 0.00001
H25 0.00009 -0.00028 -0.00001
H26 -0.00007 0.00075 0.00099
H27 -0.00127 -0.00038 0.00129
Mg1 0.00121 -0.00095 0.00033
Mg2 0.00000 -0.00185 0.00504
Mg3 -0.00117 -0.00068 0.00060
Mg4 -0.01802 0.02491 0.00263
Mg5 0.01463 0.02432 0.00353
Mg6 0.00031 0.00104 -0.00025
Mg7 0.00022 0.00152 -0.00044
Mg8 -0.00049 0.00060 0.00059
Mg9 0.00028 -0.00007 0.00001
K1 0.00026 -0.00169 -0.00046
Rb1 -0.00013 -0.00055 -0.00081
Rb2 0.00117 -0.00094 0.00003
Rb3 -0.00005 0.00116 0.00017
Rb4 0.00461 0.00929 0.00259
Au1 0.00031 0.00053 0.00112
Au2 -0.00059 -0.00055 -0.00047
Au3 0.00027 -0.00035 -0.00011
Au4 0.00009 -0.00137 -0.00062

H10 moved by 0.00061 -0.01499 0.00000
H1 0.00122 -0.00117 0.00142
H2 -0.00038 -0.00032 -0.00116
H3 0.00135 -0.00238 0.00081
H4 -0.00128 -0.00079 0.00143
H5 0.00033 -0.00111 -0.00211
H6 -0.00083 -0.00163 0.00038
H7 0.00012 0.00038 0.00029
H8 0.00061 0.00061 0.00036
H9 0.00021 -0.00047 0.00023
H10 0.00224 0.07145 0.00909
H11 0.00022 -0.00148 -0.00149
H12 0.00026 -0.01354 -0.00006
H13 0.00146 0.00213 0.00032
H14 -0.00025 0.00127 0.00157
H15 -0.00109 0.00066 -0.00024
H16 -0.00041 0.00174 0.00030
H17 -0.00036 -0.00070 -0.00112
H18 0.00078 0.00027 -0.00007
H19 0.00031 0.00064 0.00033
H20 0.00074 -0.00143 0.00077
H21 -0.00106 0.00032 -0.00117
H22 0.00002 0.00055 0.00029
H23 -0.00014 -0.00036 0.00051
H24 -0.00007 0.00042 0.00048
H25 -0.00049 0.00001 0.00045
H26 -0.00006 -0.00005 0.00002
H27 0.00102 0.00055 -0.00172
Mg1 -0.00123 0.00044 -0.00060
Mg2 -0.00026 0.00156 -0.00361
Mg3 0.00147 0.00048 -0.00014
Mg4 0.01724 -0.02485 -0.00324
Mg5 -0.01408 -0.02387 -0.00362
Mg6 -0.00037 -0.00216 -0.00082
Mg7 0.00064 -0.00164 0.00049
Mg8 -0.00072 -0.00170 -0.00033
Mg9 -0.00058 -0.00029 0.00011
K1 -0.00091 0.00049 0.00105
Rb1 0.00046 0.00070 0.00042
Rb2 -0.00083 0.00145 0.00029
Rb3 -0.00019 0.00044 0.00034
Rb4 -0.00517 -0.00802 -0.00253
Au1 0.00020 0.00022 0.00113
Au2 -0.00052 0.00063 0.00075
Au3 0.00021 0.00039 0.00023
Au4 0.00018 0.00017 0.00014

H10 moved by -0.00683 -0.00431 0.01264
H1 0.00166 -0.00183 0.00035
H2 -0.00014 -0.00037 -0.00125
H3 0.00056 -0.00126 0.00024
H4 -0.00236 -0.00438 0.00202
H5 0.00023 -0.00150 -0.00197
H6 -0.00044 -0.00159 -0.00024
H7 -0.00049 -0.00015 0.00034
H8 0.00074 0.00099 -0.00024
H9 0.00000 -0.00039 0.00041
H10 0.03926 0.01551 -0.01286
H11 -0.00017 0.00003 0.00020
H12 0.00160 -0.00192 -0.00229
H13 -0.00425 0.00012 -0.00059
H14 -0.00021 0.00133 0.00138
H15 -0.00080 -0.00031 -0.00099
H16 -0.00336 0.00097 -0.00046
H17 -0.00019 -0.00035 -0.00060
H18 -0.00034 0.00068 -0.00076
H19 0.00021 0.00053 0.00083
H20 0.00107 -0.00171 0.00119
H21 0.00123 0.00039 0.00038
H22 0.00020 0.00047 0.00045
H23 -0.00048 0.00094 0.00173
H24 -0.00069 0.00024 0.00026
H25 -0.00060 -0.00029 0.00216
H26 -0.00003 0.00062 0.00078
H27 -0.00385 0.00206 0.00452
Mg1 -0.00088 0.00044 -0.00028
Mg2 -0.00126 0.00194 0.00027
Mg3 0.00231 0.00137 -0.00063
Mg4 -0.01296 0.00430 0.00686
Mg5 -0.01666 -0.01260 0.00400
Mg6 0.00234 -0.00079 0.00008
Mg7 -0.00099 -0.00116 -0.00393
Mg8 -0.00138 -0.00067 -0.00058
Mg9 0.00203 -0.00014 -0.00197
K1 -0.00036 -0.00053 0.00054
Rb1 -0.00001 0.00021 -0.00012
Rb2 0.00068 -0.00014 0.00049
Rb3 0.00108 0.00073 -0.00094
Rb4 -0.00206 -0.00107 -0.00007
Au1 0.00020 0.00021 0.00115
Au2 -0.00072 -0.00008 0.00138
Au3 0.00015 -0.00005 -0.00013
Au4 0.00012 -0.00079 -0.00109

H10 moved by 0.00683 0.00431 -0.01264
H1 -0.00183 0.00193 -0.00014
H2 -0.00062 -0.00034 -0.00042
H3 -0.00006 0.00070 0.00008
H4 0.00263 0.00492 -0.00169
H5 0.00044 -0.00134 -0.00248
H6 -0.00005 0.00111 -0.00070
H7 0.00055 0.00027 0.00010
H8 0.00054 0.00127 0.00025
H9 0.00045 -0.00007 -0.00015
H10 -0.03921 -0.01530 0.01299
H11 0.00012 -0.00132 -0.00148
H12 -0.00137 0.00141 0.00182
H13 0.00411 0.00041 0.00107
H14 -0.00022 0.00133 0.00137
H15 0.00068 0.00068 0.00076
H16 0.00339 -0.00011 0.00090
H17 -0.00011 -0.00055 -0.00096
H18 -0.00016 -0.00058 0.00074
H19 -0.00013 0.00028 -0.00089
H20 0.00095 -0.00005 -0.00238
H21 -0.00184 -0.00116 -0.00048
H22 -0.00006 0.00087 -0.00098
H23 -0.00002 -0.00027 0.00029
H24 0.00055 0.00021 0.00024
H25 0.00019 0.00002 -0.00169
H26 -0.00010 0.00008 0.00024
H27 0.00353 -0.00184 -0.00486
Mg1 0.00084 -0.00097 0.00001
Mg2 0.00103 -0.00227 0.00109
Mg3 -0.00202 -0.00160 0.00107
Mg4 0.01335 -0.00465 -0.00778
Mg5 0.01660 0.01295 -0.00392
Mg6 -0.00239 -0.00035 -0.00115
Mg7 0.00181 0.00103 0.00394
Mg8 0.00018 -0.00041 0.00083
Mg9 -0.00230 -0.00023 0.00207
K1 -0.00030 -0.00068 0.00007
Rb1 0.00034 -0.00005 -0.00027
Rb2 -0.00034 0.00064 -0.00017
Rb3 -0.00134 0.00088 0.00146
Rb4 0.00180 0.00280 0.00026
Au1 0.00031 0.00055 0.00111
Au2 -0.00039 0.00015 -0.00107
Au3 0.00033 0.00008 0.00025
Au4 0.00014 -0.00041 0.00061

H11 moved by 0.01500 -0.00001 0.00000
H1 -0.00007 0.00005 0.00013
H2 -0.00044 -0.00040 -0.00077
H3 0.00036 0.00002 0.00013
H4 0.00000 0.00013 0.00020
H5 0.00032 -0.00149 -0.00223
H6 -0.00060 -0.00087 -0.00018
H7 0.00008 0.00011 0.00029
H8 0.00056 0.00108 -0.00015
H9 0.00029 -0.00029 0.00015
H10 0.00016 0.00001 -0.00010
H11 -0.03092 0.01658 0.02245
H12 0.00005 -0.00031 -0.00023
H13 -0.00019 0.00028 0.00022
H14 -0.00009 0.00135 0.00133
H15 -0.00011 0.00021 -0.00011
H16 0.00025 0.00030 0.00018
H17 0.00028 -0.00039 -0.00075
H18 -0.00012 0.00004 -0.00006
H19 0.00005 0.00033 0.00001
H20 0.00097 -0.00075 -0.00067
H21 -0.00041 -0.00039 -0.00009
H22 -0.00013 0.00045 -0.00013
H23 -0.01337 -0.00298 -0.00199
H24 -0.00022 -0.00028 0.00010
H25 -0.00046 0.00010 0.00020
H26 -0.00015 0.00038 0.00041
H27 -0.00024 0.00014 -0.00025
Mg1 -0.00036 -0.00035 -0.00024
Mg2 0.00025 -0.00033 0.00063
Mg3 0.00013 -0.00003 0.00043
Mg4 -0.00002 0.00003 -0.00030
Mg5 0.00016 0.00020 -0.00006
Mg6 -0.00020 -0.00058 -0.00036
Mg7 0.00059 0.00004 0.00011
Mg8 -0.00045 -0.00044 -0.00002
Mg9 -0.00143 0.00031 -0.00032
K1 -0.00050 -0.00069 0.00071
Rb1 0.00014 -0.00014 -0.00056
Rb2 0.00342 -0.00120 0.00372
Rb3 0.00260 0.00337 -0.00079
Rb4 0.00402 0.00143 -0.00286
Au1 0.00043 0.00035 0.00116
Au2 -0.00054 0.00006 0.00011
Au3 0.00117 -0.00006 -0.00009
Au4 0.03474 -0.01537 -0.01935

H11 moved by -0.01500 0.00001 0.00000
H1 -0.00010 0.00006 0.00007
H2 -0.00032 -0.00031 -0.00090
H3 0.00013 -0.00058 0.00018
H4 0.00024 0.00035 0.00016
H5 0.00036 -0.00135 -0.00221
H6 0.00011 0.00040 -0.00078
H7 -0.00002 0.00002 0.00015
H8 0.00072 0.00118 0.00016
H9 0.00015 -0.00018 0.00011
H10 0.00024 0.00050 0.00045
H11 0.03154 -0.01864 -0.02483
H12 0.00018 -0.00008 -0.00026
H13 0.00006 0.00025 0.00024
H14 -0.00035 0.00131 0.00143
H15 -0.00001 0.00016 -0.00013
H16 -0.00023 0.00055 0.00028
H17 -0.00059 -0.00051 -0.00082
H18 -0.00039 0.00007 0.00005
H19 0.00002 0.00049 -0.00006
H20 0.00105 -0.00098 -0.00056
H21 -0.00018 -0.00037 0.00001
H22 0.00027 0.00089 -0.00040
H23 0.01275 0.00379 0.00410
H24 0.00010 0.00073 0.00040
H25 0.00005 -0.00037 0.00026
H26 0.00002 0.00031 0.00060
H27 -0.00004 0.00005 -0.00013
Mg1 0.00033 -0.00018 -0.00002
Mg2 -0.00052 0.00000 0.00077
Mg3 0.00018 -0.00019 0.00002
Mg4 0.00043 -0.00046 -0.00046
Mg5 -0.00061 -0.00012 -0.00019
Mg6 0.00014 -0.00056 -0.00071
Mg7 0.00027 -0.00017 -0.00009
Mg8 -0.00075 -0.00065 0.00026
Mg9 0.00113 -0.00074 0.00043
K1 -0.00015 -0.00051 -0.00012
Rb1 0.00018 0.00029 0.00017
Rb2 -0.00301 0.00167 -0.00326
Rb3 -0.00280 -0.00166 0.00127
Rb4 -0.00447 0.00027 0.00324
Au1 0.00008 0.00040 0.00109
Au2 -0.00056 0.00001 0.00020
Au3 -0.00069 0.00010 0.00020
Au4 -0.03494 0.01477 0.01962

H11 moved by -0.00061 0.01499 0.00000
H1 -0.00019 0.00031 0.00021
H2 -0.00038 -0.00035 -0.00085
H3 0.00041 -0.00018 0.00005
H4 0.00010 0.00123 0.00018
H5 0.00033 -0.00121 -0.00234
H6 -0.00110 0.00297 -0.00178
H7 0.00011 0.00032 0.00040
H8 0.00059 0.00093 0.00016
H9 0.00008 -0.00025 0.00019
H10 -0.00033 0.00107 0.00098
H11 0.01819 -0.10328 -0.09207
H12 0.00007 0.00031 -0.00019
H13 0.00034 0.00080 0.00074
H14 -0.00021 0.00122 0.00143
H15 -0.00006 0.00062 -0.00004
H16 -0.00002 0.00072 0.00048
H17 -0.00027 -0.00075 -0.00096
H18 -0.00032 0.00026 0.00057
H19 0.00005 0.00050 0.00004
H20 0.00095 -0.00077 -0.00071
H21 -0.00017 -0.00020 0.00010
H22 -0.00018 0.00055 -0.00026
H23 -0.00363 0.00529 0.02034
H24 0.00054 0.00106 0.00062
H25 -0.00018 -0.00002 0.00023
H26 -0.00008 0.00021 0.00034
H27 -0.00093 0.00089 0.00027
Mg1 -0.00012 -0.00044 -0.00047
Mg2 -0.00086 -0.00118 0.00049
Mg3 0.00101 -0.00091 -0.00010
Mg4 0.00077 -0.00092 -0.00102
Mg5 -0.00036 -0.00113 -0.00065
Mg6 -0.00048 -0.00117 -0.00124
Mg7 0.00077 -0.00044 0.00012
Mg8 -0.00088 -0.00101 0.00026
Mg9 -0.00013 -0.00393 0.00166
K1 0.00016 0.00015 0.00019
Rb1 -0.00016 0.00058 -0.00003
Rb2 -0.00095 0.00129 -0.00065
Rb3 0.00235 0.00330 -0.00058
Rb4 0.00054 0.00137 0.00010
Au1 0.00025 0.00049 0.00102
Au2 -0.00045 0.00023 0.00015
Au3 0.00006 0.00015 0.00029
Au4 -0.01523 0.09130 0.07235

H11 moved by 0.00061 -0.01499 0.00000
H1 0.00002 -0.00020 -0.00001
H2 -0.00038 -0.00036 -0.00082
H3 0.00009 -0.00038 0.00026
H4 0.00013 -0.00074 0.00018
H5 0.00034 -0.00162 -0.00210
H6 0.00063 -0.00347 0.00085
H7 -0.00006 -0.00019 0.00004
H8 0.00069 0.00133 -0.00016
H9 0.00037 -0.00022 0.00007
H10 0.00071 -0.00056 -0.00063
H11 -0.01940 0.10437 0.09605
H12 0.00016 -0.00071 -0.00030
H13 -0.00047 -0.00027 -0.00027
H14 -0.00023 0.00144 0.00132
H15 -0.00006 -0.00025 -0.00020
H16 0.00004 0.00013 -0.00002
H17 -0.00004 -0.00016 -0.00060
H18 -0.00018 -0.00015 -0.00060
H19 0.00002 0.00031 -0.00009
H20 0.00107 -0.00096 -0.00051
H21 -0.00042 -0.00057 -0.00017
H22 0.00034 0.00080 -0.00027
H23 0.00316 -0.00458 -0.01872
H24 -0.00066 -0.00061 -0.00011
H25 -0.00023 -0.00024 0.00022
H26 -0.00006 0.00049 0.00069
H27 0.00066 -0.00070 -0.00066
Mg1 0.00009 -0.00011 0.00021
Mg2 0.00060 0.00085 0.00092
Mg3 -0.00070 0.00067 0.00056
Mg4 -0.00036 0.00049 0.00027
Mg5 -0.00009 0.00120 0.00038
Mg6 0.00042 0.00002 0.00018
Mg7 0.00009 0.00031 -0.00011
Mg8 -0.00033 -0.00008 -0.00002
Mg9 -0.00016 0.00352 -0.00159
K1 -0.00081 -0.00136 0.00039
Rb1 0.00049 -0.00042 -0.00037
Rb2 0.00128 -0.00075 0.00097
Rb3 -0.00248 -0.00159 0.00105
Rb4 -0.00078 0.00038 0.00011
Au1 0.00025 0.00027 0.00124
Au2 -0.00064 -0.00016 0.00016
Au3 0.00041 -0.00011 -0.00017
Au4 0.01647 -0.09508 -0.07762

H11 moved by -0.00683 -0.00431 0.01264
H1 -0.00016 0.00006 0.00002
H2 -0.00033 -0.00024 -0.00082
H3 0.00007 -0.00062 0.00007
H4 0.00021 0.00005 0.00013
H5 0.00031 -0.00119 -0.00216
H6 0.00039 -0.00169 -0.00008
H7 0.00003 0.00001 0.00006
H8 0.00065 0.00127 0.00050
H9 0.00039 -0.00032 -0.00001
H10 -0.00018 0.00083 0.00085
H11 0.02913 -0.05608 -0.09564
H12 -0.00003 -0.00014 -0.00006
H13 0.00034 0.00058 0.00058
H14 -0.00020 0.00130 0.00178
H15 0.00013 0.00015 0.00004
H16 -0.00017 0.00064 0.00057
H17 -0.00040 -0.00057 -0.00111
H18 -0.00036 -0.00001 0.00035
H19 0.00009 0.00047 -0.00009
H20 0.00094 -0.00076 -0.00054
H21 -0.00010 -0.00031 0.00014
H22 0.00067 0.00107 -0.00077
H23 0.00276 0.02137 0.00744
H24 0.00085 0.00117 0.00073
H25 -0.00059 0.00010 -0.00012
H26 -0.00005 0.00012 0.00039
H27 -0.00123 0.00077 0.00054
Mg1 0.00024 0.00005 -0.00011
Mg2 0.00030 0.00043 0.00130
Mg3 -0.00055 0.00040 0.00073
Mg4 0.00080 -0.00059 -0.00115
Mg5 -0.00049 -0.00055 -0.00067
Mg6 -0.00038 -0.00075 -0.00128
Mg7 0.00101 -0.00022 0.00007
Mg8 -0.00122 -0.00084 0.00028
Mg9 0.00048 -0.00422 0.00099
K1 0.00039 0.00001 -0.00058
Rb1 -0.00018 0.00036 -0.00024
Rb2 0.00176 -0.00045 0.00189
Rb3 -0.00332 -0.00225 0.00179
Rb4 -0.00438 0.00047 0.00304
Au1 0.00025 0.00008 0.00128
Au2 -0.00059 -0.00011 0.00014
Au3 -0.00044 0.00026 0.00032
Au4 -0.02685 0.03991 0.07943

H11 moved by 0.00683 0.00431 -0.01264
H1 -0.00001 0.00005 0.00017
H2 -0.00043 -0.00047 -0.00085
H3 0.00042 0.00006 0.00024
H4 0.00002 0.00043 0.00022
H5 0.00036 -0.00165 -0.00228
H6 -0.00087 0.00121 -0.00090
H7 0.00002 0.00012 0.00038
H8 0.00063 0.00099 -0.00049
H9 0.00005 -0.00015 0.00027
H10 0.00057 -0.00032 -0.00050
H11 -0.02891 0.05750 0.09543
H12 0.00027 -0.00026 -0.00043
H13 -0.00048 -0.00004 -0.00012
H14 -0.00024 0.00136 0.00098
H15 -0.00025 0.00022 -0.00028
H16 0.00018 0.00022 -0.00011
H17 0.00009 -0.00034 -0.00046
H18 -0.00015 0.00012 -0.00036
H19 -0.00002 0.00034 0.00004
H20 0.00108 -0.00098 -0.00068
H21 -0.00050 -0.00046 -0.00022
H22 -0.00053 0.00027 0.00024
H23 -0.00333 -0.02082 -0.00541
H24 -0.00098 -0.00072 -0.00023
H25 0.00019 -0.00037 0.00058
H26 -0.00008 0.00058 0.00063
H27 0.00096 -0.00058 -0.00092
Mg1 -0.00027 -0.00058 -0.00015
Mg2 -0.00057 -0.00076 0.00011
Mg3 0.00086 -0.00062 -0.00028
Mg4 -0.00039 0.00016 0.00039
Mg5 0.00004 0.00063 0.00041
Mg6 0.00032 -0.00040 0.00021
Mg7 -0.00015 0.00009 -0.00005
Mg8 0.00001 -0.00025 -0.00004
Mg9 -0.00077 0.00379 -0.00090
K1 -0.00103 -0.00121 0.00117
Rb1 0.00050 -0.00021 -0.00016
Rb2 -0.00137 0.00096 -0.00154
Rb3 0.00317 0.00397 -0.00129
Rb4 0.00388 0.00125 -0.00268
Au1 0.00025 0.00067 0.00098
Au2 -0.00051 0.00018 0.00016
Au3 0.00091 -0.00022 -0.00020
Au4 0.02705 -0.04378 -0.08110

H12 moved by 0.01500 -0.00001 0.00000
H1 0.00380 0.00074 0.00685
H2 -0.00038 -0.00036 -0.00061
H3 0.00111 -0.00192 0.00223
H4 0.00446 -0.00079 -0.00681
H5 0.00034 -0.00145 -0.00240
H6 0.00023 0.00092 -0.00234
H7 0.00273 0.00006 0.00020
H8 0.00037 0.00150 -0.00001
H9 0.00142 -0.00020 0.00014
H10 -0.00312 0.00002 0.00005
H11 -0.00010 -0.00069 -0.00087
H12 -0.05396 0.00593 0.00114
H13 0.00083 -0.00084 0.00024
H14 -0.00011 0.00120 0.00129
H15 0.00479 -0.00030 -0.00087
H16 0.00094 0.00150 0.00018
H17 -0.00005 -0.00046 -0.00078
H18 0.00469 0.00026 0.00075
H19 0.00081 -0.00004 0.00168
H20 0.00078 -0.00056 -0.00048
H21 0.00114 -0.00300 0.00350
H22 -0.00094 0.00053 -0.00009
H23 -0.00016 0.00019 0.00066
H24 0.00109 0.00013 0.00026
H25 0.00067 0.00027 -0.00142
H26 -0.00014 0.00040 0.00054
H27 0.00093 0.00246 -0.00348
Mg1 -0.00295 0.00104 -0.00185
Mg2 0.01115 -0.00033 0.00080
Mg3 -0.00282 -0.00175 0.00202
Mg4 0.01159 0.00244 0.00129
Mg5 0.01421 -0.00557 -0.00204
Mg6 -0.00423 -0.00059 -0.00044
Mg7 0.00237 -0.00015 0.00005
Mg8 -0.00151 0.00060 -0.00168
Mg9 -0.00113 -0.00064 0.00147
K1 0.00240 -0.00141 -0.00030
Rb1 -0.00086 -0.00076 -0.00149
Rb2 -0.00006 -0.00004 0.00020
Rb3 -0.00052 0.00136 0.00069
Rb4 0.00006 0.00093 0.00008
Au1 0.00046 0.00050 0.00120
Au2 -0.00064 -0.00050 0.00025
Au3 0.00009 0.00001 0.00006
Au4 0.00024 -0.00065 0.00013

H12 moved by -0.01500 0.00001 0.00000
H1 -0.00393 -0.00064 -0.00669
H2 -0.00038 -0.00035 -0.00106
H3 -0.00059 0.00136 -0.00192
H4 -0.00426 0.00124 0.00713
H5 0.00034 -0.00139 -0.00204
H6 -0.00073 -0.00142 0.00139
H7 -0.00268 0.00007 0.00022
H8 0.00091 0.00076 0.00001
H9 -0.00098 -0.00027 0.00011
H10 0.00352 0.00060 0.00030
H11 0.00004 -0.00060 -0.00041
H12 0.05409 -0.00466 -0.00162
H13 -0.00099 0.00135 0.00021
H14 -0.00033 0.00146 0.00146
H15 -0.00483 0.00066 0.00061
H16 -0.00090 -0.00066 0.00027
H17 -0.00026 -0.00044 -0.00079
H18 -0.00528 -0.00016 -0.00078
H19 -0.00073 0.00085 -0.00173
H20 0.00124 -0.00117 -0.00075
H21 -0.00174 0.00221 -0.00356
H22 0.00108 0.00081 -0.00044
H23 -0.00034 0.00048 0.00137
H24 -0.00122 0.00031 0.00025
H25 -0.00108 -0.00054 0.00188
H26 0.00001 0.00030 0.00048
H27 -0.00119 -0.00229 0.00310
Mg1 0.00290 -0.00159 0.00161
Mg2 -0.01140 -0.00001 0.00068
Mg3 0.00314 0.00152 -0.00154
Mg4 -0.01194 -0.00368 -0.00210
Mg5 -0.01376 0.00472 0.00176
Mg6 0.00417 -0.00051 -0.00062
Mg7 -0.00152 0.00003 -0.00002
Mg8 0.00031 -0.00167 0.00192
Mg9 0.00084 0.00028 -0.00137
K1 -0.00310 0.00026 0.00097
Rb1 0.00119 0.00089 0.00108
Rb2 0.00041 0.00054 0.00013
Rb3 0.00028 0.00026 -0.00018
Rb4 -0.00033 0.00079 0.00014
Au1 0.00005 0.00026 0.00106
Au2 -0.00045 0.00057 0.00006
Au3 0.00039 0.00002 0.00005
Au4 0.00003 -0.00056 -0.00061

H12 moved by -0.00061 0.01499 0.00000
H1 0.00086 -0.00162 0.00168
H2 -0.00041 -0.00020 -0.00069
H3 -0.00387 0.00149 -0.00359
H4 -0.00105 -0.00128 0.00218
H5 0.00041 -0.00133 -0.00218
H6 0.00236 0.00054 -0.00350
H7 0.00001 -0.00032 0.00009
H8 0.00078 0.00264 0.00089
H9 0.00002 -0.00052 -0.00007
H10 0.00024 0.01358 0.00271
H11 -0.00014 -0.00014 -0.00045
H12 0.00753 -0.05754 0.00174
H13 -0.00139 -0.00014 0.00026
H14 -0.00030 0.00156 0.00142
H15 0.00027 -0.00107 -0.00015
H16 0.00119 0.00019 0.00024
H17 -0.00012 -0.00029 -0.00075
H18 -0.00045 -0.00113 0.00007
H19 -0.00013 0.00024 -0.00101
H20 0.00094 -0.00036 -0.00115
H21 -0.00190 0.00045 -0.00240
H22 -0.00002 0.00009 -0.00110
H23 -0.00026 0.00028 0.00105
H24 -0.00015 0.00015 -0.00009
H25 -0.00009 -0.00043 -0.00062
H26 -0.00003 0.00018 0.00060
H27 0.00147 0.00095 -0.00244
Mg1 0.00119 0.00225 0.00059
Mg2 -0.00077 0.00918 -0.00107
Mg3 -0.00062 0.00197 0.00085
Mg4 0.00114 0.01444 0.00061
Mg5 -0.00374 0.01625 0.00106
Mg6 0.00001 0.00079 -0.00036
Mg7 0.00075 -0.00003 0.00238
Mg8 0.00001 -0.00082 0.00113
Mg9 -0.00111 -0.00008 0.00140
K1 -0.00220 0.00272 0.00159
Rb1 -0.00062 -0.00002 -0.00098
Rb2 0.00019 -0.00081 0.00005
Rb3 0.00007 0.00060 -0.00030
Rb4 -0.00031 -0.00094 -0.00013
Au1 0.00016 0.00045 0.00100
Au2 -0.00038 -0.00069 -0.00070
Au3 0.00024 -0.00018 0.00022
Au4 0.00019 -0.00104 -0.00006

H12 moved by 0.00061 -0.01499 0.00000
H1 -0.00096 0.00175 -0.00141
H2 -0.00035 -0.00051 -0.00097
H3 0.00431 -0.00204 0.00385
H4 0.00122 0.00177 -0.00175
H5 0.00027 -0.00151 -0.00226
H6 -0.00282 -0.00103 0.00251
H7 0.00005 0.00044 0.00036
H8 0.00050 -0.00037 -0.00088
H9 0.00042 0.00004 0.00033
H10 0.00016 -0.01334 -0.00242
H11 0.00009 -0.00116 -0.00083
H12 -0.00733 0.05823 -0.00209
H13 0.00125 0.00068 0.00020
H14 -0.00014 0.00110 0.00134
H15 -0.00041 0.00143 -0.00009
H16 -0.00118 0.00068 0.00022
H17 -0.00019 -0.00062 -0.00081
H18 -0.00003 0.00124 -0.00009
H19 0.00020 0.00057 0.00096
H20 0.00108 -0.00138 -0.00007
H21 0.00130 -0.00121 0.00231
H22 0.00016 0.00124 0.00057
H23 -0.00023 0.00039 0.00097
H24 0.00002 0.00030 0.00059
H25 -0.00031 0.00016 0.00108
H26 -0.00010 0.00052 0.00041
H27 -0.00174 -0.00076 0.00204
Mg1 -0.00123 -0.00273 -0.00086
Mg2 0.00053 -0.00943 0.00227
Mg3 0.00093 -0.00214 -0.00039
Mg4 -0.00140 -0.01540 -0.00141
Mg5 0.00413 -0.01676 -0.00133
Mg6 -0.00007 -0.00195 -0.00069
Mg7 0.00011 -0.00010 -0.00236
Mg8 -0.00122 -0.00027 -0.00089
Mg9 0.00082 -0.00029 -0.00129
K1 0.00141 -0.00381 -0.00087
Rb1 0.00095 0.00018 0.00059
Rb2 0.00014 0.00131 0.00027
Rb3 -0.00031 0.00099 0.00081
Rb4 0.00005 0.00265 0.00035
Au1 0.00035 0.00031 0.00126
Au2 -0.00072 0.00076 0.00099
Au3 0.00023 0.00022 -0.00011
Au4 0.00008 -0.00017 -0.00041

H12 moved by -0.00683 -0.00431 0.01264
H1 0.00367 0.00140 0.00113
H2 -0.00028 -0.00038 -0.00082
H3 0.00304 -0.00137 0.00097
H4 -0.00760 0.00259 0.00739
H5 0.00034 -0.00141 -0.00191
H6 -0.00262 -0.00207 0.00195
H7 -0.00116 0.00003 0.00010
H8 0.00087 0.00105 -0.00051
H9 -0.00024 -0.00036 0.00025
H10 0.00172 -0.00359 -0.00264
H11 0.00005 -0.00072 -0.00038
H12 0.02456 0.01545 -0.04469
H13 -0.00022 0.00106 -0.00056
H14 -0.00028 0.00150 0.00141
H15 -0.00167 0.00070 -0.00064
H16 -0.00070 0.00011 -0.00055
H17 -0.00013 -0.00013 -0.00043
H18 -0.00333 0.00038 -0.00134
H19 0.00032 0.00007 0.00126
H20 0.00120 -0.00130 -0.00021
H21 0.00220 -0.00192 0.00153
H22 0.00053 0.00049 0.00133
H23 -0.00045 0.00054 0.00149
H24 -0.00036 -0.00001 0.00068
H25 -0.00117 -0.00078 0.00301
H26 -0.00006 0.00059 0.00156
H27 -0.00356 -0.00360 0.00447
Mg1 -0.00102 -0.00054 0.00095
Mg2 -0.00501 -0.00360 0.01411
Mg3 0.00371 0.00134 -0.00033
Mg4 -0.00466 -0.00581 0.00682
Mg5 -0.00644 -0.00254 0.00837
Mg6 0.00196 -0.00077 0.00019
Mg7 -0.00066 0.00157 -0.00337
Mg8 -0.00165 -0.00009 -0.00148
Mg9 0.00199 0.00045 -0.00294
K1 -0.00256 0.00026 0.00275
Rb1 -0.00020 -0.00012 0.00002
Rb2 0.00035 0.00077 0.00030
Rb3 0.00036 0.00000 -0.00022
Rb4 -0.00024 0.00141 0.00043
Au1 0.00005 0.00016 0.00108
Au2 -0.00075 0.00007 0.00066
Au3 0.00016 -0.00047 -0.00044
Au4 -0.00005 -0.00041 -0.00077

H12 moved by 0.00683 0.00431 -0.01264
H1 -0.00380 -0.00130 -0.00087
H2 -0.00048 -0.00033 -0.00085
H3 -0.00255 0.00081 -0.00065
H4 0.00793 -0.00218 -0.00712
H5 0.00034 -0.00144 -0.00253
H6 0.00217 0.00160 -0.00293
H7 0.00123 0.00010 0.00035
H8 0.00041 0.00121 0.00052
H9 0.00069 -0.00011 0.00001
H10 -0.00130 0.00419 0.00296
H11 -0.00010 -0.00057 -0.00090
H12 -0.02391 -0.01632 0.04584
H13 0.00007 -0.00054 0.00102
H14 -0.00016 0.00116 0.00134
H15 0.00152 -0.00034 0.00041
H16 0.00072 0.00074 0.00100
H17 -0.00018 -0.00077 -0.00113
H18 0.00281 -0.00028 0.00131
H19 -0.00023 0.00073 -0.00130
H20 0.00083 -0.00044 -0.00102
H21 -0.00279 0.00116 -0.00162
H22 -0.00040 0.00084 -0.00185
H23 -0.00005 0.00014 0.00053
H24 0.00022 0.00046 -0.00018
H25 0.00078 0.00050 -0.00255
H26 -0.00007 0.00011 -0.00053
H27 0.00322 0.00372 -0.00479
Mg1 0.00097 0.00002 -0.00121
Mg2 0.00468 0.00389 -0.01436
Mg3 -0.00342 -0.00155 0.00076
Mg4 0.00473 0.00513 -0.00765
Mg5 0.00598 0.00267 -0.00859
Mg6 -0.00201 -0.00038 -0.00125
Mg7 0.00147 -0.00168 0.00337
Mg8 0.00045 -0.00099 0.00171
Mg9 -0.00225 -0.00082 0.00304
K1 0.00185 -0.00138 -0.00211
Rb1 0.00053 0.00028 -0.00040
Rb2 0.00000 -0.00027 0.00002
Rb3 -0.00060 0.00161 0.00073
Rb4 -0.00004 0.00030 -0.00021
Au1 0.00046 0.00060 0.00118
Au2 -0.00035 0.00000 -0.00035
Au3 0.00032 0.00050 0.00055
Au4 0.00032 -0.00080 0.00029

H13 moved by 0.01500 -0.00001 0.00000
H1 0.00112 0.00006 0.00011
H2 -0.00067 -0.00038 -0.00096
H3 0.00073 -0.00027 0.00018
H4 0.00097 -0.00369 0.00245
H5 0.00032 -0.00153 -0.00203
H6 -0.00032 -0.00128 -0.00043
H7 0.00081 0.00378 -0.00199
H8 0.00057 0.00115 0.00002
H9 0.00021 0.00067 0.00007
H10 0.00902 -0.00092 -0.00039
H11 -0.00015 -0.00025 -0.00009
H12 0.00103 -0.00148 -0.00037
H13 -0.07963 -0.00082 -0.00170
H14 -0.00021 0.00130 0.00141
H15 -0.00294 0.00026 -0.00018
H16 0.00866 0.00118 0.00101
H17 -0.00022 -0.00071 -0.00115
H18 0.00061 0.00121 0.00012
H19 0.00025 0.00058 -0.00107
H20 0.00094 -0.00084 -0.00083
H21 0.00024 -0.00129 -0.00333
H22 0.00028 0.00053 0.00094
H23 -0.00021 0.00075 0.00146
H24 0.00098 0.00110 0.00452
H25 -0.00052 -0.00013 0.00023
H26 -0.00001 0.00005 0.00016
H27 0.00141 0.00020 -0.00019
Mg1 -0.00160 -0.00137 0.00058
Mg2 -0.00164 0.00099 -0.00016
Mg3 0.00284 -0.00004 0.00027
Mg4 -0.00531 -0.00029 -0.00033
Mg5 0.02826 -0.01505 -0.00511
Mg6 0.03193 0.01654 0.00515
Mg7 -0.00080 -0.00007 0.00120
Mg8 0.00188 -0.00052 0.00022
Mg9 -0.00155 -0.00033 -0.00132
K1 -0.00059 -0.00059 0.00036
Rb1 0.00042 0.00010 -0.00022
Rb2 0.00144 -0.00017 0.00020
Rb3 0.00166 0.00091 0.00051
Rb4 -0.00124 0.00062 0.00006
Au1 0.00028 0.00034 0.00104
Au2 -0.00019 0.00037 -0.00009
Au3 0.00058 0.00021 0.00042
Au4 0.00036 -0.00086 -0.00074

H13 moved by -0.01500 0.00001 0.00000
H1 -0.00128 0.00007 0.00008
H2 -0.00009 -0.00032 -0.00071
H3 -0.00023 -0.00028 0.00013
H4 -0.00072 0.00417 -0.00210
H5 0.00035 -0.00131 -0.00241
H6 -0.00015 0.00078 -0.00050
H7 -0.00077 -0.00363 0.00243
H8 0.00071 0.00111 -0.00001
H9 0.00023 -0.00115 0.00020
H10 -0.00873 0.00144 0.00074
H11 0.00010 -0.00105 -0.00119
H12 -0.00078 0.00109 -0.00012
H13 0.07938 -0.00161 0.00116
H14 -0.00023 0.00137 0.00135
H15 0.00282 -0.00004 -0.00007
H16 -0.00854 -0.00032 -0.00054
H17 -0.00009 -0.00020 -0.00042
H18 -0.00114 -0.00110 -0.00013
H19 -0.00018 0.00023 0.00102
H20 0.00108 -0.00090 -0.00039
H21 -0.00082 0.00052 0.00325
H22 -0.00013 0.00082 -0.00147
H23 -0.00029 -0.00008 0.00056
H24 -0.00113 -0.00065 -0.00402
H25 0.00012 -0.00014 0.00023
H26 -0.00012 0.00065 0.00086
H27 -0.00168 -0.00001 -0.00019
Mg1 0.00158 0.00084 -0.00085
Mg2 0.00137 -0.00131 0.00156
Mg3 -0.00254 -0.00017 0.00013
Mg4 0.00572 -0.00019 -0.00042
Mg5 -0.03017 0.01660 0.00534
Mg6 -0.03039 -0.01618 -0.00571
Mg7 0.00164 -0.00005 -0.00119
Mg8 -0.00308 -0.00056 0.00004
Mg9 0.00128 -0.00004 0.00142
K1 -0.00007 -0.00062 0.00024
Rb1 -0.00010 0.00005 -0.00017
Rb2 -0.00110 0.00076 0.00013
Rb3 -0.00191 0.00070 0.00002
Rb4 0.00098 0.00112 0.00017
Au1 0.00022 0.00042 0.00122
Au2 -0.00090 -0.00030 0.00039
Au3 -0.00010 -0.00018 -0.00030
Au4 -0.00009 -0.00034 0.00026

H13 moved by -0.00061 0.01499 0.00000
H1 -0.00012 -0.00022 0.00010
H2 -0.00029 -0.00009 -0.00131
H3 0.00024 -0.00009 0.00010
H4 -0.00167 0.00224 -0.00154
H5 0.00037 -0.00171 -0.00228
H6 -0.00053 0.00156 -0.00106
H7 0.00162 0.00163 -0.00126
H8 0.00076 0.00124 -0.00039
H9 0.00059 0.00154 -0.00056
H10 0.00099 -0.00152 0.00001
H11 -0.00001 -0.00013 -0.00010
H12 -0.00102 -0.00061 -0.00004
H13 0.00360 -0.06854 -0.01181
H14 -0.00037 0.00144 0.00120
H15 -0.00007 0.01257 0.00058
H16 -0.00151 -0.00122 -0.00004
H17 -0.00020 -0.00006 -0.00040
H18 0.00075 -0.00044 0.00016
H19 0.00005 0.00024 -0.00026
H20 0.00098 -0.00089 -0.00034
H21 -0.00090 -0.00094 0.00128
H22 0.00002 0.00068 -0.00050
H23 -0.00038 0.00078 0.00132
H24 0.00022 -0.00094 0.00085
H25 -0.00020 0.00002 -0.00043
H26 0.00001 0.00077 0.00075
H27 -0.00020 -0.00011 -0.00041
Mg1 -0.00125 -0.00103 0.00018
Mg2 0.00121 -0.00108 0.00104
Mg3 0.00007 -0.00213 0.00406
Mg4 0.00042 0.00156 -0.00044
Mg5 -0.01486 0.02335 0.00497
Mg6 0.01301 0.02137 0.00437
Mg7 0.00082 0.00039 0.00027
Mg8 -0.00063 0.00113 0.00110
Mg9 -0.00035 -0.00019 0.00047
K1 -0.00032 -0.00097 -0.00002
Rb1 0.00023 -0.00068 -0.00069
Rb2 -0.00056 0.00964 -0.00007
Rb3 -0.00029 0.00230 0.00084
Rb4 -0.00040 0.00040 -0.00009
Au1 0.00022 0.00051 0.00117
Au2 -0.00046 -0.00019 -0.00039
Au3 -0.00024 -0.00043 0.00001
Au4 0.00065 -0.00114 -0.00041

H13 moved by 0.00061 -0.01499 0.00000
H1 -0.00005 0.00032 0.00010
H2 -0.00047 -0.00063 -0.00035
H3 0.00025 -0.00047 0.00021
H4 0.00190 -0.00178 0.00190
H5 0.00030 -0.00112 -0.00217
H6 0.00004 -0.00206 0.00009
H7 -0.00156 -0.00152 0.00171
H8 0.00052 0.00102 0.00040
H9 -0.00013 -0.00200 0.00081
H10 -0.00056 0.00201 0.00033
H11 -0.00005 -0.00117 -0.00118
H12 0.00124 0.00020 -0.00045
H13 -0.00353 0.06881 0.01180
H14 -0.00006 0.00122 0.00156
H15 -0.00005 -0.01200 -0.00079
H16 0.00149 0.00207 0.00049
H17 -0.00011 -0.00084 -0.00117
H18 -0.00126 0.00053 -0.00018
H19 0.00003 0.00057 0.00020
H20 0.00104 -0.00084 -0.00089
H21 0.00032 0.00017 -0.00138
H22 0.00012 0.00066 -0.00004
H23 -0.00011 -0.00012 0.00070
H24 -0.00038 0.00138 -0.00040
H25 -0.00020 -0.00030 0.00089
H26 -0.00014 -0.00007 0.00027
H27 -0.00007 0.00029 0.00001
Mg1 0.00121 0.00051 -0.00044
Mg2 -0.00146 0.00078 0.00036
Mg3 0.00023 0.00194 -0.00357
Mg4 -0.00001 -0.00196 -0.00031
Mg5 0.01334 -0.02277 -0.00493
Mg6 -0.01224 -0.02225 -0.00522
Mg7 0.00002 -0.00052 -0.00024
Mg8 -0.00058 -0.00223 -0.00084
Mg9 0.00007 -0.00018 -0.00035
K1 -0.00033 -0.00024 0.00061
Rb1 0.00010 0.00083 0.00029
Rb2 0.00096 -0.00981 0.00038
Rb3 0.00004 -0.00070 -0.00033
Rb4 0.00013 0.00132 0.00031
Au1 0.00029 0.00025 0.00108
Au2 -0.00063 0.00026 0.00069
Au3 0.00072 0.00047 0.00010
Au4 -0.00038 -0.00006 -0.00007

H13 moved by -0.00683 -0.00431 0.01264
H1 -0.00068 -0.00005 0.00015
H2 -0.00033 -0.00059 -0.00017
H3 0.00003 -0.00031 0.00026
H4 0.00203 -0.00157 0.00031
H5 0.00055 -0.00160 -0.00208
H6 -0.00011 -0.00094 -0.00038
H7 -0.00235 -0.00488 0.00243
H8 0.00063 0.00102 -0.00026
H9 0.00016 -0.00174 0.00027
H10 -0.00433 0.00123 -0.00048
H11 0.00001 -0.00056 -0.00056
H12 0.00004 0.00054 -0.00102
H13 0.03476 0.00971 -0.01748
H14 -0.00021 0.00136 0.00133
H15 0.00130 -0.00082 -0.00185
H16 -0.00401 0.00041 -0.00097
H17 -0.00013 -0.00018 -0.00044
H18 -0.00092 -0.00031 -0.00080
H19 -0.00035 0.00025 0.00173
H20 0.00085 -0.00098 -0.00043
H21 -0.00244 0.00139 0.00387
H22 0.00033 0.00058 0.00066
H23 -0.00021 0.00055 0.00131
H24 0.00270 0.00170 0.00232
H25 -0.00002 -0.00058 0.00105
H26 -0.00015 0.00072 0.00106
H27 -0.00070 0.00019 -0.00004
Mg1 0.00221 0.00125 -0.00083
Mg2 -0.00102 0.00035 0.00069
Mg3 -0.00103 0.00195 0.00016
Mg4 0.00285 -0.00060 -0.00005
Mg5 -0.01330 0.00488 0.00884
Mg6 -0.01423 -0.00994 0.00416
Mg7 0.00241 0.00020 -0.00178
Mg8 -0.00130 -0.00002 -0.00405
Mg9 -0.00146 0.00008 -0.00102
K1 -0.00017 -0.00058 0.00023
Rb1 0.00000 0.00001 -0.00011
Rb2 -0.00025 -0.00210 0.00084
Rb3 -0.00091 -0.00003 0.00106
Rb4 0.00041 0.00104 0.00036
Au1 0.00034 0.00022 0.00137
Au2 -0.00119 -0.00075 0.00124
Au3 -0.00019 -0.00002 -0.00041
Au4 0.00035 -0.00045 -0.00047

H13 moved by 0.00683 0.00431 -0.01264
H1 0.00052 0.00016 0.00005
H2 -0.00043 -0.00013 -0.00148
H3 0.00047 -0.00024 0.00005
H4 -0.00180 0.00202 0.00006
H5 0.00012 -0.00124 -0.00237
H6 -0.00036 0.00043 -0.00056
H7 0.00244 0.00508 -0.00202
H8 0.00065 0.00124 0.00026
H9 0.00027 0.00128 0.00000
H10 0.00473 -0.00072 0.00080
H11 -0.00007 -0.00074 -0.00071
H12 0.00020 -0.00094 0.00053
H13 -0.03495 -0.00950 0.01805
H14 -0.00023 0.00131 0.00143
H15 -0.00142 0.00108 0.00162
H16 0.00402 0.00044 0.00144
H17 -0.00018 -0.00073 -0.00112
H18 0.00040 0.00041 0.00079
H19 0.00042 0.00057 -0.00177
H20 0.00117 -0.00075 -0.00080
H21 0.00181 -0.00211 -0.00390
H22 -0.00018 0.00076 -0.00119
H23 -0.00029 0.00012 0.00071
H24 -0.00283 -0.00124 -0.00184
H25 -0.00039 0.00031 -0.00060
H26 0.00002 -0.00001 -0.00004
H27 0.00042 -0.00001 -0.00036
Mg1 -0.00225 -0.00179 0.00055
Mg2 0.00074 -0.00066 0.00071
Mg3 0.00136 -0.00218 0.00025
Mg4 -0.00244 0.00018 -0.00070
Mg5 0.01266 -0.00457 -0.00920
Mg6 0.01439 0.00890 -0.00496
Mg7 -0.00154 -0.00032 0.00180
Mg8 0.00006 -0.00107 0.00426
Mg9 0.00118 -0.00045 0.00113
K1 -0.00048 -0.00062 0.00037
Rb1 0.00032 0.00015 -0.00027
Rb2 0.00061 0.00261 -0.00053
Rb3 0.00069 0.00164 -0.00076
Rb4 -0.00068 0.00069 -0.00014
Au1 0.00017 0.00054 0.00089
Au2 0.00009 0.00082 -0.00093
Au3 0.00067 0.00005 0.00052
Au4 -0.00009 -0.00075 -0.00001

H14 moved by 0.01500 -0.00001 0.00000
H1 -0.00013 -0.00004 0.00010
H2 0.00072 -0.00061 -0.00103
H3 0.00030 -0.00041 0.00000
H4 0.00025 0.00027 0.00022
H5 -0.01342 -0.00028 -0.00095
H6 -0.00003 -0.00013 -0.00039
H7 -0.00006 0.00010 0.00019
H8 0.00071 0.00111 -0.00005
H9 0.00002 -0.00020 0.00028
H10 0.00030 0.00028 0.00024
H11 0.00010 -0.00063 -0.00054
H12 0.00023 -0.00028 -0.00029
H13 -0.00006 0.00011 0.00019
H14 -0.02869 0.00161 -0.00527
H15 -0.00007 0.00026 -0.00006
H16 -0.00013 0.00048 0.00020
H17 -0.00022 -0.00041 -0.00077
H18 -0.00038 -0.00003 -0.00002
H19 -0.00018 0.00040 -0.00006
H20 0.00172 -0.00094 -0.00054
H21 -0.00036 -0.00035 -0.00005
H22 -0.00010 0.00131 0.00003
H23 -0.00027 0.00041 0.00106
H24 -0.00022 0.00054 0.00005
H25 -0.00041 -0.00040 0.00007
H26 -0.00003 0.00031 0.00059
H27 -0.00023 -0.00008 -0.00008
Mg1 0.00033 -0.00011 0.00006
Mg2 -0.00043 -0.00011 0.00048
Mg3 0.00008 -0.00024 0.00024
Mg4 0.00019 -0.00016 -0.00054
Mg5 -0.00048 0.00009 -0.00015
Mg6 0.00023 -0.00055 -0.00038
Mg7 0.00064 0.00006 -0.00004
Mg8 0.00037 -0.00074 0.00043
Mg9 -0.00149 -0.00014 0.00017
K1 0.00423 -0.00373 0.00144
Rb1 0.00074 0.00023 -0.00045
Rb2 0.00490 -0.00155 0.00306
Rb3 -0.00034 0.00079 -0.00009
Rb4 0.00112 0.00150 -0.00091
Au1 0.03077 0.00294 0.00373
Au2 -0.00072 0.00005 -0.00003
Au3 0.00022 -0.00006 0.00006
Au4 0.00024 -0.00066 -0.00021

H14 moved by -0.01500 0.00001 0.00000
H1 -0.00003 0.00015 0.00010
H2 -0.00148 -0.00009 -0.00064
H3 0.00020 -0.00015 0.00031
H4 -0.00002 0.00020 0.00013
H5 0.01408 -0.00273 -0.00361
H6 -0.00046 -0.00036 -0.00057
H7 0.00011 0.00002 0.00025
H8 0.00057 0.00115 0.00006
H9 0.00042 -0.00028 -0.00004
H10 0.00009 0.00021 0.00010
H11 -0.00016 -0.00066 -0.00074
H12 0.00001 -0.00012 -0.00021
H13 -0.00008 0.00042 0.00027
H14 0.02843 0.00229 0.00926
H15 -0.00006 0.00010 -0.00018
H16 0.00015 0.00036 0.00027
H17 -0.00009 -0.00049 -0.00079
H18 -0.00013 0.00012 0.00000
H19 0.00026 0.00041 0.00000
H20 0.00030 -0.00079 -0.00069
H21 -0.00024 -0.00042 -0.00003
H22 0.00026 0.00001 -0.00057
H23 -0.00023 0.00025 0.00097
H24 0.00009 -0.00009 0.00046
H25 0.00000 0.00012 0.00038
H26 -0.00010 0.00039 0.00043
H27 -0.00004 0.00026 -0.00031
Mg1 -0.00037 -0.00041 -0.00032
Mg2 0.00017 -0.00020 0.00093
Mg3 0.00023 0.00003 0.00022
Mg4 0.00022 -0.00026 -0.00021
Mg5 0.00003 0.00000 -0.00010
Mg6 -0.00029 -0.00058 -0.00068
Mg7 0.00021 -0.00017 0.00006
Mg8 -0.00159 -0.00033 -0.00019
Mg9 0.00121 -0.00016 -0.00008
K1 -0.00472 0.00235 -0.00079
Rb1 -0.00045 -0.00012 0.00008
Rb2 -0.00473 0.00213 -0.00289
Rb3 0.00011 0.00081 0.00062
Rb4 -0.00134 0.00025 0.00107
Au1 -0.03044 -0.00318 -0.00244
Au2 -0.00038 0.00001 0.00032
Au3 0.00026 0.00009 0.00005
Au4 0.00003 -0.00054 -0.00027

H14 moved by -0.00061 0.01499 0.00000
H1 -0.00026 0.00030 0.00038
H2 -0.00059 -0.00038 -0.00076
H3 -0.00015 -0.00003 0.00066
H4 0.00024 0.00048 0.00080
H5 0.00251 0.00848 0.01914
H6 -0.00010 0.00010 -0.00026
H7 0.00016 0.00050 0.00049
H8 0.00059 0.00078 -0.00001
H9 0.00076 0.00042 0.00164
H10 0.00023 0.00031 0.00021
H11 -0.00001 -0.00076 -0.00071
H12 -0.00002 0.00003 -0.00004
H13 -0.00010 0.00038 0.00028
H14 0.00026 -0.12205 -0.09598
H15 0.00016 0.00053 0.00010
H16 0.00016 0.00141 -0.00008
H17 -0.00014 -0.00059 -0.00076
H18 -0.00045 0.00093 0.00023
H19 -0.00019 0.00050 0.00012
H20 0.00101 -0.00088 -0.00065
H21 -0.00028 -0.00024 -0.00003
H22 -0.00091 0.00210 0.00048
H23 -0.00024 0.00055 0.00082
H24 0.00011 0.00017 0.00000
H25 0.00072 0.00077 0.00074
H26 -0.00006 0.00051 0.00044
H27 -0.00013 0.00032 -0.00034
Mg1 0.00043 -0.00119 -0.00109
Mg2 0.00022 -0.00063 -0.00036
Mg3 -0.00059 -0.00082 -0.00066
Mg4 0.00019 -0.00088 -0.00054
Mg5 -0.00031 -0.00018 -0.00051
Mg6 0.00008 -0.00147 -0.00065
Mg7 -0.00004 -0.00052 0.00024
Mg8 0.00038 -0.00093 0.00075
Mg9 -0.00058 -0.00475 0.00214
K1 -0.00349 0.00189 -0.00037
Rb1 0.00009 0.00056 -0.00007
Rb2 -0.00206 0.00128 -0.00087
Rb3 -0.00072 0.00150 0.00005
Rb4 0.00069 0.00205 -0.00045
Au1 0.00243 0.10912 0.07571
Au2 -0.00042 0.00045 0.00050
Au3 0.00037 0.00023 -0.00022
Au4 0.00006 -0.00032 -0.00049

H14 moved by 0.00061 -0.01499 0.00000
H1 0.00010 -0.00019 -0.00019
H2 -0.00017 -0.00032 -0.00091
H3 0.00065 -0.00053 -0.00036
H4 -0.00001 -0.00001 -0.00044
H5 -0.00180 -0.01123 -0.02316
H6 -0.00038 -0.00060 -0.00068
H7 -0.00011 -0.00038 -0.00005
H8 0.00069 0.00150 0.00002
H9 -0.00032 -0.00089 -0.00141
H10 0.00016 0.00018 0.00013
H11 -0.00004 -0.00053 -0.00057
H12 0.00025 -0.00043 -0.00046
H13 -0.00004 0.00015 0.00018
H14 -0.00117 0.12090 0.09276
H15 -0.00028 -0.00017 -0.00034
H16 -0.00014 -0.00056 0.00053
H17 -0.00017 -0.00031 -0.00080
H18 -0.00005 -0.00085 -0.00026
H19 0.00027 0.00030 -0.00018
H20 0.00101 -0.00085 -0.00057
H21 -0.00032 -0.00053 -0.00005
H22 0.00105 -0.00077 -0.00102
H23 -0.00026 0.00011 0.00121
H24 -0.00022 0.00026 0.00051
H25 -0.00113 -0.00105 -0.00029
H26 -0.00007 0.00019 0.00058
H27 -0.00014 -0.00014 -0.00005
Mg1 -0.00046 0.00067 0.00085
Mg2 -0.00048 0.00032 0.00177
Mg3 0.00090 0.00061 0.00113
Mg4 0.00021 0.00048 -0.00021
Mg5 -0.00014 0.00029 0.00026
Mg6 -0.00013 0.00035 -0.00042
Mg7 0.00089 0.00041 -0.00022
Mg8 -0.00160 -0.00013 -0.00049
Mg9 0.00030 0.00444 -0.00201
K1 0.00298 -0.00318 0.00100
Rb1 0.00022 -0.00044 -0.00031
Rb2 0.00241 -0.00082 0.00119
Rb3 0.00048 0.00011 0.00048
Rb4 -0.00094 -0.00035 0.00065
Au1 -0.00165 -0.10449 -0.06794
Au2 -0.00069 -0.00040 -0.00020
Au3 0.00011 -0.00020 0.00034
Au4 0.00021 -0.00089 0.00002

H14 moved by -0.00683 -0.00431 0.01264
H1 -0.00018 0.00008 0.00024
H2 -0.00102 -0.00018 -0.00076
H3 -0.00007 0.00001 0.00053
H4 0.00007 0.00012 0.00032
H5 0.00772 0.01626 -0.00309
H6 -0.00020 -0.00036 -0.00012
H7 0.00019 0.00017 0.00039
H8 0.00066 0.00113 -0.00021
H9 0.00075 0.00027 0.00100
H10 0.00006 0.00005 0.00003
H11 -0.00013 -0.00058 -0.00027
H12 0.00003 -0.00020 -0.00028
H13 -0.00004 0.00015 0.00015
H14 0.00642 -0.04384 -0.06487
H15 -0.00001 0.00017 -0.00021
H16 0.00004 -0.00016 0.00029
H17 -0.00006 -0.00034 -0.00054
H18 -0.00024 0.00016 -0.00006
H19 -0.00001 0.00043 0.00013
H20 0.00058 -0.00084 -0.00065
H21 -0.00041 -0.00044 -0.00009
H22 -0.00061 0.00106 0.00012
H23 -0.00018 0.00045 0.00108
H24 -0.00052 0.00062 -0.00016
H25 0.00071 0.00049 0.00077
H26 -0.00003 0.00065 0.00064
H27 0.00028 0.00044 -0.00053
Mg1 0.00003 -0.00089 -0.00069
Mg2 0.00031 -0.00026 0.00018
Mg3 -0.00030 -0.00034 -0.00027
Mg4 0.00050 0.00003 0.00004
Mg5 -0.00011 0.00020 -0.00009
Mg6 -0.00045 -0.00039 -0.00006
Mg7 -0.00010 -0.00023 0.00017
Mg8 -0.00002 -0.00026 0.00017
Mg9 -0.00008 -0.00335 0.00041
K1 -0.00025 -0.00070 0.00052
Rb1 -0.00063 -0.00060 0.00059
Rb2 0.00101 0.00004 0.00072
Rb3 -0.00059 0.00114 -0.00016
Rb4 -0.00141 0.00003 0.00150
Au1 -0.01161 0.03061 0.06331
Au2 -0.00044 0.00015 0.00016
Au3 0.00020 -0.00003 -0.00019
Au4 0.00016 -0.00093 -0.00014

H14 moved by 0.00683 0.00431 -0.01264
H1 0.00002 0.00002 -0.00005
H2 0.00025 -0.00053 -0.00091
H3 0.00057 -0.00058 -0.00022
H4 0.00016 0.00035 0.00004
H5 -0.00699 -0.01910 -0.00145
H6 -0.00029 -0.00013 -0.00083
H7 -0.00013 -0.00006 0.00005
H8 0.00062 0.00113 0.00022
H9 -0.00032 -0.00075 -0.00076
H10 0.00034 0.00045 0.00031
H11 0.00008 -0.00072 -0.00101
H12 0.00020 -0.00020 -0.00021
H13 -0.00010 0.00038 0.00031
H14 -0.00745 0.04540 0.06799
H15 -0.00011 0.00019 -0.00003
H16 -0.00003 0.00100 0.00018
H17 -0.00025 -0.00056 -0.00103
H18 -0.00027 -0.00006 0.00004
H19 0.00009 0.00037 -0.00019
H20 0.00144 -0.00089 -0.00057
H21 -0.00019 -0.00033 0.00001
H22 0.00076 0.00027 -0.00066
H23 -0.00032 0.00021 0.00094
H24 0.00039 -0.00017 0.00066
H25 -0.00111 -0.00077 -0.00032
H26 -0.00010 0.00005 0.00038
H27 -0.00054 -0.00026 0.00014
Mg1 -0.00006 0.00038 0.00044
Mg2 -0.00057 -0.00005 0.00123
Mg3 0.00062 0.00013 0.00072
Mg4 -0.00009 -0.00045 -0.00078
Mg5 -0.00034 -0.00011 -0.00016
Mg6 0.00040 -0.00075 -0.00101
Mg7 0.00095 0.00012 -0.00015
Mg8 -0.00119 -0.00081 0.00007
Mg9 -0.00019 0.00304 -0.00032
K1 -0.00043 -0.00050 0.00005
Rb1 0.00089 0.00069 -0.00095
Rb2 -0.00065 0.00045 -0.00039
Rb3 0.00036 0.00047 0.00069
Rb4 0.00126 0.00176 -0.00139
Au1 0.01261 -0.02880 -0.06121
Au2 -0.00065 -0.00010 0.00014
Au3 0.00028 0.00007 0.00030
Au4 0.00011 -0.00027 -0.00034

H15 moved by 0.01500 -0.00001 0.00000
H1 0.00274 0.00003 -0.00007
H2 -0.00055 -0.00047 -0.00093
H3 0.00145 -0.00025 0.00008
H4 0.00404 0.00123 0.00697
H5 0.00038 -0.00141 -0.00191
H6 0.00035 -0.00137 0.00148
H7 0.00379 -0.00060 -0.00654
H8 0.00068 0.00088 0.00002
H9 0.00064 0.00104 -0.00180
H10 0.00105 0.00131 0.00011
H11 -0.00007 -0.00064 -0.00043
H12 0.00489 0.00033 0.00063
H13 -0.00295 0.00019 0.00025
H14 -0.00023 0.00155 0.00151
H15 -0.05190 0.00022 0.00183
H16 0.00087 -0.00070 0.00026
H17 -0.00020 -0.00043 -0.00097
H18 0.00541 -0.00040 -0.00150
H19 0.00100 0.00070 -0.00149
H20 0.00109 -0.00095 -0.00083
H21 0.00047 0.00261 -0.00411
H22 0.00104 0.00057 0.00109
H23 -0.00022 0.00043 0.00129
H24 0.00007 -0.00233 0.00302
H25 -0.00126 -0.00012 0.00028
H26 -0.00002 0.00017 0.00025
H27 0.00083 0.00003 -0.00011
Mg1 -0.00264 -0.00199 0.00193
Mg2 -0.00314 0.00139 -0.00105
Mg3 0.01092 -0.00001 -0.00018
Mg4 -0.00411 0.00005 -0.00043
Mg5 0.01246 0.00357 0.00179
Mg6 0.01261 -0.00486 -0.00164
Mg7 -0.00073 -0.00039 0.00123
Mg8 0.00125 -0.00074 0.00007
Mg9 -0.00109 0.00001 -0.00129
K1 -0.00134 -0.00068 0.00027
Rb1 0.00136 -0.00005 -0.00040
Rb2 0.00070 0.00045 0.00015
Rb3 0.00039 0.00077 0.00027
Rb4 -0.00047 0.00082 0.00011
Au1 0.00033 0.00010 0.00098
Au2 -0.00042 0.00064 -0.00001
Au3 0.00036 -0.00007 0.00038
Au4 0.00015 -0.00060 -0.00057

H15 moved by -0.01500 0.00001 0.00000
H1 -0.00291 0.00008 0.00025
H2 -0.00022 -0.00024 -0.00075
H3 -0.00095 -0.00030 0.00022
H4 -0.00377 -0.00077 -0.00666
H5 0.00029 -0.00143 -0.00253
H6 -0.00081 0.00088 -0.00243
H7 -0.00377 0.00072 0.00695
H8 0.00060 0.00138 -0.00001
H9 -0.00022 -0.00151 0.00207
H10 -0.00064 -0.00082 0.00023
H11 0.00002 -0.00065 -0.00084
H12 -0.00473 -0.00074 -0.00115
H13 0.00281 0.00045 0.00022
H14 -0.00021 0.00112 0.00125
H15 0.05183 0.00190 -0.00198
H16 -0.00086 0.00154 0.00019
H17 -0.00011 -0.00047 -0.00059
H18 -0.00583 0.00049 0.00145
H19 -0.00093 0.00011 0.00144
H20 0.00093 -0.00079 -0.00040
H21 -0.00105 -0.00339 0.00405
H22 -0.00089 0.00077 -0.00162
H23 -0.00027 0.00024 0.00073
H24 -0.00021 0.00277 -0.00251
H25 0.00085 -0.00015 0.00018
H26 -0.00011 0.00053 0.00078
H27 -0.00110 0.00015 -0.00027
Mg1 0.00263 0.00145 -0.00217
Mg2 0.00287 -0.00172 0.00248
Mg3 -0.01063 -0.00023 0.00070
Mg4 0.00452 -0.00042 -0.00032
Mg5 -0.01374 -0.00435 -0.00208
Mg6 -0.01190 0.00286 0.00055
Mg7 0.00158 0.00027 -0.00121
Mg8 -0.00246 -0.00033 0.00019
Mg9 0.00080 -0.00038 0.00139
K1 0.00069 -0.00054 0.00032
Rb1 -0.00102 0.00017 -0.00003
Rb2 -0.00035 0.00006 0.00018
Rb3 -0.00064 0.00084 0.00023
Rb4 0.00020 0.00090 0.00011
Au1 0.00018 0.00066 0.00127
Au2 -0.00068 -0.00057 0.00031
Au3 0.00012 0.00010 -0.00027
Au4 0.00012 -0.00061 0.00009

H15 moved by -0.00061 0.01499 0.00000
H1 -0.00031 -0.00030 -0.00010
H2 -0.00044 -0.00012 -0.00128
H3 0.00025 -0.00059 0.00005
H4 0.00111 -0.00143 0.00180
H5 0.00028 -0.00118 -0.00213
H6 -0.00314 0.00056 -0.00402
H7 -0.00149 -0.00163 0.00267
H8 0.00046 0.00190 0.00051
H9 0.00368 0.00087 -0.00378
H10 0.00147 -0.00022 0.00014
H11 0.00000 -0.00021 -0.00053
H12 -0.00055 -0.00149 -0.00036
H13 0.00020 0.01245 0.00335
H14 -0.00014 0.00168 0.00152
H15 0.00109 -0.05252 0.00078
H16 -0.00127 0.00025 0.00017
H17 -0.00022 -0.00005 -0.00077
H18 -0.00040 -0.00125 0.00011
H19 0.00037 0.00017 -0.00105
H20 0.00103 -0.00082 -0.00061
H21 0.00161 0.00077 -0.00310
H22 -0.00034 0.00036 -0.00143
H23 -0.00031 0.00022 0.00096
H24 -0.00107 0.00149 -0.00212
H25 -0.00007 -0.00079 -0.00054
H26 0.00004 0.00015 0.00036
H27 -0.00023 -0.00012 -0.00054
Mg1 -0.00088 0.00225 0.00046
Mg2 0.00090 0.00193 0.00150
Mg3 -0.00050 0.00953 -0.00107
Mg4 0.00044 0.00105 -0.00018
Mg5 0.00082 0.01475 0.00060
Mg6 -0.00174 0.01386 0.00039
Mg7 -0.00066 0.00004 0.00125
Mg8 -0.00078 -0.00094 0.00217
Mg9 0.00095 0.00006 0.00144
K1 -0.00030 -0.00065 0.00015
Rb1 -0.00018 0.00278 0.00296
Rb2 0.00037 -0.00307 0.00007
Rb3 -0.00015 0.00084 -0.00045
Rb4 -0.00028 0.00013 -0.00019
Au1 0.00040 0.00036 0.00084
Au2 -0.00046 0.00018 -0.00049
Au3 -0.00002 -0.00031 0.00047
Au4 0.00048 -0.00094 0.00002

H15 moved by 0.00061 -0.01499 0.00000
H1 0.00014 0.00041 0.00030
H2 -0.00032 -0.00060 -0.00039
H3 0.00024 0.00002 0.00027
H4 -0.00081 0.00192 -0.00136
H5 0.00040 -0.00165 -0.00231
H6 0.00263 -0.00105 0.00302
H7 0.00148 0.00178 -0.00215
H8 0.00081 0.00037 -0.00050
H9 -0.00320 -0.00133 0.00399
H10 -0.00107 0.00073 0.00020
H11 -0.00005 -0.00109 -0.00075
H12 0.00080 0.00109 -0.00013
H13 -0.00035 -0.01215 -0.00295
H14 -0.00030 0.00099 0.00124
H15 -0.00135 0.05407 -0.00090
H16 0.00129 0.00061 0.00028
H17 -0.00009 -0.00086 -0.00080
H18 -0.00014 0.00136 -0.00012
H19 -0.00030 0.00063 0.00100
H20 0.00099 -0.00091 -0.00061
H21 -0.00220 -0.00151 0.00301
H22 0.00049 0.00097 0.00090
H23 -0.00018 0.00044 0.00106
H24 0.00095 -0.00104 0.00262
H25 -0.00033 0.00051 0.00100
H26 -0.00017 0.00055 0.00065
H27 -0.00003 0.00031 0.00014
Mg1 0.00086 -0.00274 -0.00073
Mg2 -0.00117 -0.00220 -0.00010
Mg3 0.00080 -0.00967 0.00132
Mg4 -0.00003 -0.00149 -0.00056
Mg5 -0.00192 -0.01517 -0.00087
Mg6 0.00250 -0.01569 -0.00149
Mg7 0.00151 -0.00016 -0.00123
Mg8 -0.00042 -0.00015 -0.00194
Mg9 -0.00124 -0.00042 -0.00134
K1 -0.00036 -0.00056 0.00045
Rb1 0.00050 -0.00257 -0.00322
Rb2 -0.00002 0.00354 0.00026
Rb3 -0.00009 0.00075 0.00096
Rb4 0.00001 0.00159 0.00040
Au1 0.00011 0.00039 0.00141
Au2 -0.00063 -0.00011 0.00080
Au3 0.00050 0.00034 -0.00035
Au4 -0.00021 -0.00027 -0.00049

H15 moved by -0.00683 -0.00431 0.01264
H1 -0.00129 0.00003 0.00002
H2 -0.00024 -0.00041 -0.00039
H3 -0.00028 -0.00024 0.00010
H4 0.00384 0.00167 0.00118
H5 0.00043 -0.00150 -0.00208
H6 0.00176 -0.00105 0.00048
H7 -0.00716 0.00211 0.00731
H8 0.00055 0.00114 -0.00070
H9 -0.00259 -0.00235 0.00305
H10 -0.00052 -0.00001 -0.00062
H11 0.00000 -0.00071 -0.00058
H12 -0.00256 -0.00013 -0.00151
H13 0.00115 -0.00259 -0.00224
H14 -0.00019 0.00132 0.00128
H15 0.02561 0.01654 -0.04777
H16 -0.00010 0.00111 -0.00048
H17 -0.00011 -0.00055 -0.00049
H18 -0.00154 0.00061 -0.00053
H19 -0.00102 0.00000 0.00260
H20 0.00076 -0.00077 -0.00024
H21 -0.00399 -0.00543 0.00600
H22 0.00024 0.00060 0.00096
H23 -0.00020 0.00032 0.00114
H24 0.00137 -0.00130 0.00157
H25 0.00021 -0.00033 0.00195
H26 -0.00019 0.00059 0.00095
H27 -0.00055 -0.00004 0.00017
Mg1 0.00338 0.00097 -0.00062
Mg2 -0.00102 -0.00015 0.00182
Mg3 -0.00444 -0.00380 0.01358
Mg4 0.00201 -0.00041 0.00028
Mg5 -0.00586 -0.00636 0.00681
Mg6 -0.00634 -0.00231 0.00770
Mg7 0.00300 0.00051 -0.00278
Mg8 -0.00170 0.00047 -0.00240
Mg9 -0.00129 -0.00002 -0.00142
K1 0.00013 -0.00067 0.00038
Rb1 -0.00066 0.00122 0.00322
Rb2 -0.00016 0.00122 0.00065
Rb3 -0.00023 0.00023 0.00011
Rb4 0.00009 0.00116 0.00025
Au1 0.00031 0.00033 0.00121
Au2 -0.00081 -0.00080 0.00090
Au3 -0.00009 0.00024 -0.00042
Au4 0.00028 -0.00045 -0.00038

H15 moved by 0.00683 0.00431 -0.01264
H1 0.00113 0.00008 0.00019
H2 -0.00052 -0.00030 -0.00128
H3 0.00078 -0.00031 0.00022
H4 -0.00358 -0.00120 -0.00076
H5 0.00024 -0.00134 -0.00236
H6 -0.00225 0.00056 -0.00143
H7 0.00731 -0.00205 -0.00696
H8 0.00073 0.00112 0.00070
H9 0.00307 0.00191 -0.00283
H10 0.00093 0.00050 0.00095
H11 -0.00005 -0.00059 -0.00070
H12 0.00279 -0.00027 0.00102
H13 -0.00128 0.00322 0.00271
H14 -0.00025 0.00134 0.00148
H15 -0.02529 -0.01654 0.04906
H16 0.00011 -0.00026 0.00094
H17 -0.00020 -0.00035 -0.00107
H18 0.00099 -0.00051 0.00053
H19 0.00111 0.00081 -0.00266
H20 0.00126 -0.00096 -0.00098
H21 0.00334 0.00459 -0.00600
H22 -0.00008 0.00074 -0.00149
H23 -0.00030 0.00034 0.00089
H24 -0.00149 0.00175 -0.00108
H25 -0.00063 0.00005 -0.00149
H26 0.00005 0.00012 0.00007
H27 0.00028 0.00022 -0.00057
Mg1 -0.00342 -0.00150 0.00033
Mg2 0.00074 -0.00014 -0.00042
Mg3 0.00463 0.00416 -0.01470
Mg4 -0.00160 -0.00001 -0.00103
Mg5 0.00502 0.00614 -0.00717
Mg6 0.00628 0.00120 -0.00873
Mg7 -0.00213 -0.00063 0.00281
Mg8 0.00047 -0.00154 0.00265
Mg9 0.00101 -0.00035 0.00152
K1 -0.00078 -0.00053 0.00022
Rb1 0.00099 -0.00099 -0.00352
Rb2 0.00051 -0.00073 -0.00032
Rb3 -0.00001 0.00139 0.00039
Rb4 -0.00036 0.00056 -0.00003
Au1 0.00020 0.00043 0.00105
Au2 -0.00029 0.00086 -0.00060
Au3 0.00056 -0.00021 0.00054
Au4 -0.00002 -0.00076 -0.00010

H16 moved by 0.01500 -0.00001 0.00000
H1 0.00048 0.00356 -0.00179
H2 -0.00021 -0.00019 -0.00110
H3 0.00020 -0.00001 0.00013
H4 0.00135 0.00009 0.00023
H5 0.00024 -0.00136 -0.00222
H6 0.00023 -0.00023 -0.00047
H7 0.00066 -0.00321 0.00201
H8 0.00084 0.00111 0.00019
H9 0.00011 -0.00097 0.00022
H10 0.00863 0.00104 0.00097
H11 0.00021 -0.00067 -0.00072
H12 0.00103 0.00103 -0.00017
H13 0.00848 -0.00088 -0.00028
H14 -0.00036 0.00147 0.00139
H15 0.00081 -0.00105 -0.00020
H16 -0.07657 0.00010 0.00198
H17 -0.00024 0.00014 -0.00005
H18 -0.00338 -0.00041 0.00013
H19 -0.00025 0.00048 -0.00010
H20 0.00108 -0.00108 -0.00040
H21 0.00141 -0.00039 -0.00002
H22 0.00015 0.00090 -0.00169
H23 -0.00044 0.00027 0.00094
H24 0.00168 -0.00055 -0.00391
H25 -0.00004 -0.00040 0.00133
H26 0.00017 0.00082 0.00100
H27 0.00102 0.00147 0.00388
Mg1 0.00271 -0.00016 -0.00026
Mg2 -0.00194 -0.00101 0.00159
Mg3 -0.00116 0.00081 -0.00057
Mg4 0.03166 0.01712 0.00269
Mg5 -0.00557 0.00007 0.00004
Mg6 0.02794 -0.01617 -0.00467
Mg7 -0.00097 -0.00007 -0.00141
Mg8 -0.00207 -0.00143 0.00191
Mg9 0.00277 0.00009 0.00008
K1 -0.00015 -0.00076 -0.00005
Rb1 0.00001 0.00030 0.00004
Rb2 -0.00116 -0.00166 0.00007
Rb3 -0.00106 0.00078 -0.00147
Rb4 0.00221 0.00123 0.00009
Au1 0.00007 0.00028 0.00117
Au2 -0.00059 0.00015 0.00015
Au3 -0.00018 -0.00021 -0.00044
Au4 0.00020 -0.00046 -0.00024

H16 moved by -0.01500 0.00001 0.00000
H1 -0.00067 -0.00344 0.00198
H2 -0.00055 -0.00052 -0.00057
H3 0.00028 -0.00056 0.00019
H4 -0.00111 0.00039 0.00012
H5 0.00043 -0.00148 -0.00223
H6 -0.00072 -0.00027 -0.00048
H7 -0.00059 0.00334 -0.00157
H8 0.00044 0.00115 -0.00018
H9 0.00034 0.00049 0.00005
H10 -0.00814 -0.00053 -0.00062
H11 -0.00027 -0.00063 -0.00056
H12 -0.00081 -0.00142 -0.00032
H13 -0.00873 0.00143 0.00075
H14 -0.00008 0.00119 0.00136
H15 -0.00091 0.00143 -0.00004
H16 0.07646 -0.00208 -0.00219
H17 -0.00007 -0.00104 -0.00151
H18 0.00286 0.00035 -0.00015
H19 0.00033 0.00033 0.00006
H20 0.00094 -0.00065 -0.00082
H21 -0.00201 -0.00037 -0.00004
H22 0.00000 0.00044 0.00116
H23 -0.00006 0.00040 0.00107
H24 -0.00178 0.00101 0.00442
H25 -0.00037 0.00012 -0.00088
H26 -0.00030 -0.00012 0.00002
H27 -0.00132 -0.00128 -0.00427
Mg1 -0.00273 -0.00036 -0.00007
Mg2 0.00170 0.00069 -0.00020
Mg3 0.00145 -0.00104 0.00102
Mg4 -0.02972 -0.01602 -0.00315
Mg5 0.00513 -0.00004 -0.00030
Mg6 -0.02941 0.01646 0.00398
Mg7 0.00183 -0.00006 0.00142
Mg8 0.00086 0.00034 -0.00168
Mg9 -0.00306 -0.00045 0.00005
K1 -0.00050 -0.00044 0.00065
Rb1 0.00031 -0.00015 -0.00043
Rb2 0.00150 0.00219 0.00026
Rb3 0.00082 0.00083 0.00200
Rb4 -0.00244 0.00044 0.00012
Au1 0.00044 0.00048 0.00108
Au2 -0.00051 -0.00008 0.00016
Au3 0.00066 0.00025 0.00055
Au4 0.00007 -0.00074 -0.00024

H16 moved by -0.00061 0.01499 0.00000
H1 0.00131 0.00132 -0.00120
H2 -0.00030 -0.00039 -0.00077
H3 0.00118 0.00160 -0.00047
H4 0.00010 0.00001 0.00005
H5 0.00038 -0.00159 -0.00258
H6 -0.00022 0.00011 -0.00065
H7 -0.00146 0.00171 -0.00120
H8 0.00068 0.00116 -0.00024
H9 -0.00043 0.00143 -0.00057
H10 -0.00066 -0.00112 0.00005
H11 -0.00016 -0.00036 -0.00036
H12 0.00116 -0.00046 -0.00011
H13 0.00035 -0.00131 0.00009
H14 -0.00015 0.00231 0.00107
H15 -0.00122 0.00001 0.00001
H16 0.00416 -0.06210 -0.00971
H17 0.00017 0.00076 0.00047
H18 0.00021 0.01304 0.00022
H19 -0.00002 0.00055 -0.00065
H20 0.00117 -0.00087 -0.00052
H21 -0.00051 -0.00058 -0.00011
H22 0.00042 0.00064 -0.00050
H23 -0.00026 0.00074 0.00148
H24 -0.00068 -0.00088 0.00134
H25 -0.00040 -0.00013 -0.00002
H26 0.00007 0.00135 0.00128
H27 0.00070 -0.00058 0.00104
Mg1 -0.00009 -0.00231 0.00401
Mg2 -0.00142 -0.00083 0.00109
Mg3 0.00155 -0.00094 0.00069
Mg4 0.01272 0.02319 0.00270
Mg5 -0.00006 0.00148 -0.00011
Mg6 -0.01319 0.02280 0.00336
Mg7 0.00012 -0.00015 0.00019
Mg8 -0.00038 0.00016 0.00055
Mg9 -0.00016 0.00085 -0.00030
K1 -0.00075 -0.00166 -0.00057
Rb1 0.00022 -0.00055 -0.00072
Rb2 -0.00131 -0.00114 0.00002
Rb3 -0.00013 0.00148 0.00027
Rb4 -0.00224 0.00350 0.00080
Au1 0.00000 0.00010 0.00162
Au2 -0.00069 -0.00036 -0.00019
Au3 0.00014 -0.00104 -0.00046
Au4 0.00008 -0.00093 -0.00038

H16 moved by 0.00061 -0.01499 0.00000
H1 -0.00148 -0.00123 0.00141
H2 -0.00046 -0.00031 -0.00090
H3 -0.00068 -0.00216 0.00077
H4 0.00013 0.00046 0.00031
H5 0.00029 -0.00125 -0.00185
H6 -0.00026 -0.00061 -0.00030
H7 0.00151 -0.00160 0.00165
H8 0.00060 0.00111 0.00025
H9 0.00087 -0.00189 0.00082
H10 0.00101 0.00161 0.00028
H11 0.00011 -0.00094 -0.00092
H12 -0.00092 0.00004 -0.00039
H13 -0.00045 0.00183 0.00037
H14 -0.00029 0.00034 0.00170
H15 0.00109 0.00035 -0.00026
H16 -0.00413 0.06203 0.00988
H17 -0.00049 -0.00167 -0.00204
H18 -0.00072 -0.01274 -0.00021
H19 0.00010 0.00025 0.00059
H20 0.00085 -0.00086 -0.00071
H21 -0.00008 -0.00019 0.00002
H22 -0.00028 0.00070 -0.00003
H23 -0.00024 -0.00008 0.00054
H24 0.00057 0.00133 -0.00088
H25 0.00000 -0.00015 0.00047
H26 -0.00020 -0.00066 -0.00027
H27 -0.00099 0.00075 -0.00147
Mg1 0.00006 0.00180 -0.00424
Mg2 0.00116 0.00054 0.00031
Mg3 -0.00124 0.00074 -0.00023
Mg4 -0.01138 -0.02321 -0.00329
Mg5 -0.00038 -0.00136 -0.00014
Mg6 0.01201 -0.02337 -0.00417
Mg7 0.00075 0.00003 -0.00015
Mg8 -0.00083 -0.00125 -0.00030
Mg9 -0.00013 -0.00122 0.00042
K1 0.00009 0.00046 0.00116
Rb1 0.00011 0.00070 0.00033
Rb2 0.00167 0.00163 0.00030
Rb3 -0.00013 0.00012 0.00023
Rb4 0.00214 -0.00200 -0.00065
Au1 0.00052 0.00068 0.00060
Au2 -0.00041 0.00043 0.00049
Au3 0.00034 0.00109 0.00058
Au4 0.00019 -0.00027 -0.00010

H16 moved by -0.00683 -0.00431 0.01264
H1 -0.00235 -0.00504 0.00201
H2 -0.00064 -0.00060 -0.00074
H3 -0.00002 -0.00150 0.00022
H4 -0.00041 0.00014 0.00023
H5 0.00034 -0.00161 -0.00172
H6 -0.00043 -0.00047 -0.00014
H7 0.00172 -0.00160 0.00038
H8 0.00051 0.00111 -0.00018
H9 0.00052 -0.00086 0.00010
H10 -0.00383 0.00020 -0.00106
H11 -0.00015 -0.00051 -0.00030
H12 -0.00065 -0.00069 -0.00111
H13 -0.00354 0.00106 -0.00042
H14 -0.00020 0.00072 0.00141
H15 -0.00010 0.00077 -0.00084
H16 0.03614 0.00940 -0.01561
H17 0.00013 0.00008 -0.00031
H18 0.00119 -0.00128 -0.00187
H19 0.00014 0.00012 0.00077
H20 0.00094 -0.00097 -0.00082
H21 -0.00149 -0.00030 -0.00003
H22 -0.00021 0.00046 0.00194
H23 -0.00015 0.00068 0.00139
H24 -0.00376 0.00189 0.00505
H25 0.00011 -0.00019 0.00092
H26 0.00000 0.00076 0.00108
H27 0.00235 0.00156 0.00092
Mg1 -0.00138 0.00163 -0.00040
Mg2 0.00238 0.00130 -0.00023
Mg3 -0.00081 0.00046 0.00020
Mg4 -0.01507 -0.01135 0.00514
Mg5 0.00219 -0.00014 0.00037
Mg6 -0.01287 0.00409 0.00786
Mg7 -0.00035 0.00003 -0.00080
Mg8 0.00159 0.00044 -0.00230
Mg9 -0.00157 -0.00102 -0.00322
K1 -0.00058 -0.00039 0.00083
Rb1 0.00065 0.00004 -0.00036
Rb2 0.00097 0.00127 0.00079
Rb3 -0.00120 0.00059 -0.00033
Rb4 -0.00077 -0.00001 0.00084
Au1 0.00056 0.00041 0.00073
Au2 -0.00050 0.00017 0.00060
Au3 0.00038 -0.00007 -0.00054
Au4 0.00018 -0.00078 -0.00048

H16 moved by 0.00683 0.00431 -0.01264
H1 0.00222 0.00522 -0.00184
H2 -0.00013 -0.00011 -0.00093
H3 0.00051 0.00096 0.00010
H4 0.00065 0.00033 0.00013
H5 0.00033 -0.00123 -0.00271
H6 -0.00005 -0.00002 -0.00081
H7 -0.00167 0.00172 0.00008
H8 0.00076 0.00115 0.00019
H9 -0.00007 0.00039 0.00016
H10 0.00422 0.00030 0.00141
H11 0.00009 -0.00079 -0.00098
H12 0.00088 0.00029 0.00062
H13 0.00341 -0.00052 0.00087
H14 -0.00023 0.00194 0.00135
H15 -0.00001 -0.00040 0.00059
H16 -0.03638 -0.00898 0.01590
H17 -0.00044 -0.00098 -0.00125
H18 -0.00170 0.00126 0.00187
H19 -0.00007 0.00069 -0.00082
H20 0.00108 -0.00077 -0.00040
H21 0.00088 -0.00047 -0.00005
H22 0.00036 0.00088 -0.00246
H23 -0.00035 -0.00002 0.00063
H24 0.00357 -0.00140 -0.00449
H25 -0.00051 -0.00008 -0.00047
H26 -0.00013 -0.00006 -0.00006
H27 -0.00262 -0.00137 -0.00134
Mg1 0.00137 -0.00216 0.00009
Mg2 -0.00265 -0.00162 0.00161
Mg3 0.00110 -0.00067 0.00025
Mg4 0.01589 0.01121 -0.00559
Mg5 -0.00263 0.00023 -0.00062
Mg6 0.01269 -0.00508 -0.00905
Mg7 0.00122 -0.00016 0.00082
Mg8 -0.00278 -0.00151 0.00254
Mg9 0.00124 0.00064 0.00331
K1 -0.00007 -0.00081 -0.00023
Rb1 -0.00032 0.00010 -0.00003
Rb2 -0.00063 -0.00076 -0.00046
Rb3 0.00096 0.00101 0.00084
Rb4 0.00050 0.00172 -0.00062
Au1 -0.00005 0.00036 0.00150
Au2 -0.00059 -0.00010 -0.00030
Au3 0.00009 0.00011 0.00065
Au4 0.00009 -0.00042 0.00000

H17 moved by 0.01500 -0.00001 0.00000
H1 -0.00009 0.00009 0.00008
H2 -0.00038 -0.00031 -0.00098
H3 0.00034 -0.00054 0.00013
H4 0.00017 0.00020 0.00016
H5 0.00036 -0.00138 -0.00216
H6 -0.00021 -0.00021 -0.00044
H7 -0.00009 0.00007 0.00018
H8 0.00079 0.00123 0.00012
H9 -0.00024 0.00018 -0.00010
H10 0.00042 0.00046 0.00031
H11 0.00041 -0.00075 -0.00072
H12 0.00022 -0.00016 -0.00015
H13 -0.00013 0.00021 0.00021
H14 -0.00028 0.00134 0.00146
H15 -0.00011 0.00011 -0.00011
H16 -0.00008 0.00076 0.00064
H17 -0.03463 -0.02257 -0.02944
H18 -0.00030 0.00016 -0.00001
H19 -0.00042 0.00063 -0.00025
H20 0.00103 -0.00098 -0.00059
H21 -0.00087 0.00022 0.00034
H22 0.00001 0.00071 -0.00030
H23 -0.00042 0.00021 0.00096
H24 -0.00026 0.00021 0.00029
H25 -0.00034 -0.00051 0.00020
H26 -0.01318 0.00533 0.00519
H27 0.00008 0.00016 -0.00002
Mg1 0.00030 -0.00006 0.00001
Mg2 -0.00041 -0.00010 0.00077
Mg3 0.00014 -0.00011 0.00005
Mg4 0.00001 -0.00052 -0.00062
Mg5 -0.00045 0.00003 -0.00043
Mg6 0.00038 -0.00066 -0.00054
Mg7 -0.00048 -0.00152 0.00027
Mg8 -0.00039 -0.00076 0.00028
Mg9 0.00002 -0.00019 0.00008
K1 -0.00058 -0.00039 -0.00011
Rb1 0.00029 0.00040 0.00023
Rb2 0.00351 0.00162 -0.00323
Rb3 0.00248 -0.00187 0.00138
Rb4 0.00482 0.00020 0.00345
Au1 0.00020 0.00029 0.00116
Au2 -0.00039 0.00021 0.00007
Au3 0.03787 0.01894 0.02221
Au4 0.00090 -0.00042 -0.00004

H17 moved by -0.01500 0.00001 0.00000
H1 -0.00008 0.00003 0.00012
H2 -0.00038 -0.00040 -0.00069
H3 0.00015 -0.00002 0.00018
H4 0.00006 0.00027 0.00020
H5 0.00032 -0.00146 -0.00228
H6 -0.00027 -0.00029 -0.00050
H7 0.00014 0.00006 0.00026
H8 0.00049 0.00103 -0.00010
H9 0.00069 -0.00062 0.00034
H10 -0.00002 0.00004 0.00003
H11 -0.00046 -0.00055 -0.00056
H12 0.00001 -0.00024 -0.00034
H13 -0.00001 0.00032 0.00025
H14 -0.00016 0.00132 0.00129
H15 -0.00001 0.00026 -0.00013
H16 0.00010 0.00011 -0.00016
H17 0.03354 0.02104 0.02692
H18 -0.00021 -0.00005 -0.00001
H19 0.00049 0.00018 0.00019
H20 0.00099 -0.00076 -0.00063
H21 0.00027 -0.00099 -0.00041
H22 0.00013 0.00063 -0.00023
H23 -0.00008 0.00045 0.00106
H24 0.00013 0.00024 0.00021
H25 -0.00006 0.00024 0.00026
H26 0.01317 -0.00449 -0.00408
H27 -0.00033 0.00004 -0.00036
Mg1 -0.00031 -0.00048 -0.00028
Mg2 0.00015 -0.00021 0.00063
Mg3 0.00015 -0.00011 0.00040
Mg4 0.00039 0.00009 -0.00014
Mg5 0.00000 0.00006 0.00017
Mg6 -0.00043 -0.00050 -0.00052
Mg7 0.00135 0.00133 -0.00025
Mg8 -0.00081 -0.00033 -0.00004
Mg9 -0.00032 -0.00018 0.00002
K1 -0.00008 -0.00081 0.00069
Rb1 0.00004 -0.00025 -0.00062
Rb2 -0.00324 -0.00116 0.00370
Rb3 -0.00277 0.00357 -0.00091
Rb4 -0.00487 0.00150 -0.00305
Au1 0.00031 0.00047 0.00109
Au2 -0.00070 -0.00014 0.00024
Au3 -0.03685 -0.01843 -0.02151
Au4 -0.00063 -0.00079 -0.00044

H17 moved by -0.00061 0.01499 0.00000
H1 -0.00001 0.00031 0.00018
H2 -0.00040 -0.00033 -0.00089
H3 0.00012 -0.00022 0.00013
H4 0.00006 0.00044 0.00033
H5 0.00027 -0.00125 -0.00236
H6 -0.00009 -0.00028 -0.00040
H7 0.00003 0.00097 0.00025
H8 0.00059 0.00098 0.00015
H9 0.00086 0.00319 -0.00127
H10 0.00026 0.00049 0.00041
H11 0.00002 -0.00094 -0.00084
H12 0.00010 -0.00004 0.00018
H13 -0.00033 0.00065 0.00055
H14 -0.00017 0.00120 0.00148
H15 -0.00004 0.00059 -0.00009
H16 0.00061 0.00166 0.00160
H17 -0.01990 -0.10470 -0.08986
H18 -0.00023 0.00064 0.00009
H19 0.00031 0.00030 0.00003
H20 0.00098 -0.00078 -0.00072
H21 -0.00099 0.00032 0.00030
H22 0.00008 0.00078 -0.00020
H23 -0.00018 0.00020 0.00081
H24 -0.00016 0.00039 0.00043
H25 -0.00022 -0.00006 0.00015
H26 0.00479 0.00512 0.01990
H27 0.00084 0.00115 0.00051
Mg1 0.00084 -0.00125 -0.00038
Mg2 -0.00010 -0.00032 0.00043
Mg3 -0.00072 -0.00083 -0.00020
Mg4 -0.00038 -0.00094 -0.00121
Mg5 0.00000 -0.00044 -0.00065
Mg6 0.00034 -0.00167 -0.00099
Mg7 0.00120 -0.00375 0.00107
Mg8 -0.00038 -0.00107 0.00025
Mg9 -0.00069 -0.00063 0.00029
K1 -0.00073 0.00017 0.00012
Rb1 0.00044 0.00055 0.00000
Rb2 0.00104 0.00103 -0.00042
Rb3 -0.00288 0.00366 -0.00090
Rb4 -0.00123 0.00138 -0.00022
Au1 0.00022 0.00043 0.00109
Au2 -0.00047 0.00028 0.00010
Au3 0.01598 0.09305 0.07074
Au4 0.00031 -0.00046 0.00000

H17 moved by 0.00061 -0.01499 0.00000
H1 -0.00016 -0.00019 0.00001
H2 -0.00036 -0.00038 -0.00079
H3 0.00037 -0.00033 0.00018
H4 0.00017 0.00003 0.00003
H5 0.00040 -0.00159 -0.00209
H6 -0.00038 -0.00021 -0.00055
H7 0.00002 -0.00083 0.00019
H8 0.00069 0.00128 -0.00014
H9 -0.00042 -0.00367 0.00155
H10 0.00014 0.00000 -0.00007
H11 -0.00007 -0.00036 -0.00044
H12 0.00013 -0.00036 -0.00067
H13 0.00018 -0.00012 -0.00008
H14 -0.00026 0.00147 0.00127
H15 -0.00008 -0.00022 -0.00015
H16 -0.00058 -0.00079 -0.00112
H17 0.02113 0.10618 0.09339
H18 -0.00028 -0.00052 -0.00011
H19 -0.00025 0.00052 -0.00009
H20 0.00104 -0.00096 -0.00050
H21 0.00039 -0.00108 -0.00037
H22 0.00007 0.00057 -0.00033
H23 -0.00031 0.00047 0.00122
H24 0.00003 0.00006 0.00008
H25 -0.00017 -0.00020 0.00030
H26 -0.00500 -0.00438 -0.01926
H27 -0.00111 -0.00097 -0.00090
Mg1 -0.00086 0.00069 0.00012
Mg2 -0.00016 0.00000 0.00097
Mg3 0.00102 0.00059 0.00066
Mg4 0.00077 0.00051 0.00046
Mg5 -0.00044 0.00053 0.00039
Mg6 -0.00039 0.00050 -0.00009
Mg7 -0.00035 0.00359 -0.00109
Mg8 -0.00082 -0.00002 -0.00001
Mg9 0.00040 0.00025 -0.00020
K1 0.00006 -0.00137 0.00046
Rb1 -0.00011 -0.00040 -0.00040
Rb2 -0.00068 -0.00049 0.00073
Rb3 0.00250 -0.00193 0.00135
Rb4 0.00093 0.00038 0.00043
Au1 0.00028 0.00034 0.00116
Au2 -0.00062 -0.00021 0.00021
Au3 -0.01680 -0.09561 -0.07526
Au4 -0.00004 -0.00075 -0.00047

H17 moved by -0.00683 -0.00431 0.01264
H1 -0.00002 0.00007 0.00004
H2 -0.00043 -0.00038 -0.00074
H3 0.00031 -0.00031 0.00002
H4 0.00012 0.00025 0.00005
H5 0.00041 -0.00110 -0.00209
H6 -0.00042 -0.00040 -0.00066
H7 0.00000 -0.00024 0.00016
H8 0.00043 0.00109 0.00061
H9 0.00011 -0.00244 0.00083
H10 0.00017 0.00037 0.00036
H11 -0.00021 -0.00068 -0.00091
H12 0.00008 -0.00024 -0.00005
H13 -0.00028 0.00050 0.00043
H14 -0.00020 0.00138 0.00156
H15 -0.00021 0.00011 0.00007
H16 0.00050 0.00102 0.00083
H17 -0.00169 -0.03765 -0.06942
H18 -0.00007 0.00005 0.00018
H19 -0.00034 0.00046 -0.00039
H20 0.00089 -0.00072 -0.00065
H21 -0.00094 -0.00017 0.00023
H22 0.00004 0.00067 -0.00030
H23 -0.00010 0.00019 0.00089
H24 -0.00005 0.00029 0.00041
H25 0.00059 0.00070 -0.00021
H26 0.00916 0.01771 0.00342
H27 0.00093 0.00095 0.00058
Mg1 -0.00079 0.00013 0.00039
Mg2 -0.00010 0.00004 0.00068
Mg3 0.00087 0.00051 0.00110
Mg4 -0.00016 -0.00040 -0.00107
Mg5 0.00013 -0.00013 -0.00049
Mg6 0.00001 -0.00099 -0.00097
Mg7 0.00190 -0.00358 -0.00030
Mg8 -0.00036 -0.00072 0.00011
Mg9 -0.00112 -0.00042 0.00012
K1 -0.00083 -0.00007 -0.00030
Rb1 0.00042 0.00008 -0.00060
Rb2 -0.00446 -0.00168 0.00478
Rb3 0.00081 -0.00019 0.00078
Rb4 0.00012 0.00104 0.00014
Au1 0.00038 0.00026 0.00095
Au2 -0.00057 -0.00005 0.00035
Au3 -0.00512 0.02521 0.05915
Au4 0.00006 -0.00052 -0.00012

H17 moved by 0.00683 0.00431 -0.01264
H1 -0.00015 0.00005 0.00016
H2 -0.00034 -0.00033 -0.00093
H3 0.00018 -0.00025 0.00029
H4 0.00011 0.00022 0.00030
H5 0.00026 -0.00174 -0.00235
H6 -0.00006 -0.00009 -0.00029
H7 0.00005 0.00038 0.00028
H8 0.00084 0.00117 -0.00059
H9 0.00033 0.00199 -0.00060
H10 0.00023 0.00013 -0.00002
H11 0.00016 -0.00062 -0.00038
H12 0.00015 -0.00016 -0.00044
H13 0.00013 0.00004 0.00003
H14 -0.00024 0.00128 0.00119
H15 0.00009 0.00027 -0.00031
H16 -0.00047 -0.00014 -0.00036
H17 0.00231 0.03760 0.06706
H18 -0.00044 0.00006 -0.00020
H19 0.00041 0.00035 0.00033
H20 0.00113 -0.00102 -0.00057
H21 0.00033 -0.00059 -0.00030
H22 0.00010 0.00067 -0.00023
H23 -0.00039 0.00048 0.00113
H24 -0.00007 0.00016 0.00010
H25 -0.00100 -0.00098 0.00066
H26 -0.00933 -0.01698 -0.00232
H27 -0.00119 -0.00076 -0.00097
Mg1 0.00077 -0.00067 -0.00066
Mg2 -0.00016 -0.00035 0.00072
Mg3 -0.00057 -0.00073 -0.00065
Mg4 0.00056 -0.00003 0.00032
Mg5 -0.00057 0.00022 0.00023
Mg6 -0.00006 -0.00018 -0.00010
Mg7 -0.00105 0.00339 0.00032
Mg8 -0.00084 -0.00036 0.00013
Mg9 0.00083 0.00004 -0.00002
K1 0.00017 -0.00113 0.00089
Rb1 -0.00008 0.00008 0.00019
Rb2 0.00453 0.00210 -0.00420
Rb3 -0.00105 0.00179 -0.00024
Rb4 -0.00042 0.00070 0.00008
Au1 0.00013 0.00049 0.00131
Au2 -0.00053 0.00012 -0.00004
Au3 0.00500 -0.02596 -0.05856
Au4 0.00021 -0.00069 -0.00036

H18 moved by 0.01500 -0.00001 0.00000
H1 0.00362 -0.00061 -0.00657
H2 -0.00027 -0.00026 -0.00096
H3 0.00099 0.00116 -0.00167
H4 0.00293 0.00025 0.00033
H5 0.00031 -0.00149 -0.00240
H6 0.00093 -0.00025 -0.00048
H7 0.00417 0.00069 0.00708
H8 0.00090 0.00130 0.00013
H9 0.00063 -0.00136 0.00164
H10 0.00111 -0.00075 0.00021
H11 0.00011 -0.00071 -0.00071
H12 0.00514 -0.00021 -0.00121
H13 0.00081 0.00130 0.00028
H14 -0.00034 0.00113 0.00126
H15 0.00551 0.00028 0.00143
H16 -0.00311 0.00082 0.00038
H17 -0.00020 -0.00042 -0.00057
H18 -0.05892 -0.00373 -0.00260
H19 -0.00088 0.00047 -0.00012
H20 0.00118 -0.00107 -0.00052
H21 0.00083 -0.00025 -0.00016
H22 0.00094 0.00112 -0.00198
H23 -0.00038 0.00029 0.00061
H24 0.00070 0.00248 -0.00238
H25 0.00067 -0.00054 0.00185
H26 -0.00002 0.00047 0.00082
H27 0.00069 -0.00259 0.00343
Mg1 0.01074 -0.00013 0.00013
Mg2 -0.00301 -0.00138 0.00243
Mg3 -0.00234 0.00152 -0.00181
Mg4 0.01468 -0.00583 -0.00260
Mg5 -0.00449 -0.00015 -0.00004
Mg6 0.01579 0.00665 0.00126
Mg7 -0.00069 0.00027 -0.00126
Mg8 -0.00153 -0.00131 0.00178
Mg9 0.00176 -0.00019 0.00010
K1 0.00248 0.00059 0.00111
Rb1 -0.00085 0.00068 0.00071
Rb2 -0.00005 0.00042 0.00017
Rb3 -0.00017 0.00039 -0.00014
Rb4 0.00002 0.00081 0.00015
Au1 0.00006 0.00050 0.00132
Au2 -0.00063 0.00001 0.00005
Au3 0.00025 0.00005 -0.00027
Au4 -0.00007 -0.00041 -0.00020

H18 moved by -0.01500 0.00001 0.00000
H1 -0.00382 0.00071 0.00673
H2 -0.00049 -0.00045 -0.00071
H3 -0.00052 -0.00172 0.00199
H4 -0.00270 0.00021 0.00001
H5 0.00036 -0.00136 -0.00205
H6 -0.00141 -0.00024 -0.00048
H7 -0.00408 -0.00057 -0.00668
H8 0.00038 0.00096 -0.00012
H9 -0.00016 0.00090 -0.00138
H10 -0.00073 0.00124 0.00012
H11 -0.00016 -0.00058 -0.00057
H12 -0.00482 -0.00020 0.00070
H13 -0.00094 -0.00078 0.00018
H14 -0.00010 0.00154 0.00150
H15 -0.00572 0.00009 -0.00170
H16 0.00313 0.00016 0.00009
H17 -0.00011 -0.00048 -0.00099
H18 0.05848 0.00568 0.00269
H19 0.00095 0.00034 0.00007
H20 0.00084 -0.00067 -0.00070
H21 -0.00143 -0.00052 0.00009
H22 -0.00080 0.00021 0.00145
H23 -0.00012 0.00037 0.00140
H24 -0.00083 -0.00204 0.00290
H25 -0.00107 0.00027 -0.00139
H26 -0.00011 0.00023 0.00020
H27 -0.00097 0.00276 -0.00380
Mg1 -0.01076 -0.00042 -0.00035
Mg2 0.00278 0.00106 -0.00100
Mg3 0.00262 -0.00175 0.00228
Mg4 -0.01343 0.00449 0.00176
Mg5 0.00405 0.00029 -0.00022
Mg6 -0.01677 -0.00884 -0.00237
Mg7 0.00154 -0.00039 0.00128
Mg8 0.00032 0.00023 -0.00154
Mg9 -0.00205 -0.00018 0.00001
K1 -0.00310 -0.00174 -0.00046
Rb1 0.00118 -0.00054 -0.00111
Rb2 0.00039 0.00008 0.00016
Rb3 -0.00008 0.00122 0.00064
Rb4 -0.00028 0.00091 0.00007
Au1 0.00045 0.00026 0.00094
Au2 -0.00047 0.00006 0.00025
Au3 0.00023 -0.00002 0.00038
Au4 0.00034 -0.00079 -0.00028

H18 moved by -0.00061 0.01499 0.00000
H1 -0.00095 -0.00167 0.00189
H2 -0.00039 -0.00025 -0.00076
H3 0.00413 0.00117 -0.00333
H4 0.00000 -0.00014 0.00001
H5 0.00042 -0.00089 -0.00226
H6 -0.00014 -0.00051 -0.00078
H7 0.00063 -0.00172 0.00156
H8 0.00085 0.00161 0.00009
H9 -0.00270 0.00076 -0.00287
H10 -0.00100 0.00002 0.00019
H11 -0.00005 -0.00044 -0.00065
H12 0.00011 -0.00138 -0.00010
H13 0.00104 -0.00021 0.00027
H14 -0.00029 0.00223 0.00178
H15 -0.00073 -0.00115 -0.00021
H16 -0.00024 0.01317 0.00288
H17 -0.00004 0.00013 -0.00054
H18 -0.00274 -0.05853 -0.00059
H19 0.00008 -0.00010 -0.00097
H20 0.00086 -0.00065 -0.00064
H21 -0.00023 -0.00058 -0.00027
H22 0.00008 0.00034 -0.00128
H23 -0.00024 0.00010 0.00111
H24 0.00109 0.00105 -0.00151
H25 -0.00037 -0.00031 -0.00087
H26 -0.00003 0.00029 0.00058
H27 -0.00203 0.00142 -0.00306
Mg1 0.00006 0.00822 0.00027
Mg2 -0.00116 0.00228 0.00139
Mg3 0.00102 0.00174 0.00103
Mg4 -0.00317 0.01627 0.00061
Mg5 0.00001 0.00141 -0.00005
Mg6 0.00426 0.01675 0.00041
Mg7 0.00176 -0.00003 0.00147
Mg8 -0.00144 -0.00056 0.00113
Mg9 -0.00056 -0.00009 0.00260
K1 0.00168 0.00297 0.00186
Rb1 0.00071 -0.00009 -0.00078
Rb2 -0.00010 -0.00087 -0.00002
Rb3 -0.00034 0.00074 -0.00027
Rb4 0.00021 -0.00103 -0.00011
Au1 0.00004 0.00011 0.00071
Au2 -0.00045 -0.00025 -0.00017
Au3 0.00018 -0.00048 0.00028
Au4 0.00018 -0.00087 -0.00002

H18 moved by 0.00061 -0.01499 0.00000
H1 0.00072 0.00179 -0.00162
H2 -0.00038 -0.00046 -0.00091
H3 -0.00359 -0.00172 0.00360
H4 0.00024 0.00060 0.00036
H5 0.00025 -0.00195 -0.00217
H6 -0.00034 0.00000 -0.00017
H7 -0.00051 0.00186 -0.00104
H8 0.00043 0.00066 -0.00008
H9 0.00311 -0.00122 0.00308
H10 0.00140 0.00049 0.00014
H11 0.00000 -0.00086 -0.00063
H12 0.00010 0.00097 -0.00039
H13 -0.00119 0.00075 0.00019
H14 -0.00015 0.00044 0.00098
H15 0.00063 0.00151 -0.00003
H16 0.00026 -0.01255 -0.00248
H17 -0.00027 -0.00103 -0.00102
H18 0.00200 0.05973 0.00077
H19 0.00000 0.00090 0.00093
H20 0.00116 -0.00109 -0.00059
H21 -0.00037 -0.00019 0.00018
H22 0.00006 0.00100 0.00076
H23 -0.00025 0.00056 0.00091
H24 -0.00121 -0.00060 0.00201
H25 -0.00004 0.00004 0.00133
H26 -0.00010 0.00040 0.00044
H27 0.00177 -0.00123 0.00267
Mg1 -0.00008 -0.00864 -0.00076
Mg2 0.00091 -0.00255 0.00001
Mg3 -0.00072 -0.00191 -0.00058
Mg4 0.00443 -0.01736 -0.00145
Mg5 -0.00045 -0.00133 -0.00020
Mg6 -0.00509 -0.01843 -0.00150
Mg7 -0.00091 -0.00009 -0.00145
Mg8 0.00023 -0.00053 -0.00089
Mg9 0.00027 -0.00029 -0.00250
K1 -0.00221 -0.00406 -0.00114
Rb1 -0.00038 0.00024 0.00038
Rb2 0.00045 0.00137 0.00035
Rb3 0.00010 0.00086 0.00078
Rb4 -0.00049 0.00275 0.00033
Au1 0.00047 0.00066 0.00153
Au2 -0.00065 0.00032 0.00048
Au3 0.00030 0.00051 -0.00015
Au4 0.00008 -0.00033 -0.00045

H18 moved by -0.00683 -0.00431 0.01264
H1 -0.00723 0.00203 0.00737
H2 -0.00044 -0.00057 -0.00074
H3 -0.00303 -0.00257 0.00271
H4 -0.00124 0.00015 -0.00002
H5 0.00038 -0.00162 -0.00173
H6 -0.00088 -0.00036 -0.00030
H7 0.00401 0.00157 0.00156
H8 0.00063 0.00121 -0.00021
H9 0.00225 -0.00099 0.00088
H10 0.00008 0.00083 -0.00061
H11 -0.00013 -0.00018 -0.00010
H12 -0.00158 0.00023 -0.00078
H13 -0.00069 0.00006 -0.00050
H14 -0.00015 0.00137 0.00133
H15 -0.00374 0.00057 -0.00202
H16 0.00166 -0.00320 -0.00236
H17 -0.00017 -0.00055 -0.00072
H18 0.02578 0.01853 -0.03875
H19 0.00053 0.00015 0.00175
H20 0.00115 -0.00111 -0.00061
H21 -0.00101 -0.00059 0.00041
H22 -0.00100 -0.00010 0.00263
H23 -0.00021 0.00081 0.00285
H24 -0.00234 -0.00312 0.00371
H25 0.00011 -0.00046 0.00163
H26 0.00006 0.00046 0.00069
H27 0.00259 -0.00180 0.00173
Mg1 -0.00537 -0.00249 0.00884
Mg2 0.00358 0.00081 0.00014
Mg3 -0.00091 -0.00019 0.00149
Mg4 -0.00687 -0.00230 0.00861
Mg5 0.00181 0.00004 0.00042
Mg6 -0.00795 -0.00917 0.00589
Mg7 -0.00106 0.00015 -0.00161
Mg8 0.00117 0.00025 -0.00286
Mg9 -0.00058 0.00139 -0.00362
K1 -0.00071 -0.00060 0.00221
Rb1 0.00127 -0.00056 -0.00087
Rb2 0.00029 0.00059 0.00031
Rb3 -0.00028 0.00048 0.00028
Rb4 -0.00022 0.00150 0.00037
Au1 0.00037 0.00039 0.00101
Au2 -0.00058 0.00016 0.00066
Au3 0.00035 0.00019 -0.00019
Au4 0.00027 -0.00139 -0.00090

H18 moved by 0.00683 0.00431 -0.01264
H1 0.00714 -0.00198 -0.00726
H2 -0.00033 -0.00014 -0.00093
H3 0.00357 0.00205 -0.00242
H4 0.00149 0.00032 0.00039
H5 0.00030 -0.00122 -0.00271
H6 0.00041 -0.00013 -0.00064
H7 -0.00392 -0.00145 -0.00106
H8 0.00065 0.00105 0.00021
H9 -0.00182 0.00053 -0.00061
H10 0.00031 -0.00034 0.00095
H11 0.00008 -0.00111 -0.00117
H12 0.00178 -0.00064 0.00030
H13 0.00056 0.00046 0.00095
H14 -0.00029 0.00129 0.00142
H15 0.00360 -0.00020 0.00176
H16 -0.00162 0.00415 0.00281
H17 -0.00014 -0.00035 -0.00084
H18 -0.02590 -0.01864 0.04025
H19 -0.00047 0.00065 -0.00180
H20 0.00087 -0.00062 -0.00061
H21 0.00040 -0.00018 -0.00049
H22 0.00116 0.00144 -0.00315
H23 -0.00029 -0.00013 -0.00081
H24 0.00217 0.00351 -0.00316
H25 -0.00051 0.00019 -0.00117
H26 -0.00019 0.00025 0.00033
H27 -0.00284 0.00199 -0.00214
Mg1 0.00528 0.00252 -0.01047
Mg2 -0.00385 -0.00112 0.00123
Mg3 0.00119 -0.00001 -0.00103
Mg4 0.00729 0.00186 -0.00931
Mg5 -0.00225 0.00005 -0.00067
Mg6 0.00746 0.00767 -0.00709
Mg7 0.00192 -0.00027 0.00163
Mg8 -0.00234 -0.00133 0.00310
Mg9 0.00025 -0.00174 0.00370
K1 0.00003 -0.00063 -0.00163
Rb1 -0.00093 0.00070 0.00047
Rb2 0.00005 -0.00009 0.00001
Rb3 0.00003 0.00113 0.00023
Rb4 -0.00004 0.00022 -0.00016
Au1 0.00014 0.00037 0.00125
Au2 -0.00052 -0.00010 -0.00036
Au3 0.00013 -0.00016 0.00030
Au4 0.00000 0.00017 0.00042

H19 moved by 0.01500 -0.00001 0.00000
H1 0.00088 -0.00155 0.00323
H2 -0.00041 -0.00047 -0.00108
H3 0.00088 0.00023 0.00306
H4 0.00136 0.00020 0.00034
H5 0.00091 -0.00203 -0.00264
H6 0.00152 -0.00007 -0.00014
H7 0.00102 0.00144 -0.00248
H8 0.00064 0.00183 0.00031
H9 0.00178 -0.00083 -0.00308
H10 0.00023 -0.00002 0.00029
H11 -0.00001 -0.00063 -0.00056
H12 0.00089 -0.00034 0.00045
H13 0.00014 0.00029 -0.00010
H14 -0.00044 0.00109 0.00112
H15 0.00090 0.00056 -0.00073
H16 -0.00028 0.00036 0.00017
H17 -0.00061 -0.00019 -0.00138
H18 -0.00117 0.00005 0.00009
H19 -0.05398 0.00991 0.00028
H20 0.00135 -0.00147 -0.00053
H21 -0.00341 -0.00048 -0.00193
H22 0.00997 -0.00004 0.00019
H23 0.00018 0.00065 0.00102
H24 0.00032 0.00046 -0.00088
H25 0.00469 0.00006 0.00024
H26 0.00133 -0.00198 0.00140
H27 0.00026 -0.00006 0.00083
Mg1 0.00904 -0.00052 -0.00131
Mg2 -0.00282 -0.00014 -0.00287
Mg3 -0.00298 -0.00060 0.00213
Mg4 0.00075 0.00053 -0.00244
Mg5 -0.00098 0.00009 0.00036
Mg6 0.00024 -0.00125 0.00147
Mg7 0.01811 0.00121 0.00770
Mg8 0.01660 -0.00560 -0.00782
Mg9 -0.00481 -0.00046 0.00123
K1 -0.00053 -0.00055 -0.00033
Rb1 0.00045 -0.00066 0.00016
Rb2 -0.00010 0.00050 0.00046
Rb3 -0.00069 0.00045 0.00032
Rb4 0.00003 0.00072 -0.00007
Au1 0.00082 0.00060 0.00143
Au2 -0.00344 0.00126 0.00123
Au3 0.00109 -0.00201 0.00122
Au4 0.00028 -0.00054 -0.00035

H19 moved by -0.01500 0.00001 0.00000
H1 -0.00107 0.00166 -0.00303
H2 -0.00037 -0.00026 -0.00060
H3 -0.00041 -0.00079 -0.00275
H4 -0.00113 0.00026 0.00003
H5 -0.00024 -0.00083 -0.00182
H6 -0.00201 -0.00043 -0.00079
H7 -0.00095 -0.00132 0.00294
H8 0.00064 0.00047 -0.00029
H9 -0.00131 0.00037 0.00336
H10 0.00017 0.00051 0.00005
H11 -0.00004 -0.00066 -0.00071
H12 -0.00066 -0.00007 -0.00094
H13 -0.00029 0.00024 0.00057
H14 0.00000 0.00157 0.00163
H15 -0.00103 -0.00019 0.00049
H16 0.00030 0.00050 0.00028
H17 0.00030 -0.00072 -0.00018
H18 0.00066 0.00005 -0.00011
H19 0.05426 -0.00860 0.00182
H20 0.00067 -0.00030 -0.00071
H21 0.00281 -0.00029 0.00193
H22 -0.00966 0.00137 -0.00072
H23 -0.00068 0.00002 0.00100
H24 -0.00044 -0.00001 0.00137
H25 -0.00519 -0.00034 0.00022
H26 -0.00146 0.00271 -0.00038
H27 -0.00052 0.00024 -0.00124
Mg1 -0.00907 0.00001 0.00081
Mg2 0.00258 -0.00017 0.00422
Mg3 0.00328 0.00039 -0.00173
Mg4 -0.00035 -0.00095 0.00171
Mg5 0.00054 0.00002 -0.00065
Mg6 -0.00029 0.00011 -0.00252
Mg7 -0.01826 -0.00139 -0.00877
Mg8 -0.01710 0.00402 0.00713
Mg9 0.00452 0.00008 -0.00107
K1 -0.00013 -0.00067 0.00093
Rb1 -0.00011 0.00080 -0.00055
Rb2 0.00045 0.00000 -0.00013
Rb3 0.00044 0.00117 0.00019
Rb4 -0.00031 0.00100 0.00029
Au1 -0.00031 0.00017 0.00084
Au2 0.00237 -0.00115 -0.00087
Au3 -0.00061 0.00205 -0.00112
Au4 -0.00001 -0.00066 -0.00013

H19 moved by -0.00061 0.01499 0.00000
H1 -0.00238 0.00086 -0.00298
H2 -0.00160 -0.00172 -0.00092
H3 0.00160 -0.00090 0.00239
H4 -0.00001 0.00008 0.00004
H5 0.00021 -0.00146 -0.00227
H6 -0.00044 -0.00037 -0.00027
H7 0.00172 0.00045 -0.00179
H8 0.00102 0.00557 0.00105
H9 -0.00157 -0.00065 0.00224
H10 0.00001 0.00002 0.00013
H11 -0.00011 -0.00055 -0.00058
H12 -0.00036 -0.00038 -0.00097
H13 0.00009 0.00010 0.00009
H14 -0.00021 0.00144 0.00146
H15 0.00020 -0.00005 -0.00049
H16 0.00009 0.00058 -0.00002
H17 0.00009 -0.00057 -0.00061
H18 -0.00016 -0.00045 -0.00045
H19 0.01131 -0.02454 -0.00426
H20 0.00177 -0.00280 -0.00089
H21 -0.00083 -0.00150 -0.00464
H22 -0.00015 -0.00055 -0.00037
H23 -0.00053 0.00019 0.00089
H24 -0.00016 -0.00016 0.00023
H25 -0.00044 -0.00054 0.00021
H26 -0.00217 0.00186 -0.00146
H27 -0.00033 -0.00060 -0.00052
Mg1 -0.00053 0.00535 -0.00317
Mg2 0.00000 0.00173 0.00083
Mg3 0.00043 0.00165 0.00027
Mg4 0.00014 -0.00036 0.00106
Mg5 -0.00007 0.00050 0.00107
Mg6 -0.00021 -0.00067 0.00031
Mg7 0.00040 0.00595 0.00047
Mg8 -0.00660 0.00917 0.00659
Mg9 0.00000 0.00058 0.00032
K1 -0.00039 -0.00105 0.00051
Rb1 -0.00009 -0.00140 0.00062
Rb2 0.00081 -0.00008 -0.00090
Rb3 -0.00042 0.00000 0.00051
Rb4 -0.00058 0.00024 -0.00075
Au1 0.00030 0.00041 0.00114
Au2 0.00041 0.00341 0.00627
Au3 -0.00045 0.00184 -0.00016
Au4 0.00016 -0.00061 -0.00024

H19 moved by 0.00061 -0.01499 0.00000
H1 0.00223 -0.00075 0.00320
H2 0.00086 0.00100 -0.00077
H3 -0.00111 0.00033 -0.00207
H4 0.00025 0.00040 0.00031
H5 0.00047 -0.00137 -0.00217
H6 -0.00004 -0.00013 -0.00068
H7 -0.00167 -0.00031 0.00225
H8 0.00026 -0.00330 -0.00102
H9 0.00200 0.00017 -0.00198
H10 0.00039 0.00048 0.00021
H11 0.00005 -0.00074 -0.00070
H12 0.00059 -0.00002 0.00048
H13 -0.00023 0.00043 0.00037
H14 -0.00022 0.00122 0.00130
H15 -0.00032 0.00042 0.00025
H16 -0.00008 0.00027 0.00048
H17 -0.00040 -0.00034 -0.00096
H18 -0.00035 0.00055 0.00043
H19 -0.01152 0.02521 0.00447
H20 0.00024 0.00106 -0.00035
H21 0.00023 0.00070 0.00464
H22 0.00027 0.00188 -0.00016
H23 0.00003 0.00047 0.00113
H24 0.00003 0.00061 0.00027
H25 0.00007 0.00027 0.00025
H26 0.00198 -0.00113 0.00244
H27 0.00006 0.00078 0.00013
Mg1 0.00052 -0.00579 0.00273
Mg2 -0.00026 -0.00204 0.00058
Mg3 -0.00013 -0.00187 0.00019
Mg4 0.00026 -0.00006 -0.00181
Mg5 -0.00038 -0.00041 -0.00135
Mg6 0.00015 -0.00048 -0.00137
Mg7 0.00053 -0.00605 -0.00037
Mg8 0.00564 -0.01017 -0.00656
Mg9 -0.00030 -0.00094 -0.00022
K1 -0.00027 -0.00016 0.00009
Rb1 0.00041 0.00154 -0.00100
Rb2 -0.00047 0.00059 0.00123
Rb3 0.00017 0.00161 0.00000
Rb4 0.00031 0.00148 0.00097
Au1 0.00021 0.00035 0.00112
Au2 -0.00152 -0.00335 -0.00601
Au3 0.00095 -0.00183 0.00028
Au4 0.00012 -0.00059 -0.00024

H19 moved by -0.00683 -0.00431 0.01264
H1 0.00334 -0.00178 0.00256
H2 -0.00054 -0.00052 -0.00096
H3 0.00246 0.00046 0.00138
H4 -0.00039 0.00004 0.00044
H5 0.00003 -0.00105 -0.00205
H6 -0.00112 -0.00029 -0.00066
H7 -0.00372 -0.00252 0.00458
H8 0.00073 0.00206 0.00085
H9 -0.00350 0.00153 0.00373
H10 0.00130 0.00017 0.00147
H11 0.00002 -0.00062 -0.00072
H12 0.00132 -0.00085 0.00143
H13 -0.00109 0.00006 0.00162
H14 -0.00014 0.00154 0.00166
H15 -0.00182 -0.00083 0.00193
H16 0.00006 -0.00012 0.00090
H17 -0.00020 -0.00050 -0.00100
H18 0.00007 -0.00061 0.00153
H19 0.02081 -0.00001 -0.08016
H20 0.00097 -0.00105 -0.00095
H21 0.00226 -0.00079 0.01410
H22 -0.00481 0.00135 -0.00182
H23 -0.00038 0.00020 0.00100
H24 -0.00115 -0.00010 0.00101
H25 -0.00244 -0.00013 -0.00062
H26 0.00028 -0.00004 0.00050
H27 0.00062 -0.00001 -0.00023
Mg1 -0.00492 -0.00400 0.02925
Mg2 -0.00176 -0.00033 0.00250
Mg3 0.00394 0.00017 -0.00058
Mg4 -0.00092 0.00101 -0.00202
Mg5 -0.00001 0.00149 -0.00528
Mg6 0.00094 0.00126 -0.00377
Mg7 -0.00271 -0.00141 0.01093
Mg8 -0.01177 0.00255 0.01622
Mg9 0.00205 -0.00019 0.00001
K1 -0.00059 -0.00067 -0.00015
Rb1 0.00065 0.00133 -0.00067
Rb2 0.00061 -0.00033 -0.00029
Rb3 0.00029 0.00146 0.00057
Rb4 -0.00045 0.00056 -0.00007
Au1 -0.00002 0.00025 0.00090
Au2 0.00110 0.00186 0.00066
Au3 0.00055 0.00015 0.00039
Au4 0.00004 -0.00075 -0.00010

H19 moved by 0.00683 0.00431 -0.01264
H1 -0.00350 0.00189 -0.00238
H2 -0.00024 -0.00021 -0.00071
H3 -0.00196 -0.00101 -0.00108
H4 0.00062 0.00044 -0.00009
H5 0.00065 -0.00179 -0.00240
H6 0.00063 -0.00020 -0.00028
H7 0.00372 0.00260 -0.00407
H8 0.00055 0.00025 -0.00083
H9 0.00390 -0.00196 -0.00343
H10 -0.00092 0.00031 -0.00114
H11 -0.00007 -0.00067 -0.00056
H12 -0.00111 0.00046 -0.00193
H13 0.00096 0.00046 -0.00116
H14 -0.00029 0.00113 0.00109
H15 0.00169 0.00121 -0.00216
H16 -0.00003 0.00096 -0.00044
H17 -0.00011 -0.00040 -0.00057
H18 -0.00057 0.00071 -0.00154
H19 -0.02183 0.00168 0.07855
H20 0.00106 -0.00071 -0.00028
H21 -0.00293 0.00005 -0.01439
H22 0.00496 -0.00001 0.00131
H23 -0.00011 0.00047 0.00103
H24 0.00102 0.00054 -0.00051
H25 0.00203 -0.00014 0.00107
H26 -0.00039 0.00071 0.00053
H27 -0.00088 0.00019 -0.00016
Mg1 0.00499 0.00333 -0.02717
Mg2 0.00152 0.00000 -0.00109
Mg3 -0.00361 -0.00040 0.00104
Mg4 0.00133 -0.00144 0.00127
Mg5 -0.00043 -0.00139 0.00505
Mg6 -0.00102 -0.00239 0.00268
Mg7 0.00359 0.00128 -0.01080
Mg8 0.01162 -0.00434 -0.01687
Mg9 -0.00235 -0.00017 0.00009
K1 -0.00007 -0.00055 0.00074
Rb1 -0.00032 -0.00120 0.00028
Rb2 -0.00026 0.00084 0.00061
Rb3 -0.00054 0.00016 -0.00004
Rb4 0.00017 0.00117 0.00029
Au1 0.00053 0.00050 0.00135
Au2 -0.00220 -0.00175 -0.00028
Au3 -0.00005 -0.00014 -0.00026
Au4 0.00023 -0.00046 -0.00037

H20 moved by 0.01500 -0.00001 0.00000
H1 -0.00005 0.00008 0.00023
H2 0.02382 -0.00687 -0.00058
H3 0.00032 -0.00028 0.00026
H4 0.00024 0.00027 -0.00007
H5 0.00248 -0.00142 -0.00296
H6 -0.00018 -0.00035 -0.00062
H7 -0.00007 0.00006 0.00018
H8 0.00313 0.00054 0.00051
H9 0.00011 -0.00029 0.00002
H10 -0.00035 0.00049 0.00003
H11 -0.00007 -0.00071 -0.00077
H12 -0.00011 -0.00028 -0.00018
H13 -0.00014 0.00023 0.00000
H14 0.00049 0.00136 0.00126
H15 0.00002 0.00020 -0.00037
H16 0.00008 0.00059 0.00024
H17 -0.00013 -0.00048 -0.00092
H18 -0.00009 -0.00009 0.00020
H19 0.00037 0.00118 0.00036
H20 -0.17629 0.05105 0.00758
H21 0.00040 0.00113 -0.00018
H22 0.00064 0.00060 -0.00022
H23 -0.00006 0.00010 0.00088
H24 0.00067 0.00035 0.00020
H25 0.00088 -0.00137 -0.00101
H26 -0.00028 0.00015 0.00040
H27 0.00157 -0.00297 0.00043
Mg1 0.00015 -0.00016 -0.00063
Mg2 -0.00035 -0.00013 0.00063
Mg3 0.00031 -0.00002 0.00125
Mg4 0.00033 -0.00002 -0.00175
Mg5 0.00001 0.00001 0.00067
Mg6 -0.00029 -0.00064 -0.00036
Mg7 0.00630 0.00504 0.00171
Mg8 -0.00190 -0.00397 -0.00099
Mg9 -0.00200 -0.00014 0.00021
K1 -0.00021 -0.00029 0.00026
Rb1 0.00035 0.00013 -0.00014
Rb2 0.00036 0.00027 0.00044
Rb3 0.00032 0.00143 -0.00139
Rb4 -0.00015 0.00075 -0.00001
Au1 -0.00089 -0.00010 0.00110
Au2 0.13981 -0.04479 -0.00612
Au3 0.00009 0.00001 0.00027
Au4 0.00037 -0.00067 -0.00004

H20 moved by -0.01500 0.00001 0.00000
H1 -0.00012 0.00003 -0.00004
H2 -0.02389 0.00619 -0.00095
H3 0.00018 -0.00028 0.00004
H4 -0.00001 0.00021 0.00043
H5 -0.00188 -0.00140 -0.00144
H6 -0.00030 -0.00015 -0.00032
H7 0.00013 0.00007 0.00027
H8 -0.00190 0.00168 -0.00052
H9 0.00034 -0.00017 0.00024
H10 0.00076 0.00000 0.00032
H11 0.00002 -0.00058 -0.00050
H12 0.00034 -0.00012 -0.00032
H13 0.00000 0.00029 0.00047
H14 -0.00094 0.00130 0.00149
H15 -0.00014 0.00016 0.00013
H16 -0.00006 0.00026 0.00021
H17 -0.00018 -0.00042 -0.00064
H18 -0.00042 0.00020 -0.00022
H19 -0.00030 -0.00038 -0.00043
H20 0.16772 -0.04806 -0.00811
H21 -0.00100 -0.00190 0.00011
H22 -0.00051 0.00074 -0.00030
H23 -0.00044 0.00057 0.00115
H24 -0.00081 0.00010 0.00030
H25 -0.00127 0.00111 0.00148
H26 0.00015 0.00055 0.00062
H27 -0.00182 0.00320 -0.00084
Mg1 -0.00018 -0.00037 0.00038
Mg2 0.00010 -0.00018 0.00076
Mg3 -0.00001 -0.00020 -0.00081
Mg4 0.00007 -0.00040 0.00102
Mg5 -0.00046 0.00010 -0.00094
Mg6 0.00024 -0.00051 -0.00070
Mg7 -0.00556 -0.00511 -0.00168
Mg8 0.00075 0.00288 0.00124
Mg9 0.00173 -0.00026 -0.00011
K1 -0.00045 -0.00091 0.00034
Rb1 0.00000 0.00000 -0.00025
Rb2 0.00000 0.00023 -0.00013
Rb3 -0.00059 0.00016 0.00193
Rb4 -0.00013 0.00098 0.00023
Au1 0.00147 0.00092 0.00117
Au2 -0.13092 0.04001 0.00551
Au3 0.00039 0.00003 -0.00015
Au4 -0.00011 -0.00054 -0.00044

H20 moved by -0.00061 0.01499 0.00000
H1 -0.00022 0.00021 0.00001
H2 -0.00364 -0.00230 0.00427
H3 0.00015 -0.00026 -0.00013
H4 0.00015 0.00028 0.00032
H5 0.00046 -0.00140 -0.00214
H6 -0.00033 -0.00006 -0.00005
H7 0.00012 0.00000 -0.00004
H8 -0.00480 0.00703 0.00421
H9 0.00038 -0.00026 0.00002
H10 0.00047 0.00080 -0.00050
H11 0.00009 -0.00055 -0.00040
H12 0.00043 0.00033 -0.00042
H13 -0.00004 0.00024 0.00011
H14 -0.00032 0.00131 0.00137
H15 -0.00014 0.00022 -0.00002
H16 -0.00021 0.00040 -0.00002
H17 -0.00027 -0.00036 -0.00063
H18 -0.00047 0.00027 -0.00035
H19 -0.00055 -0.00159 -0.00123
H20 0.05693 -0.04272 0.00081
H21 -0.00027 -0.00161 0.00041
H22 -0.00019 0.00089 -0.00011
H23 -0.00046 0.00073 0.00128
H24 -0.00034 0.00042 0.00021
H25 -0.00110 0.00105 0.00166
H26 0.00025 0.00057 0.00072
H27 -0.00248 0.00349 -0.00097
Mg1 0.00001 -0.00046 0.00094
Mg2 0.00001 -0.00048 0.00060
Mg3 -0.00011 -0.00015 -0.00068
Mg4 0.00019 -0.00059 0.00081
Mg5 -0.00075 -0.00007 -0.00068
Mg6 0.00044 -0.00075 -0.00015
Mg7 -0.00241 0.01168 0.00218
Mg8 0.00352 0.00055 0.00005
Mg9 0.00128 -0.00049 -0.00053
K1 -0.00102 -0.00159 0.00024
Rb1 0.00034 0.00038 -0.00010
Rb2 0.00006 0.00033 0.00068
Rb3 0.00072 0.00258 -0.00330
Rb4 -0.00038 0.00134 0.00006
Au1 -0.00047 0.00042 0.00121
Au2 -0.04532 0.02064 -0.00903
Au3 0.00024 0.00008 -0.00014
Au4 0.00005 -0.00052 -0.00056

H20 moved by 0.00061 -0.01499 0.00000
H1 0.00005 -0.00010 0.00019
H2 0.00287 0.00185 -0.00593
H3 0.00034 -0.00030 0.00044
H4 0.00008 0.00019 0.00004
H5 0.00021 -0.00145 -0.00231
H6 -0.00015 -0.00043 -0.00089
H7 -0.00006 0.00013 0.00049
H8 0.00611 -0.00472 -0.00417
H9 0.00007 -0.00020 0.00024
H10 -0.00007 -0.00031 0.00082
H11 -0.00014 -0.00075 -0.00086
H12 -0.00020 -0.00073 -0.00007
H13 -0.00010 0.00028 0.00035
H14 -0.00012 0.00135 0.00139
H15 0.00002 0.00014 -0.00021
H16 0.00023 0.00044 0.00047
H17 -0.00004 -0.00053 -0.00093
H18 -0.00005 -0.00016 0.00032
H19 0.00065 0.00238 0.00117
H20 -0.05580 0.03960 -0.00230
H21 -0.00029 0.00084 -0.00049
H22 0.00033 0.00045 -0.00042
H23 -0.00004 -0.00005 0.00075
H24 0.00022 0.00003 0.00029
H25 0.00065 -0.00129 -0.00116
H26 -0.00038 0.00014 0.00030
H27 0.00212 -0.00320 0.00054
Mg1 -0.00004 -0.00008 -0.00120
Mg2 -0.00026 0.00016 0.00080
Mg3 0.00041 -0.00007 0.00110
Mg4 0.00021 0.00017 -0.00152
Mg5 0.00030 0.00016 0.00043
Mg6 -0.00049 -0.00039 -0.00091
Mg7 0.00340 -0.01104 -0.00186
Mg8 -0.00468 -0.00156 0.00020
Mg9 -0.00152 0.00013 0.00062
K1 0.00035 0.00035 0.00035
Rb1 -0.00001 -0.00025 -0.00029
Rb2 0.00029 0.00017 -0.00037
Rb3 -0.00099 -0.00095 0.00388
Rb4 0.00010 0.00039 0.00015
Au1 0.00098 0.00034 0.00106
Au2 0.04498 -0.02042 0.00922
Au3 0.00024 -0.00005 0.00025
Au4 0.00021 -0.00069 0.00007

H20 moved by -0.00683 -0.00431 0.01264
H1 0.00003 -0.00008 0.00016
H2 -0.00828 0.00709 -0.00942
H3 0.00028 -0.00036 0.00023
H4 -0.00017 0.00015 0.00054
H5 -0.00072 -0.00127 -0.00187
H6 -0.00039 -0.00030 -0.00023
H7 0.00013 0.00016 0.00047
H8 -0.00075 0.00373 -0.00180
H9 0.00031 -0.00015 0.00033
H10 0.00053 -0.00118 0.00189
H11 -0.00009 -0.00073 -0.00063
H12 0.00024 -0.00077 0.00008
H13 -0.00024 0.00051 0.00054
H14 -0.00046 0.00130 0.00142
H15 -0.00026 0.00015 0.00023
H16 0.00022 0.00044 0.00020
H17 -0.00012 -0.00056 -0.00082
H18 -0.00020 0.00004 0.00002
H19 0.00013 0.00038 -0.00025
H20 0.07146 -0.01004 -0.02236
H21 -0.00144 -0.00242 0.00004
H22 -0.00028 0.00075 -0.00024
H23 -0.00029 0.00040 0.00098
H24 -0.00032 0.00046 0.00025
H25 -0.00151 0.00134 0.00139
H26 0.00005 0.00032 0.00030
H27 0.00035 0.00015 -0.00058
Mg1 -0.00044 -0.00029 -0.00017
Mg2 0.00014 -0.00004 0.00028
Mg3 0.00022 -0.00013 -0.00079
Mg4 -0.00067 0.00007 0.00008
Mg5 0.00057 0.00036 -0.00115
Mg6 0.00000 -0.00067 -0.00084
Mg7 -0.00316 -0.00300 0.00176
Mg8 0.00093 0.00023 0.00084
Mg9 0.00068 -0.00058 0.00061
K1 -0.00050 -0.00045 0.00055
Rb1 0.00009 0.00044 -0.00029
Rb2 0.00054 0.00030 -0.00054
Rb3 -0.00234 -0.00241 0.00637
Rb4 -0.00045 0.00056 0.00006
Au1 0.00067 0.00052 0.00127
Au2 -0.05492 0.00617 0.02128
Au3 0.00056 0.00000 0.00007
Au4 -0.00013 -0.00059 -0.00029

H20 moved by 0.00683 0.00431 -0.01264
H1 -0.00020 0.00019 0.00004
H2 0.00752 -0.00776 0.00792
H3 0.00022 -0.00020 0.00008
H4 0.00040 0.00033 -0.00018
H5 0.00137 -0.00156 -0.00256
H6 -0.00009 -0.00019 -0.00072
H7 -0.00007 -0.00003 -0.00003
H8 0.00198 -0.00148 0.00182
H9 0.00013 -0.00031 -0.00007
H10 -0.00014 0.00168 -0.00157
H11 0.00003 -0.00057 -0.00065
H12 -0.00001 0.00037 -0.00057
H13 0.00009 0.00002 -0.00007
H14 0.00002 0.00137 0.00134
H15 0.00013 0.00022 -0.00047
H16 -0.00019 0.00041 0.00025
H17 -0.00019 -0.00035 -0.00074
H18 -0.00031 0.00006 -0.00004
H19 -0.00006 0.00041 0.00018
H20 -0.06971 0.00925 0.02002
H21 0.00084 0.00165 -0.00011
H22 0.00042 0.00060 -0.00029
H23 -0.00020 0.00027 0.00104
H24 0.00019 -0.00001 0.00025
H25 0.00109 -0.00158 -0.00092
H26 -0.00018 0.00038 0.00072
H27 -0.00060 0.00002 0.00019
Mg1 0.00041 -0.00025 -0.00009
Mg2 -0.00039 -0.00028 0.00111
Mg3 0.00008 -0.00009 0.00123
Mg4 0.00107 -0.00049 -0.00084
Mg5 -0.00101 -0.00027 0.00088
Mg6 -0.00005 -0.00047 -0.00023
Mg7 0.00394 0.00280 -0.00170
Mg8 -0.00211 -0.00128 -0.00059
Mg9 -0.00096 0.00020 -0.00050
K1 -0.00016 -0.00075 0.00005
Rb1 0.00024 -0.00030 -0.00011
Rb2 -0.00019 0.00020 0.00087
Rb3 0.00199 0.00383 -0.00553
Rb4 0.00018 0.00115 0.00015
Au1 -0.00015 0.00024 0.00100
Au2 0.05433 -0.00683 -0.02040
Au3 -0.00008 0.00003 0.00004
Au4 0.00039 -0.00061 -0.00019

H21 moved by 0.01500 -0.00001 0.00000
H1 0.00092 -0.00022 0.00076
H2 -0.00034 -0.00063 -0.00047
H3 0.00047 -0.00031 0.00053
H4 -0.00091 0.00022 0.00024
H5 0.00083 -0.00199 -0.00205
H6 -0.00049 -0.00023 -0.00037
H7 0.00074 0.00025 -0.00031
H8 0.00046 0.00151 0.00069
H9 0.00033 0.00013 -0.00022
H10 0.00149 0.00105 0.00295
H11 -0.00014 -0.00053 -0.00042
H12 0.00156 -0.00174 0.00295
H13 0.00045 -0.00032 -0.00220
H14 -0.00028 0.00135 0.00122
H15 0.00069 0.00212 -0.00339
H16 0.00172 0.00028 -0.00031
H17 -0.00072 -0.00116 -0.00208
H18 0.00087 0.00017 -0.00021
H19 -0.00307 -0.00024 0.00111
H20 0.00171 -0.00085 -0.00158
H21 -0.04839 0.00171 0.00583
H22 0.00051 0.00066 0.00088
H23 0.00021 0.00064 0.00128
H24 0.00960 -0.00118 -0.00044
H25 0.00014 0.00015 -0.00059
H26 0.00145 -0.00306 -0.00312
H27 0.00359 0.00041 -0.00026
Mg1 -0.00076 -0.00053 -0.00048
Mg2 0.00025 0.00041 -0.00168
Mg3 0.00059 -0.00077 0.00213
Mg4 -0.00278 -0.00010 -0.00175
Mg5 0.00915 -0.00008 0.00026
Mg6 -0.00250 -0.00105 0.00309
Mg7 0.01787 0.00370 -0.00502
Mg8 0.00960 -0.00233 0.00156
Mg9 -0.00442 -0.00053 -0.00141
K1 -0.00105 -0.00015 0.00027
Rb1 0.00135 -0.00101 -0.00064
Rb2 0.00023 0.00036 0.00049
Rb3 -0.00028 0.00102 0.00058
Rb4 -0.00019 0.00064 0.00005
Au1 0.00067 0.00029 0.00134
Au2 -0.00343 0.00228 -0.00061
Au3 0.00178 0.00035 0.00180
Au4 0.00049 -0.00068 -0.00042

H21 moved by -0.01500 0.00001 0.00000
H1 -0.00109 0.00034 -0.00057
H2 -0.00043 -0.00009 -0.00121
H3 0.00003 -0.00024 -0.00022
H4 0.00114 0.00025 0.00012
H5 -0.00015 -0.00087 -0.00239
H6 0.00002 -0.00027 -0.00057
H7 -0.00069 -0.00012 0.00075
H8 0.00081 0.00076 -0.00066
H9 0.00012 -0.00060 0.00047
H10 -0.00108 -0.00056 -0.00263
H11 0.00009 -0.00077 -0.00085
H12 -0.00131 0.00135 -0.00346
H13 -0.00061 0.00085 0.00267
H14 -0.00016 0.00132 0.00153
H15 -0.00084 -0.00175 0.00315
H16 -0.00170 0.00057 0.00075
H17 0.00042 0.00027 0.00053
H18 -0.00139 -0.00006 0.00018
H19 0.00315 0.00108 -0.00124
H20 0.00031 -0.00092 0.00035
H21 0.04840 -0.00160 -0.00745
H22 -0.00037 0.00068 -0.00141
H23 -0.00071 0.00004 0.00075
H24 -0.00957 0.00160 0.00093
H25 -0.00054 -0.00042 0.00105
H26 -0.00158 0.00379 0.00416
H27 -0.00391 -0.00024 -0.00014
Mg1 0.00073 0.00001 0.00025
Mg2 -0.00051 -0.00072 0.00308
Mg3 -0.00029 0.00056 -0.00169
Mg4 0.00319 -0.00033 0.00104
Mg5 -0.00960 0.00016 -0.00032
Mg6 0.00246 -0.00012 -0.00411
Mg7 -0.01816 -0.00429 0.00600
Mg8 -0.01041 0.00079 -0.00085
Mg9 0.00413 0.00017 0.00147
K1 0.00039 -0.00106 0.00033
Rb1 -0.00101 0.00117 0.00026
Rb2 0.00012 0.00014 -0.00017
Rb3 0.00003 0.00058 -0.00007
Rb4 -0.00009 0.00108 0.00016
Au1 -0.00016 0.00046 0.00092
Au2 0.00236 -0.00213 0.00089
Au3 -0.00131 -0.00031 -0.00170
Au4 -0.00023 -0.00053 -0.00006

H21 moved by -0.00061 0.01499 0.00000
H1 -0.00055 -0.00023 -0.00078
H2 -0.00184 -0.00097 -0.00270
H3 0.00016 -0.00013 -0.00003
H4 0.00011 -0.00017 -0.00063
H5 0.00011 -0.00160 -0.00235
H6 -0.00039 0.00004 -0.00073
H7 0.00056 -0.00028 -0.00067
H8 0.00040 0.00301 0.00382
H9 0.00043 -0.00017 0.00003
H10 0.00105 -0.00045 0.00124
H11 -0.00003 -0.00047 -0.00050
H12 -0.00255 0.00058 -0.00337
H13 -0.00100 -0.00030 0.00171
H14 -0.00018 0.00148 0.00139
H15 0.00291 0.00136 -0.00389
H16 -0.00007 0.00023 0.00028
H17 0.00048 0.00030 0.00009
H18 -0.00017 -0.00014 -0.00023
H19 0.00007 -0.00066 -0.00103
H20 0.00248 -0.00204 -0.00255
H21 0.00307 -0.03460 0.01352
H22 -0.00015 0.00033 -0.00069
H23 -0.00047 0.00032 0.00102
H24 -0.00093 -0.00079 0.00027
H25 -0.00002 -0.00083 -0.00020
H26 -0.00193 0.00242 0.00350
H27 -0.00056 -0.00037 -0.00011
Mg1 -0.00024 0.00001 0.00066
Mg2 -0.00008 -0.00071 0.00223
Mg3 0.00033 -0.00046 0.00208
Mg4 0.00067 0.00165 0.00001
Mg5 -0.00070 0.00589 0.00198
Mg6 -0.00054 0.00161 -0.00041
Mg7 0.00447 0.00867 -0.00396
Mg8 -0.00444 0.01126 -0.00428
Mg9 0.00011 0.00072 0.00013
K1 -0.00004 -0.00169 0.00034
Rb1 -0.00043 -0.00205 -0.00081
Rb2 0.00055 -0.00018 -0.00042
Rb3 -0.00040 0.00043 0.00063
Rb4 -0.00058 0.00066 -0.00054
Au1 0.00041 0.00051 0.00116
Au2 0.00139 0.00885 -0.00431
Au3 -0.00167 -0.00038 -0.00063
Au4 0.00020 -0.00070 -0.00025

H21 moved by 0.00061 -0.01499 0.00000
H1 0.00038 0.00034 0.00097
H2 0.00111 0.00024 0.00106
H3 0.00033 -0.00043 0.00034
H4 0.00012 0.00063 0.00099
H5 0.00057 -0.00123 -0.00209
H6 -0.00009 -0.00054 -0.00021
H7 -0.00050 0.00040 0.00111
H8 0.00088 -0.00073 -0.00383
H9 0.00002 -0.00030 0.00022
H10 -0.00064 0.00096 -0.00088
H11 -0.00002 -0.00083 -0.00078
H12 0.00277 -0.00100 0.00286
H13 0.00086 0.00084 -0.00125
H14 -0.00025 0.00118 0.00136
H15 -0.00302 -0.00100 0.00363
H16 0.00009 0.00062 0.00018
H17 -0.00078 -0.00120 -0.00165
H18 -0.00034 0.00024 0.00022
H19 0.00000 0.00150 0.00090
H20 -0.00050 0.00029 0.00135
H21 -0.00412 0.03384 -0.01424
H22 0.00029 0.00101 0.00015
H23 -0.00002 0.00035 0.00100
H24 0.00078 0.00125 0.00023
H25 -0.00038 0.00056 0.00065
H26 0.00178 -0.00172 -0.00246
H27 0.00032 0.00055 -0.00028
Mg1 0.00021 -0.00055 -0.00090
Mg2 -0.00017 0.00040 -0.00083
Mg3 -0.00003 0.00024 -0.00162
Mg4 -0.00027 -0.00206 -0.00077
Mg5 0.00030 -0.00576 -0.00206
Mg6 0.00049 -0.00274 -0.00066
Mg7 -0.00366 -0.00869 0.00404
Mg8 0.00371 -0.01258 0.00495
Mg9 -0.00041 -0.00109 -0.00001
K1 -0.00060 0.00048 0.00026
Rb1 0.00078 0.00229 0.00043
Rb2 -0.00020 0.00068 0.00075
Rb3 0.00016 0.00118 -0.00012
Rb4 0.00031 0.00106 0.00076
Au1 0.00010 0.00025 0.00110
Au2 -0.00252 -0.00883 0.00462
Au3 0.00212 0.00041 0.00075
Au4 0.00007 -0.00050 -0.00022

H21 moved by -0.00683 -0.00431 0.01264
H1 0.00099 -0.00072 0.00208
H2 0.00012 0.00020 -0.00045
H3 0.00081 -0.00046 0.00089
H4 0.00062 -0.00042 0.00179
H5 0.00024 -0.00119 -0.00229
H6 -0.00005 -0.00082 0.00009
H7 -0.00190 -0.00078 0.00257
H8 0.00078 -0.00063 -0.00229
H9 -0.00076 -0.00060 0.00149
H10 0.00237 0.00113 0.00099
H11 -0.00002 -0.00065 -0.00059
H12 0.00318 -0.00157 0.00171
H13 -0.00281 0.00170 0.00365
H14 -0.00021 0.00129 0.00139
H15 -0.00468 -0.00374 0.00566
H16 -0.00075 0.00050 0.00046
H17 0.00025 -0.00004 0.00012
H18 -0.00091 -0.00014 0.00048
H19 -0.00013 -0.00296 0.01181
H20 0.00013 -0.00018 0.00053
H21 0.02777 0.02096 -0.07414
H22 0.00080 0.00067 -0.00032
H23 -0.00049 0.00023 0.00087
H24 -0.00363 0.00104 -0.00084
H25 -0.00139 -0.00029 0.00112
H26 -0.00129 0.00286 0.00236
H27 -0.00167 0.00014 -0.00100
Mg1 0.00040 0.00059 -0.00493
Mg2 -0.00127 0.00091 -0.00077
Mg3 0.00072 0.00164 -0.00354
Mg4 -0.00075 -0.00034 0.00014
Mg5 -0.00248 -0.00091 0.02251
Mg6 0.00397 -0.00084 -0.00193
Mg7 -0.01430 -0.00795 0.01681
Mg8 -0.00428 -0.00456 0.00968
Mg9 0.00159 -0.00028 0.00115
K1 -0.00014 -0.00026 0.00067
Rb1 -0.00034 0.00132 0.00143
Rb2 0.00014 -0.00003 0.00015
Rb3 0.00043 0.00073 -0.00074
Rb4 -0.00018 0.00048 0.00017
Au1 0.00005 0.00034 0.00109
Au2 -0.00008 -0.00578 0.00127
Au3 -0.00086 -0.00010 -0.00100
Au4 0.00000 -0.00048 -0.00032

H21 moved by 0.00683 0.00431 -0.01264
H1 -0.00114 0.00082 -0.00188
H2 -0.00089 -0.00091 -0.00123
H3 -0.00031 -0.00009 -0.00057
H4 -0.00039 0.00089 -0.00143
H5 0.00043 -0.00165 -0.00215
H6 -0.00044 0.00033 -0.00105
H7 0.00196 0.00091 -0.00214
H8 0.00049 0.00289 0.00232
H9 0.00120 0.00014 -0.00123
H10 -0.00197 -0.00064 -0.00063
H11 -0.00004 -0.00065 -0.00069
H12 -0.00296 0.00117 -0.00218
H13 0.00269 -0.00120 -0.00323
H14 -0.00023 0.00137 0.00136
H15 0.00462 0.00418 -0.00598
H16 0.00078 0.00035 0.00000
H17 -0.00056 -0.00086 -0.00167
H18 0.00040 0.00024 -0.00049
H19 0.00024 0.00376 -0.01167
H20 0.00188 -0.00157 -0.00176
H21 -0.02655 -0.02111 0.07474
H22 -0.00066 0.00068 -0.00022
H23 -0.00001 0.00043 0.00115
H24 0.00346 -0.00059 0.00137
H25 0.00098 0.00001 -0.00067
H26 0.00117 -0.00215 -0.00135
H27 0.00140 0.00004 0.00060
Mg1 -0.00044 -0.00113 0.00464
Mg2 0.00101 -0.00123 0.00217
Mg3 -0.00040 -0.00186 0.00402
Mg4 0.00115 -0.00007 -0.00089
Mg5 0.00172 0.00094 -0.02460
Mg6 -0.00407 -0.00029 0.00085
Mg7 0.01347 0.00727 -0.01574
Mg8 0.00317 0.00342 -0.00940
Mg9 -0.00186 -0.00008 -0.00104
K1 -0.00052 -0.00096 -0.00008
Rb1 0.00068 -0.00117 -0.00184
Rb2 0.00020 0.00053 0.00018
Rb3 -0.00067 0.00089 0.00126
Rb4 -0.00009 0.00124 0.00005
Au1 0.00046 0.00042 0.00116
Au2 -0.00099 0.00587 -0.00102
Au3 0.00134 0.00014 0.00111
Au4 0.00027 -0.00073 -0.00015

H22 moved by 0.01500 -0.00001 0.00000
H1 0.00111 0.00177 -0.00413
H2 -0.00010 -0.00021 -0.00048
H3 0.00052 -0.00077 -0.00185
H4 0.00125 -0.00107 0.00279
H5 0.00108 -0.00566 -0.00533
H6 0.00145 0.00052 0.00279
H7 0.00134 0.00012 -0.00002
H8 0.00072 0.00184 0.00046
H9 0.00176 -0.00044 -0.00036
H10 -0.00008 0.00028 0.00019
H11 -0.00023 -0.00092 -0.00012
H12 -0.00089 -0.00033 -0.00029
H13 0.00014 0.00022 0.00064
H14 -0.00040 0.00034 0.00013
H15 0.00091 -0.00020 0.00047
H16 0.00008 0.00078 0.00006
H17 -0.00021 -0.00045 -0.00085
H18 0.00061 0.00009 -0.00081
H19 0.00978 0.00060 -0.00046
H20 0.00158 -0.00111 -0.00080
H21 0.00014 -0.00058 0.00099
H22 -0.06336 -0.00814 0.00065
H23 0.00039 0.00216 -0.00003
H24 -0.00408 -0.00016 0.00222
H25 0.00443 -0.00058 0.00029
H26 0.00044 0.00007 0.00047
H27 0.00032 0.00024 -0.00109
Mg1 -0.00246 0.00010 0.00344
Mg2 0.00896 0.00099 0.00109
Mg3 -0.00281 0.00032 -0.00140
Mg4 0.00063 -0.00097 0.00185
Mg5 0.00012 0.00062 -0.00222
Mg6 -0.00068 -0.00043 -0.00109
Mg7 -0.00364 -0.00022 -0.00116
Mg8 0.01928 0.00415 0.01052
Mg9 0.02129 0.00164 -0.00969
K1 -0.00074 -0.00057 0.00078
Rb1 0.00056 0.00067 -0.00053
Rb2 0.00017 -0.00007 -0.00011
Rb3 -0.00086 0.00083 0.00018
Rb4 -0.00009 0.00086 0.00025
Au1 0.00095 0.00131 0.00280
Au2 -0.00028 0.00077 0.00078
Au3 0.00050 0.00000 0.00013
Au4 0.00039 0.00159 -0.00114

H22 moved by -0.01500 0.00001 0.00000
H1 -0.00125 -0.00166 0.00433
H2 -0.00066 -0.00050 -0.00119
H3 0.00000 0.00021 0.00215
H4 -0.00103 0.00153 -0.00242
H5 -0.00043 0.00282 0.00089
H6 -0.00195 -0.00101 -0.00371
H7 -0.00128 0.00000 0.00048
H8 0.00055 0.00042 -0.00045
H9 -0.00131 -0.00002 0.00063
H10 0.00048 0.00021 0.00015
H11 0.00017 -0.00038 -0.00115
H12 0.00112 -0.00007 -0.00021
H13 -0.00027 0.00031 -0.00017
H14 -0.00004 0.00232 0.00262
H15 -0.00103 0.00056 -0.00070
H16 -0.00007 0.00008 0.00041
H17 -0.00010 -0.00045 -0.00071
H18 -0.00112 0.00001 0.00079
H19 -0.00985 0.00022 0.00041
H20 0.00044 -0.00063 -0.00042
H21 -0.00074 -0.00018 -0.00108
H22 0.06338 0.00976 0.00129
H23 -0.00089 -0.00146 0.00205
H24 0.00395 0.00059 -0.00158
H25 -0.00477 0.00030 0.00016
H26 -0.00058 0.00064 0.00055
H27 -0.00060 -0.00006 0.00068
Mg1 0.00241 -0.00063 -0.00375
Mg2 -0.00922 -0.00129 0.00011
Mg3 0.00312 -0.00053 0.00181
Mg4 -0.00022 0.00054 -0.00258
Mg5 -0.00057 -0.00052 0.00197
Mg6 0.00062 -0.00070 -0.00002
Mg7 0.00448 0.00009 0.00123
Mg8 -0.02147 -0.00571 -0.01147
Mg9 -0.02032 -0.00181 0.00860
K1 0.00009 -0.00064 -0.00018
Rb1 -0.00024 -0.00052 0.00014
Rb2 0.00017 0.00057 0.00044
Rb3 0.00062 0.00078 0.00033
Rb4 -0.00018 0.00086 -0.00003
Au1 -0.00046 -0.00056 -0.00054
Au2 -0.00082 -0.00071 -0.00048
Au3 -0.00002 0.00004 -0.00003
Au4 -0.00013 -0.00279 0.00065

H22 moved by -0.00061 0.01499 0.00000
H1 0.00245 0.00055 -0.00381
H2 -0.00020 0.00000 -0.00037
H3 -0.00107 -0.00075 0.00220
H4 -0.00152 0.00038 -0.00167
H5 -0.00210 0.00292 0.00179
H6 0.00153 -0.00058 0.00150
H7 0.00014 -0.00013 0.00012
H8 0.00075 0.00152 0.00023
H9 0.00026 -0.00034 0.00036
H10 0.00009 0.00036 -0.00009
H11 -0.00024 -0.00077 -0.00035
H12 0.00001 -0.00078 -0.00073
H13 -0.00022 0.00027 0.00003
H14 0.00043 0.00282 0.00274
H15 -0.00020 -0.00011 -0.00039
H16 0.00024 0.00040 0.00011
H17 -0.00012 -0.00034 -0.00072
H18 0.00016 -0.00026 -0.00075
H19 -0.00105 -0.00085 -0.00001
H20 0.00092 -0.00064 -0.00048
H21 -0.00033 -0.00072 -0.00021
H22 -0.00630 -0.02263 -0.00224
H23 0.00152 0.00180 -0.00103
H24 0.00016 -0.00191 -0.00153
H25 -0.00005 -0.00061 0.00018
H26 0.00017 0.00023 0.00040
H27 0.00007 -0.00038 -0.00050
Mg1 -0.00020 0.00190 -0.00034
Mg2 0.00050 0.00554 0.00008
Mg3 -0.00003 0.00172 0.00031
Mg4 0.00025 -0.00048 0.00125
Mg5 -0.00005 -0.00011 0.00075
Mg6 -0.00015 -0.00047 0.00007
Mg7 0.00050 0.00068 0.00052
Mg8 0.00333 0.00651 0.00383
Mg9 0.00132 0.00620 -0.00058
K1 -0.00035 -0.00104 0.00052
Rb1 0.00047 -0.00090 0.00037
Rb2 -0.00022 -0.00004 -0.00059
Rb3 -0.00004 0.00010 0.00037
Rb4 0.00020 0.00032 -0.00049
Au1 -0.00198 -0.00067 -0.00030
Au2 -0.00034 -0.00068 0.00000
Au3 0.00032 0.00003 0.00006
Au4 0.00097 0.00197 -0.00062

H22 moved by 0.00061 -0.01499 0.00000
H1 -0.00262 -0.00042 0.00402
H2 -0.00056 -0.00071 -0.00130
H3 0.00157 0.00018 -0.00188
H4 0.00175 0.00010 0.00203
H5 0.00280 -0.00578 -0.00626
H6 -0.00200 0.00006 -0.00245
H7 -0.00008 0.00026 0.00033
H8 0.00053 0.00074 -0.00023
H9 0.00018 -0.00013 -0.00010
H10 0.00031 0.00014 0.00043
H11 0.00019 -0.00053 -0.00093
H12 0.00022 0.00037 0.00023
H13 0.00008 0.00026 0.00043
H14 -0.00088 -0.00018 0.00000
H15 0.00008 0.00047 0.00015
H16 -0.00022 0.00046 0.00035
H17 -0.00019 -0.00056 -0.00084
H18 -0.00068 0.00036 0.00073
H19 0.00114 0.00165 -0.00005
H20 0.00110 -0.00110 -0.00074
H21 -0.00027 -0.00005 0.00013
H22 0.00649 0.02391 0.00178
H23 -0.00196 -0.00109 0.00301
H24 -0.00028 0.00234 0.00212
H25 -0.00038 0.00033 0.00027
H26 -0.00030 0.00047 0.00062
H27 -0.00034 0.00056 0.00011
Mg1 0.00017 -0.00242 0.00008
Mg2 -0.00079 -0.00581 0.00116
Mg3 0.00035 -0.00193 0.00015
Mg4 0.00016 0.00006 -0.00200
Mg5 -0.00040 0.00020 -0.00099
Mg6 0.00010 -0.00067 -0.00116
Mg7 0.00035 -0.00080 -0.00051
Mg8 -0.00457 -0.00746 -0.00357
Mg9 -0.00170 -0.00660 0.00075
K1 -0.00031 -0.00016 0.00008
Rb1 -0.00014 0.00104 -0.00076
Rb2 0.00057 0.00054 0.00092
Rb3 -0.00020 0.00150 0.00013
Rb4 -0.00047 0.00140 0.00071
Au1 0.00252 0.00142 0.00255
Au2 -0.00075 0.00075 0.00030
Au3 0.00015 0.00001 0.00006
Au4 -0.00071 -0.00318 0.00014

H22 moved by -0.00683 -0.00431 0.01264
H1 -0.00508 -0.00349 0.00708
H2 -0.00035 -0.00017 -0.00105
H3 -0.00189 0.00084 0.00303
H4 0.00285 -0.00084 0.00182
H5 -0.00043 0.00173 -0.00079
H6 0.00169 0.00083 -0.00018
H7 -0.00073 -0.00019 0.00072
H8 0.00067 0.00106 0.00020
H9 -0.00041 -0.00012 0.00032
H10 0.00045 -0.00027 0.00084
H11 0.00024 -0.00048 -0.00140
H12 0.00077 -0.00067 0.00134
H13 0.00089 0.00013 0.00152
H14 -0.00007 0.00201 0.00232
H15 0.00066 -0.00049 0.00121
H16 -0.00129 0.00002 0.00181
H17 -0.00017 -0.00043 -0.00080
H18 -0.00223 -0.00080 0.00238
H19 -0.00383 0.00061 -0.00122
H20 0.00080 -0.00069 -0.00047
H21 0.00047 -0.00051 -0.00010
H22 0.03011 0.00975 -0.08001
H23 -0.00123 -0.00180 0.00199
H24 -0.00010 -0.00126 0.01522
H25 -0.00234 0.00013 -0.00060
H26 -0.00034 0.00044 0.00048
H27 -0.00141 -0.00019 0.00065
Mg1 0.00394 -0.00099 -0.00154
Mg2 -0.00281 -0.00219 0.02548
Mg3 -0.00054 -0.00031 0.00105
Mg4 0.00085 0.00185 -0.00427
Mg5 -0.00159 0.00123 -0.00139
Mg6 0.00051 0.00162 -0.00583
Mg7 0.00220 -0.00005 0.00095
Mg8 -0.00345 -0.00158 0.00978
Mg9 -0.01526 -0.00296 0.01937
K1 0.00018 -0.00063 -0.00061
Rb1 -0.00053 0.00038 -0.00027
Rb2 -0.00004 -0.00016 -0.00002
Rb3 0.00015 0.00110 0.00052
Rb4 -0.00003 0.00059 -0.00015
Au1 -0.00036 -0.00013 -0.00002
Au2 -0.00056 -0.00035 -0.00047
Au3 0.00009 -0.00005 0.00013
Au4 -0.00047 -0.00249 0.00100

H22 moved by 0.00683 0.00431 -0.01264
H1 0.00485 0.00354 -0.00680
H2 -0.00041 -0.00053 -0.00061
H3 0.00236 -0.00137 -0.00269
H4 -0.00261 0.00131 -0.00147
H5 0.00108 -0.00454 -0.00361
H6 -0.00217 -0.00132 -0.00079
H7 0.00078 0.00032 -0.00028
H8 0.00061 0.00121 -0.00019
H9 0.00085 -0.00035 -0.00007
H10 -0.00005 0.00076 -0.00049
H11 -0.00030 -0.00081 0.00013
H12 -0.00053 0.00027 -0.00184
H13 -0.00104 0.00040 -0.00107
H14 -0.00037 0.00066 0.00044
H15 -0.00080 0.00086 -0.00145
H16 0.00132 0.00082 -0.00135
H17 -0.00014 -0.00047 -0.00077
H18 0.00171 0.00090 -0.00239
H19 0.00394 0.00021 0.00115
H20 0.00122 -0.00104 -0.00075
H21 -0.00106 -0.00026 0.00003
H22 -0.03220 -0.00864 0.07883
H23 0.00075 0.00251 0.00002
H24 -0.00008 0.00171 -0.01488
H25 0.00194 -0.00040 0.00106
H26 0.00021 0.00026 0.00054
H27 0.00115 0.00037 -0.00104
Mg1 -0.00393 0.00045 0.00130
Mg2 0.00287 0.00196 -0.02225
Mg3 0.00086 0.00008 -0.00059
Mg4 -0.00046 -0.00226 0.00350
Mg5 0.00115 -0.00114 0.00113
Mg6 -0.00056 -0.00277 0.00477
Mg7 -0.00137 -0.00006 -0.00094
Mg8 0.00238 0.00053 -0.00937
Mg9 0.01684 0.00270 -0.02054
K1 -0.00084 -0.00058 0.00120
Rb1 0.00086 -0.00023 -0.00013
Rb2 0.00039 0.00067 0.00035
Rb3 -0.00039 0.00050 0.00000
Rb4 -0.00024 0.00113 0.00037
Au1 0.00085 0.00088 0.00227
Au2 -0.00053 0.00042 0.00078
Au3 0.00039 0.00009 -0.00001
Au4 0.00074 0.00127 -0.00149

H23 moved by 0.01500 -0.00001 0.00000
H1 0.00005 0.00012 -0.00012
H2 -0.00019 -0.00027 -0.00085
H3 0.00026 -0.00037 0.00004
H4 0.00008 0.00014 0.00014
H5 0.00018 -0.00131 -0.00214
H6 -0.00050 -0.00038 -0.00024
H7 0.00002 -0.00004 0.00028
H8 0.00082 0.00117 0.00002
H9 0.00016 -0.00029 0.00031
H10 0.00040 0.00015 -0.00003
H11 -0.01307 -0.00460 -0.00548
H12 0.00020 -0.00021 -0.00044
H13 -0.00003 0.00013 0.00026
H14 -0.00024 0.00134 0.00145
H15 -0.00004 0.00012 -0.00007
H16 -0.00018 0.00041 0.00024
H17 -0.00032 -0.00040 -0.00068
H18 -0.00038 0.00005 -0.00003
H19 0.00047 0.00015 -0.00004
H20 0.00120 -0.00107 -0.00063
H21 0.00016 -0.00059 -0.00014
H22 0.00071 0.00243 -0.00049
H23 -0.02235 0.00966 0.02017
H24 0.00057 0.00189 0.00091
H25 0.00017 -0.00080 0.00029
H26 0.00126 -0.00007 0.00022
H27 0.00130 -0.00125 -0.00121
Mg1 -0.00013 -0.00008 -0.00017
Mg2 -0.00005 -0.00008 0.00158
Mg3 0.00024 0.00005 -0.00027
Mg4 0.00036 -0.00026 0.00028
Mg5 -0.00059 0.00022 0.00008
Mg6 0.00031 -0.00035 -0.00098
Mg7 -0.00009 0.00063 0.00001
Mg8 -0.00149 -0.00065 0.00002
Mg9 0.00083 -0.00160 -0.00013
K1 0.00213 0.00140 -0.00180
Rb1 0.00065 -0.00014 0.00018
Rb2 0.00006 0.00010 -0.00024
Rb3 -0.00005 0.00078 0.00008
Rb4 -0.00053 0.00080 0.00022
Au1 -0.00002 0.00034 0.00109
Au2 -0.00058 -0.00009 0.00011
Au3 0.00170 0.00034 0.00020
Au4 0.02656 -0.00753 -0.01196

H23 moved by -0.01500 0.00001 0.00000
H1 -0.00022 -0.00001 0.00031
H2 -0.00057 -0.00044 -0.00082
H3 0.00024 -0.00019 0.00027
H4 0.00016 0.00033 0.00022
H5 0.00049 -0.00153 -0.00230
H6 0.00002 -0.00011 -0.00071
H7 0.00003 0.00016 0.00016
H8 0.00046 0.00109 -0.00002
H9 0.00028 -0.00018 -0.00005
H10 0.00000 0.00035 0.00037
H11 0.01304 0.00326 0.00411
H12 0.00003 -0.00019 -0.00006
H13 -0.00011 0.00040 0.00020
H14 -0.00020 0.00132 0.00131
H15 -0.00009 0.00025 -0.00017
H16 0.00020 0.00044 0.00022
H17 0.00001 -0.00051 -0.00088
H18 -0.00013 0.00005 0.00001
H19 -0.00039 0.00066 -0.00001
H20 0.00082 -0.00067 -0.00059
H21 -0.00076 -0.00018 0.00006
H22 -0.00057 -0.00110 -0.00004
H23 0.02137 -0.00859 -0.01687
H24 -0.00070 -0.00146 -0.00042
H25 -0.00057 0.00052 0.00016
H26 -0.00136 0.00077 0.00080
H27 -0.00155 0.00141 0.00080
Mg1 0.00010 -0.00046 -0.00009
Mg2 -0.00021 -0.00024 -0.00017
Mg3 0.00006 -0.00027 0.00073
Mg4 0.00004 -0.00016 -0.00102
Mg5 0.00015 -0.00012 -0.00033
Mg6 -0.00036 -0.00079 -0.00008
Mg7 0.00094 -0.00076 0.00001
Mg8 0.00029 -0.00043 0.00023
Mg9 -0.00117 0.00148 0.00018
K1 -0.00275 -0.00253 0.00231
Rb1 -0.00037 0.00031 -0.00058
Rb2 0.00029 0.00040 0.00058
Rb3 -0.00018 0.00084 0.00043
Rb4 0.00025 0.00092 0.00001
Au1 0.00053 0.00042 0.00117
Au2 -0.00052 0.00015 0.00019
Au3 -0.00119 -0.00030 -0.00008
Au4 -0.02587 0.00567 0.01045

H23 moved by -0.00061 0.01499 0.00000
H1 0.00000 0.00013 -0.00007
H2 -0.00033 -0.00012 -0.00078
H3 0.00026 -0.00066 -0.00002
H4 0.00007 0.00060 -0.00004
H5 0.00028 -0.00067 -0.00206
H6 -0.00035 0.00007 -0.00125
H7 0.00004 0.00011 0.00017
H8 0.00064 0.00151 0.00044
H9 0.00015 -0.00055 0.00003
H10 -0.00024 0.00092 0.00088
H11 -0.00292 0.00430 0.02446
H12 -0.00003 -0.00026 -0.00011
H13 0.00034 0.00074 0.00086
H14 -0.00014 0.00155 0.00163
H15 0.00003 0.00009 -0.00012
H16 -0.00005 0.00083 0.00074
H17 -0.00027 -0.00059 -0.00107
H18 -0.00029 -0.00017 0.00045
H19 0.00033 0.00029 -0.00006
H20 0.00077 -0.00048 -0.00053
H21 -0.00002 -0.00038 0.00001
H22 0.00182 0.00210 -0.00130
H23 0.00973 -0.10401 -0.07752
H24 0.00284 0.00309 0.00180
H25 -0.00148 0.00053 -0.00045
H26 0.00033 -0.00018 0.00020
H27 -0.00372 0.00203 0.00177
Mg1 -0.00003 0.00023 -0.00022
Mg2 -0.00018 0.00035 0.00159
Mg3 0.00029 0.00025 0.00088
Mg4 0.00053 -0.00041 -0.00172
Mg5 -0.00031 -0.00047 -0.00045
Mg6 -0.00035 -0.00052 -0.00202
Mg7 0.00176 0.00019 0.00050
Mg8 -0.00201 -0.00108 0.00036
Mg9 -0.00179 0.02698 -0.00072
K1 0.00232 0.00228 -0.00175
Rb1 -0.00028 0.00070 -0.00009
Rb2 -0.00035 0.00053 -0.00008
Rb3 -0.00091 -0.00052 0.00058
Rb4 0.00083 0.00094 -0.00040
Au1 0.00015 0.00070 0.00059
Au2 -0.00045 0.00003 0.00004
Au3 0.00083 0.00021 0.00052
Au4 -0.00788 0.05878 0.05434

H23 moved by 0.00061 -0.01499 0.00000
H1 -0.00017 -0.00002 0.00028
H2 -0.00043 -0.00060 -0.00089
H3 0.00023 0.00012 0.00034
H4 0.00016 -0.00012 0.00040
H5 0.00039 -0.00219 -0.00238
H6 -0.00014 -0.00052 0.00028
H7 0.00001 0.00002 0.00028
H8 0.00064 0.00075 -0.00044
H9 0.00029 0.00009 0.00023
H10 0.00064 -0.00043 -0.00055
H11 0.00279 -0.00560 -0.02557
H12 0.00027 -0.00013 -0.00039
H13 -0.00048 -0.00021 -0.00041
H14 -0.00030 0.00110 0.00112
H15 -0.00016 0.00029 -0.00013
H16 0.00007 0.00001 -0.00030
H17 -0.00004 -0.00031 -0.00049
H18 -0.00022 0.00029 -0.00047
H19 -0.00026 0.00053 0.00001
H20 0.00125 -0.00126 -0.00069
H21 -0.00058 -0.00039 -0.00009
H22 -0.00174 -0.00080 0.00080
H23 -0.01013 0.10661 0.07629
H24 -0.00304 -0.00269 -0.00134
H25 0.00112 -0.00084 0.00093
H26 -0.00047 0.00089 0.00083
H27 0.00353 -0.00187 -0.00221
Mg1 0.00000 -0.00078 -0.00005
Mg2 -0.00009 -0.00069 -0.00022
Mg3 0.00003 -0.00049 -0.00046
Mg4 -0.00012 -0.00002 0.00100
Mg5 -0.00014 0.00056 0.00021
Mg6 0.00030 -0.00063 0.00099
Mg7 -0.00094 -0.00032 -0.00048
Mg8 0.00083 0.00000 -0.00012
Mg9 0.00168 -0.02966 0.00095
K1 -0.00289 -0.00348 0.00226
Rb1 0.00058 -0.00055 -0.00032
Rb2 0.00071 -0.00002 0.00044
Rb3 0.00067 0.00215 -0.00006
Rb4 -0.00112 0.00079 0.00064
Au1 0.00036 0.00007 0.00167
Au2 -0.00065 0.00003 0.00027
Au3 -0.00037 -0.00019 -0.00041
Au4 0.00794 -0.05947 -0.05173

H23 moved by -0.00683 -0.00431 0.01264
H1 -0.00046 -0.00002 0.00063
H2 -0.00046 -0.00035 -0.00086
H3 0.00004 -0.00026 0.00043
H4 0.00019 -0.00005 0.00061
H5 0.00036 -0.00152 -0.00257
H6 -0.00014 -0.00078 0.00068
H7 0.00024 0.00013 0.00049
H8 0.00042 0.00096 0.00008
H9 0.00045 -0.00025 0.00020
H10 -0.00014 0.00050 0.00071
H11 0.00436 0.01626 0.00505
H12 -0.00018 -0.00016 0.00013
H13 0.00017 0.00047 0.00064
H14 -0.00019 0.00110 0.00131
H15 0.00013 0.00021 0.00009
H16 0.00006 0.00070 0.00056
H17 -0.00009 -0.00061 -0.00094
H18 -0.00051 0.00019 0.00153
H19 -0.00024 0.00046 -0.00005
H20 0.00088 -0.00067 -0.00064
H21 -0.00037 -0.00027 -0.00001
H22 -0.00162 -0.00232 0.00006
H23 0.02230 -0.03950 -0.10688
H24 0.00111 0.00153 0.00010
H25 0.00035 -0.00051 0.00020
H26 -0.00041 0.00040 0.00027
H27 -0.00238 0.00202 0.00067
Mg1 0.00009 -0.00009 -0.00087
Mg2 0.00030 -0.00003 -0.00047
Mg3 -0.00049 0.00008 0.00008
Mg4 0.00072 -0.00054 -0.00146
Mg5 -0.00012 -0.00024 -0.00079
Mg6 -0.00079 -0.00109 -0.00140
Mg7 0.00085 -0.00046 0.00089
Mg8 -0.00015 -0.00059 0.00147
Mg9 0.00004 -0.01154 0.00328
K1 -0.00359 -0.00337 0.00362
Rb1 -0.00044 0.00038 -0.00015
Rb2 -0.00028 0.00051 -0.00016
Rb3 -0.00058 0.00069 0.00064
Rb4 0.00063 0.00113 -0.00043
Au1 0.00045 0.00042 0.00129
Au2 -0.00052 0.00013 0.00007
Au3 -0.00006 0.00023 0.00014
Au4 -0.01996 0.03669 0.09180

H23 moved by 0.00683 0.00431 -0.01264
H1 0.00029 0.00013 -0.00044
H2 -0.00031 -0.00036 -0.00081
H3 0.00046 -0.00029 -0.00013
H4 0.00004 0.00052 -0.00025
H5 0.00032 -0.00132 -0.00187
H6 -0.00034 0.00027 -0.00162
H7 -0.00019 -0.00001 -0.00005
H8 0.00086 0.00131 -0.00007
H9 -0.00001 -0.00021 0.00006
H10 0.00054 -0.00001 -0.00037
H11 -0.00437 -0.01728 -0.00627
H12 0.00041 -0.00024 -0.00062
H13 -0.00031 0.00006 -0.00018
H14 -0.00024 0.00157 0.00145
H15 -0.00026 0.00016 -0.00034
H16 -0.00004 0.00014 -0.00010
H17 -0.00023 -0.00029 -0.00062
H18 0.00001 -0.00009 -0.00158
H19 0.00031 0.00035 0.00000
H20 0.00114 -0.00107 -0.00058
H21 -0.00023 -0.00050 -0.00006
H22 0.00176 0.00364 -0.00059
H23 -0.02349 0.03679 0.10675
H24 -0.00123 -0.00107 0.00042
H25 -0.00078 0.00025 0.00025
H26 0.00028 0.00030 0.00075
H27 0.00213 -0.00186 -0.00106
Mg1 -0.00012 -0.00045 0.00062
Mg2 -0.00057 -0.00029 0.00189
Mg3 0.00080 -0.00030 0.00038
Mg4 -0.00032 0.00013 0.00072
Mg5 -0.00033 0.00034 0.00053
Mg6 0.00074 -0.00004 0.00034
Mg7 0.00000 0.00034 -0.00088
Mg8 -0.00107 -0.00050 -0.00123
Mg9 -0.00022 0.01120 -0.00340
K1 0.00316 0.00237 -0.00321
Rb1 0.00077 -0.00023 -0.00026
Rb2 0.00062 0.00000 0.00049
Rb3 0.00034 0.00094 -0.00013
Rb4 -0.00090 0.00059 0.00065
Au1 0.00006 0.00034 0.00096
Au2 -0.00057 -0.00006 0.00024
Au3 0.00054 -0.00020 -0.00003
Au4 0.02051 -0.03504 -0.08975

H24 moved by 0.01500 -0.00001 0.00000
H1 0.00078 0.00043 -0.00046
H2 0.00052 0.00041 -0.00119
H3 0.00042 -0.00029 -0.00011
H4 0.00069 -0.00003 0.00062
H5 0.00078 -0.00372 -0.00116
H6 -0.00034 -0.00056 -0.00029
H7 -0.00073 0.00007 0.00016
H8 0.00085 0.00149 0.00055
H9 0.00005 -0.00027 0.00003
H10 0.00210 0.00033 0.00048
H11 -0.00019 -0.00006 0.00056
H12 0.00127 -0.00023 0.00001
H13 0.00100 0.00061 0.00420
H14 -0.00037 0.00149 0.00080
H15 0.00009 -0.00083 0.00132
H16 0.00173 -0.00013 -0.00339
H17 -0.00035 -0.00056 -0.00091
H18 0.00050 0.00123 -0.00187
H19 0.00042 0.00032 -0.00113
H20 0.00175 -0.00112 -0.00060
H21 0.00922 -0.00084 0.00077
H22 -0.00395 0.00074 -0.00249
H23 0.00038 0.00330 0.00376
H24 -0.06125 -0.00679 -0.00528
H25 0.00033 -0.00033 0.00109
H26 0.00052 0.00013 0.00030
H27 0.00538 0.00054 -0.00050
Mg1 0.00015 -0.00073 0.00169
Mg2 -0.00065 0.00001 0.00128
Mg3 0.00050 0.00033 -0.00112
Mg4 -0.00253 -0.00102 0.00150
Mg5 -0.00242 0.00083 -0.00341
Mg6 0.00880 0.00000 -0.00033
Mg7 -0.00399 -0.00014 0.00088
Mg8 0.01516 0.00414 -0.00676
Mg9 0.02210 0.00007 0.01038
K1 -0.00097 -0.00095 0.00042
Rb1 0.00070 0.00136 0.00018
Rb2 0.00043 -0.00009 -0.00031
Rb3 -0.00037 0.00066 -0.00002
Rb4 -0.00041 0.00117 0.00012
Au1 0.00064 -0.00116 0.00239
Au2 -0.00016 0.00108 -0.00033
Au3 0.00079 0.00011 0.00012
Au4 0.00059 -0.00098 -0.00196

H24 moved by -0.01500 0.00001 0.00000
H1 -0.00095 -0.00031 0.00064
H2 -0.00129 -0.00112 -0.00048
H3 0.00008 -0.00027 0.00041
H4 -0.00045 0.00050 -0.00027
H5 -0.00012 0.00086 -0.00328
H6 -0.00015 0.00006 -0.00066
H7 0.00078 0.00006 0.00029
H8 0.00043 0.00077 -0.00055
H9 0.00039 -0.00020 0.00024
H10 -0.00170 0.00016 -0.00015
H11 0.00014 -0.00124 -0.00183
H12 -0.00104 -0.00016 -0.00052
H13 -0.00111 -0.00008 -0.00374
H14 -0.00006 0.00117 0.00195
H15 -0.00019 0.00119 -0.00155
H16 -0.00173 0.00098 0.00382
H17 0.00004 -0.00034 -0.00065
H18 -0.00103 -0.00113 0.00184
H19 -0.00034 0.00048 0.00108
H20 0.00027 -0.00062 -0.00062
H21 -0.00996 0.00009 -0.00085
H22 0.00409 0.00061 0.00183
H23 -0.00089 -0.00262 -0.00173
H24 0.06083 0.00787 0.00355
H25 -0.00074 0.00006 -0.00062
H26 -0.00065 0.00059 0.00073
H27 -0.00556 -0.00035 0.00011
Mg1 -0.00018 0.00021 -0.00197
Mg2 0.00040 -0.00032 0.00017
Mg3 -0.00019 -0.00054 0.00156
Mg4 0.00294 0.00059 -0.00220
Mg5 0.00196 -0.00074 0.00321
Mg6 -0.00886 -0.00118 -0.00055
Mg7 0.00483 0.00003 -0.00090
Mg8 -0.01720 -0.00580 0.00791
Mg9 -0.02114 -0.00049 -0.00905
K1 0.00032 -0.00027 0.00018
Rb1 -0.00039 -0.00121 -0.00057
Rb2 -0.00009 0.00060 0.00064
Rb3 0.00013 0.00095 0.00052
Rb4 0.00014 0.00056 0.00010
Au1 -0.00015 0.00193 -0.00013
Au2 -0.00095 -0.00103 0.00064
Au3 -0.00031 -0.00007 -0.00002
Au4 -0.00033 -0.00022 0.00147

H24 moved by -0.00061 0.01499 0.00000
H1 0.00028 -0.00011 -0.00063
H2 0.00059 0.00081 -0.00127
H3 0.00043 -0.00019 -0.00010
H4 -0.00041 -0.00001 -0.00075
H5 -0.00132 0.00065 -0.00435
H6 -0.00047 -0.00024 -0.00058
H7 0.00003 -0.00025 -0.00052
H8 0.00088 0.00162 0.00032
H9 0.00033 0.00000 -0.00016
H10 0.00013 0.00005 0.00011
H11 -0.00053 0.00015 0.00044
H12 -0.00002 -0.00028 -0.00061
H13 0.00077 -0.00086 0.00191
H14 0.00010 0.00129 0.00202
H15 -0.00262 0.00139 -0.00298
H16 -0.00085 -0.00068 0.00153
H17 -0.00016 -0.00028 -0.00065
H18 0.00198 0.00092 -0.00234
H19 0.00026 0.00004 -0.00036
H20 0.00110 -0.00066 -0.00020
H21 -0.00206 -0.00145 -0.00023
H22 -0.00014 -0.00146 -0.00292
H23 0.00141 0.00318 0.00437
H24 -0.00481 -0.02509 0.01500
H25 -0.00040 -0.00065 -0.00006
H26 0.00014 0.00045 0.00067
H27 0.00006 -0.00049 -0.00003
Mg1 -0.00012 -0.00079 0.00125
Mg2 -0.00007 -0.00014 0.00187
Mg3 0.00019 -0.00044 0.00188
Mg4 -0.00021 0.00143 0.00006
Mg5 0.00026 0.00185 0.00064
Mg6 0.00081 0.00622 -0.00382
Mg7 0.00049 0.00104 -0.00033
Mg8 0.00299 0.00804 -0.00376
Mg9 -0.00038 0.00694 -0.00216
K1 -0.00041 -0.00150 0.00025
Rb1 0.00127 -0.00252 -0.00073
Rb2 -0.00015 -0.00049 -0.00072
Rb3 -0.00002 0.00047 0.00066
Rb4 0.00015 0.00072 -0.00039
Au1 -0.00105 0.00287 -0.00011
Au2 -0.00046 -0.00046 -0.00069
Au3 0.00029 -0.00003 -0.00003
Au4 0.00171 -0.00101 -0.00151

H24 moved by 0.00061 -0.01499 0.00000
H1 -0.00044 0.00022 0.00082
H2 -0.00138 -0.00154 -0.00039
H3 0.00007 -0.00037 0.00040
H4 0.00063 0.00048 0.00111
H5 0.00204 -0.00353 -0.00005
H6 -0.00001 -0.00026 -0.00037
H7 0.00003 0.00037 0.00096
H8 0.00039 0.00064 -0.00032
H9 0.00012 -0.00047 0.00042
H10 0.00026 0.00044 0.00023
H11 0.00047 -0.00144 -0.00171
H12 0.00025 -0.00012 0.00011
H13 -0.00090 0.00141 -0.00143
H14 -0.00054 0.00138 0.00073
H15 0.00248 -0.00102 0.00271
H16 0.00086 0.00155 -0.00105
H17 -0.00015 -0.00062 -0.00091
H18 -0.00247 -0.00082 0.00230
H19 -0.00018 0.00077 0.00031
H20 0.00091 -0.00108 -0.00103
H21 0.00149 0.00067 0.00015
H22 0.00029 0.00283 0.00229
H23 -0.00189 -0.00250 -0.00232
H24 0.00492 0.02552 -0.01455
H25 -0.00001 0.00038 0.00051
H26 -0.00027 0.00025 0.00034
H27 -0.00036 0.00068 -0.00037
Mg1 0.00009 0.00026 -0.00151
Mg2 -0.00018 -0.00017 -0.00044
Mg3 0.00011 0.00023 -0.00142
Mg4 0.00062 -0.00184 -0.00082
Mg5 -0.00071 -0.00174 -0.00090
Mg6 -0.00088 -0.00744 0.00276
Mg7 0.00036 -0.00117 0.00037
Mg8 -0.00438 -0.00907 0.00412
Mg9 -0.00002 -0.00727 0.00218
K1 -0.00025 0.00030 0.00035
Rb1 -0.00093 0.00266 0.00033
Rb2 0.00049 0.00100 0.00106
Rb3 -0.00022 0.00114 -0.00015
Rb4 -0.00042 0.00100 0.00061
Au1 0.00157 -0.00212 0.00237
Au2 -0.00063 0.00053 0.00100
Au3 0.00019 0.00006 0.00015
Au4 -0.00142 -0.00020 0.00103

H24 moved by -0.00683 -0.00431 0.01264
H1 -0.00202 -0.00123 0.00251
H2 -0.00130 -0.00128 -0.00071
H3 -0.00060 -0.00033 0.00126
H4 0.00150 -0.00059 0.00204
H5 0.00097 -0.00222 -0.00183
H6 0.00086 -0.00008 0.00065
H7 0.00033 -0.00080 0.00174
H8 0.00042 0.00057 -0.00050
H9 0.00025 -0.00068 0.00066
H10 -0.00059 0.00007 0.00002
H11 0.00007 -0.00085 -0.00100
H12 -0.00038 -0.00045 0.00007
H13 0.00279 0.00110 0.00216
H14 -0.00041 0.00105 0.00089
H15 0.00293 -0.00160 0.00196
H16 -0.00404 0.00178 0.00466
H17 -0.00003 -0.00030 -0.00054
H18 -0.00346 -0.00231 0.00320
H19 -0.00115 0.00049 0.00081
H20 0.00059 -0.00085 -0.00077
H21 -0.00483 0.00014 -0.00179
H22 0.00365 -0.00021 0.01700
H23 -0.00047 -0.00054 -0.00065
H24 0.02699 0.02346 -0.07719
H25 0.00052 -0.00008 0.00021
H26 -0.00032 0.00055 0.00062
H27 -0.00276 0.00015 -0.00098
Mg1 0.00105 0.00116 -0.00308
Mg2 -0.00002 0.00060 -0.00534
Mg3 -0.00100 0.00099 -0.00142
Mg4 0.00366 0.00082 -0.00135
Mg5 -0.00199 0.00028 0.00158
Mg6 -0.00594 -0.00579 0.02189
Mg7 0.00263 -0.00051 0.00020
Mg8 -0.01384 -0.00902 0.01764
Mg9 -0.00334 -0.00406 0.01188
K1 0.00001 0.00000 0.00044
Rb1 -0.00029 0.00020 0.00038
Rb2 -0.00010 -0.00019 0.00051
Rb3 -0.00035 0.00095 -0.00058
Rb4 0.00015 0.00015 0.00011
Au1 0.00089 0.00030 0.00173
Au2 -0.00087 -0.00034 0.00052
Au3 -0.00007 -0.00002 -0.00014
Au4 -0.00010 -0.00045 0.00051

H24 moved by 0.00683 0.00431 -0.01264
H1 0.00186 0.00134 -0.00232
H2 0.00052 0.00057 -0.00096
H3 0.00110 -0.00022 -0.00095
H4 -0.00126 0.00106 -0.00168
H5 -0.00030 -0.00059 -0.00262
H6 -0.00133 -0.00041 -0.00159
H7 -0.00028 0.00093 -0.00130
H8 0.00086 0.00169 0.00050
H9 0.00019 0.00022 -0.00041
H10 0.00100 0.00043 0.00032
H11 -0.00012 -0.00045 -0.00029
H12 0.00061 0.00004 -0.00056
H13 -0.00294 -0.00058 -0.00168
H14 -0.00003 0.00161 0.00188
H15 -0.00307 0.00197 -0.00220
H16 0.00411 -0.00097 -0.00425
H17 -0.00028 -0.00060 -0.00103
H18 0.00299 0.00245 -0.00326
H19 0.00122 0.00032 -0.00087
H20 0.00142 -0.00089 -0.00045
H21 0.00425 -0.00090 0.00169
H22 -0.00343 0.00157 -0.01735
H23 -0.00005 0.00116 0.00263
H24 -0.02540 -0.02264 0.07881
H25 -0.00093 -0.00020 0.00024
H26 0.00018 0.00015 0.00040
H27 0.00248 0.00003 0.00060
Mg1 -0.00106 -0.00171 0.00283
Mg2 -0.00024 -0.00091 0.00673
Mg3 0.00130 -0.00120 0.00188
Mg4 -0.00328 -0.00123 0.00059
Mg5 0.00154 -0.00017 -0.00184
Mg6 0.00589 0.00512 -0.02522
Mg7 -0.00178 0.00038 -0.00017
Mg8 0.01093 0.00707 -0.01616
Mg9 0.00297 0.00371 -0.01192
K1 -0.00066 -0.00121 0.00014
Rb1 0.00061 -0.00005 -0.00078
Rb2 0.00045 0.00069 -0.00019
Rb3 0.00011 0.00066 0.00109
Rb4 -0.00042 0.00158 0.00011
Au1 -0.00039 0.00049 0.00051
Au2 -0.00023 0.00040 -0.00021
Au3 0.00054 0.00006 0.00026
Au4 0.00035 -0.00076 -0.00096

H25 moved by 0.01500 -0.00001 0.00000
H1 0.00107 0.00004 0.00013
H2 0.00015 -0.00046 -0.00083
H3 0.00142 -0.00026 0.00022
H4 0.00122 0.00185 -0.00340
H5 0.00219 0.00238 0.00034
H6 0.00075 -0.00105 -0.00366
H7 0.00138 -0.00169 0.00431
H8 0.00082 -0.00005 -0.00066
H9 0.00084 0.00042 0.00259
H10 0.00025 0.00054 -0.00017
H11 -0.00028 -0.00063 -0.00124
H12 0.00099 -0.00006 -0.00088
H13 -0.00039 0.00025 0.00027
H14 -0.00042 0.00225 0.00266
H15 -0.00111 0.00027 -0.00016
H16 0.00018 0.00023 0.00062
H17 -0.00029 -0.00048 0.00008
H18 0.00062 -0.00008 0.00079
H19 0.00502 0.00035 -0.00003
H20 0.00208 -0.00171 -0.00186
H21 0.00003 -0.00019 -0.00120
H22 0.00464 0.00102 -0.00020
H23 0.00012 -0.00094 0.00144
H24 0.00048 0.00006 0.00134
H25 -0.06168 -0.00079 0.00055
H26 0.00037 0.00264 0.00002
H27 -0.00328 -0.00013 0.00067
Mg1 -0.00291 -0.00044 -0.00256
Mg2 -0.00315 -0.00024 0.00270
Mg3 0.00992 -0.00068 0.00023
Mg4 -0.00044 -0.00028 -0.00067
Mg5 0.00022 -0.00069 0.00217
Mg6 0.00031 0.00025 -0.00292
Mg7 0.01899 0.00133 -0.00858
Mg8 -0.00430 -0.00040 0.00015
Mg9 0.01978 -0.00342 0.00937
K1 0.00025 -0.00056 0.00037
Rb1 -0.00061 -0.00005 -0.00013
Rb2 0.00042 0.00035 0.00017
Rb3 0.00198 0.00140 0.00026
Rb4 -0.00037 0.00087 0.00014
Au1 0.00106 -0.00041 -0.00073
Au2 0.00010 -0.00043 -0.00089
Au3 0.00074 0.00167 -0.00145
Au4 0.00088 -0.00209 0.00065

H25 moved by -0.01500 0.00001 0.00000
H1 -0.00124 0.00006 0.00009
H2 -0.00091 -0.00025 -0.00084
H3 -0.00092 -0.00029 0.00011
H4 -0.00096 -0.00139 0.00377
H5 -0.00152 -0.00524 -0.00479
H6 -0.00121 0.00056 0.00273
H7 -0.00135 0.00181 -0.00385
H8 0.00046 0.00231 0.00066
H9 -0.00042 -0.00089 -0.00232
H10 0.00014 -0.00005 0.00051
H11 0.00023 -0.00066 -0.00004
H12 -0.00076 -0.00035 0.00039
H13 0.00025 0.00028 0.00018
H14 -0.00002 0.00041 0.00009
H15 0.00099 0.00010 -0.00008
H16 -0.00015 0.00062 -0.00016
H17 -0.00001 -0.00042 -0.00164
H18 -0.00113 0.00018 -0.00080
H19 -0.00486 0.00046 -0.00002
H20 -0.00007 -0.00003 0.00064
H21 -0.00064 -0.00058 0.00111
H22 -0.00456 0.00031 -0.00033
H23 -0.00062 0.00163 0.00058
H24 -0.00059 0.00040 -0.00085
H25 0.06144 0.00004 0.00230
H26 -0.00050 -0.00192 0.00101
H27 0.00302 0.00028 -0.00095
Mg1 0.00288 -0.00009 0.00224
Mg2 0.00289 -0.00007 -0.00135
Mg3 -0.00962 0.00045 0.00007
Mg4 0.00084 -0.00014 -0.00012
Mg5 -0.00066 0.00078 -0.00241
Mg6 -0.00037 -0.00140 0.00187
Mg7 -0.01706 -0.00124 0.00750
Mg8 0.00311 -0.00067 0.00013
Mg9 -0.02133 0.00336 -0.01047
K1 -0.00091 -0.00064 0.00023
Rb1 0.00094 0.00020 -0.00027
Rb2 -0.00007 0.00015 0.00016
Rb3 -0.00222 0.00019 0.00025
Rb4 0.00010 0.00085 0.00008
Au1 -0.00055 0.00117 0.00299
Au2 -0.00119 0.00048 0.00118
Au3 -0.00027 -0.00163 0.00156
Au4 -0.00061 0.00089 -0.00113

H25 moved by -0.00061 0.01499 0.00000
H1 -0.00016 -0.00019 -0.00012
H2 -0.00041 0.00001 -0.00070
H3 0.00012 -0.00053 0.00027
H4 0.00223 0.00050 -0.00250
H5 0.00191 0.00062 -0.00039
H6 -0.00181 -0.00043 0.00199
H7 -0.00208 0.00065 -0.00283
H8 0.00054 0.00212 0.00025
H9 0.00138 -0.00057 0.00181
H10 0.00046 0.00010 0.00011
H11 0.00022 -0.00053 -0.00017
H12 0.00048 -0.00049 -0.00086
H13 -0.00005 0.00043 -0.00025
H14 -0.00047 0.00219 0.00224
H15 0.00000 -0.00047 -0.00056
H16 -0.00025 0.00043 0.00001
H17 -0.00052 -0.00040 0.00000
H18 -0.00069 -0.00014 -0.00071
H19 0.00003 0.00001 -0.00005
H20 -0.00027 0.00028 0.00088
H21 -0.00003 -0.00108 -0.00025
H22 -0.00055 0.00017 -0.00036
H23 -0.00093 0.00105 0.00040
H24 -0.00028 -0.00029 -0.00001
H25 0.00187 -0.02587 0.00592
H26 0.00132 0.00220 -0.00066
H27 0.00013 -0.00084 -0.00335
Mg1 0.00026 0.00166 0.00015
Mg2 0.00006 0.00192 0.00074
Mg3 -0.00076 0.00608 0.00148
Mg4 0.00016 -0.00007 0.00079
Mg5 -0.00040 0.00006 0.00098
Mg6 0.00020 -0.00077 0.00087
Mg7 0.00124 0.00657 -0.00184
Mg8 -0.00040 0.00052 0.00049
Mg9 -0.00344 0.00615 -0.00239
K1 -0.00022 -0.00116 0.00048
Rb1 0.00003 -0.00024 -0.00001
Rb2 0.00014 -0.00018 -0.00045
Rb3 0.00011 -0.00212 0.00065
Rb4 -0.00015 0.00056 -0.00051
Au1 0.00121 -0.00016 0.00015
Au2 -0.00084 -0.00077 0.00066
Au3 0.00124 0.00211 -0.00141
Au4 -0.00059 0.00092 -0.00096

H25 moved by 0.00061 -0.01499 0.00000
H1 -0.00001 0.00030 0.00031
H2 -0.00035 -0.00072 -0.00096
H3 0.00038 -0.00003 0.00004
H4 -0.00200 -0.00002 0.00285
H5 -0.00124 -0.00346 -0.00406
H6 0.00132 -0.00008 -0.00293
H7 0.00214 -0.00051 0.00327
H8 0.00074 0.00014 -0.00025
H9 -0.00094 0.00009 -0.00155
H10 -0.00007 0.00040 0.00024
H11 -0.00027 -0.00077 -0.00111
H12 -0.00025 0.00008 0.00037
H13 -0.00009 0.00011 0.00071
H14 0.00004 0.00046 0.00051
H15 -0.00012 0.00084 0.00031
H16 0.00028 0.00042 0.00045
H17 0.00021 -0.00051 -0.00156
H18 0.00018 0.00024 0.00069
H19 0.00003 0.00080 0.00000
H20 0.00230 -0.00202 -0.00211
H21 -0.00057 0.00031 0.00017
H22 0.00071 0.00117 -0.00017
H23 0.00042 -0.00037 0.00160
H24 0.00016 0.00074 0.00051
H25 -0.00224 0.02592 -0.00544
H26 -0.00142 -0.00147 0.00166
H27 -0.00039 0.00099 0.00302
Mg1 -0.00028 -0.00219 -0.00040
Mg2 -0.00032 -0.00223 0.00067
Mg3 0.00107 -0.00634 -0.00117
Mg4 0.00024 -0.00035 -0.00156
Mg5 -0.00004 0.00003 -0.00123
Mg6 -0.00026 -0.00038 -0.00194
Mg7 -0.00046 -0.00677 0.00194
Mg8 -0.00081 -0.00160 -0.00025
Mg9 0.00318 -0.00662 0.00253
K1 -0.00044 -0.00004 0.00012
Rb1 0.00029 0.00039 -0.00038
Rb2 0.00021 0.00069 0.00077
Rb3 -0.00034 0.00363 -0.00013
Rb4 -0.00012 0.00116 0.00073
Au1 -0.00072 0.00091 0.00210
Au2 -0.00025 0.00084 -0.00037
Au3 -0.00075 -0.00206 0.00151
Au4 0.00085 -0.00211 0.00048

H25 moved by -0.00683 -0.00431 0.01264
H1 -0.00057 -0.00011 0.00047
H2 -0.00070 -0.00012 -0.00071
H3 -0.00032 -0.00031 0.00026
H4 -0.00448 -0.00266 0.00623
H5 0.00004 -0.00208 -0.00318
H6 -0.00301 0.00147 0.00269
H7 0.00347 -0.00144 0.00277
H8 0.00039 0.00209 0.00071
H9 0.00198 0.00074 0.00053
H10 -0.00090 -0.00009 0.00166
H11 -0.00001 -0.00068 -0.00086
H12 -0.00179 -0.00096 0.00200
H13 0.00008 -0.00034 0.00098
H14 -0.00018 0.00109 0.00116
H15 0.00046 -0.00032 0.00155
H16 0.00094 0.00034 0.00125
H17 -0.00001 -0.00052 -0.00187
H18 0.00082 -0.00070 0.00166
H19 -0.00225 0.00053 -0.00086
H20 -0.00017 0.00034 0.00052
H21 -0.00122 -0.00067 0.00096
H22 -0.00183 0.00062 -0.00109
H23 -0.00017 0.00014 0.00080
H24 0.00047 0.00024 0.00012
H25 0.02625 0.01210 -0.07463
H26 -0.00079 -0.00228 0.00088
H27 0.00115 -0.00344 0.01335
Mg1 -0.00107 -0.00072 0.00089
Mg2 0.00364 -0.00058 -0.00013
Mg3 -0.00440 -0.00003 0.02002
Mg4 0.00055 0.00108 -0.00551
Mg5 0.00064 0.00185 -0.00387
Mg6 -0.00133 0.00055 -0.00215
Mg7 -0.01236 -0.00376 0.01736
Mg8 0.00112 -0.00042 0.00062
Mg9 -0.00245 -0.00245 0.01062
K1 -0.00060 -0.00012 0.00002
Rb1 0.00056 0.00008 -0.00054
Rb2 0.00004 -0.00018 -0.00006
Rb3 -0.00122 0.00231 0.00152
Rb4 -0.00001 0.00045 -0.00022
Au1 0.00016 0.00077 0.00149
Au2 -0.00077 0.00001 0.00034
Au3 -0.00022 -0.00136 0.00205
Au4 0.00006 -0.00046 0.00023

H25 moved by 0.00683 0.00431 -0.01264
H1 0.00040 0.00022 -0.00027
H2 -0.00005 -0.00058 -0.00095
H3 0.00081 -0.00024 0.00005
H4 0.00464 0.00308 -0.00579
H5 0.00066 -0.00072 -0.00124
H6 0.00251 -0.00194 -0.00362
H7 -0.00339 0.00156 -0.00233
H8 0.00088 0.00017 -0.00070
H9 -0.00153 -0.00120 -0.00029
H10 0.00130 0.00057 -0.00132
H11 -0.00005 -0.00061 -0.00042
H12 0.00201 0.00056 -0.00248
H13 -0.00021 0.00086 -0.00052
H14 -0.00026 0.00158 0.00161
H15 -0.00058 0.00069 -0.00178
H16 -0.00093 0.00050 -0.00080
H17 -0.00030 -0.00038 0.00032
H18 -0.00135 0.00081 -0.00169
H19 0.00233 0.00028 0.00081
H20 0.00219 -0.00208 -0.00174
H21 0.00063 -0.00010 -0.00103
H22 0.00199 0.00073 0.00055
H23 -0.00032 0.00051 0.00123
H24 -0.00060 0.00021 0.00039
H25 -0.02857 -0.01276 0.07463
H26 0.00066 0.00301 0.00014
H27 -0.00148 0.00366 -0.01390
Mg1 0.00105 0.00018 -0.00115
Mg2 -0.00388 0.00025 0.00154
Mg3 0.00484 0.00001 -0.01790
Mg4 -0.00014 -0.00150 0.00477
Mg5 -0.00110 -0.00174 0.00359
Mg6 0.00128 -0.00169 0.00109
Mg7 0.01497 0.00385 -0.01865
Mg8 -0.00234 -0.00066 -0.00038
Mg9 0.00222 0.00204 -0.01039
K1 -0.00005 -0.00109 0.00057
Rb1 -0.00024 0.00006 0.00014
Rb2 0.00030 0.00068 0.00038
Rb3 0.00097 -0.00071 -0.00099
Rb4 -0.00026 0.00128 0.00044
Au1 0.00036 -0.00001 0.00074
Au2 -0.00033 0.00004 -0.00004
Au3 0.00070 0.00139 -0.00195
Au4 0.00022 -0.00077 -0.00069

H26 moved by 0.01500 -0.00001 0.00000
H1 0.00006 0.00002 0.00024
H2 -0.00020 -0.00023 -0.00070
H3 0.00027 -0.00013 0.00026
H4 0.00014 0.00034 0.00006
H5 0.00047 -0.00129 -0.00218
H6 -0.00032 -0.00022 -0.00065
H7 -0.00005 0.00013 0.00025
H8 0.00051 0.00089 -0.00028
H9 0.00000 -0.00015 0.00007
H10 0.00002 0.00023 0.00011
H11 -0.00011 -0.00066 -0.00067
H12 0.00004 -0.00017 -0.00027
H13 -0.00002 0.00034 0.00018
H14 -0.00018 0.00134 0.00144
H15 -0.00001 0.00029 -0.00020
H16 0.00024 0.00057 0.00048
H17 -0.01335 0.00389 0.00450
H18 -0.00021 0.00009 0.00018
H19 0.00143 -0.00163 0.00044
H20 0.00080 -0.00057 -0.00049
H21 0.00122 -0.00219 -0.00130
H22 0.00058 0.00092 -0.00023
H23 0.00104 0.00078 0.00146
H24 0.00052 0.00045 0.00035
H25 0.00023 0.00124 0.00008
H26 -0.02531 -0.00958 -0.02710
H27 0.00096 0.00169 0.00099
Mg1 0.00003 -0.00036 -0.00112
Mg2 -0.00025 -0.00035 0.00078
Mg3 0.00031 -0.00021 0.00083
Mg4 0.00036 -0.00018 -0.00083
Mg5 0.00010 -0.00016 0.00050
Mg6 -0.00036 -0.00074 -0.00074
Mg7 0.00165 -0.00369 0.00021
Mg8 -0.00152 -0.00038 0.00022
Mg9 -0.00075 -0.00089 -0.00007
K1 0.00186 -0.00314 0.00297
Rb1 0.00041 0.00003 -0.00068
Rb2 -0.00001 0.00035 0.00064
Rb3 0.00003 0.00083 0.00042
Rb4 -0.00054 0.00095 0.00006
Au1 0.00044 0.00040 0.00103
Au2 -0.00082 -0.00046 -0.00001
Au3 0.02868 0.01258 0.01928
Au4 0.00156 -0.00100 -0.00052

H26 moved by -0.01500 0.00001 0.00000
H1 -0.00023 0.00009 -0.00004
H2 -0.00057 -0.00048 -0.00097
H3 0.00023 -0.00043 0.00005
H4 0.00009 0.00013 0.00030
H5 0.00020 -0.00156 -0.00226
H6 -0.00016 -0.00027 -0.00030
H7 0.00010 0.00000 0.00020
H8 0.00077 0.00137 0.00029
H9 0.00044 -0.00031 0.00018
H10 0.00037 0.00026 0.00023
H11 0.00007 -0.00063 -0.00061
H12 0.00019 -0.00023 -0.00022
H13 -0.00012 0.00019 0.00028
H14 -0.00026 0.00133 0.00131
H15 -0.00011 0.00007 -0.00004
H16 -0.00022 0.00028 -0.00002
H17 0.01300 -0.00483 -0.00616
H18 -0.00030 0.00001 -0.00020
H19 -0.00136 0.00242 -0.00049
H20 0.00122 -0.00117 -0.00073
H21 -0.00181 0.00140 0.00121
H22 -0.00044 0.00041 -0.00030
H23 -0.00158 -0.00012 0.00055
H24 -0.00065 0.00000 0.00015
H25 -0.00064 -0.00153 0.00038
H26 0.02601 0.01067 0.02913
H27 -0.00125 -0.00152 -0.00140
Mg1 -0.00005 -0.00018 0.00085
Mg2 -0.00001 0.00004 0.00062
Mg3 -0.00001 -0.00001 -0.00038
Mg4 0.00004 -0.00024 0.00008
Mg5 -0.00054 0.00025 -0.00076
Mg6 0.00030 -0.00040 -0.00033
Mg7 -0.00091 0.00376 -0.00020
Mg8 0.00032 -0.00071 0.00002
Mg9 0.00046 0.00052 0.00017
K1 -0.00253 0.00200 -0.00245
Rb1 -0.00005 0.00014 0.00027
Rb2 0.00034 0.00015 -0.00030
Rb3 -0.00028 0.00079 0.00009
Rb4 0.00028 0.00077 0.00017
Au1 0.00007 0.00036 0.00122
Au2 -0.00028 0.00053 0.00032
Au3 -0.02884 -0.01310 -0.01995
Au4 -0.00132 -0.00020 0.00004

H26 moved by -0.00061 0.01499 0.00000
H1 -0.00014 0.00015 -0.00002
H2 -0.00049 -0.00033 -0.00088
H3 0.00022 -0.00068 -0.00008
H4 0.00022 0.00029 0.00001
H5 0.00055 -0.00072 -0.00200
H6 -0.00017 -0.00064 -0.00062
H7 -0.00004 0.00046 -0.00009
H8 0.00061 0.00207 0.00038
H9 0.00018 -0.00009 -0.00053
H10 0.00029 0.00065 0.00068
H11 0.00001 -0.00079 -0.00094
H12 0.00017 -0.00037 0.00001
H13 -0.00037 0.00067 0.00064
H14 -0.00026 0.00149 0.00176
H15 -0.00024 -0.00003 -0.00001
H16 0.00046 0.00144 0.00130
H17 0.00534 0.00432 0.02399
H18 -0.00014 0.00001 0.00015
H19 -0.00233 0.00187 -0.00126
H20 0.00082 -0.00068 -0.00069
H21 -0.00375 0.00161 0.00178
H22 -0.00023 0.00053 -0.00035
H23 -0.00071 -0.00023 0.00064
H24 -0.00031 0.00030 0.00039
H25 0.00202 0.00170 -0.00099
H26 -0.00969 -0.10579 -0.08053
H27 0.00378 0.00259 0.00243
Mg1 0.00002 0.00027 0.00088
Mg2 -0.00024 0.00033 0.00074
Mg3 0.00019 0.00054 0.00122
Mg4 -0.00015 -0.00046 -0.00190
Mg5 -0.00017 -0.00006 -0.00138
Mg6 0.00029 -0.00113 -0.00095
Mg7 -0.00213 0.02157 0.00097
Mg8 0.00034 -0.00153 0.00025
Mg9 -0.00194 0.00023 0.00040
K1 -0.00350 0.00348 -0.00319
Rb1 0.00050 0.00087 -0.00001
Rb2 0.00078 0.00050 -0.00029
Rb3 0.00073 -0.00081 0.00058
Rb4 -0.00111 0.00093 -0.00043
Au1 0.00035 0.00033 0.00081
Au2 -0.00018 0.00046 -0.00003
Au3 0.01081 0.06507 0.05693
Au4 -0.00043 -0.00041 0.00024

H26 moved by 0.00061 -0.01499 0.00000
H1 -0.00003 -0.00004 0.00023
H2 -0.00027 -0.00039 -0.00079
H3 0.00027 0.00013 0.00039
H4 0.00001 0.00018 0.00035
H5 0.00012 -0.00214 -0.00245
H6 -0.00031 0.00015 -0.00033
H7 0.00009 -0.00033 0.00053
H8 0.00066 0.00017 -0.00038
H9 0.00026 -0.00034 0.00076
H10 0.00011 -0.00016 -0.00034
H11 -0.00007 -0.00051 -0.00033
H12 0.00006 -0.00002 -0.00050
H13 0.00024 -0.00014 -0.00019
H14 -0.00018 0.00117 0.00099
H15 0.00012 0.00040 -0.00023
H16 -0.00045 -0.00060 -0.00086
H17 -0.00556 -0.00523 -0.02539
H18 -0.00037 0.00011 -0.00017
H19 0.00247 -0.00109 0.00124
H20 0.00121 -0.00106 -0.00053
H21 0.00322 -0.00240 -0.00189
H22 0.00038 0.00081 -0.00017
H23 0.00023 0.00091 0.00139
H24 0.00019 0.00015 0.00011
H25 -0.00250 -0.00204 0.00149
H26 0.00865 0.10791 0.07846
H27 -0.00413 -0.00244 -0.00288
Mg1 -0.00003 -0.00083 -0.00117
Mg2 -0.00002 -0.00066 0.00066
Mg3 0.00010 -0.00078 -0.00081
Mg4 0.00056 0.00003 0.00118
Mg5 -0.00028 0.00015 0.00114
Mg6 -0.00035 -0.00001 -0.00010
Mg7 0.00324 -0.02368 -0.00107
Mg8 -0.00155 0.00046 -0.00001
Mg9 0.00169 -0.00061 -0.00030
K1 0.00273 -0.00464 0.00365
Rb1 -0.00015 -0.00073 -0.00040
Rb2 -0.00045 0.00001 0.00064
Rb3 -0.00099 0.00245 -0.00007
Rb4 0.00086 0.00080 0.00068
Au1 0.00016 0.00043 0.00145
Au2 -0.00092 -0.00039 0.00034
Au3 -0.00973 -0.06436 -0.05359
Au4 0.00072 -0.00080 -0.00073

H26 moved by -0.00683 -0.00431 0.01264
H1 0.00008 0.00006 0.00034
H2 -0.00047 -0.00038 -0.00098
H3 0.00043 -0.00036 0.00032
H4 -0.00011 0.00016 0.00053
H5 0.00024 -0.00142 -0.00236
H6 -0.00034 -0.00025 -0.00029
H7 0.00005 -0.00033 0.00068
H8 0.00055 0.00081 0.00031
H9 0.00054 -0.00070 0.00128
H10 0.00032 0.00055 0.00049
H11 -0.00008 -0.00075 -0.00076
H12 0.00016 -0.00009 0.00076
H13 -0.00030 0.00030 0.00058
H14 -0.00016 0.00123 0.00138
H15 -0.00025 0.00006 0.00016
H16 0.00018 0.00074 0.00082
H17 0.00841 0.01289 0.00026
H18 -0.00005 0.00012 0.00020
H19 0.00081 -0.00068 -0.00005
H20 0.00107 -0.00089 -0.00085
H21 -0.00305 0.00225 0.00103
H22 -0.00011 0.00050 -0.00034
H23 -0.00097 0.00001 0.00044
H24 -0.00044 0.00023 0.00022
H25 -0.00147 -0.00232 0.00046
H26 -0.00968 -0.03303 -0.08116
H27 0.00151 0.00135 0.00004
Mg1 -0.00044 -0.00010 -0.00032
Mg2 -0.00009 0.00011 0.00003
Mg3 0.00055 0.00018 -0.00065
Mg4 -0.00035 -0.00058 -0.00118
Mg5 0.00001 -0.00009 -0.00132
Mg6 0.00023 -0.00068 -0.00109
Mg7 0.00126 -0.00723 0.00169
Mg8 -0.00020 -0.00086 0.00131
Mg9 -0.00005 -0.00012 0.00130
K1 0.00160 -0.00281 0.00291
Rb1 0.00061 0.00046 0.00034
Rb2 0.00078 0.00040 -0.00060
Rb3 0.00021 0.00068 0.00047
Rb4 -0.00052 0.00110 -0.00035
Au1 0.00027 0.00039 0.00118
Au2 -0.00030 0.00048 -0.00007
Au3 0.00022 0.02875 0.07271
Au4 -0.00064 -0.00010 0.00008

H26 moved by 0.00683 0.00431 -0.01264
H1 -0.00025 0.00005 -0.00015
H2 -0.00029 -0.00033 -0.00069
H3 0.00007 -0.00019 -0.00002
H4 0.00034 0.00031 -0.00018
H5 0.00044 -0.00142 -0.00208
H6 -0.00013 -0.00024 -0.00067
H7 0.00000 0.00046 -0.00024
H8 0.00073 0.00146 -0.00030
H9 -0.00009 0.00023 -0.00101
H10 0.00008 -0.00006 -0.00016
H11 0.00002 -0.00054 -0.00052
H12 0.00007 -0.00032 -0.00129
H13 0.00016 0.00023 -0.00013
H14 -0.00028 0.00143 0.00137
H15 0.00013 0.00030 -0.00040
H16 -0.00016 0.00011 -0.00036
H17 -0.00858 -0.01363 -0.00189
H18 -0.00046 -0.00001 -0.00022
H19 -0.00076 0.00152 -0.00002
H20 0.00095 -0.00085 -0.00038
H21 0.00249 -0.00306 -0.00111
H22 0.00025 0.00084 -0.00019
H23 0.00047 0.00066 0.00158
H24 0.00032 0.00022 0.00028
H25 0.00107 0.00204 -0.00001
H26 0.00861 0.03190 0.08168
H27 -0.00178 -0.00116 -0.00041
Mg1 0.00041 -0.00043 0.00007
Mg2 -0.00017 -0.00043 0.00138
Mg3 -0.00026 -0.00040 0.00111
Mg4 0.00076 0.00017 0.00044
Mg5 -0.00045 0.00019 0.00107
Mg6 -0.00028 -0.00046 0.00003
Mg7 -0.00036 0.00726 -0.00182
Mg8 -0.00100 -0.00022 -0.00109
Mg9 -0.00025 -0.00026 -0.00121
K1 -0.00233 0.00166 -0.00236
Rb1 -0.00027 -0.00030 -0.00074
Rb2 -0.00043 0.00010 0.00093
Rb3 -0.00047 0.00094 0.00004
Rb4 0.00026 0.00062 0.00058
Au1 0.00024 0.00037 0.00107
Au2 -0.00080 -0.00041 0.00038
Au3 0.00106 -0.02723 -0.07181
Au4 0.00092 -0.00111 -0.00056

H27 moved by 0.01500 -0.00001 0.00000
H1 -0.00105 0.00007 0.00008
H2 0.00039 -0.00043 -0.00104
H3 -0.00003 -0.00030 0.00014
H4 0.00108 0.00051 -0.00049
H5 0.00075 -0.00006 -0.00252
H6 -0.00023 -0.00001 -0.00088
H7 0.00088 -0.00025 0.00082
H8 0.00094 0.00053 -0.00056
H9 0.00030 -0.00052 0.00051
H10 0.00181 -0.00084 -0.00371
H11 -0.00012 -0.00144 -0.00226
H12 0.00117 0.00145 -0.00313
H13 0.00148 0.00026 0.00039
H14 -0.00031 0.00133 0.00181
H15 0.00091 0.00013 -0.00012
H16 0.00120 0.00131 0.00411
H17 0.00005 0.00053 0.00093
H18 0.00059 -0.00181 0.00303
H19 0.00042 0.00023 0.00102
H20 0.00270 -0.00311 0.00011
H21 0.00348 -0.00067 0.00006
H22 0.00054 0.00090 -0.00145
H23 0.00118 -0.00323 -0.00211
H24 0.00536 0.00065 0.00024
H25 -0.00336 0.00001 0.00007
H26 0.00103 0.00436 0.00443
H27 -0.06208 0.00172 0.00194
Mg1 0.00035 0.00060 -0.00223
Mg2 0.00015 -0.00084 0.00296
Mg3 -0.00039 0.00003 0.00029
Mg4 0.00994 -0.00011 -0.00027
Mg5 -0.00360 -0.00043 0.00174
Mg6 -0.00327 0.00009 -0.00307
Mg7 0.01942 -0.00300 0.00794
Mg8 -0.00426 -0.00104 0.00048
Mg9 0.02074 0.00251 -0.01082
K1 0.00145 -0.00056 0.00029
Rb1 -0.00084 0.00010 -0.00020
Rb2 -0.00013 0.00016 0.00014
Rb3 0.00025 0.00074 0.00014
Rb4 0.00017 0.00091 0.00020
Au1 0.00066 0.00114 0.00037
Au2 -0.00075 -0.00076 0.00082
Au3 0.00018 -0.00062 -0.00225
Au4 0.00088 -0.00023 0.00201

H27 moved by -0.01500 0.00001 0.00000
H1 0.00088 0.00004 0.00012
H2 -0.00115 -0.00028 -0.00063
H3 0.00053 -0.00026 0.00018
H4 -0.00085 -0.00004 0.00084
H5 -0.00008 -0.00279 -0.00193
H6 -0.00025 -0.00049 -0.00008
H7 -0.00083 0.00038 -0.00038
H8 0.00033 0.00173 0.00056
H9 0.00014 0.00005 -0.00026
H10 -0.00144 0.00132 0.00403
H11 0.00007 0.00015 0.00099
H12 -0.00096 -0.00185 0.00263
H13 -0.00162 0.00026 0.00005
H14 -0.00013 0.00133 0.00094
H15 -0.00103 0.00025 -0.00014
H16 -0.00115 -0.00047 -0.00366
H17 -0.00036 -0.00143 -0.00248
H18 -0.00108 0.00192 -0.00305
H19 -0.00036 0.00058 -0.00106
H20 -0.00069 0.00137 -0.00133
H21 -0.00402 -0.00010 -0.00014
H22 -0.00039 0.00044 0.00093
H23 -0.00167 0.00391 0.00415
H24 -0.00557 -0.00021 0.00026
H25 0.00294 -0.00026 0.00026
H26 -0.00118 -0.00365 -0.00341
H27 0.06180 -0.00095 -0.00475
Mg1 -0.00037 -0.00113 0.00195
Mg2 -0.00041 0.00053 -0.00157
Mg3 0.00070 -0.00024 0.00021
Mg4 -0.00952 -0.00032 -0.00032
Mg5 0.00315 0.00051 -0.00194
Mg6 0.00322 -0.00124 0.00206
Mg7 -0.01736 0.00256 -0.00685
Mg8 0.00306 -0.00001 -0.00027
Mg9 -0.02220 -0.00316 0.01218
K1 -0.00211 -0.00063 0.00031
Rb1 0.00117 0.00005 -0.00019
Rb2 0.00048 0.00035 0.00018
Rb3 -0.00049 0.00087 0.00037
Rb4 -0.00044 0.00081 0.00002
Au1 -0.00015 -0.00038 0.00189
Au2 -0.00033 0.00080 -0.00051
Au3 0.00030 0.00067 0.00236
Au4 -0.00061 -0.00097 -0.00250

H27 moved by -0.00061 0.01499 0.00000
H1 -0.00002 -0.00040 -0.00055
H2 -0.00106 0.00011 -0.00037
H3 0.00028 -0.00009 -0.00039
H4 0.00062 0.00002 -0.00063
H5 0.00078 -0.00077 -0.00262
H6 0.00003 -0.00034 -0.00067
H7 -0.00057 -0.00014 -0.00068
H8 0.00031 0.00207 0.00044
H9 -0.00005 -0.00031 -0.00004
H10 -0.00098 -0.00021 0.00188
H11 0.00002 0.00019 0.00053
H12 0.00245 0.00069 -0.00287
H13 -0.00003 0.00007 0.00033
H14 -0.00038 0.00156 0.00176
H15 -0.00016 -0.00003 -0.00038
H16 0.00134 -0.00021 0.00235
H17 -0.00010 0.00058 0.00056
H18 -0.00297 0.00134 -0.00342
H19 -0.00013 -0.00029 -0.00051
H20 -0.00212 0.00242 -0.00113
H21 -0.00013 -0.00082 0.00004
H22 0.00020 0.00019 -0.00062
H23 -0.00164 0.00238 0.00338
H24 0.00017 -0.00036 0.00037
H25 -0.00028 -0.00105 -0.00443
H26 0.00149 0.00277 0.00359
H27 0.00363 -0.02507 0.00856
Mg1 0.00021 -0.00051 0.00165
Mg2 -0.00043 -0.00026 0.00209
Mg3 0.00022 0.00016 0.00190
Mg4 0.00000 0.00562 -0.00154
Mg5 -0.00058 0.00190 0.00003
Mg6 0.00060 0.00154 -0.00017
Mg7 -0.00194 0.00661 -0.00268
Mg8 -0.00024 0.00066 0.00057
Mg9 0.00053 0.00563 -0.00210
K1 -0.00042 -0.00455 0.00055
Rb1 0.00011 -0.00039 -0.00013
Rb2 0.00021 -0.00004 -0.00044
Rb3 -0.00015 0.00023 0.00042
Rb4 -0.00012 0.00019 -0.00078
Au1 0.00069 0.00130 0.00051
Au2 0.00045 -0.00061 -0.00133
Au3 0.00063 -0.00069 -0.00141
Au4 -0.00046 -0.00107 -0.00159

H27 moved by 0.00061 -0.01499 0.00000
H1 -0.00014 0.00050 0.00075
H2 0.00031 -0.00081 -0.00130
H3 0.00022 -0.00047 0.00070
H4 -0.00039 0.00045 0.00099
H5 -0.00011 -0.00208 -0.00181
H6 -0.00050 -0.00016 -0.00028
H7 0.00062 0.00027 0.00112
H8 0.00097 0.00019 -0.00043
H9 0.00049 -0.00016 0.00030
H10 0.00137 0.00072 -0.00153
H11 -0.00008 -0.00147 -0.00180
H12 -0.00221 -0.00109 0.00236
H13 -0.00011 0.00046 0.00013
H14 -0.00005 0.00111 0.00100
H15 0.00004 0.00040 0.00014
H16 -0.00131 0.00108 -0.00188
H17 -0.00021 -0.00147 -0.00212
H18 0.00244 -0.00124 0.00338
H19 0.00020 0.00110 0.00046
H20 0.00419 -0.00420 -0.00009
H21 -0.00048 0.00005 -0.00012
H22 -0.00006 0.00115 0.00009
H23 0.00114 -0.00170 -0.00134
H24 -0.00028 0.00081 0.00013
H25 -0.00013 0.00081 0.00483
H26 -0.00163 -0.00207 -0.00257
H27 -0.00402 0.02509 -0.00900
Mg1 -0.00023 -0.00002 -0.00191
Mg2 0.00017 -0.00005 -0.00069
Mg3 0.00008 -0.00037 -0.00143
Mg4 0.00039 -0.00606 0.00092
Mg5 0.00015 -0.00180 -0.00029
Mg6 -0.00066 -0.00267 -0.00090
Mg7 0.00281 -0.00665 0.00270
Mg8 -0.00096 -0.00176 -0.00032
Mg9 -0.00073 -0.00592 0.00211
K1 -0.00024 0.00334 0.00005
Rb1 0.00022 0.00054 -0.00026
Rb2 0.00014 0.00055 0.00077
Rb3 -0.00010 0.00138 0.00009
Rb4 -0.00015 0.00154 0.00100
Au1 -0.00019 -0.00056 0.00175
Au2 -0.00155 0.00067 0.00166
Au3 -0.00014 0.00073 0.00154
Au4 0.00072 -0.00014 0.00111

H27 moved by -0.00683 -0.00431 0.01264
H1 0.00033 -0.00077 0.00170
H2 -0.00056 -0.00057 -0.00092
H3 0.00036 -0.00082 0.00091
H4 -0.00192 -0.00075 0.00262
H5 -0.00013 -0.00289 -0.00213
H6 -0.00112 -0.00042 0.00075
H7 0.00133 -0.00073 0.00218
H8 0.00059 0.00080 -0.00014
H9 0.00103 -0.00021 0.00093
H10 -0.00375 0.00199 0.00461
H11 -0.00005 -0.00013 0.00062
H12 -0.00380 -0.00320 0.00427
H13 -0.00080 0.00014 0.00022
H14 -0.00003 0.00115 0.00074
H15 -0.00041 -0.00001 0.00026
H16 0.00252 0.00139 0.00121
H17 -0.00012 -0.00061 -0.00091
H18 0.00317 -0.00174 0.00235
H19 0.00077 0.00045 -0.00002
H20 0.00165 -0.00138 -0.00111
H21 -0.00215 -0.00006 -0.00091
H22 -0.00093 0.00042 0.00073
H23 -0.00136 0.00306 0.00276
H24 -0.00294 0.00033 -0.00067
H25 0.00200 -0.00260 0.01477
H26 -0.00004 0.00004 -0.00068
H27 0.03157 0.01431 -0.07815
Mg1 -0.00130 0.00077 -0.00187
Mg2 0.00088 0.00147 -0.00280
Mg3 0.00043 0.00042 -0.00517
Mg4 -0.00476 -0.00261 0.01897
Mg5 0.00390 0.00044 -0.00087
Mg6 -0.00137 -0.00088 0.00074
Mg7 -0.00318 -0.00318 0.01022
Mg8 0.00099 -0.00068 0.00012
Mg9 -0.01903 -0.00597 0.02245
K1 -0.00114 0.00157 0.00136
Rb1 0.00066 0.00026 0.00007
Rb2 0.00029 -0.00009 0.00011
Rb3 -0.00041 0.00131 -0.00012
Rb4 -0.00022 0.00010 -0.00011
Au1 -0.00017 -0.00020 0.00215
Au2 -0.00072 0.00066 0.00027
Au3 0.00028 0.00013 0.00034
Au4 -0.00036 -0.00070 -0.00185

H27 moved by 0.00683 0.00431 -0.01264
H1 -0.00051 0.00088 -0.00151
H2 -0.00021 -0.00013 -0.00074
H3 0.00013 0.00027 -0.00060
H4 0.00216 0.00123 -0.00227
H5 0.00080 0.00003 -0.00231
H6 0.00064 -0.00006 -0.00170
H7 -0.00127 0.00085 -0.00173
H8 0.00068 0.00147 0.00016
H9 -0.00058 -0.00025 -0.00067
H10 0.00419 -0.00153 -0.00432
H11 -0.00001 -0.00117 -0.00190
H12 0.00408 0.00285 -0.00482
H13 0.00067 0.00038 0.00024
H14 -0.00040 0.00151 0.00202
H15 0.00030 0.00038 -0.00050
H16 -0.00250 -0.00054 -0.00072
H17 -0.00019 -0.00030 -0.00067
H18 -0.00370 0.00185 -0.00236
H19 -0.00070 0.00036 -0.00004
H20 0.00034 -0.00032 -0.00012
H21 0.00155 -0.00071 0.00084
H22 0.00107 0.00093 -0.00127
H23 0.00087 -0.00239 -0.00075
H24 0.00281 0.00013 0.00116
H25 -0.00234 0.00231 -0.01415
H26 -0.00012 0.00061 0.00165
H27 -0.02971 -0.01398 0.07828
Mg1 0.00127 -0.00131 0.00160
Mg2 -0.00113 -0.00180 0.00422
Mg3 -0.00013 -0.00065 0.00561
Mg4 0.00508 0.00232 -0.02166
Mg5 -0.00437 -0.00033 0.00060
Mg6 0.00129 -0.00025 -0.00181
Mg7 0.00397 0.00310 -0.01031
Mg8 -0.00218 -0.00039 0.00013
Mg9 0.01671 0.00529 -0.02083
K1 0.00049 -0.00278 -0.00078
Rb1 -0.00033 -0.00011 -0.00047
Rb2 0.00005 0.00059 0.00022
Rb3 0.00016 0.00030 0.00064
Rb4 -0.00004 0.00163 0.00033
Au1 0.00068 0.00096 0.00011
Au2 -0.00037 -0.00059 0.00002
Au3 0.00020 -0.00009 -0.00019
Au4 0.00062 -0.00050 0.00137

Mg1 moved by 0.01500 -0.00001 0.00000
H1 0.01519 -0.00432 -0.00102
H2 -0.00039 -0.00060 -0.00050
H3 0.03030 0.01336 0.00444
H4 -0.00398 0.00021 0.00026
H5 -0.00002 -0.00091 -0.00191
H6 -0.00559 -0.00035 -0.00038
H7 0.01646 0.00624 0.00166
H8 0.00032 0.00113 -0.00062
H9 0.02754 -0.00970 -0.00307
H10 -0.00156 0.00140 -0.00141
H11 -0.00037 -0.00076 -0.00056
H12 -0.00283 0.00090 -0.00264
H13 -0.00166 -0.00102 0.00158
H14 0.00013 0.00179 0.00179
H15 -0.00268 -0.00079 0.00215
H16 0.00273 0.00045 0.00008
H17 0.00015 0.00041 -0.00124
H18 0.01049 0.00059 -0.00045
H19 0.00908 0.00023 -0.00090
H20 0.00118 -0.00083 -0.00101
H21 -0.00104 -0.00063 -0.00004
H22 -0.00239 0.00038 0.00302
H23 -0.00036 0.00031 0.00107
H24 0.00010 0.00013 0.00157
H25 -0.00308 0.00002 -0.00252
H26 -0.00003 0.00038 0.00003
H27 0.00023 0.00032 -0.00144
Mg1 -0.16210 -0.00514 -0.00477
Mg2 0.03521 -0.00056 0.00087
Mg3 0.03428 -0.00067 -0.00003
Mg4 -0.00016 -0.00756 0.01109
Mg5 0.00464 -0.00001 -0.00014
Mg6 -0.00100 0.00643 -0.01166
Mg7 -0.00137 -0.00015 0.00442
Mg8 -0.00178 -0.00009 -0.00500
Mg9 0.00324 -0.00060 0.00012
K1 -0.00038 -0.00008 0.00390
Rb1 0.00019 0.00028 -0.00109
Rb2 0.00132 -0.00065 -0.00043
Rb3 0.00070 0.00171 0.00102
Rb4 -0.00104 0.00128 0.00057
Au1 0.00038 -0.00006 0.00077
Au2 -0.00040 0.00048 0.00041
Au3 0.00058 -0.00219 0.00233
Au4 -0.00022 -0.00074 -0.00028

Mg1 moved by -0.01500 0.00001 0.00000
H1 -0.01445 0.00367 0.00120
H2 -0.00037 -0.00010 -0.00117
H3 -0.02827 -0.01269 -0.00369
H4 0.00422 0.00027 0.00010
H5 0.00070 -0.00192 -0.00252
H6 0.00511 -0.00016 -0.00057
H7 -0.01739 -0.00698 -0.00122
H8 0.00096 0.00113 0.00063
H9 -0.02857 0.01042 0.00357
H10 0.00196 -0.00090 0.00175
H11 0.00032 -0.00053 -0.00072
H12 0.00303 -0.00128 0.00214
H13 0.00152 0.00156 -0.00111
H14 -0.00057 0.00087 0.00097
H15 0.00259 0.00118 -0.00241
H16 -0.00271 0.00039 0.00038
H17 -0.00046 -0.00131 -0.00032
H18 -0.01100 -0.00041 0.00025
H19 -0.00903 0.00055 0.00119
H20 0.00084 -0.00090 -0.00021
H21 0.00044 -0.00013 -0.00006
H22 0.00249 0.00096 -0.00349
H23 -0.00013 0.00036 0.00096
H24 -0.00023 0.00032 -0.00105
H25 0.00271 -0.00029 0.00302
H26 -0.00011 0.00033 0.00099
H27 -0.00049 -0.00015 0.00106
Mg1 0.16217 0.00394 0.00354
Mg2 -0.03445 0.00026 0.00058
Mg3 -0.03503 0.00048 0.00051
Mg4 0.00055 0.00704 -0.01180
Mg5 -0.00509 0.00007 -0.00011
Mg6 0.00096 -0.00766 0.01063
Mg7 0.00226 0.00003 -0.00445
Mg8 0.00054 -0.00100 0.00519
Mg9 -0.00353 0.00025 -0.00006
K1 -0.00028 -0.00112 -0.00330
Rb1 0.00013 -0.00013 0.00070
Rb2 -0.00097 0.00115 0.00075
Rb3 -0.00094 -0.00011 -0.00050
Rb4 0.00076 0.00043 -0.00036
Au1 0.00012 0.00081 0.00148
Au2 -0.00070 -0.00041 -0.00010
Au3 -0.00009 0.00222 -0.00220
Au4 0.00049 -0.00047 -0.00019

Mg1 moved by -0.00061 0.01499 0.00000
H1 -0.00669 0.01699 -0.00006
H2 -0.00049 -0.00045 -0.00105
H3 0.01479 0.02145 0.00518
H4 0.00021 0.00150 0.00028
H5 0.00019 -0.00224 -0.00259
H6 0.00013 0.00114 -0.00005
H7 0.00751 0.01779 -0.00022
H8 0.00049 0.00081 -0.00015
H9 -0.01742 0.02053 0.00483
H10 0.00110 -0.00046 0.00130
H11 -0.00010 -0.00081 -0.00037
H12 0.00155 0.00229 0.00110
H13 -0.00111 -0.00050 0.00111
H14 -0.00009 0.00038 0.00036
H15 -0.00168 0.00264 0.00115
H16 0.00000 -0.00162 0.00181
H17 0.00005 -0.00145 -0.00050
H18 -0.00054 0.00843 0.00005
H19 -0.00059 0.00594 -0.00242
H20 0.00111 -0.00106 -0.00063
H21 -0.00054 -0.00011 0.00092
H22 0.00055 0.00285 -0.00031
H23 -0.00005 0.00085 0.00150
H24 -0.00054 -0.00032 0.00146
H25 -0.00026 0.00177 0.00036
H26 -0.00016 0.00091 0.00087
H27 0.00072 -0.00013 0.00148
Mg1 0.00200 -0.09472 0.00435
Mg2 -0.00192 -0.01373 -0.00027
Mg3 0.00010 -0.01302 0.00025
Mg4 -0.00743 0.00832 -0.01184
Mg5 -0.00022 0.00040 -0.00124
Mg6 0.00682 0.00703 -0.01061
Mg7 -0.00061 -0.00174 -0.00173
Mg8 0.00040 -0.00179 0.00146
Mg9 -0.00028 0.00007 -0.00136
K1 0.00014 -0.00175 0.00245
Rb1 0.00044 -0.00021 -0.00062
Rb2 -0.00045 0.00200 0.00094
Rb3 0.00086 0.00293 0.00166
Rb4 0.00157 0.00652 0.00150
Au1 0.00039 0.00126 0.00151
Au2 -0.00050 0.00091 0.00016
Au3 0.00059 0.00121 -0.00143
Au4 -0.00003 -0.00078 -0.00056

Mg1 moved by 0.00061 -0.01499 0.00000
H1 0.00744 -0.01762 0.00028
H2 -0.00027 -0.00026 -0.00062
H3 -0.01344 -0.02165 -0.00462
H4 0.00002 -0.00104 0.00008
H5 0.00048 -0.00061 -0.00186
H6 -0.00061 -0.00163 -0.00090
H7 -0.00828 -0.01827 0.00070
H8 0.00079 0.00145 0.00016
H9 0.01667 -0.02040 -0.00436
H10 -0.00071 0.00095 -0.00096
H11 0.00005 -0.00048 -0.00090
H12 -0.00132 -0.00270 -0.00158
H13 0.00097 0.00102 -0.00065
H14 -0.00035 0.00227 0.00238
H15 0.00155 -0.00228 -0.00138
H16 0.00002 0.00248 -0.00140
H17 -0.00034 0.00054 -0.00106
H18 0.00003 -0.00840 0.00001
H19 0.00066 -0.00520 0.00264
H20 0.00091 -0.00068 -0.00060
H21 -0.00006 -0.00067 -0.00101
H22 -0.00039 -0.00152 -0.00023
H23 -0.00044 -0.00018 0.00052
H24 0.00042 0.00076 -0.00096
H25 -0.00015 -0.00205 0.00008
H26 0.00002 -0.00019 0.00016
H27 -0.00099 0.00031 -0.00188
Mg1 -0.00191 0.09485 -0.00583
Mg2 0.00154 0.01343 0.00167
Mg3 0.00034 0.01281 0.00021
Mg4 0.00804 -0.00882 0.01128
Mg5 -0.00022 -0.00029 0.00099
Mg6 -0.00704 -0.00821 0.00970
Mg7 0.00148 0.00161 0.00178
Mg8 -0.00161 0.00074 -0.00120
Mg9 -0.00001 -0.00043 0.00147
K1 -0.00079 0.00052 -0.00187
Rb1 -0.00011 0.00035 0.00021
Rb2 0.00078 -0.00151 -0.00062
Rb3 -0.00113 -0.00132 -0.00115
Rb4 -0.00179 -0.00471 -0.00125
Au1 0.00012 -0.00049 0.00075
Au2 -0.00060 -0.00085 0.00015
Au3 -0.00010 -0.00120 0.00157
Au4 0.00030 -0.00043 0.00008

Mg1 moved by -0.00683 -0.00431 0.01264
H1 -0.00665 -0.00227 0.00857
H2 0.00015 0.00027 -0.00097
H3 -0.01307 -0.00830 0.00558
H4 0.00205 0.00000 0.00088
H5 0.00051 -0.00208 -0.00302
H6 0.00197 -0.00050 -0.00014
H7 -0.00905 -0.00818 0.00703
H8 0.00052 -0.00093 -0.00047
H9 -0.01053 0.00086 0.00726
H10 0.00002 0.00027 0.00016
H11 0.00006 -0.00084 -0.00088
H12 -0.00038 -0.00088 0.00097
H13 0.00157 0.00138 -0.00091
H14 -0.00026 0.00057 0.00073
H15 0.00339 0.00052 -0.00089
H16 -0.00134 0.00448 0.00074
H17 -0.00023 -0.00077 -0.00013
H18 -0.00500 -0.00249 0.01074
H19 -0.00491 -0.00360 0.02685
H20 0.00048 0.00006 -0.00039
H21 -0.00019 0.00030 -0.00507
H22 0.00406 0.00013 -0.00156
H23 -0.00029 0.00013 0.00005
H24 0.00154 0.00166 -0.00240
H25 -0.00086 -0.00061 0.00145
H26 -0.00088 0.00101 0.00027
H27 -0.00231 0.00148 -0.00230
Mg1 0.07180 0.03391 -0.07425
Mg2 -0.01631 0.00305 -0.00369
Mg3 -0.01552 0.00358 -0.00428
Mg4 0.01242 -0.00840 -0.00152
Mg5 -0.00252 -0.00123 0.00243
Mg6 -0.01124 -0.01540 0.00893
Mg7 0.00924 -0.00003 0.00634
Mg8 -0.00730 0.00204 0.00979
Mg9 -0.00197 -0.00083 0.00314
K1 0.00270 0.00132 0.00247
Rb1 -0.00113 -0.00031 0.00131
Rb2 -0.00070 0.00036 0.00044
Rb3 0.00012 0.00034 -0.00066
Rb4 0.00035 -0.00029 -0.00081
Au1 0.00035 0.00068 0.00194
Au2 -0.00085 -0.00180 -0.00222
Au3 -0.00017 0.00118 -0.00147
Au4 0.00037 0.00017 -0.00003

Mg1 moved by 0.00683 0.00431 -0.01264
H1 0.00635 0.00245 -0.00834
H2 -0.00091 -0.00098 -0.00070
H3 0.01364 0.00780 -0.00510
H4 -0.00181 0.00048 -0.00051
H5 0.00016 -0.00076 -0.00142
H6 -0.00245 0.00000 -0.00081
H7 0.00876 0.00795 -0.00662
H8 0.00076 0.00320 0.00049
H9 0.01104 -0.00130 -0.00711
H10 0.00038 0.00022 0.00018
H11 -0.00011 -0.00046 -0.00040
H12 0.00062 0.00047 -0.00145
H13 -0.00171 -0.00084 0.00138
H14 -0.00018 0.00208 0.00203
H15 -0.00346 -0.00012 0.00066
H16 0.00135 -0.00362 -0.00028
H17 -0.00008 -0.00013 -0.00144
H18 0.00446 0.00196 -0.00941
H19 0.00497 0.00453 -0.02931
H20 0.00154 -0.00179 -0.00084
H21 -0.00041 -0.00107 0.00496
H22 -0.00400 0.00123 0.00107
H23 -0.00021 0.00054 0.00197
H24 -0.00166 -0.00121 0.00292
H25 0.00044 0.00033 -0.00101
H26 0.00075 -0.00031 0.00075
H27 0.00203 -0.00129 0.00190
Mg1 -0.07135 -0.03332 0.07486
Mg2 0.01616 -0.00340 0.00527
Mg3 0.01573 -0.00377 0.00458
Mg4 -0.01193 0.00793 0.00078
Mg5 0.00204 0.00130 -0.00268
Mg6 0.01099 0.01389 -0.00979
Mg7 -0.00838 -0.00009 -0.00634
Mg8 0.00607 -0.00313 -0.00970
Mg9 0.00172 0.00047 -0.00306
K1 -0.00333 -0.00252 -0.00186
Rb1 0.00145 0.00046 -0.00170
Rb2 0.00104 0.00014 -0.00012
Rb3 -0.00036 0.00128 0.00118
Rb4 -0.00062 0.00201 0.00103
Au1 0.00016 0.00008 0.00032
Au2 -0.00025 0.00187 0.00253
Au3 0.00066 -0.00118 0.00161
Au4 -0.00010 -0.00138 -0.00044

Mg2 moved by 0.01500 -0.00001 0.00000
H1 0.01568 0.00468 0.00106
H2 -0.00019 0.00003 -0.00114
H3 0.02662 -0.01178 -0.00330
H4 0.01483 -0.00439 -0.00091
H5 0.00070 -0.00134 -0.00183
H6 0.02950 0.01178 0.00231
H7 -0.00416 0.00010 0.00024
H8 0.00106 0.00023 -0.00047
H9 -0.00504 -0.00018 0.00000
H10 0.00284 0.00048 0.00032
H11 0.00036 -0.00136 -0.00016
H12 0.01139 -0.00036 -0.00009
H13 -0.00158 0.00155 -0.00119
H14 -0.00052 0.00167 0.00185
H15 -0.00308 0.00111 -0.00248
H16 -0.00181 -0.00093 0.00177
H17 -0.00043 -0.00044 -0.00089
H18 -0.00314 -0.00110 0.00244
H19 -0.00264 0.00043 -0.00339
H20 0.00078 -0.00074 -0.00038
H21 0.00009 -0.00032 -0.00116
H22 0.00917 0.00168 0.00176
H23 -0.00016 0.00029 0.00156
H24 -0.00059 0.00026 0.00010
H25 -0.00325 -0.00007 0.00310
H26 -0.00019 0.00023 0.00045
H27 0.00015 -0.00020 0.00105
Mg1 0.03431 -0.00056 -0.00068
Mg2 -0.15929 -0.00237 0.00499
Mg3 0.03378 0.00130 0.00068
Mg4 0.00020 0.00713 -0.01216
Mg5 -0.00095 -0.00710 0.01186
Mg6 0.00468 -0.00057 -0.00055
Mg7 0.00363 0.00042 -0.00014
Mg8 -0.00156 -0.00068 0.00505
Mg9 -0.00194 -0.00009 -0.00549
K1 -0.00014 -0.00101 -0.00305
Rb1 0.00002 -0.00016 0.00082
Rb2 0.00085 0.00116 0.00069
Rb3 0.00147 -0.00022 -0.00061
Rb4 -0.00089 0.00031 -0.00030
Au1 0.00008 -0.00022 0.00095
Au2 -0.00064 -0.00008 -0.00052
Au3 -0.00015 0.00008 0.00025
Au4 0.00014 0.00138 -0.00241

Mg2 moved by -0.01500 0.00001 0.00000
H1 -0.01685 -0.00540 -0.00088
H2 -0.00057 -0.00074 -0.00053
H3 -0.02752 0.01238 0.00403
H4 -0.01364 0.00410 0.00127
H5 -0.00002 -0.00150 -0.00261
H6 -0.02850 -0.01104 -0.00311
H7 0.00421 0.00004 0.00021
H8 0.00022 0.00205 0.00049
H9 0.00548 -0.00030 0.00025
H10 -0.00244 0.00001 0.00002
H11 -0.00041 0.00006 -0.00112
H12 -0.01116 0.00004 -0.00062
H13 0.00143 -0.00101 0.00165
H14 0.00008 0.00100 0.00090
H15 0.00293 -0.00072 0.00223
H16 0.00183 0.00180 -0.00131
H17 0.00012 -0.00047 -0.00067
H18 0.00265 0.00122 -0.00246
H19 0.00277 0.00039 0.00340
H20 0.00123 -0.00100 -0.00085
H21 -0.00068 -0.00045 0.00109
H22 -0.00900 -0.00035 -0.00199
H23 -0.00033 0.00038 0.00046
H24 0.00046 0.00019 0.00038
H25 0.00280 -0.00020 -0.00261
H26 0.00006 0.00046 0.00057
H27 -0.00041 0.00038 -0.00143
Mg1 -0.03535 0.00007 0.00047
Mg2 0.15895 0.00128 -0.00439
Mg3 -0.03248 -0.00147 -0.00020
Mg4 0.00022 -0.00765 0.01146
Mg5 0.00049 0.00709 -0.01206
Mg6 -0.00473 -0.00060 -0.00051
Mg7 -0.00278 -0.00053 0.00011
Mg8 0.00039 -0.00041 -0.00485
Mg9 0.00161 -0.00027 0.00553
K1 -0.00051 -0.00019 0.00366
Rb1 0.00031 0.00031 -0.00121
Rb2 -0.00050 -0.00066 -0.00037
Rb3 -0.00171 0.00182 0.00112
Rb4 0.00062 0.00141 0.00052
Au1 0.00044 0.00098 0.00130
Au2 -0.00046 0.00015 0.00083
Au3 0.00063 -0.00005 -0.00013
Au4 0.00012 -0.00260 0.00195

Mg2 moved by -0.00061 0.01499 0.00000
H1 0.00608 0.01752 -0.00056
H2 -0.00052 -0.00051 -0.00107
H3 -0.01605 0.02250 0.00503
H4 -0.00581 0.01619 -0.00047
H5 0.00001 -0.00155 -0.00243
H6 0.01640 0.02070 0.00283
H7 0.00007 0.00131 0.00031
H8 0.00037 0.00004 -0.00159
H9 0.00034 0.00106 0.00043
H10 0.00001 -0.00146 0.00200
H11 -0.00021 -0.00164 -0.00039
H12 -0.00049 0.00910 -0.00157
H13 0.00114 -0.00068 0.00121
H14 -0.00016 0.00085 0.00110
H15 0.00162 0.00227 0.00154
H16 -0.00076 -0.00024 0.00120
H17 -0.00009 -0.00061 -0.00057
H18 -0.00136 0.00246 0.00119
H19 0.00015 0.00229 0.00056
H20 0.00104 -0.00119 -0.00058
H21 0.00025 -0.00093 0.00140
H22 0.00084 0.00634 -0.00009
H23 -0.00017 0.00086 0.00137
H24 0.00013 0.00024 0.00123
H25 -0.00016 0.00193 0.00028
H26 -0.00026 0.00085 0.00090
H27 -0.00082 -0.00003 0.00128
Mg1 -0.00177 -0.01385 -0.00115
Mg2 0.00446 -0.09320 0.00756
Mg3 -0.00214 -0.01294 0.00028
Mg4 0.00825 0.00773 -0.01144
Mg5 -0.00728 0.00781 -0.01182
Mg6 -0.00047 -0.00028 -0.00161
Mg7 0.00000 0.00015 -0.00150
Mg8 -0.00058 -0.00146 0.00092
Mg9 0.00063 -0.00245 -0.00164
K1 -0.00082 -0.00160 0.00259
Rb1 -0.00019 -0.00022 -0.00061
Rb2 0.00101 0.00201 0.00093
Rb3 -0.00082 0.00281 0.00167
Rb4 -0.00160 0.00570 0.00129
Au1 0.00034 0.00100 0.00127
Au2 -0.00053 0.00100 0.00039
Au3 0.00027 -0.00016 -0.00026
Au4 -0.00034 0.00030 -0.00140

Mg2 moved by 0.00061 -0.01499 0.00000
H1 -0.00701 -0.01797 0.00078
H2 -0.00024 -0.00020 -0.00060
H3 0.01542 -0.02248 -0.00438
H4 0.00692 -0.01638 0.00086
H5 0.00067 -0.00130 -0.00201
H6 -0.01588 -0.02074 -0.00366
H7 -0.00001 -0.00119 0.00013
H8 0.00090 0.00221 0.00158
H9 0.00010 -0.00153 -0.00018
H10 0.00038 0.00197 -0.00173
H11 0.00015 0.00034 -0.00088
H12 0.00072 -0.00952 0.00113
H13 -0.00129 0.00120 -0.00074
H14 -0.00028 0.00182 0.00165
H15 -0.00174 -0.00191 -0.00177
H16 0.00079 0.00108 -0.00074
H17 -0.00022 -0.00029 -0.00099
H18 0.00084 -0.00237 -0.00120
H19 -0.00009 -0.00148 -0.00063
H20 0.00098 -0.00054 -0.00065
H21 -0.00085 0.00015 -0.00148
H22 -0.00070 -0.00502 -0.00016
H23 -0.00033 -0.00018 0.00066
H24 -0.00025 0.00021 -0.00075
H25 -0.00023 -0.00221 0.00017
H26 0.00012 -0.00014 0.00013
H27 0.00056 0.00021 -0.00167
Mg1 0.00187 0.01332 0.00089
Mg2 -0.00463 0.09321 -0.00738
Mg3 0.00232 0.01274 0.00018
Mg4 -0.00805 -0.00820 0.01087
Mg5 0.00703 -0.00777 0.01175
Mg6 0.00042 -0.00085 0.00055
Mg7 0.00085 -0.00026 0.00153
Mg8 -0.00060 0.00041 -0.00065
Mg9 -0.00094 0.00207 0.00178
K1 0.00016 0.00037 -0.00201
Rb1 0.00051 0.00036 0.00020
Rb2 -0.00064 -0.00151 -0.00060
Rb3 0.00059 -0.00119 -0.00115
Rb4 0.00128 -0.00392 -0.00104
Au1 0.00017 -0.00025 0.00099
Au2 -0.00057 -0.00092 -0.00009
Au3 0.00021 0.00019 0.00037
Au4 0.00059 -0.00153 0.00094

Mg2 moved by -0.00683 -0.00431 0.01264
H1 -0.00777 -0.00677 0.00798
H2 -0.00086 -0.00092 -0.00097
H3 -0.01217 0.00301 0.00888
H4 -0.00638 -0.00202 0.00845
H5 0.00050 -0.00307 -0.00363
H6 -0.01656 -0.00991 0.00427
H7 0.00201 -0.00024 0.00096
H8 0.00010 0.00008 -0.00046
H9 0.00294 -0.00062 0.00051
H10 -0.00104 0.00429 0.00036
H11 -0.00022 -0.00021 -0.00044
H12 -0.00494 -0.00455 0.01461
H13 -0.00044 0.00020 0.00030
H14 -0.00028 0.00041 0.00030
H15 -0.00062 -0.00024 0.00103
H16 0.00184 0.00162 -0.00116
H17 0.00001 -0.00064 -0.00085
H18 0.00288 0.00055 -0.00104
H19 -0.00173 -0.00016 0.00156
H20 0.00105 -0.00092 -0.00121
H21 -0.00264 0.00095 -0.00207
H22 -0.00407 -0.00191 0.02187
H23 0.00043 0.00100 0.00015
H24 0.00060 0.00120 -0.00542
H25 0.00287 -0.00066 -0.00099
H26 0.00011 0.00030 -0.00020
H27 0.00184 0.00151 -0.00325
Mg1 -0.01566 0.00301 -0.00433
Mg2 0.07698 0.03449 -0.08105
Mg3 -0.01472 0.00283 -0.00398
Mg4 -0.01240 -0.01583 0.00988
Mg5 0.01239 -0.00842 -0.00034
Mg6 -0.00215 -0.00205 0.00207
Mg7 -0.00080 -0.00120 0.00316
Mg8 0.00792 0.00168 0.00503
Mg9 -0.00844 -0.00076 0.01147
K1 -0.00339 0.00159 0.00547
Rb1 0.00173 0.00022 0.00055
Rb2 0.00011 -0.00032 -0.00019
Rb3 -0.00114 0.00074 0.00001
Rb4 0.00026 0.00025 -0.00031
Au1 0.00129 0.00119 0.00211
Au2 -0.00036 0.00071 0.00044
Au3 0.00056 0.00053 0.00007
Au4 0.00038 -0.00095 0.00038

Mg2 moved by 0.00683 0.00431 -0.01264
H1 0.00731 0.00659 -0.00781
H2 0.00009 0.00021 -0.00070
H3 0.01260 -0.00343 -0.00864
H4 0.00648 0.00258 -0.00805
H5 0.00018 0.00024 -0.00080
H6 0.01649 0.00972 -0.00499
H7 -0.00194 0.00037 -0.00051
H8 0.00118 0.00217 0.00047
H9 -0.00249 0.00015 -0.00025
H10 0.00144 -0.00377 -0.00003
H11 0.00016 -0.00108 -0.00084
H12 0.00513 0.00347 -0.01348
H13 0.00030 0.00033 0.00016
H14 -0.00015 0.00225 0.00246
H15 0.00052 0.00060 -0.00125
H16 -0.00182 -0.00076 0.00162
H17 -0.00032 -0.00027 -0.00071
H18 -0.00334 -0.00043 0.00103
H19 0.00180 0.00097 -0.00163
H20 0.00097 -0.00082 -0.00001
H21 0.00204 -0.00172 0.00199
H22 0.00403 0.00320 -0.02424
H23 -0.00093 -0.00033 0.00188
H24 -0.00072 -0.00074 0.00590
H25 -0.00334 0.00039 0.00146
H26 -0.00024 0.00040 0.00122
H27 -0.00212 -0.00133 0.00287
Mg1 0.01555 -0.00349 0.00393
Mg2 -0.07677 -0.03390 0.08238
Mg3 0.01511 -0.00306 0.00461
Mg4 0.01258 0.01501 -0.01039
Mg5 -0.01274 0.00847 0.00011
Mg6 0.00207 0.00089 -0.00313
Mg7 0.00169 0.00108 -0.00316
Mg8 -0.00912 -0.00276 -0.00479
Mg9 0.00815 0.00037 -0.01162
K1 0.00271 -0.00276 -0.00480
Rb1 -0.00141 -0.00007 -0.00095
Rb2 0.00023 0.00081 0.00051
Rb3 0.00090 0.00087 0.00051
Rb4 -0.00053 0.00146 0.00053
Au1 -0.00078 -0.00044 0.00014
Au2 -0.00074 -0.00064 -0.00014
Au3 -0.00009 -0.00050 0.00005
Au4 -0.00011 -0.00030 -0.00085

Mg3 moved by 0.01500 -0.00001 0.00000
H1 -0.00408 0.00009 0.00005
H2 -0.00055 -0.00051 -0.00088
H3 -0.00463 -0.00027 0.00025
H4 0.01592 0.00559 0.00146
H5 0.00052 -0.00202 -0.00291
H6 0.03086 -0.01335 -0.00355
H7 0.01707 -0.00607 -0.00135
H8 0.00053 0.00199 0.00106
H9 0.03246 0.01411 0.00445
H10 -0.00108 -0.00112 0.00158
H11 -0.00005 0.00021 -0.00120
H12 -0.00285 -0.00108 0.00206
H13 0.00262 0.00029 0.00027
H14 -0.00029 0.00058 0.00054
H15 0.01072 0.00000 0.00013
H16 -0.00130 0.00178 -0.00116
H17 -0.00016 -0.00132 -0.00023
H18 -0.00275 0.00083 -0.00233
H19 -0.00311 0.00056 0.00284
H20 0.00117 -0.00112 -0.00053
H21 0.00014 -0.00019 0.00094
H22 -0.00288 0.00036 -0.00279
H23 -0.00016 0.00047 0.00034
H24 0.00028 0.00028 -0.00090
H25 0.00957 -0.00066 -0.00002
H26 0.00010 0.00040 0.00110
H27 -0.00068 0.00014 -0.00015
Mg1 0.03517 0.00104 0.00050
Mg2 0.03250 -0.00102 0.00059
Mg3 -0.16637 -0.00021 -0.00163
Mg4 0.00463 -0.00005 -0.00038
Mg5 -0.00048 0.00714 -0.01178
Mg6 -0.00046 -0.00746 0.01069
Mg7 -0.00081 -0.00079 -0.00410
Mg8 0.00209 -0.00075 0.00001
Mg9 -0.00128 0.00036 0.00503
K1 0.00012 -0.00066 0.00021
Rb1 0.00025 0.00009 -0.00045
Rb2 -0.00203 -0.00006 0.00012
Rb3 -0.00293 0.00051 0.00013
Rb4 0.00172 0.00111 0.00009
Au1 0.00042 0.00133 0.00160
Au2 -0.00065 -0.00014 0.00062
Au3 0.00030 0.00201 -0.00236
Au4 0.00042 -0.00243 0.00202

Mg3 moved by -0.01500 0.00001 0.00000
H1 0.00392 0.00002 0.00016
H2 -0.00021 -0.00020 -0.00079
H3 0.00512 -0.00030 0.00006
H4 -0.01664 -0.00593 -0.00111
H5 0.00015 -0.00082 -0.00153
H6 -0.03296 0.01423 0.00275
H7 -0.01600 0.00535 0.00180
H8 0.00075 0.00027 -0.00105
H9 -0.03051 -0.01324 -0.00391
H10 0.00147 0.00163 -0.00124
H11 0.00000 -0.00150 -0.00008
H12 0.00311 0.00071 -0.00256
H13 -0.00276 0.00023 0.00018
H14 -0.00014 0.00208 0.00222
H15 -0.01084 0.00044 -0.00059
H16 0.00132 -0.00092 0.00161
H17 -0.00015 0.00042 -0.00134
H18 0.00221 -0.00071 0.00230
H19 0.00314 0.00025 -0.00285
H20 0.00085 -0.00062 -0.00070
H21 -0.00074 -0.00058 -0.00100
H22 0.00305 0.00098 0.00229
H23 -0.00034 0.00020 0.00168
H24 -0.00041 0.00017 0.00141
H25 -0.00998 0.00039 0.00075
H26 -0.00023 0.00030 -0.00008
H27 0.00041 0.00005 -0.00026
Mg1 -0.03414 -0.00154 -0.00072
Mg2 -0.03376 0.00074 0.00082
Mg3 0.16669 -0.00104 0.00153
Mg4 -0.00423 -0.00040 -0.00037
Mg5 0.00005 -0.00714 0.01157
Mg6 0.00039 0.00623 -0.01171
Mg7 0.00163 0.00068 0.00408
Mg8 -0.00329 -0.00035 0.00020
Mg9 0.00101 -0.00072 -0.00499
K1 -0.00077 -0.00054 0.00039
Rb1 0.00008 0.00006 0.00005
Rb2 0.00238 0.00054 0.00019
Rb3 0.00268 0.00114 0.00040
Rb4 -0.00199 0.00061 0.00012
Au1 0.00008 -0.00058 0.00065
Au2 -0.00044 0.00021 -0.00031
Au3 0.00018 -0.00198 0.00248
Au4 -0.00015 0.00122 -0.00249

Mg3 moved by -0.00061 0.01499 0.00000
H1 0.00015 0.00144 0.00013
H2 -0.00035 -0.00050 -0.00087
H3 0.00042 0.00137 0.00001
H4 0.00626 0.01801 -0.00015
H5 0.00027 -0.00196 -0.00266
H6 -0.02038 0.02412 0.00359
H7 -0.00764 0.01771 0.00009
H8 0.00082 0.00025 -0.00083
H9 0.01797 0.02324 0.00515
H10 -0.00075 -0.00033 0.00112
H11 0.00006 -0.00146 -0.00024
H12 -0.00140 0.00182 0.00118
H13 -0.00011 -0.00176 0.00199
H14 -0.00035 0.00064 0.00081
H15 -0.00038 0.00979 -0.00148
H16 0.00098 -0.00044 0.00118
H17 -0.00016 -0.00112 -0.00031
H18 0.00148 0.00191 0.00151
H19 -0.00032 0.00214 0.00051
H20 0.00109 -0.00090 -0.00061
H21 -0.00098 -0.00077 0.00151
H22 0.00062 0.00252 0.00046
H23 -0.00009 0.00071 0.00148
H24 0.00035 -0.00010 0.00171
H25 -0.00116 0.00608 0.00214
H26 -0.00017 0.00101 0.00100
H27 0.00002 0.00036 0.00059
Mg1 -0.00207 -0.01325 -0.00053
Mg2 -0.00003 -0.01290 0.00058
Mg3 0.00727 -0.11118 -0.00062
Mg4 0.00018 0.00026 -0.00136
Mg5 0.00633 0.00729 -0.01076
Mg6 -0.00625 0.00701 -0.01117
Mg7 0.00045 -0.00153 -0.00127
Mg8 -0.00041 -0.00012 -0.00081
Mg9 -0.00027 -0.00201 -0.00202
K1 -0.00037 -0.00114 0.00020
Rb1 0.00025 -0.00071 0.00053
Rb2 -0.00025 0.00921 0.00407
Rb3 -0.00084 0.00959 0.00536
Rb4 -0.00003 0.00273 0.00075
Au1 0.00001 0.00113 0.00136
Au2 -0.00037 0.00049 0.00017
Au3 0.00023 0.00093 -0.00166
Au4 -0.00009 0.00045 -0.00184

Mg3 moved by 0.00061 -0.01499 0.00000
H1 -0.00032 -0.00134 0.00007
H2 -0.00041 -0.00021 -0.00081
H3 0.00008 -0.00193 0.00031
H4 -0.00683 -0.01815 0.00054
H5 0.00040 -0.00089 -0.00178
H6 0.01857 -0.02394 -0.00440
H7 0.00864 -0.01831 0.00039
H8 0.00047 0.00201 0.00083
H9 -0.01644 -0.02318 -0.00469
H10 0.00116 0.00081 -0.00078
H11 -0.00011 0.00018 -0.00103
H12 0.00162 -0.00223 -0.00166
H13 -0.00003 0.00230 -0.00159
H14 -0.00009 0.00203 0.00194
H15 0.00027 -0.00944 0.00129
H16 -0.00097 0.00128 -0.00072
H17 -0.00016 0.00023 -0.00125
H18 -0.00199 -0.00182 -0.00152
H19 0.00041 -0.00133 -0.00058
H20 0.00093 -0.00084 -0.00062
H21 0.00038 0.00000 -0.00159
H22 -0.00048 -0.00118 -0.00100
H23 -0.00041 -0.00003 0.00054
H24 -0.00048 0.00054 -0.00122
H25 0.00075 -0.00633 -0.00146
H26 0.00004 -0.00030 0.00003
H27 -0.00029 -0.00017 -0.00100
Mg1 0.00190 0.01273 0.00027
Mg2 -0.00010 0.01260 0.00083
Mg3 -0.00687 0.11124 0.00007
Mg4 0.00023 -0.00066 0.00061
Mg5 -0.00696 -0.00722 0.01066
Mg6 0.00639 -0.00820 0.01026
Mg7 0.00037 0.00140 0.00133
Mg8 -0.00079 -0.00095 0.00107
Mg9 0.00000 0.00163 0.00215
K1 -0.00029 -0.00008 0.00038
Rb1 0.00008 0.00085 -0.00092
Rb2 0.00059 -0.00854 -0.00365
Rb3 0.00061 -0.00813 -0.00496
Rb4 -0.00024 -0.00101 -0.00052
Au1 0.00050 -0.00037 0.00090
Au2 -0.00073 -0.00042 0.00014
Au3 0.00023 -0.00091 0.00178
Au4 0.00037 -0.00168 0.00137

Mg3 moved by -0.00683 -0.00431 0.01264
H1 0.00163 -0.00040 0.00084
H2 -0.00024 -0.00043 -0.00114
H3 0.00235 -0.00092 0.00052
H4 -0.00801 -0.00735 0.00751
H5 -0.00037 -0.00242 -0.00285
H6 -0.01081 0.00089 0.00700
H7 -0.00682 -0.00226 0.00881
H8 0.00100 -0.00002 -0.00051
H9 -0.01648 -0.01048 0.00407
H10 0.00178 0.00140 -0.00111
H11 0.00013 -0.00108 0.00001
H12 0.00347 0.00023 -0.00126
H13 -0.00126 0.00406 0.00078
H14 -0.00014 0.00113 0.00118
H15 -0.00537 -0.00385 0.01448
H16 -0.00033 0.00040 0.00034
H17 -0.00030 -0.00021 -0.00052
H18 -0.00132 -0.00024 0.00118
H19 0.00319 -0.00006 -0.00140
H20 0.00178 -0.00146 -0.00144
H21 0.00130 0.00126 -0.00329
H22 -0.00007 0.00030 0.00080
H23 -0.00076 0.00071 0.00100
H24 -0.00147 0.00164 -0.00143
H25 -0.00443 -0.00064 0.01842
H26 0.00040 0.00101 -0.00021
H27 0.00011 0.00141 -0.00536
Mg1 -0.01579 0.00287 -0.00475
Mg2 -0.01527 0.00400 -0.00336
Mg3 0.07459 0.03211 -0.06887
Mg4 -0.00184 -0.00153 0.00206
Mg5 -0.01216 -0.01527 0.01035
Mg6 0.01160 -0.00889 -0.00145
Mg7 -0.00766 -0.00049 0.01003
Mg8 -0.00183 -0.00122 0.00219
Mg9 0.00931 -0.00099 0.00612
K1 -0.00050 -0.00047 0.00086
Rb1 -0.00014 0.00132 0.00270
Rb2 0.00124 0.00116 -0.00111
Rb3 0.00109 0.00303 -0.00112
Rb4 -0.00106 0.00029 0.00005
Au1 -0.00053 0.00016 0.00183
Au2 -0.00024 0.00068 -0.00060
Au3 0.00074 -0.00020 0.00034
Au4 -0.00052 0.00084 -0.00166

Mg3 moved by 0.00683 0.00431 -0.01264
H1 -0.00179 0.00051 -0.00064
H2 -0.00052 -0.00028 -0.00053
H3 -0.00185 0.00036 -0.00021
H4 0.00792 0.00749 -0.00718
H5 0.00105 -0.00042 -0.00159
H6 0.01048 -0.00144 -0.00806
H7 0.00672 0.00248 -0.00832
H8 0.00029 0.00228 0.00052
H9 0.01721 0.01024 -0.00353
H10 -0.00138 -0.00089 0.00146
H11 -0.00019 -0.00021 -0.00129
H12 -0.00318 -0.00060 0.00077
H13 0.00111 -0.00352 -0.00032
H14 -0.00030 0.00154 0.00157
H15 0.00525 0.00355 -0.01315
H16 0.00035 0.00044 0.00012
H17 -0.00001 -0.00068 -0.00105
H18 0.00082 0.00034 -0.00118
H19 -0.00319 0.00088 0.00137
H20 0.00024 -0.00028 0.00022
H21 -0.00190 -0.00203 0.00322
H22 0.00019 0.00104 -0.00134
H23 0.00026 -0.00004 0.00102
H24 0.00134 -0.00118 0.00193
H25 0.00399 0.00021 -0.01966
H26 -0.00053 -0.00031 0.00124
H27 -0.00038 -0.00121 0.00495
Mg1 0.01586 -0.00343 0.00468
Mg2 0.01492 -0.00428 0.00461
Mg3 -0.07406 -0.03095 0.06910
Mg4 0.00221 0.00109 -0.00281
Mg5 0.01151 0.01497 -0.01037
Mg6 -0.01158 0.00770 0.00040
Mg7 0.00851 0.00034 -0.01019
Mg8 0.00066 0.00012 -0.00196
Mg9 -0.00961 0.00061 -0.00605
K1 -0.00017 -0.00074 -0.00027
Rb1 0.00048 -0.00117 -0.00308
Rb2 -0.00089 -0.00068 0.00142
Rb3 -0.00135 -0.00139 0.00165
Rb4 0.00079 0.00142 0.00017
Au1 0.00104 0.00060 0.00043
Au2 -0.00086 -0.00061 0.00091
Au3 -0.00027 0.00020 -0.00021
Au4 0.00080 -0.00208 0.00121

Mg4 moved by 0.01500 -0.00001 0.00000
H1 0.01102 -0.00026 0.00038
H2 -0.00061 -0.00052 -0.00080
H3 0.00298 -0.00025 0.00019
H4 -0.00321 -0.00104 0.00247
H5 0.00036 -0.00135 -0.00167
H6 -0.00140 -0.00169 0.00087
H7 -0.00299 0.00126 -0.00210
H8 0.00060 0.00069 -0.00029
H9 -0.00097 0.00101 -0.00107
H10 0.03577 -0.01677 -0.00240
H11 -0.00025 -0.00009 0.00014
H12 0.01228 0.00185 0.00115
H13 -0.00559 0.00026 0.00038
H14 -0.00023 0.00132 0.00172
H15 -0.00438 0.00024 -0.00030
H16 0.02992 0.01306 0.00285
H17 -0.00035 -0.00103 -0.00151
H18 0.01335 -0.00284 -0.00189
H19 0.00059 0.00037 -0.00109
H20 0.00114 -0.00087 -0.00158
H21 -0.00330 -0.00003 -0.00267
H22 0.00050 0.00074 0.00075
H23 -0.00009 0.00066 0.00182
H24 -0.00278 -0.00029 0.00270
H25 -0.00084 -0.00020 0.00028
H26 0.00009 0.00000 -0.00018
H27 0.00960 0.00030 -0.00086
Mg1 -0.00036 -0.00798 0.01145
Mg2 -0.00015 0.00805 -0.01136
Mg3 0.00458 0.00007 0.00027
Mg4 -0.16404 0.00498 0.00036
Mg5 0.03364 -0.00013 0.00081
Mg6 0.03524 -0.00005 -0.00144
Mg7 -0.00105 0.00008 0.00502
Mg8 0.00220 -0.00062 0.00012
Mg9 -0.00127 -0.00012 -0.00401
K1 -0.00339 -0.00074 0.00047
Rb1 0.00168 0.00024 0.00001
Rb2 0.00211 0.00060 0.00012
Rb3 0.00105 0.00061 0.00055
Rb4 -0.00263 0.00027 -0.00002
Au1 0.00042 0.00046 0.00042
Au2 -0.00015 0.00041 0.00013
Au3 0.00064 0.00052 0.00071
Au4 0.00027 -0.00117 -0.00093

Mg4 moved by -0.01500 0.00001 0.00000
H1 -0.01118 0.00025 0.00008
H2 -0.00015 -0.00019 -0.00088
H3 -0.00248 -0.00030 0.00013
H4 0.00340 0.00148 -0.00210
H5 0.00031 -0.00149 -0.00277
H6 0.00092 0.00118 -0.00182
H7 0.00309 -0.00116 0.00256
H8 0.00068 0.00158 0.00030
H9 0.00141 -0.00149 0.00133
H10 -0.03352 0.01578 0.00254
H11 0.00020 -0.00120 -0.00142
H12 -0.01125 -0.00163 -0.00159
H13 0.00545 0.00028 0.00008
H14 -0.00021 0.00134 0.00104
H15 0.00425 0.00012 0.00004
H16 -0.03146 -0.01352 -0.00264
H17 0.00003 0.00013 -0.00005
H18 -0.01475 0.00366 0.00195
H19 -0.00051 0.00045 0.00103
H20 0.00089 -0.00087 0.00035
H21 0.00267 -0.00073 0.00257
H22 -0.00035 0.00061 -0.00130
H23 -0.00041 0.00000 0.00019
H24 0.00268 0.00076 -0.00223
H25 0.00044 -0.00008 0.00020
H26 -0.00023 0.00070 0.00120
H27 -0.00986 -0.00009 0.00018
Mg1 0.00035 0.00756 -0.01177
Mg2 -0.00013 -0.00825 0.01270
Mg3 -0.00428 -0.00025 0.00018
Mg4 0.16434 -0.00399 -0.00080
Mg5 -0.03310 0.00018 -0.00104
Mg6 -0.03637 -0.00113 0.00040
Mg7 0.00189 -0.00022 -0.00494
Mg8 -0.00341 -0.00049 0.00015
Mg9 0.00100 -0.00025 0.00416
K1 0.00273 -0.00050 0.00011
Rb1 -0.00135 -0.00009 -0.00041
Rb2 -0.00176 -0.00008 0.00020
Rb3 -0.00130 0.00099 -0.00004
Rb4 0.00236 0.00150 0.00025
Au1 0.00009 0.00030 0.00183
Au2 -0.00095 -0.00033 0.00017
Au3 -0.00016 -0.00048 -0.00060
Au4 -0.00001 -0.00004 0.00046

Mg4 moved by -0.00061 0.01499 0.00000
H1 -0.00053 0.01054 -0.00433
H2 -0.00023 -0.00054 -0.00104
H3 0.00021 -0.00244 0.00180
H4 -0.00138 0.00244 0.00149
H5 0.00018 -0.00129 -0.00207
H6 -0.00115 -0.00077 0.00061
H7 0.00176 0.00210 0.00158
H8 0.00053 0.00027 0.00000
H9 0.00115 -0.00086 0.00111
H10 -0.01941 0.02474 0.00356
H11 0.00023 -0.00136 -0.00122
H12 0.00303 0.01506 0.00001
H13 0.00010 0.00202 0.00033
H14 -0.00017 0.00065 0.00144
H15 0.00035 0.00146 0.00021
H16 0.01483 0.02351 0.00375
H17 -0.00045 -0.00116 -0.00138
H18 -0.00640 0.01715 0.00053
H19 0.00076 0.00029 0.00183
H20 0.00119 -0.00124 -0.00027
H21 -0.00006 0.00146 0.00062
H22 -0.00070 0.00037 0.00163
H23 -0.00030 0.00013 0.00049
H24 -0.00076 0.00185 0.00148
H25 -0.00025 0.00000 0.00177
H26 -0.00004 0.00013 0.00003
H27 -0.00042 0.00595 -0.00115
Mg1 -0.00739 0.00836 -0.01149
Mg2 0.00736 0.00780 -0.01037
Mg3 0.00015 0.00034 -0.00107
Mg4 0.01120 -0.11298 0.00736
Mg5 -0.00032 -0.01307 -0.00075
Mg6 -0.00197 -0.01408 -0.00154
Mg7 -0.00117 -0.00137 -0.00375
Mg8 -0.00067 -0.00105 -0.00256
Mg9 0.00141 -0.00125 -0.00277
K1 -0.00040 0.00749 0.00571
Rb1 0.00035 0.00103 0.00103
Rb2 0.00035 0.00212 0.00035
Rb3 0.00009 0.00040 0.00103
Rb4 -0.00099 0.01340 0.00333
Au1 0.00027 0.00018 0.00117
Au2 -0.00075 0.00112 0.00133
Au3 0.00018 0.00086 0.00024
Au4 0.00020 0.00022 -0.00006

Mg4 moved by 0.00061 -0.01499 0.00000
H1 0.00035 -0.01040 0.00437
H2 -0.00054 -0.00017 -0.00063
H3 0.00028 0.00188 -0.00143
H4 0.00162 -0.00196 -0.00114
H5 0.00049 -0.00156 -0.00237
H6 0.00066 0.00028 -0.00156
H7 -0.00171 -0.00196 -0.00115
H8 0.00074 0.00199 0.00000
H9 -0.00070 0.00041 -0.00085
H10 0.02110 -0.02481 -0.00337
H11 -0.00029 0.00007 -0.00005
H12 -0.00215 -0.01488 -0.00048
H13 -0.00024 -0.00149 0.00013
H14 -0.00026 0.00201 0.00131
H15 -0.00047 -0.00109 -0.00045
H16 -0.01582 -0.02315 -0.00345
H17 0.00015 0.00026 -0.00018
H18 0.00502 -0.01632 -0.00049
H19 -0.00068 0.00053 -0.00188
H20 0.00082 -0.00049 -0.00096
H21 -0.00053 -0.00223 -0.00068
H22 0.00084 0.00097 -0.00215
H23 -0.00019 0.00055 0.00153
H24 0.00063 -0.00140 -0.00097
H25 -0.00016 -0.00028 -0.00130
H26 -0.00010 0.00058 0.00099
H27 0.00015 -0.00572 0.00053
Mg1 0.00715 -0.00882 0.01103
Mg2 -0.00742 -0.00807 0.01159
Mg3 0.00015 -0.00058 0.00152
Mg4 -0.01088 0.11215 -0.00716
Mg5 -0.00025 0.01314 0.00048
Mg6 0.00205 0.01291 0.00046
Mg7 0.00200 0.00127 0.00375
Mg8 -0.00053 -0.00002 0.00280
Mg9 -0.00169 0.00089 0.00285
K1 -0.00025 -0.00856 -0.00499
Rb1 -0.00003 -0.00089 -0.00143
Rb2 -0.00001 -0.00161 -0.00002
Rb3 -0.00034 0.00122 -0.00051
Rb4 0.00074 -0.01193 -0.00320
Au1 0.00025 0.00059 0.00108
Au2 -0.00034 -0.00105 -0.00104
Au3 0.00030 -0.00083 -0.00013
Au4 0.00007 -0.00142 -0.00042

Mg4 moved by -0.00683 -0.00431 0.01264
H1 -0.00540 -0.00679 0.01902
H2 -0.00069 0.00021 -0.00090
H3 -0.00101 0.00365 0.00105
H4 0.00360 0.00086 -0.00077
H5 0.00071 -0.00091 -0.00280
H6 0.00118 0.00095 -0.00165
H7 -0.00068 -0.00036 0.00146
H8 0.00044 0.00156 0.00061
H9 -0.00007 -0.00026 0.00024
H10 -0.01201 0.00310 0.00755
H11 0.00007 -0.00124 -0.00175
H12 -0.00459 -0.00431 0.00735
H13 0.00250 -0.00029 0.00046
H14 -0.00037 0.00138 0.00149
H15 0.00179 -0.00005 0.00055
H16 -0.01641 -0.00999 0.00538
H17 -0.00018 -0.00069 -0.00132
H18 -0.00696 -0.00249 0.00896
H19 -0.00217 0.00160 -0.00227
H20 -0.00027 0.00018 -0.00011
H21 -0.00014 -0.00080 0.00098
H22 0.00196 0.00218 -0.00368
H23 0.00024 -0.00089 -0.00040
H24 0.00300 0.00044 -0.00125
H25 -0.00012 0.00083 -0.00515
H26 -0.00053 -0.00074 -0.00051
H27 -0.00458 -0.00281 0.02124
Mg1 0.01185 -0.00846 -0.00146
Mg2 -0.01212 -0.01585 0.01077
Mg3 -0.00190 -0.00113 0.00273
Mg4 0.07417 0.03573 -0.07692
Mg5 -0.01486 0.00329 -0.00426
Mg6 -0.01740 0.00247 -0.00454
Mg7 0.01030 -0.00126 0.00608
Mg8 -0.00177 -0.00116 0.00480
Mg9 -0.00846 -0.00128 0.01010
K1 0.00112 0.00208 -0.00097
Rb1 -0.00064 -0.00022 -0.00050
Rb2 -0.00080 -0.00028 0.00018
Rb3 -0.00047 0.00111 0.00043
Rb4 0.00113 0.00064 -0.00212
Au1 0.00054 0.00089 0.00103
Au2 -0.00034 -0.00054 -0.00131
Au3 -0.00025 -0.00001 0.00104
Au4 0.00059 -0.00032 0.00115

Mg4 moved by 0.00683 0.00431 -0.01264
H1 0.00519 0.00783 -0.02069
H2 -0.00007 -0.00091 -0.00077
H3 0.00151 -0.00422 -0.00073
H4 -0.00344 -0.00042 0.00113
H5 -0.00003 -0.00193 -0.00164
H6 -0.00166 -0.00146 0.00070
H7 0.00072 0.00050 -0.00104
H8 0.00083 0.00070 -0.00060
H9 0.00051 -0.00021 0.00001
H10 0.01228 -0.00259 -0.00707
H11 -0.00013 -0.00006 0.00047
H12 0.00502 0.00412 -0.00786
H13 -0.00264 0.00082 0.00001
H14 -0.00007 0.00128 0.00127
H15 -0.00192 0.00042 -0.00080
H16 0.01614 0.01061 -0.00517
H17 -0.00013 -0.00022 -0.00025
H18 0.00654 0.00254 -0.00902
H19 0.00225 -0.00078 0.00221
H20 0.00228 -0.00191 -0.00111
H21 -0.00044 0.00003 -0.00105
H22 -0.00181 -0.00083 0.00313
H23 -0.00073 0.00155 0.00241
H24 -0.00307 0.00002 0.00173
H25 -0.00029 -0.00111 0.00562
H26 0.00039 0.00143 0.00151
H27 0.00429 0.00282 -0.01968
Mg1 -0.01194 0.00796 0.00117
Mg2 0.01205 0.01596 -0.00961
Mg3 0.00224 0.00094 -0.00228
Mg4 -0.07365 -0.03732 0.07639
Mg5 0.01450 -0.00323 0.00415
Mg6 0.01720 -0.00358 0.00329
Mg7 -0.00943 0.00114 -0.00601
Mg8 0.00054 0.00008 -0.00453
Mg9 0.00817 0.00091 -0.00982
K1 -0.00177 -0.00330 0.00154
Rb1 0.00096 0.00036 0.00010
Rb2 0.00115 0.00080 0.00014
Rb3 0.00023 0.00050 0.00009
Rb4 -0.00140 0.00111 0.00234
Au1 -0.00003 -0.00011 0.00122
Au2 -0.00075 0.00060 0.00160
Au3 0.00073 0.00005 -0.00091
Au4 -0.00033 -0.00088 -0.00162

Mg5 moved by 0.01500 -0.00001 0.00000
H1 -0.00313 0.00118 -0.00227
H2 -0.00014 -0.00003 -0.00158
H3 -0.00138 0.00092 -0.00130
H4 0.01142 0.00004 0.00030
H5 0.00031 -0.00146 -0.00233
H6 0.00199 -0.00010 -0.00027
H7 -0.00290 -0.00110 0.00253
H8 0.00113 0.00152 0.00057
H9 -0.00146 -0.00158 0.00177
H10 0.03268 0.01525 0.00362
H11 0.00036 -0.00077 -0.00079
H12 0.01364 -0.00322 -0.00121
H13 0.02989 -0.01330 -0.00404
H14 -0.00047 0.00124 0.00134
H15 0.01347 0.00241 0.00116
H16 -0.00534 0.00037 0.00018
H17 -0.00038 -0.00024 -0.00042
H18 -0.00452 0.00010 0.00011
H19 -0.00073 0.00053 -0.00013
H20 0.00124 -0.00138 0.00028
H21 0.00906 -0.00050 0.00234
H22 0.00042 0.00086 -0.00164
H23 -0.00062 0.00023 0.00090
H24 -0.00228 0.00063 -0.00292
H25 0.00024 -0.00030 0.00143
H26 0.00025 0.00042 0.00098
H27 -0.00348 -0.00041 0.00270
Mg1 0.00485 -0.00005 -0.00015
Mg2 -0.00084 -0.00730 0.01275
Mg3 -0.00012 0.00658 -0.01171
Mg4 0.03308 0.00108 0.00064
Mg5 -0.16087 -0.00107 0.00197
Mg6 0.03452 -0.00147 -0.00102
Mg7 -0.00090 0.00033 -0.00642
Mg8 -0.00195 -0.00132 0.00452
Mg9 0.00315 0.00013 -0.00012
K1 0.00099 -0.00166 -0.00099
Rb1 -0.00074 0.00117 0.00111
Rb2 -0.00045 -0.00001 -0.00023
Rb3 0.00001 0.00030 -0.00243
Rb4 0.00050 0.00178 0.00037
Au1 -0.00014 0.00047 0.00125
Au2 -0.00060 0.00032 -0.00020
Au3 0.00008 -0.00014 -0.00045
Au4 0.00016 -0.00041 -0.00017

Mg5 moved by -0.01500 0.00001 0.00000
H1 0.00300 -0.00109 0.00247
H2 -0.00062 -0.00068 -0.00009
H3 0.00187 -0.00149 0.00161
H4 -0.01119 0.00034 0.00031
H5 0.00036 -0.00137 -0.00212
H6 -0.00248 -0.00039 -0.00068
H7 0.00292 0.00121 -0.00208
H8 0.00014 0.00075 -0.00056
H9 0.00190 0.00110 -0.00151
H10 -0.03389 -0.01616 -0.00359
H11 -0.00041 -0.00053 -0.00049
H12 -0.01432 0.00354 0.00073
H13 -0.02855 0.01259 0.00408
H14 0.00004 0.00143 0.00141
H15 -0.01273 -0.00137 -0.00137
H16 0.00536 0.00049 0.00028
H17 0.00007 -0.00066 -0.00115
H18 0.00401 0.00000 -0.00013
H19 0.00080 0.00028 0.00010
H20 0.00077 -0.00035 -0.00150
H21 -0.00969 -0.00026 -0.00270
H22 -0.00028 0.00048 0.00109
H23 0.00012 0.00043 0.00112
H24 0.00211 -0.00016 0.00337
H25 -0.00064 0.00003 -0.00099
H26 -0.00039 0.00028 0.00004
H27 0.00327 0.00060 -0.00313
Mg1 -0.00488 -0.00045 -0.00012
Mg2 0.00060 0.00709 -0.01140
Mg3 0.00040 -0.00670 0.01210
Mg4 -0.03366 -0.00157 -0.00145
Mg5 0.16065 0.00243 -0.00130
Mg6 -0.03357 0.00027 -0.00010
Mg7 0.00179 -0.00046 0.00651
Mg8 0.00071 0.00022 -0.00425
Mg9 -0.00344 -0.00050 0.00027
K1 -0.00164 0.00046 0.00159
Rb1 0.00106 -0.00102 -0.00150
Rb2 0.00079 0.00052 0.00056
Rb3 -0.00026 0.00129 0.00294
Rb4 -0.00077 -0.00006 -0.00015
Au1 0.00065 0.00029 0.00100
Au2 -0.00050 -0.00024 0.00050
Au3 0.00040 0.00018 0.00057
Au4 0.00010 -0.00079 -0.00030

Mg5 moved by -0.00061 0.01499 0.00000
H1 0.00144 0.00211 0.00167
H2 -0.00032 -0.00052 -0.00054
H3 0.00141 -0.00109 0.00125
H4 -0.00054 0.00990 -0.00281
H5 0.00035 -0.00116 -0.00199
H6 -0.00033 -0.00176 0.00136
H7 -0.00116 0.00239 0.00137
H8 0.00069 0.00009 -0.00021
H9 -0.00063 -0.00075 0.00124
H10 0.01837 0.02428 0.00411
H11 0.00012 -0.00179 -0.00163
H12 -0.00600 0.01657 -0.00050
H13 -0.01646 0.02291 0.00497
H14 -0.00016 0.00110 0.00151
H15 0.00370 0.01550 -0.00028
H16 0.00028 0.00185 0.00053
H17 -0.00016 -0.00095 -0.00118
H18 -0.00030 0.00141 0.00033
H19 0.00010 0.00085 0.00186
H20 0.00096 -0.00097 -0.00034
H21 -0.00079 0.00546 0.00055
H22 0.00063 0.00054 0.00146
H23 -0.00006 -0.00016 0.00060
H24 0.00082 0.00204 0.00170
H25 -0.00096 -0.00014 0.00190
H26 -0.00028 0.00024 0.00017
H27 -0.00047 0.00194 0.00052
Mg1 -0.00025 0.00006 -0.00154
Mg2 -0.00727 0.00767 -0.01115
Mg3 0.00739 0.00719 -0.01087
Mg4 -0.00124 -0.01338 -0.00112
Mg5 0.00449 -0.09761 0.00692
Mg6 -0.00158 -0.01413 -0.00173
Mg7 0.00174 -0.00199 -0.00362
Mg8 -0.00167 -0.00155 -0.00445
Mg9 -0.00046 0.00015 -0.00184
K1 -0.00129 0.00098 0.00159
Rb1 0.00148 0.00294 0.00315
Rb2 -0.00131 0.00476 0.00073
Rb3 -0.00076 0.00010 0.00275
Rb4 0.00094 0.00314 0.00067
Au1 0.00018 0.00008 0.00114
Au2 -0.00077 0.00086 0.00158
Au3 0.00046 0.00053 0.00014
Au4 -0.00029 0.00031 0.00005

Mg5 moved by 0.00061 -0.01499 0.00000
H1 -0.00161 -0.00199 -0.00148
H2 -0.00044 -0.00019 -0.00113
H3 -0.00091 0.00054 -0.00094
H4 0.00077 -0.00942 0.00309
H5 0.00032 -0.00168 -0.00246
H6 -0.00015 0.00127 -0.00226
H7 0.00122 -0.00225 -0.00094
H8 0.00059 0.00215 0.00021
H9 0.00107 0.00029 -0.00099
H10 -0.01905 -0.02426 -0.00397
H11 -0.00017 0.00051 0.00038
H12 0.00539 -0.01629 -0.00001
H13 0.01748 -0.02297 -0.00483
H14 -0.00027 0.00156 0.00125
H15 -0.00318 -0.01458 0.00004
H16 -0.00026 -0.00100 -0.00007
H17 -0.00015 0.00005 -0.00038
H18 -0.00021 -0.00131 -0.00035
H19 -0.00003 -0.00005 -0.00191
H20 0.00107 -0.00077 -0.00089
H21 0.00020 -0.00620 -0.00090
H22 -0.00048 0.00081 -0.00199
H23 -0.00044 0.00084 0.00144
H24 -0.00093 -0.00159 -0.00119
H25 0.00055 -0.00013 -0.00145
H26 0.00015 0.00047 0.00085
H27 0.00020 -0.00176 -0.00090
Mg1 0.00023 -0.00061 0.00127
Mg2 0.00683 -0.00793 0.01237
Mg3 -0.00691 -0.00736 0.01116
Mg4 0.00178 0.01294 0.00036
Mg5 -0.00487 0.09733 -0.00595
Mg6 0.00140 0.01297 0.00066
Mg7 -0.00088 0.00192 0.00361
Mg8 0.00048 0.00053 0.00471
Mg9 0.00017 -0.00053 0.00194
K1 0.00061 -0.00219 -0.00100
Rb1 -0.00112 -0.00277 -0.00350
Rb2 0.00171 -0.00432 -0.00041
Rb3 0.00052 0.00152 -0.00223
Rb4 -0.00125 -0.00143 -0.00046
Au1 0.00033 0.00068 0.00112
Au2 -0.00032 -0.00077 -0.00131
Au3 0.00002 -0.00049 -0.00002
Au4 0.00056 -0.00153 -0.00054

Mg5 moved by -0.00683 -0.00431 0.01264
H1 -0.00063 -0.00038 0.00099
H2 -0.00107 -0.00070 -0.00128
H3 0.00020 -0.00035 0.00044
H4 -0.00498 -0.00472 0.01696
H5 0.00011 -0.00153 -0.00286
H6 -0.00122 0.00403 -0.00054
H7 0.00317 0.00062 -0.00081
H8 0.00034 0.00179 0.00164
H9 0.00185 0.00095 -0.00131
H10 -0.01735 -0.01102 0.00411
H11 -0.00019 -0.00070 -0.00094
H12 -0.00631 -0.00246 0.00819
H13 -0.01319 0.00363 0.00877
H14 -0.00014 0.00112 0.00127
H15 -0.00541 -0.00422 0.00744
H16 0.00257 0.00006 0.00075
H17 -0.00030 -0.00085 -0.00148
H18 0.00182 -0.00030 0.00044
H19 0.00079 0.00124 -0.00509
H20 0.00159 -0.00105 -0.00191
H21 -0.00418 -0.00029 0.02378
H22 -0.00201 0.00128 -0.00211
H23 0.00005 0.00025 0.00052
H24 -0.00208 0.00005 0.00169
H25 0.00174 0.00096 -0.00317
H26 0.00038 -0.00069 -0.00088
H27 0.00313 -0.00001 -0.00160
Mg1 -0.00221 -0.00139 0.00250
Mg2 0.01227 -0.00856 0.00040
Mg3 -0.01154 -0.01455 0.01066
Mg4 -0.01419 0.00248 -0.00469
Mg5 0.07456 0.03395 -0.08391
Mg6 -0.01515 0.00303 -0.00471
Mg7 -0.00780 -0.00206 0.01276
Mg8 0.00697 -0.00450 0.00585
Mg9 -0.00120 -0.00105 0.00353
K1 -0.00143 -0.00042 0.00038
Rb1 0.00189 0.00136 -0.00054
Rb2 0.00067 -0.00052 -0.00041
Rb3 -0.00313 0.00306 0.00458
Rb4 -0.00033 0.00025 -0.00041
Au1 0.00049 0.00105 0.00110
Au2 0.00015 0.00209 -0.00149
Au3 0.00128 0.00021 0.00094
Au4 0.00001 -0.00117 0.00045

Mg5 moved by 0.00683 0.00431 -0.01264
H1 0.00045 0.00050 -0.00081
H2 0.00031 -0.00002 -0.00039
H3 0.00029 -0.00020 -0.00014
H4 0.00524 0.00598 -0.01841
H5 0.00057 -0.00131 -0.00158
H6 0.00074 -0.00454 -0.00040
H7 -0.00317 -0.00051 0.00125
H8 0.00094 0.00048 -0.00161
H9 -0.00141 -0.00143 0.00156
H10 0.01747 0.01130 -0.00406
H11 0.00014 -0.00060 -0.00034
H12 0.00667 0.00199 -0.00873
H13 0.01309 -0.00321 -0.00821
H14 -0.00030 0.00155 0.00149
H15 0.00554 0.00484 -0.00769
H16 -0.00255 0.00079 -0.00028
H17 -0.00001 -0.00005 -0.00008
H18 -0.00234 0.00040 -0.00046
H19 -0.00073 -0.00045 0.00505
H20 0.00043 -0.00070 0.00067
H21 0.00378 -0.00047 -0.02200
H22 0.00216 0.00006 0.00158
H23 -0.00054 0.00041 0.00150
H24 0.00196 0.00040 -0.00118
H25 -0.00214 -0.00123 0.00361
H26 -0.00051 0.00139 0.00189
H27 -0.00332 0.00020 0.00119
Mg1 0.00222 0.00087 -0.00277
Mg2 -0.01261 0.00829 0.00097
Mg3 0.01204 0.01471 -0.01045
Mg4 0.01453 -0.00289 0.00377
Mg5 -0.07550 -0.03488 0.08393
Mg6 0.01517 -0.00422 0.00378
Mg7 0.00863 0.00193 -0.01242
Mg8 -0.00816 0.00345 -0.00557
Mg9 0.00087 0.00068 -0.00340
K1 0.00077 -0.00079 0.00021
Rb1 -0.00156 -0.00123 0.00014
Rb2 -0.00033 0.00103 0.00074
Rb3 0.00291 -0.00149 -0.00413
Rb4 0.00006 0.00147 0.00063
Au1 0.00002 -0.00029 0.00115
Au2 -0.00126 -0.00198 0.00175
Au3 -0.00081 -0.00017 -0.00082
Au4 0.00026 -0.00004 -0.00093

Mg6 moved by 0.01500 -0.00001 0.00000
H1 -0.00295 -0.00110 0.00248
H2 -0.00037 -0.00050 -0.00015
H3 -0.00135 -0.00148 0.00155
H4 -0.00281 0.00144 -0.00206
H5 0.00041 -0.00155 -0.00257
H6 -0.00169 0.00099 -0.00207
H7 0.01084 0.00024 0.00030
H8 0.00018 0.00120 -0.00026
H9 0.00268 -0.00012 -0.00025
H10 -0.00523 0.00038 0.00009
H11 -0.00020 -0.00111 -0.00130
H12 -0.00408 -0.00033 -0.00020
H13 0.03028 0.01350 0.00459
H14 0.00004 0.00144 0.00106
H15 0.01180 -0.00113 -0.00154
H16 0.02939 -0.01165 -0.00353
H17 0.00025 -0.00007 -0.00040
H18 0.01650 0.00579 0.00147
H19 0.00030 0.00024 0.00121
H20 0.00074 -0.00041 -0.00057
H21 -0.00275 -0.00100 0.00315
H22 -0.00058 0.00052 -0.00002
H23 0.00009 0.00002 0.00018
H24 0.00878 0.00145 -0.00173
H25 0.00013 0.00011 -0.00106
H26 -0.00039 0.00065 0.00073
H27 -0.00341 0.00059 -0.00338
Mg1 -0.00101 0.00667 -0.01150
Mg2 0.00457 -0.00040 0.00064
Mg3 -0.00026 -0.00641 0.01157
Mg4 0.03655 -0.00079 -0.00180
Mg5 0.03333 -0.00007 0.00019
Mg6 -0.16002 -0.00673 -0.00287
Mg7 0.00403 -0.00042 0.00031
Mg8 -0.00175 0.00052 -0.00392
Mg9 -0.00201 -0.00105 0.00564
K1 0.00095 0.00052 0.00136
Rb1 -0.00021 -0.00109 -0.00159
Rb2 -0.00092 0.00038 0.00063
Rb3 -0.00083 0.00170 0.00315
Rb4 0.00109 -0.00002 -0.00013
Au1 0.00049 0.00018 0.00172
Au2 -0.00073 -0.00059 0.00052
Au3 0.00009 -0.00035 -0.00012
Au4 0.00002 -0.00017 0.00050

Mg6 moved by -0.01500 0.00001 0.00000
H1 0.00274 0.00119 -0.00227
H2 -0.00040 -0.00022 -0.00152
H3 0.00184 0.00091 -0.00124
H4 0.00308 -0.00099 0.00243
H5 0.00027 -0.00130 -0.00187
H6 0.00120 -0.00150 0.00112
H7 -0.01079 -0.00021 0.00037
H8 0.00110 0.00107 0.00027
H9 -0.00224 -0.00033 0.00051
H10 0.00563 0.00014 0.00026
H11 0.00015 -0.00019 0.00002
H12 0.00431 -0.00007 -0.00029
H13 -0.03204 -0.01428 -0.00458
H14 -0.00048 0.00122 0.00170
H15 -0.01271 0.00215 0.00131
H16 -0.02796 0.01129 0.00366
H17 -0.00056 -0.00084 -0.00117
H18 -0.01606 -0.00486 -0.00146
H19 -0.00023 0.00058 -0.00128
H20 0.00127 -0.00132 -0.00066
H21 0.00221 0.00024 -0.00329
H22 0.00072 0.00082 -0.00048
H23 -0.00058 0.00064 0.00184
H24 -0.00888 -0.00095 0.00195
H25 -0.00054 -0.00038 0.00150
H26 0.00026 0.00003 0.00027
H27 0.00308 -0.00040 0.00294
Mg1 0.00096 -0.00711 0.01120
Mg2 -0.00483 0.00012 0.00075
Mg3 0.00058 0.00629 -0.01116
Mg4 -0.03506 0.00032 0.00098
Mg5 -0.03477 0.00013 -0.00050
Mg6 0.15989 0.00657 0.00279
Mg7 -0.00318 0.00028 -0.00025
Mg8 0.00058 -0.00162 0.00419
Mg9 0.00167 0.00067 -0.00548
K1 -0.00160 -0.00172 -0.00076
Rb1 0.00055 0.00124 0.00119
Rb2 0.00127 0.00013 -0.00030
Rb3 0.00060 -0.00010 -0.00263
Rb4 -0.00136 0.00175 0.00035
Au1 0.00002 0.00058 0.00053
Au2 -0.00036 0.00067 -0.00022
Au3 0.00039 0.00039 0.00025
Au4 0.00025 -0.00104 -0.00097

Mg6 moved by -0.00061 0.01499 0.00000
H1 -0.00164 0.00225 0.00147
H2 -0.00068 -0.00067 -0.00060
H3 -0.00082 -0.00089 0.00113
H4 0.00173 0.00256 0.00169
H5 0.00040 -0.00150 -0.00213
H6 0.00080 -0.00086 0.00082
H7 -0.00025 0.00938 -0.00269
H8 0.00054 0.00070 0.00013
H9 0.00015 -0.00207 0.00187
H10 0.00033 0.00184 0.00042
H11 -0.00003 -0.00123 -0.00103
H12 0.00025 0.00117 -0.00003
H13 0.01459 0.02200 0.00525
H14 -0.00022 0.00041 0.00129
H15 -0.00482 0.01524 0.00077
H16 -0.01681 0.02298 0.00455
H17 -0.00025 -0.00155 -0.00168
H18 0.00723 0.01804 0.00025
H19 -0.00066 0.00029 0.00167
H20 0.00096 -0.00107 -0.00083
H21 -0.00067 0.00180 0.00000
H22 0.00024 0.00078 0.00244
H23 -0.00005 0.00042 0.00056
H24 0.00017 0.00707 -0.00353
H25 0.00061 -0.00030 0.00200
H26 -0.00022 -0.00022 0.00009
H27 0.00067 0.00221 0.00065
Mg1 0.00715 0.00738 -0.01061
Mg2 -0.00031 0.00014 -0.00093
Mg3 -0.00675 0.00751 -0.01134
Mg4 -0.00079 -0.01366 -0.00105
Mg5 -0.00242 -0.01355 -0.00096
Mg6 -0.00038 -0.09883 0.00824
Mg7 0.00017 0.00018 -0.00190
Mg8 0.00200 -0.00073 -0.00419
Mg9 -0.00266 -0.00176 -0.00367
K1 0.00052 0.00091 0.00148
Rb1 -0.00102 0.00230 0.00241
Rb2 0.00194 0.00619 0.00096
Rb3 0.00117 0.00014 0.00395
Rb4 -0.00071 0.00293 0.00060
Au1 0.00046 0.00036 0.00134
Au2 -0.00052 0.00066 0.00107
Au3 0.00072 0.00096 0.00025
Au4 -0.00010 0.00012 -0.00016

Mg6 moved by 0.00061 -0.01499 0.00000
H1 0.00148 -0.00213 -0.00128
H2 -0.00008 -0.00004 -0.00107
H3 0.00131 0.00034 -0.00082
H4 -0.00150 -0.00208 -0.00134
H5 0.00028 -0.00136 -0.00232
H6 -0.00127 0.00038 -0.00177
H7 0.00031 -0.00920 0.00301
H8 0.00074 0.00156 -0.00012
H9 0.00030 0.00160 -0.00157
H10 0.00006 -0.00135 -0.00008
H11 -0.00002 -0.00007 -0.00025
H12 -0.00002 -0.00157 -0.00046
H13 -0.01560 -0.02182 -0.00503
H14 -0.00022 0.00225 0.00145
H15 0.00387 -0.01413 -0.00101
H16 0.01806 -0.02280 -0.00436
H17 -0.00006 0.00066 0.00014
H18 -0.00696 -0.01734 -0.00026
H19 0.00072 0.00053 -0.00173
H20 0.00106 -0.00067 -0.00039
H21 0.00006 -0.00256 -0.00007
H22 -0.00008 0.00056 -0.00296
H23 -0.00045 0.00026 0.00146
H24 -0.00031 -0.00654 0.00391
H25 -0.00102 0.00004 -0.00154
H26 0.00009 0.00094 0.00094
H27 -0.00093 -0.00202 -0.00103
Mg1 -0.00701 -0.00787 0.01019
Mg2 0.00004 -0.00046 0.00233
Mg3 0.00688 -0.00767 0.01162
Mg4 0.00105 0.01323 0.00029
Mg5 0.00209 0.01362 0.00070
Mg6 0.00011 0.09711 -0.00826
Mg7 0.00069 -0.00031 0.00192
Mg8 -0.00319 -0.00032 0.00444
Mg9 0.00235 0.00142 0.00375
K1 -0.00116 -0.00212 -0.00089
Rb1 0.00132 -0.00214 -0.00277
Rb2 -0.00165 -0.00579 -0.00065
Rb3 -0.00142 0.00150 -0.00344
Rb4 0.00046 -0.00120 -0.00038
Au1 0.00004 0.00042 0.00091
Au2 -0.00058 -0.00059 -0.00077
Au3 -0.00025 -0.00093 -0.00014
Au4 0.00037 -0.00132 -0.00032

Mg6 moved by -0.00683 -0.00431 0.01264
H1 0.00333 0.00068 -0.00107
H2 0.00027 0.00037 -0.00136
H3 0.00180 0.00069 -0.00082
H4 -0.00048 -0.00027 0.00121
H5 -0.00036 -0.00015 -0.00280
H6 -0.00058 -0.00023 -0.00049
H7 -0.00494 -0.00418 0.01508
H8 0.00101 0.00127 0.00057
H9 -0.00107 0.00392 0.00061
H10 0.00251 -0.00003 0.00074
H11 0.00020 -0.00086 -0.00108
H12 0.00211 -0.00039 0.00048
H13 -0.01442 -0.00833 0.00499
H14 -0.00022 0.00145 0.00206
H15 -0.00540 -0.00257 0.00824
H16 -0.01200 0.00217 0.00821
H17 -0.00032 -0.00069 -0.00128
H18 -0.00822 -0.00652 0.00686
H19 0.00180 0.00130 -0.00316
H20 0.00129 -0.00069 -0.00069
H21 0.00404 -0.00050 -0.00124
H22 -0.00012 0.00120 -0.00651
H23 -0.00085 -0.00084 0.00001
H24 -0.00420 -0.00534 0.02599
H25 -0.00261 0.00090 -0.00201
H26 -0.00004 0.00000 -0.00026
H27 -0.00101 -0.00053 0.00123
Mg1 -0.01091 -0.01445 0.00929
Mg2 -0.00227 -0.00102 0.00347
Mg3 0.01171 -0.00797 -0.00056
Mg4 -0.01695 0.00303 -0.00408
Mg5 -0.01590 0.00300 -0.00495
Mg6 0.07212 0.03730 -0.07959
Mg7 -0.00160 -0.00068 0.00339
Mg8 -0.00841 -0.00442 0.00965
Mg9 0.01026 -0.00071 0.00731
K1 -0.00054 -0.00128 -0.00062
Rb1 -0.00091 0.00206 0.00060
Rb2 0.00051 -0.00116 -0.00109
Rb3 0.00294 0.00313 0.00368
Rb4 -0.00087 0.00095 -0.00001
Au1 -0.00038 0.00094 0.00002
Au2 -0.00024 0.00043 -0.00128
Au3 0.00050 -0.00030 0.00084
Au4 -0.00061 -0.00069 0.00043

Mg6 moved by 0.00683 0.00431 -0.01264
H1 -0.00356 -0.00060 0.00126
H2 -0.00104 -0.00108 -0.00032
H3 -0.00131 -0.00125 0.00113
H4 0.00070 0.00074 -0.00087
H5 0.00103 -0.00269 -0.00164
H6 0.00009 -0.00026 -0.00046
H7 0.00498 0.00510 -0.01630
H8 0.00027 0.00099 -0.00055
H9 0.00152 -0.00439 -0.00035
H10 -0.00211 0.00053 -0.00039
H11 -0.00026 -0.00044 -0.00020
H12 -0.00189 -0.00001 -0.00097
H13 0.01419 0.00879 -0.00471
H14 -0.00022 0.00121 0.00069
H15 0.00539 0.00287 -0.00852
H16 0.01199 -0.00138 -0.00763
H17 0.00001 -0.00021 -0.00029
H18 0.00800 0.00691 -0.00685
H19 -0.00172 -0.00048 0.00309
H20 0.00073 -0.00104 -0.00054
H21 -0.00455 -0.00027 0.00113
H22 0.00026 0.00013 0.00600
H23 0.00034 0.00149 0.00200
H24 0.00399 0.00526 -0.02319
H25 0.00221 -0.00118 0.00247
H26 -0.00009 0.00069 0.00127
H27 0.00075 0.00071 -0.00160
Mg1 0.01105 0.01427 -0.00977
Mg2 0.00205 0.00073 -0.00208
Mg3 -0.01147 0.00779 0.00100
Mg4 0.01749 -0.00349 0.00349
Mg5 0.01536 -0.00287 0.00451
Mg6 -0.07251 -0.03916 0.07808
Mg7 0.00241 0.00055 -0.00335
Mg8 0.00723 0.00331 -0.00926
Mg9 -0.01054 0.00033 -0.00715
K1 -0.00012 0.00007 0.00121
Rb1 0.00123 -0.00189 -0.00099
Rb2 -0.00017 0.00166 0.00141
Rb3 -0.00321 -0.00153 -0.00318
Rb4 0.00060 0.00077 0.00023
Au1 0.00088 -0.00016 0.00223
Au2 -0.00085 -0.00035 0.00158
Au3 -0.00002 0.00033 -0.00073
Au4 0.00087 -0.00052 -0.00090

Mg7 moved by 0.01500 -0.00001 0.00000
H1 -0.00108 0.00112 -0.00174
H2 -0.00072 -0.00288 -0.00257
H3 -0.00065 -0.00052 -0.00153
H4 -0.00108 -0.00062 0.00222
H5 -0.00072 -0.00281 -0.00286
H6 -0.00155 0.00029 0.00141
H7 0.00197 -0.00005 0.00059
H8 0.00138 0.00322 0.00246
H9 0.00246 -0.00017 0.00007
H10 0.00313 0.00015 0.00006
H11 0.00013 -0.00030 0.00025
H12 0.00206 0.00020 -0.00032
H13 -0.00129 0.00061 0.00203
H14 0.00000 0.00088 0.00072
H15 -0.00121 -0.00095 0.00192
H16 -0.00139 0.00005 -0.00158
H17 -0.00106 0.00029 0.00075
H18 -0.00137 0.00135 -0.00194
H19 0.01874 0.00108 0.00673
H20 0.00693 -0.00352 -0.00253
H21 0.01832 0.00460 -0.00554
H22 -0.00398 0.00058 -0.00037
H23 -0.00076 0.00166 0.00169
H24 -0.00447 0.00011 0.00045
H25 0.01726 0.00137 -0.00526
H26 0.00125 -0.00241 0.00126
H27 0.01763 -0.00142 0.00450
Mg1 -0.00182 -0.00138 0.00895
Mg2 0.00307 -0.00045 0.00085
Mg3 -0.00107 -0.00011 -0.01002
Mg4 -0.00127 -0.00186 0.00997
Mg5 -0.00156 0.00131 -0.01017
Mg6 0.00358 -0.00069 -0.00100
Mg7 -0.13606 0.00456 0.00157
Mg8 0.03479 -0.01029 0.00004
Mg9 0.02830 -0.00038 -0.00062
K1 -0.00097 -0.00267 0.00088
Rb1 0.00171 0.00172 -0.00010
Rb2 0.00073 0.00022 -0.00064
Rb3 -0.00097 0.00313 -0.00019
Rb4 -0.00055 0.00146 0.00031
Au1 -0.00037 0.00056 0.00205
Au2 -0.00030 0.00362 0.00110
Au3 0.00328 0.00002 -0.00246
Au4 -0.00047 -0.00067 -0.00140

Mg7 moved by -0.01500 0.00001 0.00000
H1 0.00091 -0.00102 0.00194
H2 -0.00003 0.00214 0.00088
H3 0.00115 -0.00003 0.00184
H4 0.00131 0.00109 -0.00185
H5 0.00140 -0.00003 -0.00158
H6 0.00106 -0.00078 -0.00236
H7 -0.00192 0.00018 -0.00016
H8 -0.00012 -0.00092 -0.00242
H9 -0.00201 -0.00029 0.00019
H10 -0.00274 0.00034 0.00028
H11 -0.00019 -0.00099 -0.00153
H12 -0.00183 -0.00060 -0.00017
H13 0.00115 -0.00009 -0.00157
H14 -0.00044 0.00179 0.00204
H15 0.00109 0.00132 -0.00216
H16 0.00141 0.00080 0.00204
H17 0.00076 -0.00118 -0.00229
H18 0.00086 -0.00124 0.00192
H19 -0.01763 -0.00025 -0.00590
H20 -0.00492 0.00184 0.00132
H21 -0.01772 -0.00499 0.00465
H22 0.00414 0.00076 -0.00016
H23 0.00027 -0.00100 0.00033
H24 0.00436 0.00034 0.00005
H25 -0.01878 -0.00179 0.00661
H26 -0.00131 0.00289 -0.00025
H27 -0.01914 0.00187 -0.00576
Mg1 0.00181 0.00085 -0.00923
Mg2 -0.00333 0.00014 0.00054
Mg3 0.00136 -0.00011 0.01048
Mg4 0.00167 0.00144 -0.01073
Mg5 0.00113 -0.00121 0.00992
Mg6 -0.00363 -0.00046 -0.00006
Mg7 0.13652 -0.00485 -0.00167
Mg8 -0.03492 0.00898 0.00023
Mg9 -0.02936 0.00004 0.00075
K1 0.00031 0.00147 -0.00029
Rb1 -0.00138 -0.00157 -0.00030
Rb2 -0.00038 0.00029 0.00096
Rb3 0.00073 -0.00152 0.00070
Rb4 0.00028 0.00027 -0.00009
Au1 0.00088 0.00021 0.00020
Au2 -0.00071 -0.00355 -0.00081
Au3 -0.00281 -0.00003 0.00254
Au4 0.00074 -0.00054 0.00093

Mg7 moved by -0.00061 0.01499 0.00000
H1 -0.00002 0.00039 0.00050
H2 0.00298 0.00015 -0.00065
H3 0.00004 -0.00012 0.00039
H4 -0.00023 0.00041 0.00078
H5 0.00032 -0.00090 -0.00212
H6 -0.00025 -0.00009 -0.00039
H7 0.00006 0.00052 0.00180
H8 0.00083 -0.00222 -0.00045
H9 0.00025 0.00078 -0.00051
H10 -0.00009 0.00181 -0.00069
H11 0.00007 -0.00103 -0.00093
H12 -0.00006 -0.00018 0.00166
H13 -0.00003 0.00070 0.00061
H14 -0.00011 0.00089 0.00110
H15 -0.00034 0.00032 0.00032
H16 0.00006 0.00035 0.00038
H17 -0.00154 -0.00423 -0.00700
H18 0.00012 0.00004 0.00051
H19 0.00051 0.00643 0.00082
H20 0.00574 0.01037 0.00257
H21 0.00294 0.00822 -0.00366
H22 0.00009 0.00141 -0.00009
H23 0.00047 0.00057 0.00099
H24 0.00003 0.00133 0.00004
H25 0.00044 0.00655 -0.00110
H26 -0.00396 0.02401 -0.00233
H27 -0.00360 0.00664 -0.00337
Mg1 -0.00003 -0.00190 -0.00110
Mg2 0.00022 0.00008 -0.00033
Mg3 -0.00054 -0.00161 -0.00078
Mg4 0.00041 -0.00147 -0.00256
Mg5 0.00022 -0.00195 -0.00251
Mg6 -0.00052 -0.00033 -0.00134
Mg7 0.01060 -0.07127 0.00498
Mg8 -0.01050 -0.00811 0.00011
Mg9 -0.00154 -0.00583 0.00164
K1 -0.00134 0.00262 -0.00113
Rb1 0.00179 0.00269 -0.00118
Rb2 -0.00145 0.00070 0.00277
Rb3 0.00117 0.00594 -0.00284
Rb4 0.00146 0.00128 0.00250
Au1 0.00033 0.00041 0.00107
Au2 -0.00749 0.01235 0.00188
Au3 0.00262 0.00368 0.00961
Au4 -0.00015 -0.00035 0.00007

Mg7 moved by 0.00061 -0.01499 0.00000
H1 -0.00014 -0.00028 -0.00029
H2 -0.00382 -0.00088 -0.00104
H3 0.00046 -0.00043 -0.00006
H4 0.00046 0.00006 -0.00041
H5 0.00035 -0.00196 -0.00233
H6 -0.00024 -0.00040 -0.00055
H7 0.00000 -0.00040 -0.00137
H8 0.00044 0.00437 0.00035
H9 0.00019 -0.00123 0.00077
H10 0.00049 -0.00134 0.00101
H11 -0.00012 -0.00026 -0.00035
H12 0.00029 -0.00022 -0.00212
H13 -0.00011 -0.00018 -0.00016
H14 -0.00033 0.00178 0.00165
H15 0.00023 0.00005 -0.00056
H16 -0.00005 0.00050 0.00007
H17 0.00124 0.00329 0.00547
H18 -0.00064 0.00007 -0.00054
H19 -0.00063 -0.00563 -0.00102
H20 -0.00394 -0.01297 -0.00410
H21 -0.00359 -0.00908 0.00360
H22 0.00007 -0.00007 -0.00044
H23 -0.00096 0.00011 0.00104
H24 -0.00015 -0.00088 0.00045
H25 -0.00068 -0.00676 0.00145
H26 0.00356 -0.02116 0.00359
H27 0.00342 -0.00652 0.00302
Mg1 0.00000 0.00137 0.00080
Mg2 -0.00048 -0.00039 0.00172
Mg3 0.00084 0.00139 0.00119
Mg4 -0.00001 0.00103 0.00185
Mg5 -0.00067 0.00203 0.00230
Mg6 0.00047 -0.00081 0.00029
Mg7 -0.00973 0.07072 -0.00437
Mg8 0.00923 0.00719 0.00015
Mg9 0.00136 0.00545 -0.00154
K1 0.00067 -0.00381 0.00170
Rb1 -0.00143 -0.00254 0.00077
Rb2 0.00179 -0.00021 -0.00245
Rb3 -0.00147 -0.00438 0.00341
Rb4 -0.00173 0.00045 -0.00228
Au1 0.00018 0.00035 0.00120
Au2 0.00692 -0.01317 -0.00177
Au3 -0.00217 -0.00337 -0.00955
Au4 0.00042 -0.00085 -0.00055

Mg7 moved by -0.00683 -0.00431 0.01264
H1 -0.00086 0.00081 -0.00098
H2 -0.00017 0.00043 0.00004
H3 -0.00025 0.00000 -0.00060
H4 0.00208 0.00177 -0.00299
H5 0.00116 -0.00022 -0.00089
H6 0.00134 -0.00067 -0.00270
H7 -0.00083 0.00178 -0.00394
H8 0.00073 0.00289 -0.00221
H9 -0.00072 -0.00120 -0.00198
H10 -0.00112 -0.00055 -0.00359
H11 -0.00005 -0.00059 -0.00083
H12 -0.00070 0.00159 -0.00339
H13 0.00149 0.00024 -0.00189
H14 -0.00039 0.00186 0.00196
H15 0.00160 0.00176 -0.00308
H16 -0.00054 0.00072 -0.00040
H17 0.00090 0.00122 0.00045
H18 -0.00092 0.00064 -0.00106
H19 -0.00170 -0.00099 0.01153
H20 -0.00170 -0.00118 0.00245
H21 -0.01344 -0.00841 0.01535
H22 0.00096 0.00089 0.00027
H23 -0.00022 0.00006 0.00173
H24 0.00272 -0.00031 0.00071
H25 -0.01648 -0.00477 0.01778
H26 0.00059 -0.00413 0.00318
H27 -0.00144 -0.00308 0.01134
Mg1 0.00462 -0.00059 0.00382
Mg2 -0.00183 -0.00136 0.00356
Mg3 -0.00260 -0.00091 0.01316
Mg4 0.00497 -0.00207 0.00271
Mg5 -0.00507 -0.00321 0.01369
Mg6 -0.00133 -0.00220 0.00290
Mg7 0.06254 0.02205 -0.06403
Mg8 -0.01380 0.00609 -0.00972
Mg9 -0.01422 0.00246 -0.00997
K1 0.00059 -0.00164 0.00033
Rb1 -0.00115 -0.00165 -0.00054
Rb2 0.00003 0.00096 0.00041
Rb3 -0.00098 -0.00425 0.00192
Rb4 0.00010 0.00176 0.00025
Au1 0.00075 -0.00021 0.00038
Au2 -0.00241 -0.00266 0.00593
Au3 -0.00263 -0.00214 -0.00102
Au4 0.00039 -0.00097 -0.00006

Mg7 moved by 0.00683 0.00431 -0.01264
H1 0.00070 -0.00072 0.00119
H2 -0.00057 -0.00114 -0.00171
H3 0.00075 -0.00056 0.00092
H4 -0.00186 -0.00131 0.00337
H5 -0.00048 -0.00262 -0.00354
H6 -0.00182 0.00017 0.00176
H7 0.00088 -0.00163 0.00430
H8 0.00055 -0.00063 0.00223
H9 0.00115 0.00071 0.00221
H10 0.00154 0.00107 0.00401
H11 -0.00001 -0.00070 -0.00044
H12 0.00095 -0.00203 0.00296
H13 -0.00164 0.00030 0.00233
H14 -0.00004 0.00080 0.00079
H15 -0.00170 -0.00139 0.00281
H16 0.00057 0.00014 0.00084
H17 -0.00120 -0.00210 -0.00198
H18 0.00040 -0.00054 0.00102
H19 0.00172 0.00184 -0.01170
H20 0.00375 -0.00048 -0.00364
H21 0.01457 0.00819 -0.01661
H22 -0.00081 0.00045 -0.00079
H23 -0.00028 0.00061 0.00030
H24 -0.00284 0.00076 -0.00022
H25 0.01424 0.00429 -0.01591
H26 -0.00073 0.00467 -0.00211
H27 0.00124 0.00322 -0.01159
Mg1 -0.00455 0.00009 -0.00405
Mg2 0.00157 0.00107 -0.00222
Mg3 0.00276 0.00070 -0.01262
Mg4 -0.00467 0.00166 -0.00348
Mg5 0.00484 0.00336 -0.01413
Mg6 0.00128 0.00103 -0.00391
Mg7 -0.06160 -0.02250 0.06369
Mg8 0.01261 -0.00720 0.01004
Mg9 0.01385 -0.00280 0.01004
K1 -0.00126 0.00044 0.00027
Rb1 0.00149 0.00181 0.00015
Rb2 0.00031 -0.00045 -0.00008
Rb3 0.00071 0.00578 -0.00140
Rb4 -0.00037 -0.00004 -0.00003
Au1 -0.00024 0.00097 0.00188
Au2 0.00127 0.00282 -0.00563
Au3 0.00310 0.00215 0.00108
Au4 -0.00012 -0.00024 -0.00043

Mg8 moved by 0.01500 -0.00001 0.00000
H1 0.00240 0.00009 -0.00028
H2 0.00406 0.00342 0.00095
H3 0.00202 -0.00044 0.00013
H4 -0.00086 0.00073 -0.00135
H5 -0.00169 0.00165 -0.00103
H6 -0.00168 -0.00074 -0.00251
H7 -0.00075 -0.00072 0.00154
H8 0.00168 -0.00049 -0.00126
H9 -0.00101 0.00001 0.00194
H10 -0.00095 0.00031 -0.00135
H11 0.00012 -0.00092 -0.00138
H12 -0.00080 0.00038 -0.00179
H13 0.00241 0.00033 0.00078
H14 0.00077 0.00237 0.00297
H15 0.00179 0.00008 -0.00044
H16 -0.00145 0.00059 0.00209
H17 0.00005 -0.00022 -0.00031
H18 -0.00118 -0.00082 0.00128
H19 0.01652 -0.00484 -0.00630
H20 -0.00033 0.00317 0.00185
H21 0.00950 -0.00390 -0.00046
H22 0.02095 0.00567 0.00941
H23 -0.00114 -0.00112 0.00058
H24 0.01655 0.00482 -0.00456
H25 -0.00391 -0.00009 0.00029
H26 -0.00099 0.00126 0.00080
H27 -0.00380 0.00030 -0.00022
Mg1 -0.00117 0.00070 -0.00838
Mg2 -0.00111 -0.00018 0.01026
Mg3 0.00284 0.00020 0.00031
Mg4 0.00301 -0.00016 -0.00021
Mg5 -0.00155 -0.00108 0.00776
Mg6 -0.00119 0.00198 -0.00955
Mg7 0.03475 -0.00833 0.00027
Mg8 -0.12857 -0.01934 -0.00490
Mg9 0.02822 0.00702 0.00094
K1 0.00142 -0.00049 0.00030
Rb1 -0.00253 0.00031 -0.00025
Rb2 -0.00075 -0.00002 0.00028
Rb3 0.00180 0.00088 -0.00011
Rb4 0.00049 0.00078 0.00037
Au1 -0.00259 -0.00010 -0.00106
Au2 0.00938 0.00788 0.00252
Au3 -0.00035 -0.00043 -0.00038
Au4 -0.00040 -0.00049 0.00048

Mg8 moved by -0.01500 0.00001 0.00000
H1 -0.00256 0.00002 0.00048
H2 -0.00478 -0.00400 -0.00257
H3 -0.00153 -0.00011 0.00019
H4 0.00109 -0.00026 0.00170
H5 0.00230 -0.00441 -0.00338
H6 0.00121 0.00025 0.00157
H7 0.00080 0.00084 -0.00110
H8 -0.00038 0.00274 0.00125
H9 0.00145 -0.00047 -0.00167
H10 0.00135 0.00018 0.00169
H11 -0.00018 -0.00038 0.00010
H12 0.00103 -0.00078 0.00129
H13 -0.00255 0.00019 -0.00033
H14 -0.00119 0.00030 -0.00019
H15 -0.00192 0.00029 0.00020
H16 0.00148 0.00026 -0.00163
H17 -0.00036 -0.00068 -0.00125
H18 0.00067 0.00093 -0.00130
H19 -0.01718 0.00606 0.00697
H20 0.00231 -0.00494 -0.00309
H21 -0.01051 0.00346 0.00007
H22 -0.01980 -0.00388 -0.00896
H23 0.00065 0.00179 0.00145
H24 -0.01582 -0.00386 0.00435
H25 0.00350 -0.00020 0.00015
H26 0.00085 -0.00055 0.00023
H27 0.00353 -0.00012 -0.00017
Mg1 0.00115 -0.00122 0.00809
Mg2 0.00085 -0.00012 -0.00888
Mg3 -0.00254 -0.00041 0.00015
Mg4 -0.00261 -0.00025 -0.00054
Mg5 0.00111 0.00118 -0.00800
Mg6 0.00114 -0.00312 0.00851
Mg7 -0.03497 0.00860 -0.00024
Mg8 0.12757 0.01621 0.00461
Mg9 -0.02782 -0.00709 -0.00081
K1 -0.00207 -0.00073 0.00030
Rb1 0.00286 -0.00018 -0.00014
Rb2 0.00109 0.00052 0.00005
Rb3 -0.00204 0.00072 0.00064
Rb4 -0.00076 0.00094 -0.00016
Au1 0.00304 0.00087 0.00327
Au2 -0.01095 -0.00835 -0.00242
Au3 0.00083 0.00047 0.00049
Au4 0.00067 -0.00071 -0.00097

Mg8 moved by -0.00061 0.01499 0.00000
H1 -0.00005 0.00167 0.00171
H2 -0.00357 0.01640 0.00243
H3 0.00010 -0.00009 -0.00080
H4 0.00001 0.00056 0.00055
H5 0.00150 0.00047 -0.00210
H6 -0.00057 -0.00072 -0.00096
H7 0.00024 0.00054 0.00023
H8 0.00012 0.00164 0.00200
H9 0.00081 -0.00087 -0.00055
H10 0.00109 0.00143 0.00094
H11 0.00007 -0.00109 -0.00106
H12 0.00128 -0.00046 0.00088
H13 -0.00015 0.00194 0.00141
H14 -0.00046 0.00088 0.00138
H15 -0.00034 -0.00021 0.00084
H16 -0.00081 0.00108 0.00106
H17 -0.00038 -0.00099 -0.00131
H18 -0.00098 0.00004 0.00045
H19 -0.00553 0.01008 0.00504
H20 -0.00233 -0.00012 -0.00135
H21 -0.00246 0.01177 -0.00173
H22 0.00416 0.00761 0.00321
H23 -0.00032 -0.00014 0.00073
H24 0.00430 0.00879 -0.00348
H25 0.00008 0.00092 0.00080
H26 0.00013 -0.00067 -0.00013
H27 -0.00050 0.00127 -0.00024
Mg1 0.00049 -0.00155 0.00307
Mg2 -0.00022 -0.00110 0.00252
Mg3 -0.00016 0.00028 -0.00054
Mg4 0.00002 -0.00072 -0.00133
Mg5 -0.00094 -0.00098 -0.00593
Mg6 0.00109 -0.00085 -0.00421
Mg7 -0.01057 -0.00779 -0.00005
Mg8 -0.01249 -0.07606 -0.01487
Mg9 0.00631 -0.00538 0.00061
K1 -0.00038 0.00117 0.00056
Rb1 -0.00030 0.00740 -0.00090
Rb2 -0.00041 0.00121 0.00292
Rb3 0.00042 0.00129 -0.00170
Rb4 0.00013 0.00125 0.00149
Au1 0.00027 0.00035 0.00081
Au2 0.02098 0.02013 0.00699
Au3 0.00070 0.00020 0.00057
Au4 -0.00038 -0.00055 0.00003

Mg8 moved by 0.00061 -0.01499 0.00000
H1 -0.00011 -0.00159 -0.00151
H2 0.00274 -0.01838 -0.00452
H3 0.00039 -0.00046 0.00111
H4 0.00023 -0.00009 -0.00019
H5 -0.00084 -0.00335 -0.00234
H6 0.00010 0.00023 0.00002
H7 -0.00019 -0.00041 0.00021
H8 0.00117 0.00054 -0.00207
H9 -0.00037 0.00041 0.00082
H10 -0.00070 -0.00094 -0.00060
H11 -0.00013 -0.00020 -0.00021
H12 -0.00106 0.00005 -0.00138
H13 0.00001 -0.00142 -0.00097
H14 0.00003 0.00178 0.00136
H15 0.00022 0.00059 -0.00107
H16 0.00084 -0.00024 -0.00061
H17 0.00007 0.00009 -0.00025
H18 0.00048 0.00006 -0.00047
H19 0.00543 -0.00931 -0.00495
H20 0.00441 -0.00162 0.00013
H21 0.00145 -0.01224 0.00129
H22 -0.00406 -0.00637 -0.00378
H23 -0.00018 0.00083 0.00129
H24 -0.00432 -0.00837 0.00387
H25 -0.00049 -0.00120 -0.00035
H26 -0.00027 0.00138 0.00115
H27 0.00023 -0.00109 -0.00015
Mg1 -0.00051 0.00101 -0.00338
Mg2 -0.00003 0.00078 -0.00117
Mg3 0.00046 -0.00050 0.00099
Mg4 0.00038 0.00031 0.00058
Mg5 0.00049 0.00106 0.00569
Mg6 -0.00114 -0.00032 0.00318
Mg7 0.01151 0.00760 0.00010
Mg8 0.01278 0.07696 0.01640
Mg9 -0.00671 0.00496 -0.00050
K1 -0.00027 -0.00240 0.00002
Rb1 0.00062 -0.00716 0.00047
Rb2 0.00075 -0.00071 -0.00260
Rb3 -0.00067 0.00033 0.00223
Rb4 -0.00040 0.00047 -0.00128
Au1 0.00022 0.00042 0.00147
Au2 -0.02297 -0.02067 -0.00702
Au3 -0.00021 -0.00017 -0.00047
Au4 0.00063 -0.00067 -0.00052

Mg8 moved by -0.00683 -0.00431 0.01264
H1 -0.00145 0.00113 -0.00614
H2 -0.00235 -0.00418 0.00094
H3 -0.00056 -0.00119 -0.00165
H4 -0.00077 0.00091 -0.00075
H5 0.00114 -0.00255 -0.00104
H6 -0.00056 -0.00025 -0.00061
H7 0.00169 0.00139 -0.00205
H8 0.00052 0.00442 -0.00132
H9 0.00180 -0.00041 -0.00170
H10 -0.00078 0.00022 -0.00062
H11 -0.00025 -0.00028 -0.00003
H12 -0.00132 0.00039 -0.00201
H13 -0.00112 0.00057 -0.00416
H14 -0.00034 0.00151 0.00101
H15 -0.00089 0.00207 -0.00221
H16 0.00245 0.00058 -0.00235
H17 -0.00005 -0.00028 -0.00074
H18 0.00179 0.00137 -0.00267
H19 -0.01309 0.00577 0.01706
H20 0.00165 -0.00308 -0.00138
H21 -0.00343 -0.00595 0.00926
H22 -0.00144 -0.00009 0.01009
H23 0.00010 0.00136 0.00266
H24 -0.01417 -0.00741 0.01507
H25 0.00145 -0.00016 0.00064
H26 0.00039 0.00034 0.00184
H27 0.00200 0.00005 0.00012
Mg1 -0.00398 0.00066 0.01057
Mg2 0.00457 0.00100 0.00315
Mg3 -0.00110 -0.00115 0.00216
Mg4 -0.00107 -0.00236 0.00376
Mg5 0.00426 -0.00282 0.00430
Mg6 -0.00317 -0.00543 0.01105
Mg7 -0.01274 0.00612 -0.01005
Mg8 0.05853 0.01542 -0.05015
Mg9 -0.01449 -0.00163 -0.00999
K1 -0.00098 -0.00085 0.00065
Rb1 0.00144 -0.00246 -0.00084
Rb2 0.00078 0.00183 0.00072
Rb3 -0.00108 0.00037 0.00105
Rb4 -0.00041 0.00142 0.00027
Au1 0.00093 -0.00050 0.00188
Au2 -0.00459 -0.00459 0.00517
Au3 0.00004 -0.00013 -0.00004
Au4 0.00065 -0.00115 -0.00092

Mg8 moved by 0.00683 0.00431 -0.01264
H1 0.00124 -0.00102 0.00619
H2 0.00159 0.00360 -0.00260
H3 0.00105 0.00061 0.00196
H4 0.00100 -0.00046 0.00112
H5 -0.00046 -0.00029 -0.00343
H6 0.00008 -0.00025 -0.00033
H7 -0.00163 -0.00129 0.00250
H8 0.00077 -0.00213 0.00130
H9 -0.00136 -0.00007 0.00198
H10 0.00118 0.00028 0.00094
H11 0.00019 -0.00101 -0.00124
H12 0.00153 -0.00080 0.00149
H13 0.00099 -0.00005 0.00471
H14 -0.00010 0.00115 0.00174
H15 0.00078 -0.00172 0.00197
H16 -0.00242 0.00028 0.00279
H17 -0.00026 -0.00061 -0.00081
H18 -0.00229 -0.00127 0.00263
H19 0.01208 -0.00432 -0.01616
H20 0.00035 0.00134 0.00015
H21 0.00277 0.00524 -0.00940
H22 0.00142 0.00141 -0.01087
H23 -0.00060 -0.00068 -0.00064
H24 0.01581 0.00876 -0.01590
H25 -0.00186 -0.00012 -0.00018
H26 -0.00052 0.00037 -0.00082
H27 -0.00226 0.00014 -0.00053
Mg1 0.00382 -0.00107 -0.01075
Mg2 -0.00474 -0.00124 -0.00175
Mg3 0.00140 0.00096 -0.00173
Mg4 0.00147 0.00191 -0.00442
Mg5 -0.00478 0.00297 -0.00457
Mg6 0.00323 0.00435 -0.01214
Mg7 0.01358 -0.00618 0.01001
Mg8 -0.06028 -0.01859 0.05111
Mg9 0.01430 0.00128 0.01014
K1 0.00032 -0.00036 -0.00004
Rb1 -0.00112 0.00261 0.00046
Rb2 -0.00043 -0.00135 -0.00040
Rb3 0.00083 0.00123 -0.00056
Rb4 0.00014 0.00029 -0.00004
Au1 -0.00043 0.00128 0.00038
Au2 0.00357 0.00471 -0.00484
Au3 0.00043 0.00016 0.00015
Au4 -0.00038 -0.00005 0.00044

Mg9 moved by 0.01500 -0.00001 0.00000
H1 -0.00146 -0.00113 0.00242
H2 -0.00131 -0.00055 -0.00055
H3 -0.00079 0.00009 0.00178
H4 0.00227 0.00044 -0.00024
H5 0.00169 0.00094 -0.00263
H6 0.00260 -0.00037 -0.00048
H7 -0.00120 0.00118 -0.00180
H8 0.00006 0.00129 -0.00001
H9 -0.00088 -0.00064 -0.00141
H10 -0.00129 0.00062 0.00206
H11 -0.00131 -0.00067 -0.00058
H12 -0.00086 -0.00120 0.00140
H13 -0.00149 -0.00001 -0.00219
H14 -0.00157 0.00083 0.00053
H15 -0.00101 0.00124 -0.00164
H16 0.00292 0.00053 0.00017
H17 0.00002 -0.00099 -0.00204
H18 0.00165 -0.00029 0.00041
H19 -0.00463 0.00037 0.00005
H20 -0.00088 0.00047 -0.00019
H21 -0.00458 -0.00030 -0.00027
H22 0.02022 0.00293 -0.00677
H23 0.00077 -0.00152 0.00113
H24 0.02091 0.00092 0.00791
H25 0.02100 -0.00276 0.00821
H26 -0.00069 -0.00150 -0.00034
H27 0.02193 0.00171 -0.00980
Mg1 0.00337 -0.00027 -0.00050
Mg2 -0.00191 0.00056 -0.00985
Mg3 -0.00099 -0.00030 0.01078
Mg4 -0.00093 0.00130 -0.01034
Mg5 0.00307 -0.00014 0.00036
Mg6 -0.00187 -0.00316 0.00993
Mg7 0.02964 -0.00035 -0.00119
Mg8 0.02706 0.00703 0.00078
Mg9 -0.13786 -0.00535 0.00002
K1 -0.00099 0.00153 -0.00019
Rb1 0.00169 -0.00148 -0.00016
Rb2 0.00013 0.00062 0.00065
Rb3 -0.00036 -0.00171 0.00088
Rb4 -0.00003 0.00041 -0.00027
Au1 0.00434 0.00096 0.00215
Au2 -0.00014 -0.00068 0.00017
Au3 -0.00025 0.00025 0.00196
Au4 0.00393 -0.00086 -0.00032

Mg9 moved by -0.01500 0.00001 0.00000
H1 0.00130 0.00123 -0.00222
H2 0.00054 -0.00015 -0.00111
H3 0.00129 -0.00065 -0.00146
H4 -0.00204 0.00003 0.00059
H5 -0.00096 -0.00354 -0.00182
H6 -0.00308 -0.00013 -0.00047
H7 0.00126 -0.00106 0.00225
H8 0.00121 0.00098 0.00002
H9 0.00132 0.00018 0.00167
H10 0.00169 -0.00013 -0.00173
H11 0.00125 -0.00060 -0.00067
H12 0.00110 0.00081 -0.00189
H13 0.00134 0.00053 0.00265
H14 0.00114 0.00181 0.00220
H15 0.00088 -0.00087 0.00140
H16 -0.00290 0.00032 0.00029
H17 -0.00032 0.00008 0.00046
H18 -0.00216 0.00039 -0.00042
H19 0.00470 0.00044 -0.00011
H20 0.00286 -0.00218 -0.00102
H21 0.00397 -0.00047 0.00020
H22 -0.02139 -0.00178 0.00722
H23 -0.00123 0.00191 0.00090
H24 -0.02234 -0.00046 -0.00844
H25 -0.02012 0.00222 -0.00676
H26 0.00053 0.00218 0.00135
H27 -0.02101 -0.00129 0.00836
Mg1 -0.00340 -0.00027 0.00023
Mg2 0.00164 -0.00088 0.01125
Mg3 0.00130 0.00007 -0.01032
Mg4 0.00134 -0.00172 0.00960
Mg5 -0.00352 0.00023 -0.00062
Mg6 0.00181 0.00201 -0.01100
Mg7 -0.02803 0.00021 0.00119
Mg8 -0.02898 -0.00828 -0.00054
Mg9 0.13769 0.00545 0.00022
K1 0.00033 -0.00274 0.00078
Rb1 -0.00136 0.00164 -0.00024
Rb2 0.00021 -0.00011 -0.00032
Rb3 0.00010 0.00332 -0.00036
Rb4 -0.00023 0.00131 0.00049
Au1 -0.00384 -0.00015 0.00014
Au2 -0.00093 0.00072 0.00012
Au3 0.00071 -0.00022 -0.00182
Au4 -0.00366 -0.00041 -0.00021

Mg9 moved by -0.00061 0.01499 0.00000
H1 -0.00026 0.00039 0.00031
H2 -0.00090 -0.00072 -0.00125
H3 0.00054 -0.00004 0.00025
H4 0.00003 0.00075 0.00198
H5 0.00220 0.02019 -0.00809
H6 -0.00053 0.00100 -0.00132
H7 0.00053 0.00007 0.00087
H8 0.00049 0.00036 -0.00025
H9 0.00015 -0.00018 -0.00009
H10 0.00017 0.00034 0.00013
H11 0.00055 -0.00437 -0.00633
H12 -0.00030 -0.00007 0.00022
H13 -0.00016 0.00026 0.00055
H14 -0.00016 -0.00322 -0.00397
H15 0.00017 0.00039 0.00033
H16 0.00016 0.00146 -0.00026
H17 -0.00016 -0.00087 -0.00115
H18 -0.00034 0.00017 0.00187
H19 -0.00005 0.00116 0.00007
H20 0.00113 -0.00123 -0.00116
H21 -0.00048 0.00050 -0.00004
H22 0.00106 0.00706 -0.00027
H23 -0.00191 0.02991 -0.00365
H24 -0.00054 0.00730 -0.00203
H25 -0.00447 0.00625 -0.00246
H26 -0.00075 0.00082 0.00038
H27 0.00174 0.00589 -0.00289
Mg1 -0.00058 -0.00004 -0.00104
Mg2 0.00003 -0.00244 -0.00029
Mg3 0.00073 -0.00190 -0.00150
Mg4 0.00031 -0.00135 -0.00157
Mg5 -0.00004 0.00041 -0.00087
Mg6 -0.00081 -0.00211 -0.00258
Mg7 -0.00101 -0.00569 0.00113
Mg8 0.00534 -0.00569 0.00051
Mg9 0.00023 -0.07771 0.01462
K1 0.00029 0.00280 -0.00148
Rb1 -0.00070 0.00223 -0.00134
Rb2 0.00184 0.00035 0.00244
Rb3 -0.00121 0.00457 -0.00175
Rb4 -0.00176 0.00097 0.00223
Au1 0.00010 0.00483 0.00947
Au2 -0.00020 0.00224 0.00081
Au3 0.00013 0.00029 0.00054
Au4 -0.00061 0.00464 0.00892

Mg9 moved by 0.00061 -0.01499 0.00000
H1 0.00009 -0.00029 -0.00010
H2 0.00014 0.00001 -0.00042
H3 -0.00005 -0.00051 0.00008
H4 0.00020 -0.00028 -0.00164
H5 -0.00182 -0.02521 0.00377
H6 0.00005 -0.00148 0.00038
H7 -0.00047 0.00005 -0.00042
H8 0.00079 0.00190 0.00026
H9 0.00030 -0.00027 0.00036
H10 0.00024 0.00015 0.00020
H11 -0.00060 0.00303 0.00513
H12 0.00054 -0.00033 -0.00072
H13 0.00001 0.00026 -0.00011
H14 -0.00028 0.00593 0.00667
H15 -0.00030 -0.00002 -0.00057
H16 -0.00014 -0.00062 0.00071
H17 -0.00015 -0.00003 -0.00041
H18 -0.00018 -0.00006 -0.00187
H19 0.00011 -0.00035 -0.00013
H20 0.00087 -0.00050 -0.00005
H21 -0.00012 -0.00127 -0.00004
H22 -0.00070 -0.00569 -0.00041
H23 0.00122 -0.02675 0.00570
H24 0.00063 -0.00688 0.00268
H25 0.00395 -0.00645 0.00285
H26 0.00061 -0.00011 0.00064
H27 -0.00219 -0.00576 0.00263
Mg1 0.00055 -0.00050 0.00076
Mg2 -0.00028 0.00213 0.00164
Mg3 -0.00043 0.00168 0.00190
Mg4 0.00009 0.00091 0.00087
Mg5 -0.00041 -0.00031 0.00063
Mg6 0.00076 0.00094 0.00155
Mg7 0.00174 0.00559 -0.00111
Mg8 -0.00648 0.00471 -0.00026
Mg9 0.00000 0.07679 -0.01478
K1 -0.00093 -0.00400 0.00205
Rb1 0.00101 -0.00209 0.00093
Rb2 -0.00150 0.00015 -0.00212
Rb3 0.00100 -0.00299 0.00230
Rb4 0.00149 0.00075 -0.00202
Au1 0.00037 -0.00435 -0.00708
Au2 -0.00089 -0.00221 -0.00052
Au3 0.00033 -0.00025 -0.00043
Au4 0.00084 -0.00542 -0.00949

Mg9 moved by -0.00683 -0.00431 0.01264
H1 0.00176 0.00172 -0.00309
H2 0.00023 -0.00042 -0.00068
H3 0.00159 -0.00032 -0.00190
H4 -0.00092 0.00188 -0.00341
H5 -0.00081 -0.01086 0.00257
H6 -0.00153 -0.00148 -0.00345
H7 -0.00074 0.00070 -0.00109
H8 0.00105 0.00134 -0.00025
H9 -0.00015 -0.00007 -0.00009
H10 0.00205 0.00006 -0.00211
H11 0.00009 0.00180 0.00225
H12 0.00190 0.00142 -0.00310
H13 -0.00054 0.00069 -0.00034
H14 0.00050 0.00463 0.00431
H15 -0.00082 0.00076 -0.00125
H16 -0.00137 -0.00021 -0.00293
H17 -0.00021 0.00013 0.00006
H18 -0.00108 0.00232 -0.00361
H19 0.00320 0.00047 0.00048
H20 0.00197 -0.00186 -0.00019
H21 0.00053 -0.00067 0.00050
H22 -0.01856 -0.00322 0.01916
H23 -0.00042 -0.00775 0.00538
H24 -0.00175 -0.00365 0.01301
H25 -0.00027 -0.00252 0.01184
H26 0.00031 0.00136 0.00224
H27 -0.01937 -0.00430 0.01971
Mg1 -0.00136 -0.00151 0.00301
Mg2 -0.00408 -0.00146 0.01446
Mg3 0.00479 -0.00109 0.00362
Mg4 -0.00267 -0.00310 0.01184
Mg5 -0.00198 -0.00159 0.00272
Mg6 0.00568 -0.00188 0.00390
Mg7 -0.01317 0.00301 -0.00961
Mg8 -0.01470 -0.00211 -0.00981
Mg9 0.06403 0.03701 -0.06997
K1 -0.00050 -0.00395 0.00109
Rb1 -0.00006 -0.00015 -0.00024
Rb2 0.00012 0.00114 -0.00003
Rb3 0.00099 -0.00066 0.00095
Rb4 -0.00011 0.00214 0.00037
Au1 -0.00183 -0.00381 -0.00244
Au2 -0.00128 -0.00017 0.00132
Au3 0.00042 -0.00063 -0.00111
Au4 -0.00093 -0.00313 -0.00409

Mg9 moved by 0.00683 0.00431 -0.01264
H1 -0.00195 -0.00162 0.00332
H2 -0.00100 -0.00029 -0.00099
H3 -0.00110 -0.00024 0.00223
H4 0.00113 -0.00138 0.00369
H5 0.00152 0.00784 -0.00710
H6 0.00103 0.00095 0.00245
H7 0.00081 -0.00058 0.00155
H8 0.00022 0.00091 0.00025
H9 0.00060 -0.00040 0.00036
H10 -0.00164 0.00044 0.00243
H11 -0.00015 -0.00308 -0.00350
H12 -0.00165 -0.00181 0.00258
H13 0.00040 -0.00016 0.00078
H14 -0.00093 -0.00197 -0.00157
H15 0.00069 -0.00039 0.00099
H16 0.00141 0.00108 0.00345
H17 -0.00010 -0.00103 -0.00162
H18 0.00057 -0.00225 0.00366
H19 -0.00313 0.00034 -0.00053
H20 0.00004 0.00013 -0.00104
H21 -0.00114 -0.00010 -0.00059
H22 0.01680 0.00439 -0.01833
H23 -0.00013 0.00837 -0.00326
H24 0.00174 0.00408 -0.01233
H25 -0.00021 0.00230 -0.01155
H26 -0.00045 -0.00066 -0.00122
H27 0.02121 0.00481 -0.02170
Mg1 0.00133 0.00100 -0.00333
Mg2 0.00364 0.00116 -0.01291
Mg3 -0.00439 0.00089 -0.00315
Mg4 0.00323 0.00269 -0.01265
Mg5 0.00153 0.00166 -0.00291
Mg6 -0.00586 0.00073 -0.00503
Mg7 0.01410 -0.00315 0.00966
Mg8 0.01338 0.00104 0.01001
Mg9 -0.06440 -0.03734 0.07031
K1 -0.00014 0.00278 -0.00050
Rb1 0.00040 0.00029 -0.00015
Rb2 0.00022 -0.00063 0.00036
Rb3 -0.00123 0.00227 -0.00046
Rb4 -0.00015 -0.00043 -0.00015
Au1 0.00232 0.00457 0.00474
Au2 0.00019 0.00023 -0.00101
Au3 0.00006 0.00067 0.00122
Au4 0.00120 0.00190 0.00356

K1 moved by 0.01500 -0.00001 0.00000
H1 0.00055 0.00008 0.00012
H2 -0.00041 -0.00040 -0.00080
H3 0.00224 -0.00028 0.00016
H4 -0.00022 0.00029 0.00062
H5 0.00023 -0.00029 -0.00133
H6 -0.00067 -0.00065 0.00085
H7 -0.00025 0.00006 -0.00015
H8 0.00755 0.00511 -0.00147
H9 -0.00038 0.00019 -0.00129
H10 0.00038 0.00084 0.00043
H11 -0.00020 -0.00017 0.00027
H12 0.00290 -0.00195 -0.00201
H13 -0.00033 0.00026 0.00028
H14 0.00416 -0.00163 0.00283
H15 -0.00107 0.00018 -0.00012
H16 0.00018 0.00001 -0.00012
H17 -0.00041 -0.00086 -0.00165
H18 0.00250 0.00206 0.00171
H19 -0.00016 0.00034 -0.00047
H20 0.00113 -0.00155 -0.00098
H21 -0.00102 -0.00012 -0.00012
H22 -0.00034 0.00063 0.00010
H23 0.00217 0.00299 -0.00070
H24 -0.00071 0.00012 0.00026
H25 0.00037 0.00000 0.00026
H26 0.00214 -0.00272 0.00304
H27 0.00165 0.00007 -0.00020
Mg1 -0.00005 0.00019 0.00357
Mg2 0.00004 -0.00065 -0.00299
Mg3 0.00060 -0.00014 0.00025
Mg4 -0.00286 -0.00040 -0.00038
Mg5 0.00108 -0.00086 -0.00104
Mg6 0.00126 0.00031 0.00020
Mg7 -0.00022 -0.00110 0.00041
Mg8 0.00114 -0.00053 0.00030
Mg9 -0.00080 0.00040 -0.00032
K1 -0.03363 -0.00026 -0.00077
Rb1 0.00578 0.00007 0.00012
Rb2 0.00076 0.00039 0.00021
Rb3 -0.00151 0.00083 0.00027
Rb4 -0.00114 0.00083 0.00016
Au1 0.00300 -0.00316 -0.00030
Au2 0.00023 0.00226 0.00100
Au3 0.00230 -0.00052 0.00390
Au4 0.00204 -0.00028 -0.00415

K1 moved by -0.01500 0.00001 0.00000
H1 -0.00072 0.00003 0.00008
H2 -0.00035 -0.00030 -0.00087
H3 -0.00174 -0.00027 0.00015
H4 0.00046 0.00018 -0.00026
H5 0.00046 -0.00256 -0.00311
H6 0.00019 0.00015 -0.00178
H7 0.00029 0.00007 0.00059
H8 -0.00601 -0.00256 0.00145
H9 0.00083 -0.00065 0.00157
H10 0.00002 -0.00035 -0.00009
H11 0.00015 -0.00113 -0.00155
H12 -0.00260 0.00144 0.00142
H13 0.00019 0.00027 0.00019
H14 -0.00479 0.00449 -0.00012
H15 0.00096 0.00020 -0.00011
H16 -0.00017 0.00083 0.00058
H17 0.00009 -0.00004 0.00008
H18 -0.00307 -0.00206 -0.00182
H19 0.00024 0.00047 0.00041
H20 0.00090 -0.00019 -0.00024
H21 0.00042 -0.00063 0.00004
H22 0.00049 0.00070 -0.00063
H23 -0.00272 -0.00242 0.00282
H24 0.00058 0.00033 0.00023
H25 -0.00078 -0.00027 0.00020
H26 -0.00226 0.00335 -0.00193
H27 -0.00192 0.00010 -0.00019
Mg1 0.00005 -0.00073 -0.00385
Mg2 -0.00033 0.00032 0.00438
Mg3 -0.00029 -0.00009 0.00019
Mg4 0.00326 0.00002 -0.00035
Mg5 -0.00155 0.00094 0.00077
Mg6 -0.00129 -0.00147 -0.00128
Mg7 0.00106 0.00097 -0.00039
Mg8 -0.00235 -0.00056 -0.00005
Mg9 0.00052 -0.00076 0.00042
K1 0.03297 -0.00110 0.00127
Rb1 -0.00544 0.00008 -0.00049
Rb2 -0.00042 0.00013 0.00011
Rb3 0.00126 0.00078 0.00023
Rb4 0.00087 0.00087 0.00008
Au1 -0.00258 0.00404 0.00255
Au2 -0.00130 -0.00218 -0.00071
Au3 -0.00180 0.00052 -0.00372
Au4 -0.00181 -0.00096 0.00376

K1 moved by -0.00061 0.01499 0.00000
H1 -0.00010 0.00030 -0.00059
H2 -0.00016 0.00002 -0.00064
H3 0.00017 0.00134 -0.00021
H4 0.00063 0.00014 -0.00049
H5 0.00043 -0.00273 -0.00259
H6 -0.00027 0.00022 -0.00055
H7 -0.00049 -0.00001 -0.00042
H8 0.00582 0.00462 -0.00119
H9 0.00031 0.00031 0.00015
H10 0.00038 -0.00087 -0.00001
H11 -0.00010 0.00009 0.00025
H12 -0.00077 0.00303 0.00139
H13 -0.00005 -0.00010 0.00013
H14 -0.00350 0.00390 0.00037
H15 -0.00009 0.00013 -0.00026
H16 -0.00015 -0.00063 0.00005
H17 0.00006 0.00035 0.00026
H18 0.00074 0.00347 0.00173
H19 0.00010 -0.00003 -0.00020
H20 0.00131 -0.00181 -0.00058
H21 0.00018 -0.00146 0.00026
H22 0.00012 0.00023 -0.00044
H23 0.00158 0.00316 -0.00021
H24 -0.00038 -0.00069 0.00047
H25 -0.00018 -0.00070 0.00063
H26 -0.00267 0.00439 -0.00222
H27 -0.00017 -0.00384 0.00105
Mg1 0.00051 -0.00139 0.00190
Mg2 -0.00055 -0.00113 0.00288
Mg3 0.00008 -0.00063 0.00018
Mg4 0.00021 0.00775 0.00542
Mg5 -0.00133 0.00163 0.00007
Mg6 0.00105 0.00096 -0.00023
Mg7 -0.00160 0.00311 -0.00127
Mg8 -0.00055 0.00125 0.00051
Mg9 0.00200 0.00327 -0.00156
K1 0.00143 -0.03547 0.00101
Rb1 -0.00017 -0.00121 -0.00038
Rb2 0.00017 0.00026 -0.00064
Rb3 -0.00013 0.00192 0.00348
Rb4 -0.00026 0.00410 -0.00361
Au1 -0.00314 0.00445 0.00195
Au2 -0.00051 0.00002 -0.00019
Au3 -0.00087 -0.00046 -0.00304
Au4 0.00091 -0.00124 -0.00262

K1 moved by 0.00061 -0.01499 0.00000
H1 -0.00006 -0.00019 0.00079
H2 -0.00060 -0.00072 -0.00102
H3 0.00033 -0.00190 0.00052
H4 -0.00040 0.00033 0.00085
H5 0.00026 -0.00012 -0.00185
H6 -0.00021 -0.00072 -0.00040
H7 0.00055 0.00013 0.00085
H8 -0.00437 -0.00226 0.00119
H9 0.00013 -0.00078 0.00010
H10 0.00001 0.00135 0.00035
H11 0.00005 -0.00138 -0.00154
H12 0.00111 -0.00357 -0.00201
H13 -0.00009 0.00063 0.00033
H14 0.00294 -0.00117 0.00236
H15 -0.00003 0.00023 0.00002
H16 0.00018 0.00147 0.00041
H17 -0.00038 -0.00125 -0.00183
H18 -0.00136 -0.00350 -0.00186
H19 -0.00003 0.00084 0.00014
H20 0.00070 0.00005 -0.00065
H21 -0.00079 0.00069 -0.00034
H22 0.00002 0.00110 -0.00009
H23 -0.00214 -0.00254 0.00230
H24 0.00025 0.00113 0.00003
H25 -0.00022 0.00042 -0.00019
H26 0.00264 -0.00377 0.00336
H27 -0.00009 0.00405 -0.00146
Mg1 -0.00054 0.00087 -0.00215
Mg2 0.00029 0.00083 -0.00146
Mg3 0.00023 0.00042 0.00029
Mg4 0.00019 -0.00831 -0.00631
Mg5 0.00088 -0.00153 -0.00034
Mg6 -0.00110 -0.00209 -0.00085
Mg7 0.00249 -0.00323 0.00133
Mg8 -0.00065 -0.00232 -0.00025
Mg9 -0.00233 -0.00365 0.00170
K1 -0.00205 0.03445 -0.00021
Rb1 0.00049 0.00136 -0.00002
Rb2 0.00018 0.00024 0.00096
Rb3 -0.00012 -0.00031 -0.00294
Rb4 -0.00001 -0.00235 0.00377
Au1 0.00347 -0.00354 0.00032
Au2 -0.00054 0.00007 0.00048
Au3 0.00135 0.00050 0.00316
Au4 -0.00064 0.00004 0.00214

K1 moved by -0.00683 -0.00431 0.01264
H1 -0.00042 -0.00059 -0.00014
H2 -0.00034 -0.00022 -0.00097
H3 -0.00059 -0.00056 -0.00099
H4 0.00064 0.00006 -0.00031
H5 0.00054 -0.00128 -0.00221
H6 0.00074 0.00023 -0.00205
H7 -0.00017 -0.00013 0.00012
H8 -0.00435 -0.00183 0.00184
H9 -0.00048 -0.00010 -0.00030
H10 0.00033 -0.00034 0.00026
H11 0.00043 -0.00115 -0.00205
H12 -0.00140 0.00061 0.00252
H13 0.00010 0.00011 0.00011
H14 -0.00043 0.00148 0.00154
H15 0.00040 0.00008 -0.00005
H16 -0.00032 0.00017 0.00056
H17 -0.00044 -0.00065 -0.00151
H18 -0.00119 -0.00061 0.00138
H19 -0.00042 0.00072 -0.00045
H20 0.00083 -0.00033 -0.00023
H21 -0.00013 -0.00016 0.00028
H22 0.00066 0.00101 -0.00100
H23 -0.00376 -0.00363 0.00417
H24 0.00043 0.00050 0.00037
H25 -0.00042 0.00011 -0.00009
H26 0.00198 -0.00223 0.00308
H27 -0.00097 0.00144 0.00059
Mg1 0.00289 0.00178 0.00201
Mg2 -0.00291 0.00214 0.00598
Mg3 -0.00010 -0.00003 0.00072
Mg4 0.00178 0.00211 -0.00167
Mg5 -0.00161 0.00106 0.00009
Mg6 -0.00003 -0.00039 -0.00105
Mg7 0.00181 -0.00167 0.00009
Mg8 -0.00143 -0.00084 0.00035
Mg9 -0.00087 -0.00298 0.00075
K1 0.01386 0.00994 -0.02934
Rb1 -0.00211 0.00034 -0.00113
Rb2 -0.00027 -0.00007 0.00084
Rb3 0.00044 0.00298 0.00153
Rb4 0.00049 -0.00302 0.00305
Au1 -0.00076 0.00093 0.00132
Au2 -0.00097 -0.00168 -0.00017
Au3 0.00231 -0.00127 0.00485
Au4 -0.00377 -0.00207 0.00728

K1 moved by 0.00683 0.00431 -0.01264
H1 0.00025 0.00070 0.00034
H2 -0.00042 -0.00049 -0.00070
H3 0.00111 -0.00001 0.00114
H4 -0.00040 0.00041 0.00066
H5 0.00014 -0.00155 -0.00223
H6 -0.00124 -0.00072 0.00113
H7 0.00023 0.00025 0.00032
H8 0.00580 0.00423 -0.00179
H9 0.00092 -0.00037 0.00057
H10 0.00006 0.00083 0.00007
H11 -0.00047 -0.00014 0.00075
H12 0.00169 -0.00110 -0.00308
H13 -0.00024 0.00042 0.00035
H14 0.00002 0.00117 0.00123
H15 -0.00053 0.00029 -0.00020
H16 0.00034 0.00067 -0.00010
H17 0.00013 -0.00025 -0.00005
H18 0.00070 0.00074 -0.00138
H19 0.00049 0.00010 0.00040
H20 0.00119 -0.00141 -0.00099
H21 -0.00047 -0.00061 -0.00036
H22 -0.00051 0.00033 0.00047
H23 0.00306 0.00407 -0.00195
H24 -0.00055 -0.00004 0.00013
H25 0.00001 -0.00038 0.00056
H26 -0.00205 0.00288 -0.00203
H27 0.00069 -0.00126 -0.00097
Mg1 -0.00293 -0.00232 -0.00229
Mg2 0.00267 -0.00252 -0.00468
Mg3 0.00042 -0.00020 -0.00027
Mg4 -0.00138 -0.00249 0.00096
Mg5 0.00116 -0.00096 -0.00034
Mg6 -0.00002 -0.00075 -0.00001
Mg7 -0.00095 0.00154 -0.00007
Mg8 0.00023 -0.00025 -0.00011
Mg9 0.00057 0.00258 -0.00065
K1 -0.01450 -0.01079 0.02949
Rb1 0.00242 -0.00019 0.00073
Rb2 0.00063 0.00058 -0.00050
Rb3 -0.00067 -0.00135 -0.00102
Rb4 -0.00079 0.00479 -0.00285
Au1 0.00128 -0.00018 0.00092
Au2 -0.00012 0.00175 0.00047
Au3 -0.00173 0.00126 -0.00464
Au4 0.00378 0.00074 -0.00740

Rb1 moved by 0.01500 -0.00001 0.00000
H1 -0.00033 0.00006 0.00004
H2 0.00017 0.00020 -0.00058
H3 0.00017 -0.00021 0.00011
H4 0.00033 0.00028 -0.00003
H5 0.00027 -0.00201 -0.00274
H6 -0.00032 0.00015 -0.00159
H7 0.00007 -0.00003 0.00045
H8 0.00297 0.00066 0.00136
H9 0.00012 -0.00069 0.00142
H10 0.00002 -0.00005 -0.00024
H11 -0.00005 -0.00098 -0.00117
H12 -0.00091 -0.00102 -0.00151
H13 0.00019 0.00034 0.00021
H14 0.00040 0.00131 0.00077
H15 0.00113 -0.00010 -0.00055
H16 -0.00014 0.00047 0.00074
H17 -0.00004 -0.00017 -0.00033
H18 -0.00127 0.00056 0.00093
H19 0.00031 0.00017 0.00062
H20 0.00118 -0.00068 -0.00054
H21 0.00087 -0.00095 -0.00020
H22 0.00047 0.00099 -0.00076
H23 0.00029 -0.00010 0.00043
H24 0.00049 0.00135 0.00040
H25 -0.00098 -0.00030 0.00023
H26 0.00014 0.00067 0.00127
H27 -0.00114 0.00000 -0.00019
Mg1 0.00002 0.00002 -0.00156
Mg2 -0.00027 -0.00051 0.00236
Mg3 0.00023 -0.00002 -0.00005
Mg4 0.00172 0.00004 -0.00042
Mg5 -0.00111 0.00131 0.00187
Mg6 -0.00042 -0.00176 -0.00242
Mg7 0.00197 0.00160 -0.00015
Mg8 -0.00330 -0.00110 -0.00001
Mg9 0.00138 -0.00098 0.00033
K1 0.00527 -0.00070 0.00059
Rb1 -0.02456 0.00179 -0.00034
Rb2 -0.00058 0.00030 0.00003
Rb3 0.00122 0.00071 0.00027
Rb4 -0.00032 0.00084 0.00008
Au1 0.00149 0.00251 0.00162
Au2 -0.00020 -0.00335 -0.00039
Au3 0.00636 0.00108 -0.00627
Au4 0.00669 -0.00164 0.00589

Rb1 moved by -0.01500 0.00001 0.00000
H1 0.00017 0.00005 0.00016
H2 -0.00093 -0.00092 -0.00110
H3 0.00032 -0.00035 0.00021
H4 -0.00010 0.00019 0.00038
H5 0.00040 -0.00084 -0.00171
H6 -0.00018 -0.00065 0.00064
H7 0.00000 0.00016 -0.00001
H8 -0.00179 0.00171 -0.00142
H9 0.00034 0.00022 -0.00116
H10 0.00038 0.00055 0.00057
H11 0.00000 -0.00033 -0.00011
H12 0.00114 0.00063 0.00103
H13 -0.00033 0.00019 0.00025
H14 -0.00079 0.00139 0.00196
H15 -0.00125 0.00048 0.00033
H16 0.00016 0.00038 -0.00028
H17 -0.00028 -0.00074 -0.00124
H18 0.00076 -0.00045 -0.00093
H19 -0.00024 0.00065 -0.00066
H20 0.00083 -0.00105 -0.00068
H21 -0.00149 0.00017 0.00012
H22 -0.00033 0.00035 0.00023
H23 -0.00072 0.00072 0.00160
H24 -0.00060 -0.00090 0.00011
H25 0.00057 0.00002 0.00022
H26 -0.00032 -0.00001 -0.00025
H27 0.00087 0.00019 -0.00021
Mg1 -0.00005 -0.00055 0.00128
Mg2 0.00002 0.00020 -0.00097
Mg3 0.00007 -0.00019 0.00053
Mg4 -0.00131 -0.00047 -0.00033
Mg5 0.00069 -0.00121 -0.00212
Mg6 0.00034 0.00062 0.00135
Mg7 -0.00112 -0.00174 0.00017
Mg8 0.00209 0.00004 0.00026
Mg9 -0.00167 0.00061 -0.00022
K1 -0.00594 -0.00050 -0.00002
Rb1 0.02493 -0.00169 -0.00051
Rb2 0.00092 0.00018 0.00032
Rb3 -0.00146 0.00091 0.00025
Rb4 0.00005 0.00089 0.00014
Au1 -0.00092 -0.00167 0.00062
Au2 -0.00091 0.00347 0.00068
Au3 -0.00613 -0.00109 0.00665
Au4 -0.00616 0.00038 -0.00611

Rb1 moved by -0.00061 0.01499 0.00000
H1 -0.00008 -0.00034 -0.00010
H2 -0.00053 0.00011 -0.00096
H3 0.00023 -0.00018 0.00048
H4 -0.00008 0.00020 -0.00031
H5 0.00031 -0.00255 -0.00242
H6 -0.00017 0.00029 -0.00039
H7 0.00022 0.00005 -0.00019
H8 -0.00093 0.00241 -0.00188
H9 0.00015 0.00044 0.00009
H10 -0.00004 -0.00038 -0.00001
H11 -0.00024 -0.00014 -0.00023
H12 -0.00067 -0.00030 -0.00092
H13 -0.00005 -0.00050 -0.00009
H14 -0.00006 0.00185 0.00090
H15 -0.00021 0.00283 0.00201
H16 0.00024 -0.00019 0.00008
H17 0.00017 0.00003 -0.00046
H18 0.00039 -0.00011 -0.00051
H19 -0.00070 -0.00108 0.00053
H20 0.00106 -0.00056 -0.00002
H21 -0.00144 -0.00262 0.00009
H22 0.00064 -0.00028 0.00011
H23 -0.00049 0.00096 0.00149
H24 0.00119 -0.00235 0.00022
H25 -0.00029 -0.00046 0.00006
H26 -0.00013 0.00113 0.00117
H27 -0.00007 -0.00037 -0.00013
Mg1 0.00018 -0.00055 -0.00051
Mg2 -0.00035 -0.00044 0.00059
Mg3 0.00016 -0.00089 0.00146
Mg4 0.00031 0.00075 -0.00029
Mg5 0.00091 0.00289 0.00288
Mg6 -0.00117 0.00164 0.00198
Mg7 0.00199 0.00255 -0.00023
Mg8 -0.00024 0.00673 -0.00025
Mg9 -0.00175 0.00195 -0.00034
K1 -0.00056 -0.00189 0.00017
Rb1 0.00295 -0.01641 0.00143
Rb2 0.00022 0.00178 -0.00319
Rb3 -0.00026 0.00083 0.00106
Rb4 -0.00007 0.00049 -0.00028
Au1 0.00213 0.00262 0.00114
Au2 -0.00281 0.00179 -0.00046
Au3 0.00138 -0.00062 -0.00165
Au4 -0.00143 -0.00109 -0.00213

Rb1 moved by 0.00061 -0.01499 0.00000
H1 -0.00009 0.00045 0.00029
H2 -0.00026 -0.00072 -0.00073
H3 0.00027 -0.00038 -0.00017
H4 0.00031 0.00026 0.00066
H5 0.00036 -0.00029 -0.00202
H6 -0.00032 -0.00079 -0.00057
H7 -0.00016 0.00008 0.00063
H8 0.00214 -0.00008 0.00184
H9 0.00030 -0.00091 0.00017
H10 0.00044 0.00087 0.00035
H11 0.00019 -0.00115 -0.00105
H12 0.00090 -0.00011 0.00043
H13 -0.00009 0.00102 0.00055
H14 -0.00036 0.00084 0.00185
H15 0.00009 -0.00253 -0.00235
H16 -0.00022 0.00105 0.00038
H17 -0.00048 -0.00093 -0.00111
H18 -0.00091 0.00021 0.00049
H19 0.00079 0.00190 -0.00060
H20 0.00094 -0.00118 -0.00119
H21 0.00083 0.00176 -0.00019
H22 -0.00051 0.00163 -0.00066
H23 0.00000 -0.00031 0.00053
H24 -0.00134 0.00282 0.00028
H25 -0.00011 0.00018 0.00039
H26 0.00000 -0.00044 -0.00016
H27 -0.00020 0.00055 -0.00027
Mg1 -0.00022 0.00003 0.00026
Mg2 0.00010 0.00013 0.00083
Mg3 0.00014 0.00068 -0.00099
Mg4 0.00010 -0.00117 -0.00045
Mg5 -0.00136 -0.00281 -0.00319
Mg6 0.00112 -0.00279 -0.00309
Mg7 -0.00117 -0.00267 0.00026
Mg8 -0.00097 -0.00789 0.00050
Mg9 0.00149 -0.00230 0.00045
K1 -0.00009 0.00067 0.00044
Rb1 -0.00251 0.01637 -0.00144
Rb2 0.00013 -0.00128 0.00347
Rb3 0.00002 0.00077 -0.00055
Rb4 -0.00020 0.00123 0.00049
Au1 -0.00153 -0.00177 0.00109
Au2 0.00162 -0.00156 0.00074
Au3 -0.00087 0.00068 0.00175
Au4 0.00168 -0.00009 0.00165

Rb1 moved by -0.00683 -0.00431 0.01264
H1 -0.00003 0.00012 -0.00038
H2 -0.00053 -0.00068 -0.00054
H3 0.00023 0.00015 -0.00048
H4 -0.00017 0.00006 -0.00009
H5 0.00029 -0.00055 -0.00151
H6 -0.00086 -0.00037 -0.00165
H7 0.00028 -0.00001 -0.00030
H8 0.00086 0.00083 0.00118
H9 0.00104 0.00004 -0.00195
H10 0.00015 0.00004 0.00020
H11 -0.00026 -0.00051 -0.00067
H12 -0.00027 -0.00049 -0.00008
H13 -0.00022 0.00003 0.00026
H14 -0.00073 0.00132 0.00245
H15 -0.00073 0.00209 0.00356
H16 0.00021 0.00015 -0.00017
H17 0.00005 -0.00054 -0.00122
H18 0.00079 -0.00059 -0.00071
H19 0.00042 0.00165 -0.00056
H20 0.00096 -0.00096 -0.00085
H21 -0.00091 -0.00003 0.00125
H22 -0.00056 0.00126 -0.00020
H23 -0.00010 0.00045 0.00141
H24 -0.00036 0.00001 0.00079
H25 0.00025 0.00019 0.00002
H26 -0.00058 0.00010 0.00034
H27 0.00032 0.00032 0.00007
Mg1 -0.00084 -0.00070 0.00161
Mg2 0.00087 -0.00022 0.00107
Mg3 -0.00010 0.00066 0.00298
Mg4 -0.00035 0.00044 -0.00022
Mg5 0.00098 0.00150 -0.00070
Mg6 -0.00070 0.00148 0.00051
Mg7 -0.00068 -0.00243 -0.00043
Mg8 0.00051 -0.00296 -0.00059
Mg9 -0.00036 -0.00137 -0.00032
K1 -0.00261 -0.00032 -0.00064
Rb1 0.01120 0.00524 -0.01849
Rb2 0.00047 -0.00306 0.00383
Rb3 -0.00080 0.00152 0.00012
Rb4 -0.00003 0.00092 0.00245
Au1 -0.00076 -0.00185 0.00043
Au2 -0.00018 -0.00007 0.00067
Au3 -0.00748 -0.00172 0.00716
Au4 0.00132 -0.00114 0.00038

Rb1 moved by 0.00683 0.00431 -0.01264
H1 -0.00014 -0.00001 0.00057
H2 -0.00024 -0.00003 -0.00113
H3 0.00026 -0.00070 0.00079
H4 0.00040 0.00041 0.00044
H5 0.00038 -0.00231 -0.00294
H6 0.00039 -0.00013 0.00072
H7 -0.00022 0.00014 0.00074
H8 0.00043 0.00143 -0.00116
H9 -0.00060 -0.00050 0.00225
H10 0.00024 0.00045 0.00014
H11 0.00021 -0.00079 -0.00060
H12 0.00049 0.00009 -0.00042
H13 0.00008 0.00049 0.00020
H14 0.00036 0.00140 0.00027
H15 0.00061 -0.00184 -0.00393
H16 -0.00019 0.00070 0.00062
H17 -0.00037 -0.00036 -0.00033
H18 -0.00131 0.00071 0.00069
H19 -0.00034 -0.00082 0.00051
H20 0.00106 -0.00077 -0.00037
H21 0.00030 -0.00074 -0.00131
H22 0.00070 0.00008 -0.00032
H23 -0.00040 0.00022 0.00061
H24 0.00024 0.00044 -0.00030
H25 -0.00065 -0.00046 0.00043
H26 0.00040 0.00057 0.00068
H27 -0.00058 -0.00014 -0.00046
Mg1 0.00081 0.00015 -0.00187
Mg2 -0.00112 -0.00010 0.00033
Mg3 0.00040 -0.00092 -0.00255
Mg4 0.00077 -0.00086 -0.00052
Mg5 -0.00141 -0.00139 0.00046
Mg6 0.00062 -0.00263 -0.00157
Mg7 0.00152 0.00228 0.00043
Mg8 -0.00171 0.00188 0.00081
Mg9 0.00007 0.00102 0.00042
K1 0.00197 -0.00088 0.00124
Rb1 -0.01048 -0.00502 0.01800
Rb2 -0.00014 0.00362 -0.00354
Rb3 0.00055 0.00009 0.00039
Rb4 -0.00023 0.00081 -0.00221
Au1 0.00134 0.00269 0.00182
Au2 -0.00091 0.00013 -0.00036
Au3 0.00754 0.00168 -0.00677
Au4 -0.00107 -0.00007 -0.00090

Rb2 moved by 0.01500 -0.00001 0.00000
H1 -0.00037 -0.00005 0.00019
H2 0.00009 0.00031 -0.00079
H3 -0.00070 -0.00045 0.00016
H4 0.00030 -0.00004 0.00011
H5 0.00001 -0.00216 -0.00313
H6 0.00215 0.00212 0.00023
H7 0.00019 0.00046 0.00028
H8 0.00361 0.00355 -0.00172
H9 0.00214 -0.00159 0.00001
H10 -0.00104 0.00119 0.00043
H11 0.00315 -0.00162 0.00254
H12 -0.00012 -0.00018 -0.00016
H13 0.00120 -0.00047 0.00017
H14 0.00470 -0.00075 0.00436
H15 0.00047 0.00040 -0.00016
H16 -0.00131 -0.00113 -0.00007
H17 0.00327 0.00056 -0.00403
H18 -0.00047 -0.00023 -0.00008
H19 -0.00023 0.00104 0.00056
H20 0.00119 -0.00097 -0.00013
H21 -0.00024 0.00000 0.00009
H22 0.00007 0.00028 -0.00066
H23 -0.00036 -0.00021 0.00023
H24 0.00020 -0.00008 -0.00004
H25 0.00004 -0.00016 0.00019
H26 -0.00025 0.00096 0.00134
H27 -0.00044 0.00011 -0.00021
Mg1 0.00112 -0.00084 -0.00075
Mg2 0.00055 0.00068 0.00128
Mg3 -0.00206 -0.00061 0.00013
Mg4 0.00214 0.00005 -0.00040
Mg5 -0.00083 -0.00149 -0.00040
Mg6 -0.00114 0.00117 -0.00012
Mg7 0.00098 -0.00166 -0.00040
Mg8 -0.00152 -0.00116 0.00012
Mg9 -0.00019 0.00149 0.00054
K1 0.00026 -0.00059 0.00010
Rb1 -0.00059 0.00010 -0.00024
Rb2 -0.03222 0.00230 0.00047
Rb3 -0.00069 0.00089 0.00024
Rb4 0.00593 0.00080 0.00015
Au1 0.00490 0.00095 0.00671
Au2 0.00200 -0.00231 -0.00610
Au3 0.00227 -0.00048 -0.00454
Au4 0.00182 -0.00018 0.00353

Rb2 moved by -0.01500 0.00001 0.00000
H1 0.00020 0.00016 0.00001
H2 -0.00086 -0.00103 -0.00088
H3 0.00120 -0.00009 0.00016
H4 -0.00007 0.00050 0.00025
H5 0.00065 -0.00067 -0.00133
H6 -0.00265 -0.00269 -0.00122
H7 -0.00013 -0.00033 0.00017
H8 -0.00246 -0.00136 0.00188
H9 -0.00165 0.00105 0.00022
H10 0.00143 -0.00071 -0.00010
H11 -0.00329 0.00035 -0.00398
H12 0.00035 -0.00022 -0.00033
H13 -0.00134 0.00096 0.00029
H14 -0.00494 0.00334 -0.00142
H15 -0.00059 -0.00003 -0.00008
H16 0.00134 0.00196 0.00052
H17 -0.00348 -0.00143 0.00231
H18 -0.00003 0.00033 0.00006
H19 0.00031 -0.00023 -0.00061
H20 0.00083 -0.00076 -0.00111
H21 -0.00036 -0.00076 -0.00017
H22 0.00007 0.00106 0.00013
H23 -0.00013 0.00086 0.00179
H24 -0.00032 0.00053 0.00054
H25 -0.00045 -0.00011 0.00026
H26 0.00010 -0.00026 -0.00032
H27 0.00017 0.00007 -0.00019
Mg1 -0.00117 0.00030 0.00047
Mg2 -0.00079 -0.00101 0.00011
Mg3 0.00236 0.00042 0.00034
Mg4 -0.00173 -0.00046 -0.00034
Mg5 0.00042 0.00159 0.00014
Mg6 0.00105 -0.00232 -0.00094
Mg7 -0.00013 0.00154 0.00042
Mg8 0.00031 0.00008 0.00011
Mg9 -0.00011 -0.00185 -0.00043
K1 -0.00092 -0.00063 0.00051
Rb1 0.00091 0.00006 -0.00017
Rb2 0.03236 -0.00155 -0.00021
Rb3 0.00044 0.00070 0.00029
Rb4 -0.00620 0.00093 0.00006
Au1 -0.00425 -0.00022 -0.00428
Au2 -0.00314 0.00240 0.00656
Au3 -0.00175 0.00054 0.00457
Au4 -0.00159 -0.00100 -0.00407

Rb2 moved by -0.00061 0.01499 0.00000
H1 -0.00012 -0.00063 0.00022
H2 -0.00036 0.00010 -0.00035
H3 0.00017 -0.00064 0.00007
H4 0.00015 -0.00118 0.00029
H5 0.00033 -0.00101 -0.00178
H6 0.00006 0.00381 0.00042
H7 0.00009 -0.00151 0.00033
H8 0.00164 0.00266 -0.00028
H9 0.00064 0.00193 0.00013
H10 0.00144 -0.00095 -0.00006
H11 -0.00159 0.00034 -0.00205
H12 -0.00016 -0.00127 -0.00016
H13 -0.00060 0.01034 0.00053
H14 -0.00224 0.00240 0.00037
H15 0.00011 -0.00310 0.00001
H16 -0.00187 -0.00097 -0.00009
H17 0.00109 0.00031 -0.00186
H18 -0.00008 -0.00106 0.00010
H19 0.00030 0.00005 -0.00072
H20 0.00102 -0.00078 -0.00053
H21 -0.00019 -0.00082 -0.00046
H22 -0.00025 0.00038 -0.00102
H23 -0.00039 0.00062 0.00135
H24 -0.00042 -0.00053 -0.00072
H25 -0.00011 -0.00057 -0.00037
H26 0.00004 0.00057 0.00079
H27 -0.00022 -0.00021 -0.00076
Mg1 -0.00097 0.00148 0.00012
Mg2 0.00076 0.00161 0.00110
Mg3 -0.00005 0.00870 0.00413
Mg4 0.00047 0.00166 -0.00019
Mg5 -0.00046 0.00466 0.00036
Mg6 0.00015 0.00539 -0.00010
Mg7 0.00037 0.00046 0.00100
Mg8 -0.00084 0.00043 0.00219
Mg9 0.00022 -0.00014 0.00133
K1 -0.00022 -0.00059 0.00000
Rb1 0.00026 0.00161 -0.00357
Rb2 0.00342 -0.03183 0.00024
Rb3 -0.00015 0.00266 -0.00262
Rb4 -0.00051 -0.00067 -0.00026
Au1 0.00065 -0.00033 0.00083
Au2 -0.00180 -0.00098 0.00100
Au3 -0.00061 -0.00088 0.00093
Au4 0.00085 -0.00156 0.00010

Rb2 moved by 0.00061 -0.01499 0.00000
H1 -0.00005 0.00073 -0.00002
H2 -0.00040 -0.00081 -0.00132
H3 0.00033 0.00008 0.00025
H4 0.00009 0.00163 0.00008
H5 0.00035 -0.00183 -0.00266
H6 -0.00066 -0.00454 -0.00150
H7 -0.00004 0.00163 0.00012
H8 -0.00036 -0.00038 0.00029
H9 -0.00010 -0.00257 0.00004
H10 -0.00102 0.00143 0.00040
H11 0.00154 -0.00167 0.00078
H12 0.00040 0.00087 -0.00034
H13 0.00042 -0.00913 -0.00002
H14 0.00182 0.00028 0.00240
H15 -0.00023 0.00352 -0.00026
H16 0.00186 0.00182 0.00054
H17 -0.00141 -0.00124 0.00031
H18 -0.00043 0.00115 -0.00012
H19 -0.00022 0.00076 0.00066
H20 0.00100 -0.00096 -0.00069
H21 -0.00040 0.00006 0.00037
H22 0.00039 0.00096 0.00049
H23 -0.00011 0.00004 0.00066
H24 0.00029 0.00097 0.00120
H25 -0.00029 0.00029 0.00083
H26 -0.00017 0.00013 0.00022
H27 -0.00005 0.00039 0.00036
Mg1 0.00092 -0.00200 -0.00039
Mg2 -0.00100 -0.00192 0.00028
Mg3 0.00036 -0.00907 -0.00378
Mg4 -0.00006 -0.00207 -0.00056
Mg5 0.00002 -0.00452 -0.00062
Mg6 -0.00021 -0.00646 -0.00096
Mg7 0.00048 -0.00058 -0.00097
Mg8 -0.00037 -0.00151 -0.00192
Mg9 -0.00051 -0.00023 -0.00121
K1 -0.00044 -0.00062 0.00060
Rb1 0.00007 -0.00146 0.00323
Rb2 -0.00300 0.03210 0.00033
Rb3 -0.00009 -0.00104 0.00310
Rb4 0.00023 0.00238 0.00049
Au1 -0.00017 0.00108 0.00140
Au2 0.00072 0.00103 -0.00072
Au3 0.00107 0.00093 -0.00079
Au4 -0.00057 0.00036 -0.00055

Rb2 moved by -0.00683 -0.00431 0.01264
H1 0.00006 0.00012 -0.00003
H2 -0.00113 -0.00095 0.00131
H3 0.00067 -0.00031 0.00024
H4 -0.00001 0.00043 0.00033
H5 0.00006 -0.00138 -0.00251
H6 -0.00112 -0.00090 0.00018
H7 -0.00002 0.00001 0.00033
H8 -0.00273 -0.00191 0.00320
H9 -0.00062 0.00030 0.00109
H10 0.00051 0.00004 0.00046
H11 0.00184 -0.00105 0.00135
H12 0.00033 0.00001 -0.00019
H13 -0.00049 -0.00240 0.00083
H14 0.00062 0.00122 0.00196
H15 -0.00037 0.00095 0.00031
H16 0.00109 0.00143 0.00099
H17 -0.00487 -0.00172 0.00357
H18 -0.00020 0.00035 0.00009
H19 0.00034 -0.00068 -0.00072
H20 0.00116 -0.00038 -0.00130
H21 -0.00008 -0.00091 0.00000
H22 -0.00007 0.00029 -0.00040
H23 -0.00050 0.00026 0.00068
H24 -0.00048 -0.00018 0.00054
H25 -0.00034 -0.00052 0.00002
H26 0.00037 -0.00038 -0.00063
H27 0.00002 -0.00034 -0.00027
Mg1 -0.00078 0.00014 0.00031
Mg2 -0.00025 -0.00040 0.00042
Mg3 0.00121 0.00085 -0.00102
Mg4 -0.00081 -0.00071 -0.00036
Mg5 -0.00019 -0.00010 -0.00074
Mg6 0.00082 -0.00240 -0.00165
Mg7 -0.00049 0.00271 0.00054
Mg8 -0.00001 0.00181 0.00093
Mg9 0.00018 0.00096 0.00014
K1 -0.00059 -0.00129 0.00094
Rb1 0.00037 -0.00321 0.00348
Rb2 0.01466 0.00850 -0.03838
Rb3 0.00006 -0.00244 0.00342
Rb4 -0.00287 0.00110 -0.00105
Au1 0.00249 0.00036 0.00277
Au2 -0.00621 0.00265 0.00919
Au3 -0.00337 0.00079 0.00707
Au4 0.00175 -0.00070 0.00256

Rb2 moved by 0.00683 0.00431 -0.01264
H1 -0.00023 -0.00001 0.00023
H2 0.00033 0.00025 -0.00285
H3 -0.00018 -0.00024 0.00008
H4 0.00025 0.00003 0.00003
H5 0.00061 -0.00146 -0.00193
H6 0.00065 0.00043 -0.00112
H7 0.00008 0.00011 0.00011
H8 0.00377 0.00407 -0.00295
H9 0.00108 -0.00079 -0.00084
H10 -0.00012 0.00046 -0.00012
H11 -0.00193 -0.00025 -0.00264
H12 -0.00010 -0.00041 -0.00030
H13 0.00034 0.00291 -0.00034
H14 -0.00108 0.00146 0.00077
H15 0.00025 -0.00058 -0.00054
H16 -0.00107 -0.00058 -0.00055
H17 0.00484 0.00087 -0.00543
H18 -0.00031 -0.00025 -0.00011
H19 -0.00026 0.00149 0.00066
H20 0.00085 -0.00134 0.00005
H21 -0.00052 0.00015 -0.00007
H22 0.00021 0.00105 -0.00013
H23 0.00001 0.00040 0.00134
H24 0.00036 0.00063 -0.00003
H25 -0.00006 0.00024 0.00043
H26 -0.00053 0.00107 0.00166
H27 -0.00028 0.00053 -0.00012
Mg1 0.00074 -0.00066 -0.00057
Mg2 0.00000 0.00009 0.00097
Mg3 -0.00091 -0.00103 0.00150
Mg4 0.00122 0.00029 -0.00039
Mg5 -0.00025 0.00017 0.00048
Mg6 -0.00089 0.00125 0.00059
Mg7 0.00133 -0.00283 -0.00052
Mg8 -0.00119 -0.00288 -0.00069
Mg9 -0.00047 -0.00133 -0.00004
K1 -0.00007 0.00008 -0.00034
Rb1 -0.00003 0.00331 -0.00383
Rb2 -0.01420 -0.00809 0.03859
Rb3 -0.00032 0.00409 -0.00294
Rb4 0.00261 0.00062 0.00127
Au1 -0.00197 0.00040 -0.00053
Au2 0.00487 -0.00246 -0.00849
Au3 0.00410 -0.00075 -0.00727
Au4 -0.00154 -0.00051 -0.00308

Rb3 moved by 0.01500 -0.00001 0.00000
H1 -0.00114 -0.00020 -0.00008
H2 -0.00076 -0.00088 -0.00062
H3 -0.00002 -0.00039 0.00009
H4 0.00161 -0.00039 -0.00043
H5 0.00329 -0.00427 -0.00024
H6 -0.00007 0.00009 -0.00005
H7 0.00273 0.00363 0.00327
H8 0.00049 0.00168 0.00070
H9 0.00041 -0.00040 -0.00034
H10 -0.00050 0.00029 0.00123
H11 0.00264 0.00181 -0.00215
H12 -0.00029 -0.00003 0.00017
H13 0.00171 0.00017 0.00022
H14 -0.00044 0.00072 0.00049
H15 0.00045 0.00018 0.00003
H16 -0.00093 0.00039 -0.00158
H17 0.00250 -0.00310 0.00088
H18 -0.00029 -0.00017 -0.00029
H19 -0.00053 0.00008 0.00005
H20 0.00146 0.00001 -0.00264
H21 -0.00046 -0.00067 0.00043
H22 -0.00067 0.00072 -0.00032
H23 -0.00018 -0.00045 0.00023
H24 -0.00031 0.00032 -0.00012
H25 0.00189 0.00018 0.00016
H26 0.00009 0.00123 0.00130
H27 0.00024 0.00008 -0.00034
Mg1 0.00079 0.00077 0.00096
Mg2 0.00147 -0.00080 0.00013
Mg3 -0.00265 -0.00098 -0.00014
Mg4 0.00138 0.00006 -0.00005
Mg5 -0.00008 -0.00058 -0.00385
Mg6 -0.00076 0.00070 0.00316
Mg7 -0.00043 0.00122 -0.00100
Mg8 0.00132 0.00009 0.00023
Mg9 -0.00037 -0.00130 0.00087
K1 -0.00171 -0.00066 0.00019
Rb1 0.00151 -0.00002 -0.00031
Rb2 -0.00039 0.00021 0.00006
Rb3 -0.02506 -0.00075 -0.00455
Rb4 0.00050 0.00081 0.00015
Au1 0.00473 0.00019 0.00792
Au2 0.00253 0.00145 -0.00357
Au3 0.00227 -0.00474 -0.00096
Au4 0.00204 0.00370 0.00072

Rb3 moved by -0.01500 0.00001 0.00000
H1 0.00097 0.00029 0.00026
H2 -0.00001 0.00016 -0.00104
H3 0.00052 -0.00017 0.00022
H4 -0.00144 0.00094 0.00085
H5 -0.00271 0.00154 -0.00433
H6 -0.00041 -0.00059 -0.00090
H7 -0.00267 -0.00342 -0.00276
H8 0.00079 0.00059 -0.00069
H9 0.00003 -0.00006 0.00060
H10 0.00090 0.00020 -0.00091
H11 -0.00276 -0.00323 0.00091
H12 0.00051 -0.00037 -0.00066
H13 -0.00186 0.00036 0.00024
H14 0.00001 0.00194 0.00228
H15 -0.00058 0.00019 -0.00026
H16 0.00095 0.00046 0.00202
H17 -0.00275 0.00208 -0.00241
H18 -0.00021 0.00027 0.00028
H19 0.00060 0.00072 -0.00010
H20 0.00054 -0.00174 0.00140
H21 -0.00014 -0.00010 -0.00051
H22 0.00081 0.00062 -0.00020
H23 -0.00031 0.00112 0.00179
H24 0.00018 0.00014 0.00063
H25 -0.00230 -0.00044 0.00029
H26 -0.00023 -0.00052 -0.00027
H27 -0.00050 0.00010 -0.00006
Mg1 -0.00084 -0.00129 -0.00121
Mg2 -0.00171 0.00050 0.00128
Mg3 0.00296 0.00072 0.00058
Mg4 -0.00097 -0.00047 -0.00068
Mg5 -0.00035 0.00069 0.00361
Mg6 0.00067 -0.00183 -0.00423
Mg7 0.00127 -0.00135 0.00103
Mg8 -0.00252 -0.00116 0.00000
Mg9 0.00009 0.00093 -0.00077
K1 0.00106 -0.00054 0.00042
Rb1 -0.00118 0.00015 -0.00010
Rb2 0.00074 0.00031 0.00025
Rb3 0.02504 0.00240 0.00533
Rb4 -0.00077 0.00090 0.00008
Au1 -0.00431 0.00061 -0.00586
Au2 -0.00354 -0.00134 0.00374
Au3 -0.00176 0.00468 0.00108
Au4 -0.00181 -0.00500 -0.00119

Rb3 moved by -0.00061 0.01499 0.00000
H1 -0.00014 -0.00015 -0.00010
H2 -0.00084 -0.00040 -0.00062
H3 0.00026 -0.00076 0.00014
H4 0.00048 0.00163 0.00028
H5 -0.00139 0.00106 -0.00326
H6 0.00000 -0.00156 -0.00044
H7 0.00218 0.00602 0.00423
H8 0.00078 0.00220 -0.00002
H9 0.00009 -0.00132 0.00032
H10 0.00029 0.00061 0.00020
H11 0.00232 0.00176 -0.00202
H12 0.00068 -0.00038 -0.00098
H13 -0.00004 0.00177 -0.00020
H14 -0.00022 0.00205 0.00205
H15 -0.00012 0.00023 -0.00082
H16 0.00003 0.00111 0.00028
H17 -0.00291 0.00229 -0.00254
H18 -0.00067 -0.00001 -0.00063
H19 -0.00031 -0.00040 0.00026
H20 0.00164 0.00089 -0.00330
H21 -0.00008 -0.00073 -0.00016
H22 0.00013 -0.00003 -0.00013
H23 -0.00028 -0.00097 0.00042
H24 -0.00020 -0.00012 0.00025
H25 0.00031 -0.00295 0.00138
H26 -0.00006 -0.00131 -0.00022
H27 -0.00022 -0.00048 0.00018
Mg1 0.00085 0.00185 0.00051
Mg2 -0.00121 0.00183 0.00077
Mg3 -0.00005 0.00885 0.00578
Mg4 -0.00003 -0.00064 -0.00027
Mg5 -0.00072 -0.00066 0.00220
Mg6 0.00091 -0.00128 0.00234
Mg7 0.00281 0.00516 -0.00287
Mg8 -0.00060 -0.00009 -0.00019
Mg9 -0.00266 0.00355 -0.00184
K1 -0.00025 0.00052 0.00325
Rb1 0.00001 0.00010 0.00061
Rb2 0.00029 0.00210 -0.00299
Rb3 -0.00078 -0.04529 -0.00078
Rb4 -0.00018 0.00075 -0.00067
Au1 -0.00077 -0.00067 -0.00113
Au2 0.00069 -0.00030 -0.00093
Au3 -0.00366 0.00821 0.00111
Au4 0.00361 0.00597 0.00057

Rb3 moved by 0.00061 -0.01499 0.00000
H1 -0.00002 0.00026 0.00029
H2 0.00008 -0.00031 -0.00105
H3 0.00024 0.00021 0.00018
H4 -0.00031 -0.00106 0.00014
H5 0.00202 -0.00387 -0.00122
H6 -0.00048 0.00107 -0.00050
H7 -0.00199 -0.00568 -0.00359
H8 0.00050 0.00006 0.00003
H9 0.00035 0.00086 -0.00005
H10 0.00011 -0.00011 0.00014
H11 -0.00248 -0.00314 0.00078
H12 -0.00045 -0.00002 0.00049
H13 -0.00010 -0.00124 0.00064
H14 -0.00022 0.00061 0.00072
H15 -0.00001 0.00014 0.00058
H16 0.00000 -0.00026 0.00019
H17 0.00273 -0.00329 0.00103
H18 0.00016 0.00012 0.00062
H19 0.00037 0.00121 -0.00032
H20 0.00040 -0.00262 0.00202
H21 -0.00052 -0.00002 0.00008
H22 0.00002 0.00137 -0.00040
H23 -0.00021 0.00165 0.00160
H24 0.00007 0.00057 0.00026
H25 -0.00072 0.00277 -0.00092
H26 -0.00008 0.00202 0.00124
H27 -0.00005 0.00067 -0.00056
Mg1 -0.00089 -0.00239 -0.00075
Mg2 0.00096 -0.00215 0.00064
Mg3 0.00034 -0.00891 -0.00520
Mg4 0.00043 0.00022 -0.00049
Mg5 0.00028 0.00074 -0.00247
Mg6 -0.00096 0.00012 -0.00342
Mg7 -0.00191 -0.00524 0.00283
Mg8 -0.00061 -0.00100 0.00042
Mg9 0.00234 -0.00390 0.00191
K1 -0.00041 -0.00172 -0.00268
Rb1 0.00032 0.00005 -0.00101
Rb2 0.00005 -0.00161 0.00336
Rb3 0.00042 0.04700 0.00098
Rb4 -0.00009 0.00098 0.00090
Au1 0.00130 0.00142 0.00341
Au2 -0.00179 0.00037 0.00124
Au3 0.00438 -0.00853 -0.00101
Au4 -0.00355 -0.00744 -0.00107

Rb3 moved by -0.00683 -0.00431 0.01264
H1 0.00033 -0.00016 0.00035
H2 0.00049 -0.00003 -0.00135
H3 0.00038 -0.00037 0.00012
H4 -0.00050 0.00000 0.00202
H5 0.00135 -0.00228 -0.00139
H6 -0.00021 -0.00079 -0.00035
H7 -0.00030 -0.00032 0.00153
H8 0.00120 0.00033 -0.00123
H9 -0.00003 -0.00062 0.00054
H10 0.00127 0.00008 -0.00116
H11 -0.00290 -0.00332 0.00131
H12 0.00050 -0.00068 -0.00066
H13 -0.00072 0.00040 0.00168
H14 -0.00041 0.00122 0.00095
H15 -0.00027 -0.00042 -0.00032
H16 -0.00102 0.00020 -0.00033
H17 0.00039 -0.00095 -0.00032
H18 -0.00044 -0.00028 -0.00001
H19 0.00045 0.00099 0.00026
H20 -0.00072 -0.00476 0.00507
H21 -0.00002 0.00018 -0.00096
H22 0.00034 0.00095 -0.00002
H23 -0.00041 0.00135 0.00194
H24 -0.00014 0.00062 -0.00041
H25 -0.00132 0.00088 0.00129
H26 0.00000 0.00070 0.00074
H27 -0.00038 0.00039 -0.00063
Mg1 -0.00001 -0.00015 -0.00098
Mg2 -0.00128 0.00073 0.00070
Mg3 0.00141 0.00206 -0.00116
Mg4 -0.00003 0.00045 -0.00002
Mg5 -0.00241 0.00258 0.00480
Mg6 0.00248 0.00226 0.00277
Mg7 -0.00023 -0.00477 0.00184
Mg8 -0.00181 -0.00262 0.00022
Mg9 0.00120 -0.00242 0.00062
K1 0.00031 0.00180 0.00171
Rb1 -0.00041 0.00078 -0.00028
Rb2 0.00039 -0.00269 0.00348
Rb3 0.00754 0.01379 -0.03217
Rb4 -0.00045 0.00029 0.00100
Au1 0.00337 -0.00013 0.00472
Au2 -0.00564 -0.00073 0.00623
Au3 0.00001 -0.00007 -0.00045
Au4 -0.00135 -0.00445 -0.00168

Rb3 moved by 0.00683 0.00431 -0.01264
H1 -0.00050 0.00027 -0.00016
H2 -0.00127 -0.00071 -0.00029
H3 0.00011 -0.00018 0.00020
H4 0.00069 0.00052 -0.00161
H5 -0.00067 -0.00057 -0.00304
H6 -0.00027 0.00030 -0.00059
H7 0.00034 0.00040 -0.00112
H8 0.00007 0.00194 0.00125
H9 0.00048 0.00015 -0.00028
H10 -0.00085 0.00041 0.00147
H11 0.00274 0.00188 -0.00257
H12 -0.00027 0.00028 0.00017
H13 0.00055 0.00017 -0.00096
H14 -0.00002 0.00145 0.00180
H15 0.00015 0.00079 0.00008
H16 0.00103 0.00065 0.00079
H17 -0.00071 0.00006 -0.00126
H18 -0.00006 0.00039 -0.00001
H19 -0.00038 -0.00020 -0.00031
H20 0.00287 0.00324 -0.00663
H21 -0.00058 -0.00094 0.00088
H22 -0.00020 0.00039 -0.00052
H23 -0.00007 -0.00067 0.00008
H24 0.00001 -0.00017 0.00091
H25 0.00092 -0.00114 -0.00085
H26 -0.00013 0.00000 0.00027
H27 0.00011 -0.00021 0.00023
Mg1 -0.00002 -0.00039 0.00072
Mg2 0.00103 -0.00105 0.00070
Mg3 -0.00110 -0.00231 0.00159
Mg4 0.00043 -0.00087 -0.00073
Mg5 0.00195 -0.00244 -0.00497
Mg6 -0.00252 -0.00339 -0.00381
Mg7 0.00109 0.00473 -0.00185
Mg8 0.00062 0.00156 0.00002
Mg9 -0.00149 0.00206 -0.00051
K1 -0.00098 -0.00303 -0.00111
Rb1 0.00074 -0.00064 -0.00011
Rb2 -0.00003 0.00316 -0.00313
Rb3 -0.00787 -0.01247 0.03303
Rb4 0.00017 0.00143 -0.00079
Au1 -0.00292 0.00089 -0.00248
Au2 0.00482 0.00093 -0.00628
Au3 0.00045 0.00014 0.00057
Au4 0.00157 0.00319 0.00119

Rb4 moved by 0.01500 -0.00001 0.00000
H1 0.00037 0.00017 0.00005
H2 -0.00046 -0.00038 -0.00083
H3 0.00138 -0.00089 -0.00002
H4 -0.00010 0.00032 0.00025
H5 0.00025 -0.00079 -0.00160
H6 -0.00144 0.00077 -0.00006
H7 -0.00020 -0.00020 0.00016
H8 0.00061 0.00058 -0.00116
H9 -0.00108 -0.00151 -0.00038
H10 0.00342 0.00532 0.00135
H11 0.00432 0.00018 -0.00305
H12 0.00032 -0.00037 -0.00032
H13 -0.00119 -0.00006 0.00017
H14 0.00098 0.00218 0.00079
H15 -0.00039 0.00002 -0.00009
H16 0.00229 -0.00162 0.00002
H17 0.00458 -0.00134 0.00176
H18 -0.00011 0.00041 0.00009
H19 0.00021 -0.00003 -0.00045
H20 0.00100 -0.00111 -0.00108
H21 -0.00035 -0.00083 -0.00027
H22 0.00012 0.00101 0.00000
H23 -0.00065 0.00129 0.00204
H24 -0.00034 0.00050 0.00054
H25 -0.00044 -0.00016 0.00025
H26 -0.00047 -0.00066 -0.00052
H27 0.00017 0.00012 -0.00013
Mg1 -0.00090 0.00137 0.00052
Mg2 -0.00090 -0.00163 0.00026
Mg3 0.00200 0.00006 0.00019
Mg4 -0.00229 -0.00121 -0.00056
Mg5 0.00041 0.00117 0.00037
Mg6 0.00121 -0.00110 -0.00092
Mg7 0.00001 0.00152 0.00060
Mg8 0.00002 -0.00025 0.00023
Mg9 -0.00005 -0.00180 -0.00043
K1 -0.00133 -0.00076 0.00045
Rb1 -0.00002 0.00013 -0.00014
Rb2 0.00624 0.00012 0.00015
Rb3 0.00051 0.00079 0.00022
Rb4 -0.02342 -0.00165 0.00228
Au1 0.00197 -0.00010 -0.00176
Au2 0.00021 0.00101 0.00117
Au3 0.00188 0.00102 0.00197
Au4 0.00163 -0.00163 -0.00211

Rb4 moved by -0.01500 0.00001 0.00000
H1 -0.00054 -0.00006 0.00015
H2 -0.00030 -0.00033 -0.00084
H3 -0.00089 0.00038 0.00034
H4 0.00034 0.00016 0.00010
H5 0.00043 -0.00205 -0.00285
H6 0.00096 -0.00124 -0.00088
H7 0.00025 0.00034 0.00028
H8 0.00070 0.00167 0.00119
H9 0.00152 0.00106 0.00065
H10 -0.00302 -0.00471 -0.00098
H11 -0.00417 -0.00148 0.00160
H12 -0.00008 -0.00002 -0.00018
H13 0.00104 0.00057 0.00028
H14 -0.00148 0.00045 0.00203
H15 0.00027 0.00034 -0.00015
H16 -0.00235 0.00259 0.00046
H17 -0.00511 0.00044 -0.00351
H18 -0.00041 -0.00031 -0.00010
H19 -0.00014 0.00084 0.00040
H20 0.00103 -0.00063 -0.00015
H21 -0.00025 0.00006 0.00019
H22 0.00003 0.00033 -0.00053
H23 0.00014 -0.00063 -0.00001
H24 0.00021 -0.00005 -0.00004
H25 0.00003 -0.00011 0.00022
H26 0.00035 0.00135 0.00154
H27 -0.00044 0.00006 -0.00026
Mg1 0.00090 -0.00190 -0.00078
Mg2 0.00061 0.00131 0.00115
Mg3 -0.00170 -0.00029 0.00026
Mg4 0.00270 0.00074 -0.00020
Mg5 -0.00087 -0.00106 -0.00062
Mg6 -0.00124 -0.00003 -0.00014
Mg7 0.00084 -0.00164 -0.00059
Mg8 -0.00123 -0.00083 0.00001
Mg9 -0.00024 0.00144 0.00053
K1 0.00068 -0.00042 0.00012
Rb1 0.00035 0.00001 -0.00024
Rb2 -0.00589 0.00037 0.00019
Rb3 -0.00076 0.00083 0.00029
Rb4 0.02331 0.00310 -0.00187
Au1 -0.00151 0.00085 0.00410
Au2 -0.00129 -0.00094 -0.00083
Au3 -0.00149 -0.00096 -0.00191
Au4 -0.00129 0.00044 0.00158

Rb4 moved by -0.00061 0.01499 0.00000
H1 0.00007 -0.00296 0.00034
H2 -0.00044 -0.00027 -0.00054
H3 -0.00003 0.01018 0.00194
H4 -0.00013 -0.00093 0.00035
H5 0.00050 -0.00090 -0.00193
H6 0.00101 -0.00129 -0.00100
H7 0.00021 -0.00106 0.00044
H8 0.00105 0.00238 0.00080
H9 -0.00142 -0.00139 -0.00046
H10 0.00259 0.00902 0.00219
H11 0.00037 -0.00017 -0.00050
H12 0.00017 -0.00197 -0.00016
H13 -0.00028 -0.00019 0.00014
H14 0.00035 0.00252 0.00114
H15 -0.00009 -0.00054 -0.00004
H16 0.00025 0.00339 0.00040
H17 -0.00099 0.00006 -0.00086
H18 -0.00031 -0.00185 0.00007
H19 -0.00011 -0.00020 -0.00066
H20 0.00089 -0.00039 -0.00085
H21 -0.00052 -0.00057 -0.00067
H22 0.00007 0.00012 -0.00078
H23 -0.00029 0.00037 0.00128
H24 0.00025 0.00008 -0.00049
H25 -0.00018 -0.00043 -0.00036
H26 0.00004 0.00046 0.00091
H27 -0.00010 -0.00059 -0.00132
Mg1 0.00046 0.00526 0.00062
Mg2 -0.00065 0.00466 0.00134
Mg3 0.00033 0.00176 0.00034
Mg4 -0.00031 0.01259 0.00339
Mg5 0.00066 0.00232 0.00043
Mg6 -0.00095 0.00148 -0.00019
Mg7 0.00104 0.00031 0.00153
Mg8 -0.00071 -0.00017 0.00087
Mg9 -0.00060 -0.00003 0.00138
K1 -0.00031 0.00261 -0.00321
Rb1 0.00015 -0.00030 -0.00027
Rb2 -0.00014 -0.00127 -0.00011
Rb3 -0.00019 0.00069 -0.00048
Rb4 -0.00166 -0.04053 -0.00451
Au1 -0.00008 -0.00026 0.00064
Au2 -0.00032 -0.00111 -0.00065
Au3 0.00047 -0.00021 -0.00011
Au4 -0.00014 -0.00071 -0.00038

Rb4 moved by 0.00061 -0.01499 0.00000
H1 -0.00023 0.00301 -0.00014
H2 -0.00032 -0.00044 -0.00112
H3 0.00055 -0.01145 -0.00179
H4 0.00036 0.00140 0.00001
H5 0.00018 -0.00193 -0.00252
H6 -0.00151 0.00080 0.00006
H7 -0.00015 0.00119 0.00000
H8 0.00023 -0.00013 -0.00078
H9 0.00189 0.00093 0.00072
H10 -0.00195 -0.00808 -0.00169
H11 -0.00045 -0.00114 -0.00076
H12 0.00005 0.00160 -0.00033
H13 0.00014 0.00072 0.00031
H14 -0.00080 0.00014 0.00163
H15 -0.00003 0.00091 -0.00021
H16 -0.00036 -0.00232 0.00012
H17 0.00070 -0.00097 -0.00068
H18 -0.00020 0.00197 -0.00009
H19 0.00019 0.00101 0.00061
H20 0.00113 -0.00134 -0.00038
H21 -0.00008 -0.00019 0.00059
H22 0.00007 0.00123 0.00025
H23 -0.00020 0.00029 0.00074
H24 -0.00038 0.00037 0.00099
H25 -0.00023 0.00016 0.00082
H26 -0.00018 0.00024 0.00011
H27 -0.00017 0.00076 0.00091
Mg1 -0.00047 -0.00586 -0.00091
Mg2 0.00038 -0.00503 0.00006
Mg3 -0.00002 -0.00199 0.00012
Mg4 0.00071 -0.01276 -0.00404
Mg5 -0.00113 -0.00224 -0.00067
Mg6 0.00091 -0.00263 -0.00087
Mg7 -0.00018 -0.00044 -0.00151
Mg8 -0.00050 -0.00092 -0.00064
Mg9 0.00031 -0.00034 -0.00128
K1 -0.00035 -0.00385 0.00387
Rb1 0.00018 0.00045 -0.00011
Rb2 0.00048 0.00178 0.00044
Rb3 -0.00006 0.00092 0.00099
Rb4 0.00126 0.04220 0.00449
Au1 0.00060 0.00101 0.00160
Au2 -0.00078 0.00118 0.00095
Au3 0.00001 0.00026 0.00023
Au4 0.00041 -0.00049 -0.00010

Rb4 moved by -0.00683 -0.00431 0.01264
H1 -0.00036 0.00093 0.00028
H2 -0.00042 -0.00006 -0.00085
H3 -0.00025 -0.00162 0.00031
H4 0.00031 0.00035 0.00017
H5 0.00045 -0.00223 -0.00318
H6 0.00021 -0.00081 -0.00026
H7 0.00007 0.00028 0.00027
H8 0.00013 0.00068 0.00019
H9 0.00103 0.00027 0.00090
H10 -0.00131 -0.00238 0.00001
H11 -0.00457 -0.00129 0.00176
H12 -0.00002 0.00019 0.00000
H13 0.00046 0.00037 0.00044
H14 -0.00186 0.00005 0.00262
H15 0.00010 0.00022 -0.00011
H16 -0.00118 0.00120 0.00122
H17 0.00058 -0.00035 -0.00052
H18 -0.00027 0.00025 0.00015
H19 -0.00015 0.00005 -0.00016
H20 0.00095 -0.00093 -0.00043
H21 -0.00026 -0.00067 0.00009
H22 0.00017 0.00016 -0.00061
H23 0.00003 -0.00057 -0.00018
H24 -0.00002 -0.00029 0.00019
H25 -0.00008 -0.00056 -0.00011
H26 0.00004 0.00031 0.00022
H27 -0.00021 -0.00048 -0.00034
Mg1 0.00067 -0.00145 -0.00097
Mg2 0.00002 0.00011 0.00045
Mg3 -0.00077 -0.00020 0.00032
Mg4 0.00140 -0.00069 -0.00272
Mg5 -0.00056 -0.00065 -0.00075
Mg6 -0.00053 -0.00051 -0.00054
Mg7 0.00061 0.00112 0.00021
Mg8 -0.00065 0.00040 0.00053
Mg9 -0.00037 0.00231 0.00059
K1 0.00018 -0.00459 0.00316
Rb1 0.00022 -0.00018 0.00200
Rb2 -0.00253 0.00044 -0.00100
Rb3 -0.00036 0.00019 0.00117
Rb4 0.01290 0.01024 -0.01291
Au1 -0.00277 0.00066 0.00598
Au2 -0.00014 -0.00043 0.00036
Au3 0.00001 -0.00004 0.00033
Au4 -0.00090 0.00020 0.00169

Rb4 moved by 0.00683 0.00431 -0.01264
H1 0.00019 -0.00082 -0.00009
H2 -0.00034 -0.00065 -0.00082
H3 0.00075 0.00112 0.00000
H4 -0.00008 0.00012 0.00019
H5 0.00023 -0.00061 -0.00128
H6 -0.00069 0.00031 -0.00069
H7 -0.00002 -0.00015 0.00017
H8 0.00115 0.00158 -0.00017
H9 -0.00059 -0.00073 -0.00063
H10 0.00170 0.00285 0.00035
H11 0.00477 -0.00002 -0.00320
H12 0.00025 -0.00059 -0.00049
H13 -0.00060 0.00016 0.00001
H14 0.00129 0.00255 0.00025
H15 -0.00022 0.00015 -0.00013
H16 0.00119 -0.00034 -0.00076
H17 -0.00087 -0.00056 -0.00102
H18 -0.00024 -0.00014 -0.00016
H19 0.00023 0.00076 0.00010
H20 0.00107 -0.00080 -0.00077
H21 -0.00034 -0.00010 -0.00017
H22 -0.00002 0.00117 0.00008
H23 -0.00054 0.00122 0.00221
H24 -0.00011 0.00073 0.00031
H25 -0.00033 0.00028 0.00057
H26 -0.00018 0.00038 0.00079
H27 -0.00006 0.00066 -0.00005
Mg1 -0.00069 0.00093 0.00070
Mg2 -0.00029 -0.00041 0.00096
Mg3 0.00108 -0.00002 0.00013
Mg4 -0.00100 0.00021 0.00196
Mg5 0.00011 0.00074 0.00050
Mg6 0.00048 -0.00064 -0.00053
Mg7 0.00024 -0.00123 -0.00019
Mg8 -0.00057 -0.00147 -0.00029
Mg9 0.00009 -0.00267 -0.00049
K1 -0.00081 0.00333 -0.00254
Rb1 0.00009 0.00032 -0.00241
Rb2 0.00287 0.00007 0.00132
Rb3 0.00013 0.00142 -0.00066
Rb4 -0.01325 -0.00836 0.01291
Au1 0.00309 0.00007 -0.00347
Au2 -0.00095 0.00049 -0.00003
Au3 0.00047 0.00008 -0.00020
Au4 0.00127 -0.00138 -0.00223

Au1 moved by 0.01500 -0.00001 0.00000
H1 0.00001 -0.00001 -0.00003
H2 -0.00361 0.00112 -0.00010
H3 0.00049 -0.00057 -0.00030
H4 -0.00001 0.00023 0.00013
H5 0.02444 0.00073 0.00035
H6 -0.00027 -0.00024 -0.00046
H7 0.00006 0.00013 0.00042
H8 0.00080 0.00123 -0.00007
H9 0.00001 -0.00009 0.00051
H10 0.00026 0.00030 0.00016
H11 0.00014 -0.00064 -0.00055
H12 0.00032 -0.00029 -0.00040
H13 -0.00004 0.00023 0.00034
H14 0.03051 0.00499 0.00509
H15 0.00001 0.00033 0.00004
H16 -0.00017 0.00015 0.00040
H17 -0.00021 -0.00048 -0.00067
H18 -0.00045 -0.00018 -0.00005
H19 0.00060 0.00046 -0.00004
H20 -0.00020 -0.00162 -0.00101
H21 0.00011 -0.00023 0.00000
H22 0.00075 -0.00152 -0.00135
H23 -0.00053 0.00022 0.00105
H24 0.00033 -0.00107 0.00077
H25 0.00063 0.00088 0.00089
H26 0.00012 0.00046 0.00066
H27 0.00028 0.00055 -0.00033
Mg1 0.00012 -0.00012 0.00011
Mg2 -0.00031 -0.00008 0.00184
Mg3 0.00032 -0.00035 -0.00070
Mg4 0.00037 -0.00018 0.00006
Mg5 -0.00062 -0.00004 -0.00010
Mg6 0.00021 -0.00034 -0.00108
Mg7 -0.00021 0.00003 0.00030
Mg8 -0.00337 -0.00058 -0.00058
Mg9 0.00394 -0.00016 -0.00016
K1 0.00251 -0.00390 -0.00051
Rb1 0.00135 0.00189 -0.00014
Rb2 0.00468 0.00084 0.00536
Rb3 0.00443 -0.00006 0.00625
Rb4 0.00162 0.00059 -0.00258
Au1 -0.07293 -0.00210 -0.01366
Au2 0.00286 0.00020 0.00053
Au3 0.00040 -0.00001 -0.00007
Au4 0.00024 -0.00070 -0.00028

Au1 moved by -0.01500 0.00001 0.00000
H1 -0.00018 0.00011 0.00023
H2 0.00306 -0.00186 -0.00157
H3 0.00001 0.00002 0.00062
H4 0.00024 0.00023 0.00024
H5 -0.02378 -0.00426 -0.00560
H6 -0.00021 -0.00024 -0.00048
H7 0.00000 -0.00002 0.00003
H8 0.00050 0.00103 0.00008
H9 0.00043 -0.00038 -0.00026
H10 0.00013 0.00019 0.00019
H11 -0.00020 -0.00065 -0.00074
H12 -0.00009 -0.00012 -0.00009
H13 -0.00010 0.00029 0.00012
H14 -0.03068 -0.00139 -0.00133
H15 -0.00014 0.00003 -0.00027
H16 0.00020 0.00069 0.00006
H17 -0.00010 -0.00042 -0.00089
H18 -0.00006 0.00027 0.00003
H19 -0.00053 0.00033 -0.00003
H20 0.00215 -0.00008 -0.00019
H21 -0.00071 -0.00057 -0.00008
H22 -0.00065 0.00293 0.00085
H23 0.00003 0.00045 0.00097
H24 -0.00047 0.00153 -0.00029
H25 -0.00098 -0.00112 -0.00042
H26 -0.00025 0.00025 0.00036
H27 -0.00053 -0.00037 -0.00007
Mg1 -0.00015 -0.00040 -0.00036
Mg2 0.00005 -0.00023 -0.00047
Mg3 -0.00001 0.00013 0.00114
Mg4 0.00003 -0.00022 -0.00081
Mg5 0.00018 0.00015 -0.00017
Mg6 -0.00026 -0.00078 0.00002
Mg7 0.00103 -0.00007 -0.00024
Mg8 0.00226 -0.00040 0.00089
Mg9 -0.00424 -0.00021 0.00033
K1 -0.00307 0.00250 0.00108
Rb1 -0.00106 -0.00186 -0.00024
Rb2 -0.00447 -0.00035 -0.00529
Rb3 -0.00460 0.00164 -0.00552
Rb4 -0.00185 0.00113 0.00267
Au1 0.07307 0.00287 0.01580
Au2 -0.00409 -0.00028 -0.00032
Au3 0.00008 0.00004 0.00019
Au4 0.00002 -0.00051 -0.00020

Au1 moved by -0.00061 0.01499 0.00000
H1 0.00011 -0.00007 -0.00005
H2 -0.00024 -0.00037 -0.00100
H3 0.00068 -0.00062 -0.00017
H4 -0.00007 -0.00004 -0.00073
H5 0.00186 0.07889 0.06701
H6 -0.00047 -0.00049 -0.00090
H7 -0.00012 -0.00025 0.00010
H8 0.00054 0.00109 0.00019
H9 -0.00020 -0.00092 -0.00092
H10 0.00023 0.00039 0.00004
H11 -0.00006 -0.00053 -0.00096
H12 0.00023 -0.00013 -0.00041
H13 -0.00010 0.00039 0.00005
H14 0.00155 0.10615 0.07193
H15 -0.00035 0.00015 -0.00035
H16 -0.00009 0.00010 0.00010
H17 -0.00024 -0.00040 -0.00095
H18 -0.00013 -0.00023 -0.00003
H19 0.00023 0.00044 -0.00005
H20 0.00055 -0.00082 -0.00070
H21 -0.00041 -0.00027 -0.00010
H22 0.00095 -0.00022 -0.00065
H23 -0.00027 0.00065 0.00115
H24 -0.00167 0.00276 0.00009
H25 -0.00100 -0.00073 0.00006
H26 -0.00005 0.00031 0.00051
H27 0.00064 0.00106 -0.00016
Mg1 -0.00046 0.00059 0.00027
Mg2 -0.00072 0.00044 0.00148
Mg3 0.00110 0.00069 0.00078
Mg4 0.00029 -0.00039 0.00020
Mg5 -0.00012 -0.00023 0.00062
Mg6 -0.00025 -0.00059 0.00004
Mg7 0.00061 -0.00001 -0.00059
Mg8 -0.00093 -0.00057 -0.00118
Mg9 0.00025 0.00447 -0.00301
K1 -0.00395 0.00327 0.00034
Rb1 0.00216 0.00221 -0.00098
Rb2 0.00055 -0.00047 -0.00002
Rb3 -0.00049 -0.00020 -0.00104
Rb4 -0.00066 0.00021 0.00006
Au1 0.00051 -0.19385 -0.13120
Au2 -0.00067 -0.00012 0.00046
Au3 0.00025 0.00020 0.00006
Au4 0.00043 -0.00191 0.00058

Au1 moved by 0.00061 -0.01499 0.00000
H1 -0.00028 0.00016 0.00025
H2 -0.00054 -0.00034 -0.00068
H3 -0.00018 0.00006 0.00049
H4 0.00031 0.00050 0.00110
H5 -0.00089 -0.07942 -0.06691
H6 -0.00001 0.00001 -0.00005
H7 0.00018 0.00036 0.00034
H8 0.00074 0.00117 -0.00019
H9 0.00064 0.00045 0.00117
H10 0.00016 0.00009 0.00029
H11 0.00000 -0.00075 -0.00031
H12 0.00000 -0.00028 -0.00009
H13 -0.00003 0.00013 0.00039
H14 -0.00226 -0.10744 -0.07475
H15 0.00022 0.00021 0.00010
H16 0.00010 0.00067 0.00037
H17 -0.00007 -0.00049 -0.00060
H18 -0.00038 0.00030 0.00001
H19 -0.00016 0.00037 -0.00001
H20 0.00148 -0.00092 -0.00052
H21 -0.00020 -0.00051 0.00001
H22 -0.00086 0.00161 0.00015
H23 -0.00022 0.00002 0.00088
H24 0.00146 -0.00221 0.00036
H25 0.00064 0.00048 0.00043
H26 -0.00008 0.00041 0.00052
H27 -0.00085 -0.00083 -0.00026
Mg1 0.00043 -0.00111 -0.00053
Mg2 0.00046 -0.00075 -0.00011
Mg3 -0.00079 -0.00091 -0.00035
Mg4 0.00014 0.00002 -0.00091
Mg5 -0.00033 0.00035 -0.00087
Mg6 0.00017 -0.00050 -0.00106
Mg7 0.00021 -0.00009 0.00062
Mg8 -0.00019 -0.00048 0.00143
Mg9 -0.00053 -0.00476 0.00315
K1 0.00346 -0.00469 0.00021
Rb1 -0.00192 -0.00220 0.00059
Rb2 -0.00026 0.00094 0.00030
Rb3 0.00029 0.00184 0.00159
Rb4 0.00043 0.00149 0.00011
Au1 -0.00011 0.19629 0.13455
Au2 -0.00044 0.00014 -0.00018
Au3 0.00023 -0.00017 0.00004
Au4 -0.00016 0.00074 -0.00108

Au1 moved by -0.00683 -0.00431 0.01264
H1 0.00001 0.00017 -0.00007
H2 0.00157 -0.00133 -0.00090
H3 0.00031 -0.00008 0.00010
H4 0.00017 0.00041 0.00013
H5 -0.00882 0.02530 0.06577
H6 -0.00024 -0.00032 -0.00052
H7 -0.00008 0.00015 -0.00009
H8 0.00059 0.00140 -0.00002
H9 0.00019 -0.00029 -0.00051
H10 0.00018 0.00017 0.00025
H11 -0.00007 -0.00078 -0.00046
H12 0.00005 -0.00029 -0.00018
H13 -0.00014 0.00027 0.00044
H14 -0.01265 0.02914 0.06321
H15 -0.00013 -0.00012 -0.00019
H16 0.00016 0.00103 0.00000
H17 -0.00008 -0.00047 -0.00095
H18 -0.00004 -0.00013 -0.00013
H19 -0.00004 0.00038 -0.00011
H20 0.00165 -0.00045 -0.00025
H21 -0.00028 -0.00047 0.00003
H22 0.00087 0.00085 -0.00041
H23 -0.00014 -0.00016 0.00094
H24 0.00126 -0.00089 0.00088
H25 -0.00190 -0.00131 -0.00080
H26 -0.00024 0.00005 0.00036
H27 -0.00117 -0.00094 0.00033
Mg1 -0.00025 -0.00026 0.00040
Mg2 -0.00002 -0.00026 0.00087
Mg3 0.00020 -0.00002 0.00148
Mg4 -0.00047 -0.00013 -0.00115
Mg5 0.00004 0.00019 -0.00033
Mg6 0.00041 -0.00044 -0.00120
Mg7 0.00143 -0.00010 -0.00027
Mg8 -0.00098 -0.00083 0.00051
Mg9 -0.00132 0.00554 0.00037
K1 -0.00176 0.00038 0.00042
Rb1 -0.00060 -0.00145 -0.00044
Rb2 0.00254 0.00012 0.00184
Rb3 0.00372 -0.00018 0.00408
Rb4 -0.00318 0.00066 0.00443
Au1 0.02163 -0.05489 -0.13731
Au2 -0.00230 0.00009 -0.00043
Au3 0.00011 -0.00026 0.00044
Au4 -0.00019 0.00056 -0.00057

Au1 moved by 0.00683 0.00431 -0.01264
H1 -0.00018 -0.00007 0.00027
H2 -0.00230 0.00060 -0.00075
H3 0.00019 -0.00048 0.00022
H4 0.00007 0.00007 0.00025
H5 0.01004 -0.02667 -0.06969
H6 -0.00025 -0.00016 -0.00043
H7 0.00014 -0.00003 0.00053
H8 0.00069 0.00086 0.00002
H9 0.00024 -0.00019 0.00075
H10 0.00021 0.00032 0.00009
H11 0.00002 -0.00052 -0.00082
H12 0.00018 -0.00011 -0.00031
H13 0.00001 0.00025 0.00002
H14 0.01170 -0.02760 -0.06032
H15 0.00001 0.00048 -0.00004
H16 -0.00014 -0.00025 0.00051
H17 -0.00024 -0.00043 -0.00061
H18 -0.00046 0.00019 0.00012
H19 0.00011 0.00042 0.00005
H20 0.00034 -0.00127 -0.00097
H21 -0.00032 -0.00031 -0.00011
H22 -0.00076 0.00054 -0.00012
H23 -0.00035 0.00083 0.00108
H24 -0.00139 0.00134 -0.00039
H25 0.00152 0.00104 0.00126
H26 0.00010 0.00066 0.00066
H27 0.00091 0.00113 -0.00073
Mg1 0.00022 -0.00025 -0.00066
Mg2 -0.00023 -0.00006 0.00051
Mg3 0.00010 -0.00020 -0.00103
Mg4 0.00091 -0.00025 0.00040
Mg5 -0.00048 -0.00009 0.00006
Mg6 -0.00050 -0.00066 0.00014
Mg7 -0.00059 0.00001 0.00032
Mg8 -0.00017 -0.00024 -0.00022
Mg9 0.00102 -0.00582 -0.00016
K1 0.00111 -0.00160 0.00017
Rb1 0.00085 0.00149 0.00005
Rb2 -0.00222 0.00037 -0.00154
Rb3 -0.00390 0.00180 -0.00351
Rb4 0.00308 0.00105 -0.00447
Au1 -0.02130 0.05532 0.13899
Au2 0.00119 -0.00008 0.00069
Au3 0.00038 0.00030 -0.00032
Au4 0.00044 -0.00173 0.00009

Au2 moved by 0.01500 -0.00001 0.00000
H1 -0.00007 0.00010 0.00022
H2 0.12748 -0.01768 0.01054
H3 0.00018 -0.00009 0.00031
H4 0.00025 0.00017 -0.00001
H5 -0.00126 -0.00200 -0.00225
H6 -0.00023 -0.00028 -0.00075
H7 0.00003 -0.00002 -0.00004
H8 0.00166 0.00651 0.00184
H9 0.00025 -0.00023 0.00013
H10 0.00041 0.00022 0.00007
H11 -0.00002 -0.00055 -0.00065
H12 0.00003 -0.00003 -0.00047
H13 0.00028 0.00037 -0.00030
H14 -0.00038 0.00145 0.00145
H15 0.00006 0.00027 -0.00031
H16 -0.00003 0.00029 0.00020
H17 0.00000 -0.00037 -0.00069
H18 -0.00033 0.00015 -0.00006
H19 -0.00290 0.00115 0.00057
H20 0.13135 -0.03819 -0.00548
H21 -0.00323 0.00134 -0.00040
H22 0.00034 0.00091 -0.00005
H23 -0.00028 0.00044 0.00107
H24 0.00035 0.00036 0.00011
H25 0.00044 -0.00038 0.00025
H26 -0.00032 0.00071 0.00078
H27 -0.00035 0.00112 -0.00019
Mg1 0.00013 -0.00023 -0.00034
Mg2 -0.00020 -0.00015 0.00087
Mg3 0.00004 0.00006 0.00057
Mg4 0.00059 -0.00041 0.00004
Mg5 -0.00027 -0.00018 0.00055
Mg6 -0.00020 -0.00057 -0.00024
Mg7 0.00039 -0.00718 -0.00452
Mg8 0.01001 0.02213 0.00853
Mg9 0.00026 0.00014 -0.00050
K1 0.00042 -0.00056 0.00022
Rb1 0.00055 -0.00214 -0.00032
Rb2 0.00279 -0.00092 -0.00549
Rb3 0.00283 0.00215 -0.00377
Rb4 0.00060 0.00112 0.00108
Au1 0.00373 0.00040 0.00093
Au2 -0.27560 0.03106 -0.00314
Au3 0.00007 0.00009 -0.00009
Au4 0.00018 -0.00055 -0.00028

Au2 moved by -0.01500 0.00001 0.00000
H1 -0.00011 0.00002 -0.00002
H2 -0.11694 0.01681 -0.01036
H3 0.00029 -0.00046 -0.00002
H4 -0.00001 0.00031 0.00038
H5 0.00195 -0.00081 -0.00217
H6 -0.00026 -0.00022 -0.00018
H7 0.00004 0.00015 0.00047
H8 -0.00016 -0.00402 -0.00166
H9 0.00021 -0.00024 0.00011
H10 0.00001 0.00027 0.00027
H11 -0.00003 -0.00075 -0.00062
H12 0.00022 -0.00037 -0.00001
H13 -0.00044 0.00018 0.00076
H14 -0.00005 0.00120 0.00130
H15 -0.00020 0.00009 0.00010
H16 0.00005 0.00057 0.00023
H17 -0.00031 -0.00053 -0.00087
H18 -0.00018 -0.00004 0.00002
H19 0.00291 -0.00055 -0.00078
H20 -0.13938 0.04140 0.00525
H21 0.00255 -0.00233 0.00038
H22 -0.00020 0.00047 -0.00045
H23 -0.00022 0.00024 0.00097
H24 -0.00045 0.00016 0.00037
H25 -0.00085 0.00016 0.00025
H26 0.00022 -0.00001 0.00024
H27 0.00007 -0.00086 -0.00022
Mg1 -0.00017 -0.00033 0.00018
Mg2 -0.00003 -0.00018 0.00050
Mg3 0.00024 -0.00028 -0.00017
Mg4 -0.00021 -0.00003 -0.00074
Mg5 -0.00017 0.00028 -0.00091
Mg6 0.00016 -0.00061 -0.00079
Mg7 0.00000 0.00723 0.00455
Mg8 -0.01033 -0.02265 -0.00807
Mg9 -0.00053 -0.00057 0.00057
K1 -0.00111 -0.00065 0.00037
Rb1 -0.00017 0.00227 -0.00008
Rb2 -0.00236 0.00139 0.00568
Rb3 -0.00324 -0.00058 0.00443
Rb4 -0.00090 0.00060 -0.00087
Au1 -0.00322 0.00034 0.00131
Au2 0.27276 -0.03634 0.00030
Au3 0.00043 -0.00005 0.00021
Au4 0.00008 -0.00065 -0.00021

Au2 moved by -0.00061 0.01499 0.00000
H1 -0.00007 -0.00055 -0.00024
H2 -0.01578 0.01081 -0.01178
H3 0.00009 -0.00049 0.00016
H4 0.00022 -0.00022 -0.00028
H5 0.00057 -0.00229 -0.00264
H6 0.00011 -0.00053 -0.00155
H7 -0.00008 -0.00028 0.00001
H8 0.00545 0.05566 0.02272
H9 0.00004 -0.00012 0.00037
H10 -0.00020 -0.00037 -0.00040
H11 0.00000 -0.00046 -0.00073
H12 -0.00041 -0.00097 -0.00074
H13 0.00025 0.00005 -0.00056
H14 -0.00019 0.00175 0.00167
H15 0.00054 0.00034 -0.00071
H16 0.00012 0.00004 0.00031
H17 0.00001 -0.00020 -0.00070
H18 -0.00028 -0.00024 0.00003
H19 0.00137 0.00374 0.00388
H20 -0.04712 0.01978 -0.00894
H21 0.00205 0.00845 -0.00270
H22 0.00079 -0.00003 -0.00056
H23 -0.00037 0.00033 0.00106
H24 0.00098 -0.00023 0.00022
H25 -0.00069 -0.00094 -0.00030
H26 -0.00054 0.00073 0.00090
H27 -0.00093 -0.00059 -0.00011
Mg1 0.00042 0.00063 -0.00171
Mg2 -0.00023 0.00080 0.00176
Mg3 -0.00002 0.00034 0.00103
Mg4 0.00054 0.00090 -0.00047
Mg5 0.00006 0.00091 0.00265
Mg6 -0.00064 0.00003 -0.00020
Mg7 0.00366 0.01361 0.00342
Mg8 0.00768 0.01965 0.00593
Mg9 -0.00084 0.00200 0.00020
K1 0.00185 -0.00057 -0.00052
Rb1 -0.00321 0.00163 -0.00161
Rb2 -0.00228 -0.00081 0.00176
Rb3 0.00114 0.00046 0.00010
Rb4 0.00080 -0.00026 -0.00033
Au1 0.00035 0.00026 0.00133
Au2 0.04488 -0.13137 -0.01177
Au3 -0.00030 -0.00080 0.00021
Au4 0.00021 -0.00059 -0.00016

Au2 moved by 0.00061 -0.01499 0.00000
H1 -0.00010 0.00066 0.00043
H2 0.01414 -0.01011 0.01031
H3 0.00039 -0.00007 0.00012
H4 0.00001 0.00068 0.00065
H5 0.00011 -0.00055 -0.00180
H6 -0.00060 0.00002 0.00061
H7 0.00014 0.00040 0.00042
H8 -0.00483 -0.05749 -0.02553
H9 0.00042 -0.00036 -0.00012
H10 0.00062 0.00085 0.00073
H11 -0.00005 -0.00083 -0.00054
H12 0.00065 0.00054 0.00025
H13 -0.00040 0.00047 0.00103
H14 -0.00024 0.00092 0.00108
H15 -0.00067 0.00001 0.00047
H16 -0.00010 0.00081 0.00013
H17 -0.00033 -0.00070 -0.00085
H18 -0.00024 0.00034 -0.00006
H19 -0.00128 -0.00305 -0.00399
H20 0.04838 -0.02107 0.00802
H21 -0.00260 -0.00926 0.00260
H22 -0.00066 0.00137 0.00004
H23 -0.00013 0.00035 0.00097
H24 -0.00109 0.00069 0.00027
H25 0.00028 0.00068 0.00079
H26 0.00042 -0.00005 0.00012
H27 0.00061 0.00084 -0.00030
Mg1 -0.00045 -0.00116 0.00153
Mg2 -0.00001 -0.00110 -0.00035
Mg3 0.00031 -0.00054 -0.00059
Mg4 -0.00016 -0.00131 -0.00023
Mg5 -0.00050 -0.00076 -0.00299
Mg6 0.00061 -0.00117 -0.00084
Mg7 -0.00350 -0.01278 -0.00314
Mg8 -0.00774 -0.02000 -0.00529
Mg9 0.00058 -0.00236 -0.00012
K1 -0.00253 -0.00070 0.00111
Rb1 0.00363 -0.00162 0.00124
Rb2 0.00264 0.00130 -0.00145
Rb3 -0.00140 0.00113 0.00042
Rb4 -0.00108 0.00197 0.00054
Au1 0.00015 0.00051 0.00093
Au2 -0.04425 0.13230 0.01383
Au3 0.00080 0.00085 -0.00010
Au4 0.00006 -0.00061 -0.00033

Au2 moved by -0.00683 -0.00431 0.01264
H1 0.00022 0.00013 0.00075
H2 -0.04271 -0.00480 0.01617
H3 0.00050 -0.00006 0.00062
H4 0.00001 0.00023 0.00055
H5 0.00082 -0.00113 -0.00256
H6 -0.00018 -0.00013 -0.00019
H7 -0.00028 0.00007 0.00100
H8 -0.00013 0.00393 0.01857
H9 -0.00014 -0.00004 0.00074
H10 0.00014 -0.00010 0.00138
H11 -0.00008 -0.00076 -0.00064
H12 0.00039 -0.00079 0.00031
H13 -0.00054 -0.00018 0.00152
H14 -0.00029 0.00144 0.00129
H15 -0.00043 -0.00046 0.00064
H16 0.00000 0.00032 0.00055
H17 -0.00034 -0.00061 -0.00071
H18 -0.00030 -0.00019 0.00036
H19 0.00190 0.00417 0.00117
H20 -0.05360 0.00435 0.01964
H21 -0.00028 -0.00763 0.00045
H22 0.00025 0.00067 -0.00064
H23 -0.00023 0.00019 0.00084
H24 -0.00095 -0.00040 0.00021
H25 -0.00124 0.00064 0.00026
H26 0.00006 -0.00010 -0.00008
H27 0.00075 -0.00139 -0.00024
Mg1 0.00000 -0.00055 -0.00176
Mg2 -0.00061 -0.00025 0.00035
Mg3 0.00063 -0.00029 -0.00072
Mg4 -0.00012 0.00057 -0.00163
Mg5 -0.00056 0.00113 -0.00268
Mg6 0.00056 0.00003 -0.00173
Mg7 -0.00005 0.00110 0.00794
Mg8 -0.00531 -0.01071 0.00280
Mg9 -0.00009 -0.00044 0.00162
K1 -0.00060 -0.00090 0.00055
Rb1 0.00055 0.00011 0.00035
Rb2 -0.00553 0.00155 0.00827
Rb3 -0.00514 -0.00082 0.00661
Rb4 0.00007 0.00041 0.00020
Au1 -0.00106 0.00069 0.00089
Au2 0.11316 0.01109 -0.08310
Au3 0.00066 0.00063 0.00016
Au4 0.00011 -0.00072 -0.00009

Au2 moved by 0.00683 0.00431 -0.01264
H1 -0.00039 -0.00002 -0.00056
H2 0.04244 0.00425 -0.01701
H3 -0.00002 -0.00051 -0.00033
H4 0.00022 0.00023 -0.00018
H5 -0.00014 -0.00169 -0.00187
H6 -0.00030 -0.00038 -0.00076
H7 0.00034 0.00007 -0.00056
H8 0.00134 -0.00152 -0.01839
H9 0.00060 -0.00043 -0.00050
H10 0.00030 0.00056 -0.00102
H11 0.00002 -0.00054 -0.00064
H12 -0.00016 0.00036 -0.00080
H13 0.00039 0.00072 -0.00106
H14 -0.00014 0.00122 0.00147
H15 0.00030 0.00082 -0.00087
H16 0.00003 0.00054 -0.00011
H17 0.00004 -0.00029 -0.00087
H18 -0.00021 0.00029 -0.00039
H19 -0.00183 -0.00351 -0.00139
H20 0.05491 -0.00517 -0.02124
H21 -0.00038 0.00677 -0.00045
H22 -0.00014 0.00068 0.00012
H23 -0.00026 0.00048 0.00119
H24 0.00083 0.00089 0.00029
H25 0.00082 -0.00087 0.00023
H26 -0.00018 0.00079 0.00110
H27 -0.00101 0.00160 -0.00017
Mg1 -0.00004 -0.00001 0.00158
Mg2 0.00038 -0.00005 0.00104
Mg3 -0.00035 0.00007 0.00115
Mg4 0.00048 -0.00098 0.00091
Mg5 0.00014 -0.00101 0.00236
Mg6 -0.00060 -0.00118 0.00068
Mg7 0.00059 -0.00116 -0.00790
Mg8 0.00445 0.00963 -0.00257
Mg9 -0.00018 0.00003 -0.00152
K1 -0.00007 -0.00031 0.00004
Rb1 -0.00019 0.00004 -0.00077
Rb2 0.00612 -0.00115 -0.00827
Rb3 0.00458 0.00234 -0.00578
Rb4 -0.00037 0.00129 -0.00001
Au1 0.00153 0.00007 0.00137
Au2 -0.11391 -0.01188 0.08291
Au3 -0.00016 -0.00056 -0.00005
Au4 0.00015 -0.00049 -0.00039

Au3 moved by 0.01500 -0.00001 0.00000
H1 -0.00011 0.00008 0.00011
H2 -0.00020 -0.00017 -0.00091
H3 0.00039 -0.00044 0.00034
H4 0.00032 0.00018 -0.00009
H5 0.00052 -0.00143 -0.00207
H6 -0.00001 -0.00003 -0.00065
H7 -0.00002 -0.00020 0.00009
H8 0.00073 0.00121 -0.00042
H9 0.00046 -0.00051 0.00024
H10 0.00019 0.00028 0.00006
H11 0.00091 -0.00078 -0.00098
H12 -0.00004 -0.00020 -0.00043
H13 0.00027 -0.00020 -0.00026
H14 -0.00024 0.00146 0.00136
H15 0.00006 -0.00007 -0.00053
H16 -0.00041 0.00031 0.00014
H17 0.03698 0.01717 0.01913
H18 -0.00025 0.00000 0.00010
H19 0.00089 -0.00025 0.00056
H20 0.00086 -0.00088 -0.00031
H21 0.00127 -0.00224 -0.00114
H22 0.00033 0.00077 -0.00027
H23 0.00119 0.00099 0.00166
H24 0.00049 0.00030 0.00022
H25 0.00029 0.00087 0.00031
H26 0.02899 0.01193 0.01963
H27 -0.00022 0.00047 -0.00006
Mg1 0.00032 0.00009 -0.00031
Mg2 -0.00053 -0.00015 0.00089
Mg3 0.00022 -0.00011 0.00086
Mg4 0.00060 -0.00026 -0.00075
Mg5 -0.00038 0.00026 0.00111
Mg6 -0.00017 -0.00010 -0.00014
Mg7 0.00346 0.00246 -0.00092
Mg8 -0.00119 -0.00011 -0.00030
Mg9 -0.00061 -0.00032 -0.00005
K1 0.00171 -0.00163 0.00339
Rb1 0.00651 0.00148 -0.00538
Rb2 0.00216 -0.00051 -0.00338
Rb3 0.00188 -0.00307 -0.00026
Rb4 0.00158 0.00117 0.00089
Au1 0.00041 0.00039 0.00106
Au2 -0.00073 -0.00052 0.00036
Au3 -0.08684 -0.02684 -0.03250
Au4 -0.00207 -0.00085 -0.00043

Au3 moved by -0.01500 0.00001 0.00000
H1 -0.00006 0.00004 0.00008
H2 -0.00056 -0.00054 -0.00076
H3 0.00011 -0.00011 -0.00004
H4 -0.00008 0.00030 0.00044
H5 0.00015 -0.00142 -0.00237
H6 -0.00048 -0.00046 -0.00030
H7 0.00008 0.00032 0.00034
H8 0.00055 0.00103 0.00045
H9 -0.00003 0.00003 0.00003
H10 0.00021 0.00021 0.00027
H11 -0.00095 -0.00051 -0.00029
H12 0.00027 -0.00020 -0.00008
H13 -0.00041 0.00073 0.00072
H14 -0.00020 0.00120 0.00140
H15 -0.00018 0.00044 0.00029
H16 0.00043 0.00055 0.00033
H17 -0.03772 -0.01847 -0.02130
H18 -0.00027 0.00012 -0.00012
H19 -0.00081 0.00109 -0.00061
H20 0.00116 -0.00086 -0.00091
H21 -0.00182 0.00143 0.00104
H22 -0.00018 0.00058 -0.00026
H23 -0.00170 -0.00033 0.00036
H24 -0.00062 0.00015 0.00029
H25 -0.00071 -0.00116 0.00016
H26 -0.02851 -0.01084 -0.01813
H27 -0.00010 -0.00031 -0.00035
Mg1 -0.00036 -0.00062 0.00008
Mg2 0.00026 -0.00018 0.00053
Mg3 0.00010 -0.00011 -0.00040
Mg4 -0.00020 -0.00017 0.00002
Mg5 -0.00007 -0.00016 -0.00134
Mg6 0.00012 -0.00106 -0.00093
Mg7 -0.00263 -0.00257 0.00087
Mg8 -0.00001 -0.00097 0.00051
Mg9 0.00035 -0.00008 0.00012
K1 -0.00239 0.00043 -0.00292
Rb1 -0.00598 -0.00127 0.00475
Rb2 -0.00186 0.00101 0.00385
Rb3 -0.00216 0.00482 0.00077
Rb4 -0.00178 0.00058 -0.00058
Au1 0.00009 0.00036 0.00120
Au2 -0.00037 0.00059 -0.00004
Au3 0.08719 0.02676 0.03292
Au4 0.00211 -0.00036 -0.00007

Au3 moved by -0.00061 0.01499 0.00000
H1 -0.00012 -0.00005 -0.00010
H2 -0.00033 -0.00027 -0.00084
H3 0.00048 0.00003 -0.00006
H4 0.00010 0.00034 -0.00002
H5 0.00038 -0.00132 -0.00214
H6 -0.00058 0.00002 -0.00068
H7 0.00006 -0.00108 0.00052
H8 0.00078 0.00145 -0.00040
H9 0.00021 -0.00264 0.00173
H10 0.00003 -0.00013 -0.00013
H11 -0.00014 -0.00052 -0.00034
H12 0.00011 -0.00040 -0.00090
H13 0.00011 -0.00015 0.00016
H14 -0.00029 0.00154 0.00134
H15 -0.00014 -0.00012 0.00001
H16 -0.00020 -0.00063 -0.00036
H17 0.01779 0.09534 0.07370
H18 -0.00023 -0.00043 0.00004
H19 -0.00198 0.00216 -0.00036
H20 0.00101 -0.00080 -0.00063
H21 0.00000 -0.00070 -0.00010
H22 0.00004 0.00068 -0.00035
H23 0.00001 0.00053 0.00149
H24 0.00000 0.00018 0.00024
H25 0.00138 0.00193 0.00023
H26 0.01134 0.06487 0.06051
H27 -0.00080 -0.00067 -0.00068
Mg1 -0.00219 0.00079 0.00045
Mg2 -0.00004 -0.00034 0.00128
Mg3 0.00211 0.00085 0.00135
Mg4 0.00068 0.00065 0.00018
Mg5 -0.00039 0.00054 0.00014
Mg6 -0.00038 0.00032 -0.00080
Mg7 0.00030 0.00332 -0.00131
Mg8 -0.00102 -0.00039 -0.00022
Mg9 0.00013 0.00009 -0.00049
K1 -0.00096 -0.00107 -0.00183
Rb1 0.00099 -0.00061 -0.00162
Rb2 -0.00043 -0.00063 0.00065
Rb3 -0.00502 0.00933 0.00043
Rb4 0.00080 0.00067 0.00050
Au1 0.00022 0.00056 0.00086
Au2 -0.00048 -0.00077 0.00062
Au3 -0.02341 -0.17236 -0.13168
Au4 0.00003 -0.00010 -0.00040

Au3 moved by 0.00061 -0.01499 0.00000
H1 -0.00005 0.00017 0.00030
H2 -0.00042 -0.00044 -0.00084
H3 0.00000 -0.00057 0.00037
H4 0.00013 0.00014 0.00039
H5 0.00028 -0.00153 -0.00232
H6 0.00011 -0.00051 -0.00026
H7 -0.00001 0.00127 -0.00009
H8 0.00050 0.00078 0.00042
H9 0.00025 0.00234 -0.00156
H10 0.00037 0.00062 0.00046
H11 0.00009 -0.00078 -0.00094
H12 0.00012 0.00001 0.00039
H13 -0.00025 0.00069 0.00030
H14 -0.00014 0.00112 0.00140
H15 0.00004 0.00052 -0.00025
H16 0.00022 0.00151 0.00083
H17 -0.01672 -0.09339 -0.07060
H18 -0.00029 0.00056 -0.00006
H19 0.00215 -0.00140 0.00033
H20 0.00101 -0.00094 -0.00060
H21 -0.00054 -0.00009 0.00000
H22 0.00010 0.00067 -0.00017
H23 -0.00051 0.00015 0.00054
H24 -0.00013 0.00027 0.00026
H25 -0.00188 -0.00229 0.00024
H26 -0.01212 -0.06466 -0.06285
H27 0.00049 0.00084 0.00027
Mg1 0.00224 -0.00142 -0.00074
Mg2 -0.00021 0.00000 0.00011
Mg3 -0.00188 -0.00115 -0.00097
Mg4 -0.00028 -0.00108 -0.00091
Mg5 -0.00007 -0.00045 -0.00038
Mg6 0.00034 -0.00150 -0.00026
Mg7 0.00051 -0.00353 0.00126
Mg8 -0.00018 -0.00069 0.00045
Mg9 -0.00038 -0.00048 0.00059
K1 0.00024 -0.00015 0.00233
Rb1 -0.00067 0.00073 0.00125
Rb2 0.00075 0.00116 -0.00030
Rb3 0.00455 -0.00735 0.00013
Rb4 -0.00105 0.00109 -0.00024
Au1 0.00028 0.00020 0.00141
Au2 -0.00063 0.00082 -0.00028
Au3 0.02343 0.16984 0.13066
Au4 0.00021 -0.00110 -0.00009

Au3 moved by -0.00683 -0.00431 0.01264
H1 -0.00023 0.00004 0.00015
H2 -0.00045 -0.00052 -0.00074
H3 -0.00021 -0.00023 0.00039
H4 0.00007 0.00018 0.00052
H5 0.00011 -0.00194 -0.00250
H6 0.00008 -0.00039 -0.00006
H7 0.00016 0.00113 0.00018
H8 0.00053 0.00040 0.00016
H9 0.00002 0.00296 -0.00186
H10 0.00023 0.00020 0.00005
H11 -0.00055 -0.00044 -0.00031
H12 0.00019 0.00000 -0.00044
H13 0.00002 0.00059 0.00017
H14 -0.00019 0.00097 0.00107
H15 0.00019 0.00076 -0.00018
H16 -0.00015 0.00034 -0.00052
H17 -0.00369 0.02682 0.05881
H18 -0.00055 0.00040 -0.00041
H19 0.00122 0.00006 0.00061
H20 0.00126 -0.00104 -0.00069
H21 0.00040 0.00002 0.00004
H22 0.00003 0.00063 -0.00013
H23 -0.00088 0.00038 0.00086
H24 -0.00028 0.00013 0.00008
H25 -0.00218 -0.00251 0.00108
H26 -0.00065 0.02290 0.07069
H27 -0.00188 -0.00120 -0.00136
Mg1 0.00242 -0.00197 -0.00114
Mg2 0.00019 -0.00039 0.00046
Mg3 -0.00254 -0.00197 -0.00176
Mg4 0.00043 -0.00027 0.00099
Mg5 -0.00054 -0.00014 -0.00010
Mg6 -0.00001 -0.00091 0.00012
Mg7 -0.00306 0.00576 0.00129
Mg8 -0.00058 -0.00036 0.00024
Mg9 0.00160 0.00025 0.00009
K1 0.00206 -0.00247 0.00499
Rb1 -0.00825 -0.00200 0.00591
Rb2 -0.00454 0.00147 0.00717
Rb3 -0.00055 0.00110 -0.00023
Rb4 0.00046 0.00072 0.00080
Au1 0.00008 0.00032 0.00156
Au2 -0.00062 0.00064 0.00002
Au3 0.01989 -0.04968 -0.14635
Au4 0.00092 -0.00074 0.00025

Au3 moved by 0.00683 0.00431 -0.01264
H1 0.00005 0.00008 0.00004
H2 -0.00031 -0.00019 -0.00093
H3 0.00069 -0.00033 -0.00009
H4 0.00017 0.00030 -0.00016
H5 0.00056 -0.00090 -0.00195
H6 -0.00055 -0.00011 -0.00088
H7 -0.00011 -0.00096 0.00025
H8 0.00075 0.00186 -0.00013
H9 0.00039 -0.00328 0.00199
H10 0.00017 0.00030 0.00028
H11 0.00050 -0.00086 -0.00097
H12 0.00004 -0.00040 -0.00008
H13 -0.00016 -0.00004 0.00029
H14 -0.00025 0.00169 0.00169
H15 -0.00030 -0.00037 -0.00007
H16 0.00017 0.00053 0.00099
H17 0.00416 -0.02670 -0.06092
H18 0.00003 -0.00028 0.00039
H19 -0.00115 0.00076 -0.00065
H20 0.00077 -0.00070 -0.00053
H21 -0.00094 -0.00083 -0.00013
H22 0.00012 0.00072 -0.00040
H23 0.00039 0.00030 0.00117
H24 0.00016 0.00032 0.00043
H25 0.00176 0.00223 -0.00061
H26 -0.00021 -0.02364 -0.07081
H27 0.00158 0.00137 0.00097
Mg1 -0.00236 0.00137 0.00085
Mg2 -0.00045 0.00005 0.00095
Mg3 0.00275 0.00167 0.00220
Mg4 -0.00002 -0.00016 -0.00172
Mg5 0.00008 0.00024 -0.00013
Mg6 -0.00004 -0.00026 -0.00118
Mg7 0.00393 -0.00590 -0.00137
Mg8 -0.00063 -0.00072 -0.00003
Mg9 -0.00189 -0.00064 -0.00001
K1 -0.00280 0.00127 -0.00452
Rb1 0.00895 0.00221 -0.00656
Rb2 0.00468 -0.00089 -0.00651
Rb3 0.00030 0.00050 0.00074
Rb4 -0.00072 0.00102 -0.00055
Au1 0.00043 0.00043 0.00070
Au2 -0.00049 -0.00059 0.00031
Au3 -0.01947 0.05003 0.14839
Au4 -0.00072 -0.00048 -0.00073

Au4 moved by 0.01500 -0.00001 0.00000
H1 -0.00006 0.00003 0.00006
H2 -0.00030 -0.00042 -0.00077
H3 0.00039 -0.00012 -0.00002
H4 0.00004 0.00055 0.00022
H5 0.00014 -0.00133 -0.00229
H6 -0.00007 0.00035 -0.00074
H7 0.00020 0.00023 0.00049
H8 0.00079 0.00096 0.00021
H9 0.00034 -0.00028 0.00020
H10 0.00001 0.00020 0.00005
H11 0.03496 -0.01541 -0.01917
H12 0.00022 -0.00014 -0.00039
H13 0.00015 0.00079 0.00079
H14 -0.00012 0.00126 0.00144
H15 -0.00004 0.00053 0.00018
H16 0.00008 0.00037 0.00030
H17 0.00061 -0.00024 -0.00038
H18 -0.00046 0.00009 0.00004
H19 0.00018 0.00044 -0.00005
H20 0.00125 -0.00095 -0.00082
H21 0.00006 -0.00030 0.00003
H22 0.00033 0.00152 -0.00055
H23 0.02569 -0.00631 -0.01091
H24 0.00038 0.00178 0.00077
H25 0.00055 -0.00083 0.00030
H26 0.00138 -0.00016 0.00019
H27 0.00064 -0.00048 -0.00057
Mg1 -0.00037 -0.00046 -0.00009
Mg2 -0.00011 -0.00063 0.00084
Mg3 0.00043 -0.00033 -0.00047
Mg4 0.00034 -0.00014 0.00028
Mg5 -0.00020 -0.00039 -0.00042
Mg6 -0.00014 -0.00081 -0.00154
Mg7 -0.00019 -0.00039 -0.00014
Mg8 -0.00113 -0.00107 0.00025
Mg9 0.00364 -0.00076 0.00060
K1 0.00161 0.00026 -0.00291
Rb1 0.00648 -0.00119 0.00414
Rb2 0.00189 0.00104 0.00336
Rb3 0.00181 0.00453 0.00082
Rb4 0.00130 0.00066 -0.00042
Au1 0.00036 0.00068 0.00091
Au2 -0.00050 0.00011 0.00018
Au3 -0.00174 -0.00017 -0.00017
Au4 -0.08081 0.01693 0.02614

Au4 moved by -0.01500 0.00001 0.00000
H1 -0.00011 0.00008 0.00013
H2 -0.00047 -0.00029 -0.00090
H3 0.00010 -0.00043 0.00032
H4 0.00020 -0.00008 0.00013
H5 0.00054 -0.00151 -0.00216
H6 -0.00039 -0.00085 -0.00021
H7 -0.00014 -0.00010 -0.00006
H8 0.00049 0.00130 -0.00019
H9 0.00011 -0.00018 0.00006
H10 0.00038 0.00031 0.00030
H11 -0.03471 0.01360 0.01715
H12 0.00001 -0.00025 -0.00011
H13 -0.00029 -0.00026 -0.00033
H14 -0.00032 0.00140 0.00132
H15 -0.00008 -0.00016 -0.00042
H16 -0.00006 0.00047 0.00015
H17 -0.00092 -0.00065 -0.00117
H18 -0.00005 0.00001 -0.00009
H19 -0.00011 0.00039 0.00000
H20 0.00077 -0.00080 -0.00041
H21 -0.00066 -0.00046 -0.00009
H22 -0.00019 -0.00017 0.00003
H23 -0.02672 0.00748 0.01360
H24 -0.00055 -0.00139 -0.00028
H25 -0.00094 0.00055 0.00016
H26 -0.00150 0.00087 0.00084
H27 -0.00086 0.00064 0.00017
Mg1 0.00034 -0.00010 -0.00015
Mg2 -0.00013 0.00030 0.00057
Mg3 -0.00015 0.00010 0.00093
Mg4 0.00007 -0.00028 -0.00101
Mg5 -0.00025 0.00046 0.00015
Mg6 0.00009 -0.00033 0.00051
Mg7 0.00102 0.00022 0.00012
Mg8 -0.00005 -0.00001 -0.00004
Mg9 -0.00395 0.00039 -0.00058
K1 -0.00224 -0.00144 0.00337
Rb1 -0.00637 0.00141 -0.00475
Rb2 -0.00152 -0.00053 -0.00291
Rb3 -0.00203 -0.00279 -0.00030
Rb4 -0.00162 0.00109 0.00073
Au1 0.00014 0.00008 0.00134
Au2 -0.00059 -0.00004 0.00013
Au3 0.00244 0.00018 0.00028
Au4 0.08124 -0.01824 -0.02635

Au4 moved by -0.00061 0.01499 0.00000
H1 0.00005 -0.00002 -0.00023
H2 -0.00031 -0.00030 -0.00077
H3 0.00008 -0.00001 -0.00005
H4 0.00012 -0.00094 0.00041
H5 0.00035 -0.00110 -0.00210
H6 0.00006 -0.00301 0.00094
H7 -0.00003 0.00014 0.00001
H8 0.00074 0.00150 -0.00017
H9 0.00057 -0.00003 -0.00005
H10 0.00044 -0.00050 -0.00018
H11 -0.01697 0.09393 0.07566
H12 0.00008 -0.00062 -0.00018
H13 -0.00034 -0.00030 0.00005
H14 -0.00028 0.00161 0.00105
H15 -0.00006 -0.00015 -0.00006
H16 0.00014 0.00010 -0.00002
H17 -0.00001 -0.00031 -0.00054
H18 -0.00006 -0.00021 -0.00094
H19 0.00009 0.00040 -0.00016
H20 0.00094 -0.00079 -0.00060
H21 -0.00039 -0.00049 0.00003
H22 0.00220 0.00326 -0.00038
H23 -0.00775 0.05930 0.05898
H24 -0.00048 -0.00028 0.00006
H25 -0.00168 0.00131 0.00011
H26 -0.00053 0.00056 0.00097
H27 0.00023 -0.00034 -0.00026
Mg1 -0.00013 -0.00045 0.00065
Mg2 0.00182 0.00080 0.00170
Mg3 -0.00164 0.00085 0.00131
Mg4 -0.00037 0.00058 -0.00009
Mg5 -0.00003 0.00097 -0.00036
Mg6 0.00042 0.00017 -0.00009
Mg7 0.00036 0.00019 -0.00037
Mg8 -0.00046 -0.00046 -0.00045
Mg9 -0.00050 0.00476 -0.00142
K1 -0.00005 -0.00128 -0.00130
Rb1 -0.00111 -0.00043 -0.00174
Rb2 0.00053 -0.00070 -0.00016
Rb3 0.00425 0.00769 0.00043
Rb4 -0.00124 0.00074 0.00048
Au1 0.00016 -0.00099 0.00201
Au2 -0.00050 0.00004 0.00005
Au3 0.00010 0.00051 -0.00006
Au4 0.02117 -0.16571 -0.13215

Au4 moved by 0.00061 -0.01499 0.00000
H1 -0.00022 0.00014 0.00044
H2 -0.00046 -0.00042 -0.00090
H3 0.00043 -0.00054 0.00036
H4 0.00011 0.00148 -0.00006
H5 0.00032 -0.00175 -0.00235
H6 -0.00058 0.00270 -0.00199
H7 0.00008 0.00000 0.00044
H8 0.00054 0.00074 0.00017
H9 -0.00015 -0.00043 0.00031
H10 -0.00005 0.00102 0.00052
H11 0.01585 -0.09240 -0.07210
H12 0.00017 0.00025 -0.00032
H13 0.00020 0.00084 0.00041
H14 -0.00016 0.00104 0.00171
H15 -0.00007 0.00054 -0.00018
H16 -0.00013 0.00074 0.00048
H17 -0.00031 -0.00060 -0.00102
H18 -0.00045 0.00032 0.00090
H19 -0.00002 0.00042 0.00011
H20 0.00109 -0.00096 -0.00063
H21 -0.00021 -0.00027 -0.00011
H22 -0.00216 -0.00200 -0.00013
H23 0.00748 -0.05897 -0.06018
H24 0.00032 0.00069 0.00043
H25 0.00136 -0.00165 0.00037
H26 0.00039 0.00016 0.00006
H27 -0.00045 0.00051 -0.00015
Mg1 0.00010 -0.00011 -0.00092
Mg2 -0.00216 -0.00122 -0.00034
Mg3 0.00203 -0.00115 -0.00092
Mg4 0.00077 -0.00101 -0.00064
Mg5 -0.00042 -0.00092 0.00011
Mg6 -0.00046 -0.00133 -0.00095
Mg7 0.00045 -0.00033 0.00039
Mg8 -0.00072 -0.00063 0.00069
Mg9 0.00025 -0.00533 0.00141
K1 -0.00056 0.00005 0.00184
Rb1 0.00143 0.00055 0.00135
Rb2 -0.00015 0.00125 0.00052
Rb3 -0.00430 -0.00578 0.00013
Rb4 0.00095 0.00103 -0.00023
Au1 0.00036 0.00170 0.00028
Au2 -0.00059 0.00003 0.00026
Au3 0.00041 -0.00048 0.00016
Au4 -0.02031 0.16205 0.13025

Au4 moved by -0.00683 -0.00431 0.01264
H1 0.00002 0.00008 0.00022
H2 -0.00049 -0.00048 -0.00092
H3 0.00049 -0.00040 0.00051
H4 0.00008 0.00097 -0.00001
H5 0.00044 -0.00195 -0.00228
H6 -0.00060 0.00248 -0.00218
H7 -0.00016 -0.00007 0.00021
H8 0.00059 0.00072 -0.00036
H9 -0.00033 -0.00025 0.00031
H10 0.00067 0.00020 -0.00038
H11 -0.02790 0.04326 0.07993
H12 0.00040 0.00007 -0.00051
H13 -0.00051 0.00003 -0.00049
H14 -0.00022 0.00107 0.00149
H15 -0.00036 0.00033 -0.00051
H16 -0.00006 0.00042 -0.00001
H17 -0.00040 -0.00038 -0.00075
H18 -0.00018 0.00029 -0.00038
H19 -0.00014 0.00039 0.00011
H20 0.00109 -0.00112 -0.00057
H21 -0.00059 -0.00041 -0.00026
H22 -0.00143 -0.00081 0.00063
H23 -0.01978 0.02945 0.08898
H24 -0.00162 -0.00152 -0.00036
H25 0.00064 -0.00081 0.00091
H26 -0.00084 0.00093 0.00086
H27 0.00134 -0.00060 -0.00095
Mg1 0.00015 -0.00041 -0.00027
Mg2 -0.00258 -0.00133 -0.00038
Mg3 0.00248 -0.00160 -0.00062
Mg4 -0.00029 -0.00034 0.00037
Mg5 -0.00024 0.00021 0.00088
Mg6 0.00053 -0.00058 0.00086
Mg7 -0.00027 0.00023 -0.00011
Mg8 0.00021 -0.00007 -0.00006
Mg9 -0.00182 0.00636 -0.00109
K1 -0.00453 -0.00292 0.00684
Rb1 0.00259 -0.00057 0.00108
Rb2 0.00250 0.00059 0.00352
Rb3 -0.00142 -0.00207 -0.00079
Rb4 -0.00209 0.00084 0.00137
Au1 0.00020 0.00131 0.00087
Au2 -0.00061 0.00006 0.00033
Au3 0.00114 -0.00018 0.00055
Au4 0.05388 -0.07140 -0.17662

Au4 moved by 0.00683 0.00431 -0.01264
H1 -0.00018 0.00004 -0.00004
H2 -0.00027 -0.00023 -0.00075
H3 0.00001 -0.00016 -0.00021
H4 0.00016 -0.00046 0.00036
H5 0.00024 -0.00089 -0.00216
H6 0.00008 -0.00287 0.00113
H7 0.00021 0.00020 0.00022
H8 0.00069 0.00154 0.00037
H9 0.00075 -0.00022 -0.00006
H10 -0.00027 0.00031 0.00072
H11 0.02790 -0.04169 -0.08000
H12 -0.00015 -0.00045 0.00001
H13 0.00038 0.00051 0.00095
H14 -0.00022 0.00160 0.00128
H15 0.00022 0.00005 0.00026
H16 0.00007 0.00043 0.00047
H17 0.00007 -0.00052 -0.00081
H18 -0.00033 -0.00019 0.00032
H19 0.00022 0.00042 -0.00016
H20 0.00093 -0.00062 -0.00065
H21 -0.00001 -0.00035 0.00018
H22 0.00158 0.00220 -0.00115
H23 0.01910 -0.03159 -0.08977
H24 0.00147 0.00194 0.00088
H25 -0.00104 0.00055 -0.00044
H26 0.00071 -0.00024 0.00016
H27 -0.00157 0.00076 0.00056
Mg1 -0.00017 -0.00013 0.00002
Mg2 0.00225 0.00095 0.00182
Mg3 -0.00211 0.00132 0.00106
Mg4 0.00069 -0.00008 -0.00109
Mg5 -0.00021 -0.00015 -0.00113
Mg6 -0.00057 -0.00055 -0.00191
Mg7 0.00111 -0.00036 0.00010
Mg8 -0.00144 -0.00103 0.00027
Mg9 0.00159 -0.00680 0.00105
K1 0.00409 0.00178 -0.00662
Rb1 -0.00225 0.00072 -0.00145
Rb2 -0.00211 -0.00005 -0.00312
Rb3 0.00123 0.00378 0.00133
Rb4 0.00176 0.00091 -0.00108
Au1 0.00031 -0.00058 0.00139
Au2 -0.00049 0.00000 -0.00002
Au3 -0.00060 0.00022 -0.00045
Au4 -0.05384 0.06999 0.17815
```

### The stretched cell

Its vectors, as rows in Å, are:

```
 8.7529  -0.0035  -0.0006
-0.3767   9.4727  -0.0117
-4.3733  -2.8019   8.1205
```

It returned this stress in GPa, positive in tension:

```
0.2659  0.0004  0.0001
0.0004  0.2668  0.0004
0.0001  0.0004  0.2682
```

So its pressure is -0.2661 GPa from the relaxed cell's -0.0009, at a volume +1.20% from it. The largest force left on an atom is 2.6 meV/Å. Its displaced cells returned these forces in eV/Å, with the shifts in Å:

```
at rest
H1 -0.00008 0.00007 0.00011
H2 -0.00046 -0.00037 -0.00082
H3 0.00024 -0.00029 0.00014
H4 0.00012 0.00025 0.00019
H5 0.00030 -0.00149 -0.00213
H6 -0.00024 -0.00026 -0.00048
H7 0.00002 0.00008 0.00023
H8 0.00063 0.00114 -0.00006
H9 0.00021 -0.00024 0.00012
H10 0.00021 0.00026 0.00017
H11 -0.00003 -0.00066 -0.00065
H12 0.00011 -0.00020 -0.00025
H13 -0.00006 0.00029 0.00026
H14 -0.00020 0.00137 0.00133
H15 -0.00006 0.00017 -0.00011
H16 0.00001 0.00045 0.00024
H17 -0.00014 -0.00042 -0.00076
H18 -0.00025 0.00005 0.00000
H19 0.00004 0.00041 -0.00005
H20 0.00108 -0.00089 -0.00062
H21 -0.00029 -0.00040 -0.00001
H22 0.00007 0.00066 -0.00029
H23 -0.00024 0.00034 0.00099
H24 -0.00008 0.00021 0.00028
H25 -0.00020 -0.00013 0.00018
H26 -0.00008 0.00035 0.00050
H27 -0.00015 0.00007 -0.00016
Mg1 -0.00001 -0.00025 -0.00011
Mg2 -0.00013 -0.00014 0.00072
Mg3 0.00015 -0.00009 0.00026
Mg4 0.00020 -0.00022 -0.00043
Mg5 -0.00024 0.00004 -0.00017
Mg6 -0.00003 -0.00056 -0.00056
Mg7 0.00042 -0.00009 0.00003
Mg8 -0.00060 -0.00054 0.00013
Mg9 -0.00012 -0.00016 0.00004
K1 -0.00032 -0.00058 0.00033
Rb1 0.00016 0.00011 -0.00018
Rb2 0.00019 0.00023 0.00016
Rb3 -0.00011 0.00078 0.00022
Rb4 -0.00013 0.00084 0.00011
Au1 0.00033 0.00039 0.00108
Au2 -0.00054 -0.00002 0.00026
Au3 0.00026 0.00015 -0.00005
Au4 0.00005 -0.00068 -0.00016

H1 moved by 0.01500 -0.00001 0.00000
H1 -0.05757 -0.00234 0.00071
H2 -0.00059 -0.00046 -0.00084
H3 -0.00295 -0.00037 0.00019
H4 0.00481 0.00064 0.00110
H5 0.00028 -0.00171 -0.00235
H6 0.00062 0.00080 -0.00056
H7 0.00508 -0.00025 -0.00082
H8 0.00062 0.00148 0.00005
H9 0.00107 -0.00128 0.00013
H10 0.00086 -0.00101 0.00211
H11 -0.00001 -0.00077 -0.00076
H12 0.00402 0.00084 0.00677
H13 0.00113 0.00030 0.00020
H14 -0.00025 0.00119 0.00113
H15 0.00280 0.00007 -0.00005
H16 0.00055 0.00185 -0.00161
H17 -0.00014 -0.00034 -0.00066
H18 0.00353 -0.00057 -0.00684
H19 0.00095 -0.00180 0.00373
H20 0.00112 -0.00102 -0.00052
H21 0.00070 -0.00082 0.00164
H22 0.00119 0.00317 -0.00463
H23 -0.00012 0.00043 0.00066
H24 0.00077 0.00061 -0.00142
H25 0.00093 -0.00015 0.00021
H26 0.00006 0.00029 0.00075
H27 -0.00110 0.00009 -0.00018
Mg1 0.01430 -0.00608 -0.00193
Mg2 0.01675 0.00756 0.00296
Mg3 -0.00385 -0.00004 0.00017
Mg4 0.01136 -0.00018 -0.00079
Mg5 -0.00329 0.00149 -0.00198
Mg6 -0.00288 -0.00227 0.00138
Mg7 -0.00058 -0.00005 -0.00140
Mg8 0.00182 -0.00042 -0.00007
Mg9 -0.00149 -0.00041 0.00140
K1 0.00033 -0.00058 0.00029
Rb1 -0.00010 0.00009 -0.00026
Rb2 -0.00009 0.00019 0.00016
Rb3 -0.00115 0.00068 0.00011
Rb4 0.00030 0.00099 0.00009
Au1 0.00043 0.00060 0.00130
Au2 -0.00053 0.00000 0.00063
Au3 0.00024 0.00010 -0.00023
Au4 0.00008 -0.00054 0.00000

H1 moved by -0.01500 0.00001 0.00000
H1 0.05731 0.00045 -0.00049
H2 -0.00034 -0.00027 -0.00079
H3 0.00343 -0.00035 0.00006
H4 -0.00449 -0.00014 -0.00071
H5 0.00031 -0.00128 -0.00192
H6 -0.00111 -0.00131 -0.00040
H7 -0.00512 0.00040 0.00129
H8 0.00065 0.00080 -0.00019
H9 -0.00064 0.00082 0.00012
H10 -0.00047 0.00153 -0.00177
H11 -0.00005 -0.00055 -0.00054
H12 -0.00383 -0.00123 -0.00722
H13 -0.00125 0.00028 0.00032
H14 -0.00015 0.00156 0.00153
H15 -0.00292 0.00028 -0.00015
H16 -0.00050 -0.00094 0.00209
H17 -0.00014 -0.00050 -0.00086
H18 -0.00400 0.00068 0.00687
H19 -0.00087 0.00263 -0.00385
H20 0.00105 -0.00076 -0.00073
H21 -0.00128 0.00003 -0.00166
H22 -0.00107 -0.00183 0.00404
H23 -0.00037 0.00025 0.00132
H24 -0.00093 -0.00020 0.00197
H25 -0.00133 -0.00010 0.00014
H26 -0.00021 0.00040 0.00024
H27 0.00080 0.00005 -0.00015
Mg1 -0.01522 0.00657 0.00175
Mg2 -0.01601 -0.00680 -0.00148
Mg3 0.00415 -0.00019 0.00036
Mg4 -0.01096 -0.00021 -0.00021
Mg5 0.00283 -0.00140 0.00161
Mg6 0.00281 0.00116 -0.00252
Mg7 0.00141 -0.00014 0.00146
Mg8 -0.00302 -0.00065 0.00031
Mg9 0.00126 0.00009 -0.00132
K1 -0.00096 -0.00059 0.00039
Rb1 0.00042 0.00012 -0.00011
Rb2 0.00046 0.00028 0.00017
Rb3 0.00093 0.00089 0.00034
Rb4 -0.00057 0.00069 0.00013
Au1 0.00023 0.00019 0.00086
Au2 -0.00055 -0.00005 -0.00011
Au3 0.00029 0.00020 0.00012
Au4 0.00002 -0.00083 -0.00031

H1 moved by -0.00060 0.01499 -0.00002
H1 0.00086 -0.05807 0.00830
H2 -0.00042 -0.00042 -0.00056
H3 0.00045 0.01264 0.00396
H4 -0.00051 -0.00098 0.00018
H5 0.00039 -0.00160 -0.00220
H6 0.00089 -0.00069 -0.00057
H7 0.00019 -0.00115 0.00035
H8 0.00082 0.00144 0.00011
H9 -0.00099 -0.00050 0.00005
H10 -0.00299 0.00138 -0.00342
H11 -0.00003 -0.00041 -0.00056
H12 0.00052 -0.00199 0.00076
H13 -0.00012 0.00003 0.00004
H14 -0.00029 0.00161 0.00142
H15 -0.00019 -0.00018 -0.00028
H16 0.00345 0.00178 -0.00333
H17 -0.00012 -0.00017 -0.00065
H18 -0.00095 -0.00176 0.00157
H19 -0.00156 0.00121 -0.00296
H20 0.00109 -0.00074 -0.00073
H21 -0.00061 -0.00065 -0.00126
H22 0.00167 0.00105 -0.00309
H23 -0.00019 0.00040 0.00097
H24 0.00026 0.00007 -0.00104
H25 -0.00025 -0.00037 -0.00012
H26 -0.00012 0.00042 0.00050
H27 -0.00010 -0.00035 -0.00131
Mg1 -0.00496 0.01745 0.00075
Mg2 0.00471 0.01783 0.00143
Mg3 0.00034 0.00134 0.00022
Mg4 -0.00049 0.01001 -0.00489
Mg5 0.00105 0.00203 0.00071
Mg6 -0.00109 0.00160 0.00024
Mg7 0.00153 0.00025 0.00170
Mg8 -0.00067 0.00096 0.00199
Mg9 -0.00123 0.00011 0.00144
K1 -0.00032 -0.00031 -0.00036
Rb1 0.00017 -0.00025 -0.00023
Rb2 0.00009 -0.00045 -0.00005
Rb3 -0.00031 0.00056 -0.00024
Rb4 -0.00004 -0.00209 0.00016
Au1 0.00026 0.00028 0.00113
Au2 -0.00050 -0.00061 0.00014
Au3 0.00028 0.00007 -0.00010
Au4 0.00003 -0.00075 -0.00019

H1 moved by 0.00060 -0.01499 0.00002
H1 -0.00088 0.05701 -0.00847
H2 -0.00051 -0.00031 -0.00108
H3 0.00004 -0.01299 -0.00361
H4 0.00075 0.00147 0.00019
H5 0.00021 -0.00138 -0.00206
H6 -0.00137 0.00015 -0.00039
H7 -0.00012 0.00130 0.00010
H8 0.00045 0.00085 -0.00024
H9 0.00141 0.00002 0.00019
H10 0.00345 -0.00086 0.00381
H11 -0.00003 -0.00092 -0.00074
H12 -0.00037 0.00157 -0.00134
H13 -0.00001 0.00057 0.00047
H14 -0.00011 0.00113 0.00125
H15 0.00008 0.00053 0.00005
H16 -0.00347 -0.00088 0.00385
H17 -0.00017 -0.00067 -0.00087
H18 0.00051 0.00185 -0.00166
H19 0.00162 -0.00039 0.00286
H20 0.00107 -0.00104 -0.00052
H21 0.00003 -0.00014 0.00123
H22 -0.00153 0.00026 0.00253
H23 -0.00030 0.00028 0.00100
H24 -0.00041 0.00035 0.00160
H25 -0.00015 0.00011 0.00048
H26 -0.00004 0.00026 0.00049
H27 -0.00021 0.00050 0.00098
Mg1 0.00405 -0.01727 -0.00094
Mg2 -0.00422 -0.01762 0.00003
Mg3 -0.00004 -0.00151 0.00029
Mg4 0.00088 -0.01055 0.00437
Mg5 -0.00152 -0.00200 -0.00106
Mg6 0.00103 -0.00277 -0.00137
Mg7 -0.00069 -0.00044 -0.00164
Mg8 -0.00053 -0.00204 -0.00175
Mg9 0.00100 -0.00043 -0.00136
K1 -0.00032 -0.00084 0.00102
Rb1 0.00015 0.00047 -0.00012
Rb2 0.00028 0.00092 0.00037
Rb3 0.00009 0.00099 0.00068
Rb4 -0.00023 0.00379 0.00005
Au1 0.00040 0.00050 0.00103
Au2 -0.00058 0.00057 0.00039
Au3 0.00024 0.00023 0.00000
Au4 0.00007 -0.00061 -0.00012

H1 moved by -0.00681 -0.00436 0.01264
H1 0.02660 0.02473 -0.04815
H2 -0.00035 -0.00044 -0.00055
H3 0.00168 -0.00361 -0.00284
H4 -0.00254 0.00047 -0.00116
H5 0.00030 -0.00114 -0.00176
H6 -0.00105 -0.00058 -0.00120
H7 -0.00153 0.00066 -0.00031
H8 0.00077 0.00160 -0.00001
H9 0.00017 0.00041 -0.00054
H10 0.00236 -0.00050 0.00100
H11 -0.00001 -0.00059 -0.00065
H12 0.00388 0.00134 0.00079
H13 -0.00059 0.00036 0.00040
H14 -0.00014 0.00162 0.00161
H15 -0.00149 0.00016 -0.00033
H16 -0.00281 -0.00174 0.00279
H17 -0.00016 -0.00046 -0.00088
H18 -0.00746 0.00210 0.00750
H19 0.00261 -0.00122 0.00206
H20 0.00117 -0.00095 -0.00054
H21 -0.00011 -0.00083 0.00159
H22 -0.00431 -0.00387 0.00629
H23 -0.00048 0.00013 0.00152
H24 -0.00104 -0.00057 0.00340
H25 -0.00069 -0.00023 0.00057
H26 -0.00002 0.00025 0.00065
H27 0.00027 -0.00037 0.00158
Mg1 -0.00662 -0.00255 0.00829
Mg2 -0.00787 -0.00896 0.00762
Mg3 0.00190 -0.00050 0.00103
Mg4 -0.00460 -0.00706 0.01965
Mg5 -0.00116 0.00003 0.00067
Mg6 0.00360 0.00086 -0.00133
Mg7 -0.00099 0.00007 -0.00161
Mg8 -0.00200 0.00024 -0.00587
Mg9 0.00278 0.00018 -0.00305
K1 -0.00061 -0.00126 0.00013
Rb1 0.00024 0.00003 -0.00067
Rb2 0.00041 0.00055 0.00017
Rb3 0.00029 0.00071 0.00052
Rb4 -0.00040 0.00184 0.00032
Au1 0.00019 0.00019 0.00071
Au2 -0.00047 -0.00012 0.00073
Au3 0.00029 0.00003 0.00006
Au4 0.00001 -0.00101 -0.00020

H1 moved by 0.00681 0.00436 -0.01264
H1 -0.02734 -0.02414 0.04648
H2 -0.00058 -0.00029 -0.00109
H3 -0.00121 0.00290 0.00310
H4 0.00279 0.00002 0.00153
H5 0.00029 -0.00185 -0.00250
H6 0.00056 0.00005 0.00025
H7 0.00160 -0.00050 0.00075
H8 0.00050 0.00068 -0.00012
H9 0.00026 -0.00088 0.00078
H10 -0.00194 0.00103 -0.00067
H11 -0.00005 -0.00073 -0.00064
H12 -0.00369 -0.00174 -0.00135
H13 0.00046 0.00022 0.00011
H14 -0.00026 0.00112 0.00105
H15 0.00135 0.00019 0.00009
H16 0.00280 0.00261 -0.00229
H17 -0.00012 -0.00038 -0.00065
H18 0.00686 -0.00195 -0.00741
H19 -0.00256 0.00204 -0.00215
H20 0.00099 -0.00083 -0.00071
H21 -0.00048 0.00004 -0.00162
H22 0.00454 0.00529 -0.00696
H23 0.00000 0.00055 0.00046
H24 0.00087 0.00098 -0.00285
H25 0.00031 -0.00003 -0.00021
H26 -0.00014 0.00045 0.00034
H27 -0.00056 0.00051 -0.00191
Mg1 0.00661 0.00200 -0.00857
Mg2 0.00810 0.00905 -0.00604
Mg3 -0.00160 0.00031 -0.00051
Mg4 0.00513 0.00582 -0.01870
Mg5 0.00071 0.00003 -0.00102
Mg6 -0.00364 -0.00198 0.00023
Mg7 0.00182 -0.00026 0.00167
Mg8 0.00085 -0.00132 0.00617
Mg9 -0.00304 -0.00048 0.00314
K1 -0.00004 0.00009 0.00054
Rb1 0.00010 0.00018 0.00031
Rb2 -0.00004 -0.00008 0.00016
Rb3 -0.00052 0.00084 -0.00008
Rb4 0.00013 -0.00015 -0.00010
Au1 0.00047 0.00059 0.00145
Au2 -0.00061 0.00007 -0.00021
Au3 0.00024 0.00027 -0.00016
Au4 0.00009 -0.00036 -0.00012

H2 moved by 0.01500 -0.00001 0.00000
H1 -0.00021 0.00011 0.00020
H2 -0.15396 0.01307 -0.01414
H3 0.00018 -0.00027 0.00005
H4 0.00017 0.00023 0.00030
H5 0.00379 -0.00042 -0.00163
H6 -0.00025 -0.00032 -0.00042
H7 0.00009 0.00009 0.00012
H8 0.00578 0.00172 0.00109
H9 0.00032 -0.00031 -0.00002
H10 0.00004 0.00025 0.00035
H11 -0.00009 -0.00067 -0.00063
H12 0.00012 -0.00023 -0.00013
H13 -0.00036 0.00037 0.00019
H14 0.00092 0.00115 0.00109
H15 -0.00023 0.00011 -0.00006
H16 0.00018 0.00054 0.00006
H17 -0.00015 -0.00044 -0.00083
H18 -0.00014 0.00005 -0.00001
H19 0.00006 -0.00079 -0.00068
H20 0.02452 -0.00325 0.00151
H21 -0.00021 -0.00186 0.00013
H22 0.00038 0.00090 -0.00001
H23 -0.00005 0.00040 0.00102
H24 0.00083 0.00129 0.00003
H25 0.00036 -0.00017 0.00006
H26 0.00011 0.00024 0.00045
H27 0.00064 -0.00056 -0.00016
Mg1 -0.00002 -0.00035 0.00048
Mg2 0.00005 -0.00026 0.00020
Mg3 -0.00001 -0.00006 0.00037
Mg4 -0.00004 -0.00009 -0.00086
Mg5 0.00001 0.00011 -0.00084
Mg6 0.00000 -0.00088 0.00015
Mg7 0.00012 0.00338 0.00123
Mg8 0.00406 -0.00378 -0.00094
Mg9 -0.00110 -0.00070 0.00005
K1 -0.00041 -0.00038 0.00043
Rb1 0.00073 0.00009 -0.00010
Rb2 0.00068 0.00028 -0.00036
Rb3 -0.00048 0.00031 0.00084
Rb4 -0.00023 0.00078 0.00000
Au1 -0.00322 0.00047 0.00159
Au2 0.11645 -0.00975 0.01004
Au3 0.00044 0.00019 -0.00001
Au4 0.00014 -0.00061 -0.00021

H2 moved by -0.01500 0.00001 0.00000
H1 0.00004 0.00003 0.00002
H2 0.16491 -0.01439 0.01410
H3 0.00030 -0.00031 0.00022
H4 0.00008 0.00026 0.00008
H5 -0.00310 -0.00255 -0.00261
H6 -0.00023 -0.00021 -0.00054
H7 -0.00005 0.00006 0.00033
H8 -0.00444 0.00054 -0.00124
H9 0.00011 -0.00016 0.00026
H10 0.00038 0.00026 0.00000
H11 0.00003 -0.00065 -0.00067
H12 0.00011 -0.00017 -0.00036
H13 0.00023 0.00022 0.00032
H14 -0.00129 0.00158 0.00156
H15 0.00011 0.00024 -0.00016
H16 -0.00015 0.00037 0.00041
H17 -0.00013 -0.00040 -0.00069
H18 -0.00037 0.00005 0.00000
H19 0.00000 0.00161 0.00057
H20 -0.02306 0.00186 -0.00267
H21 -0.00039 0.00106 -0.00015
H22 -0.00024 0.00043 -0.00055
H23 -0.00044 0.00028 0.00095
H24 -0.00097 -0.00085 0.00052
H25 -0.00074 -0.00008 0.00031
H26 -0.00026 0.00046 0.00055
H27 -0.00094 0.00072 -0.00017
Mg1 -0.00001 -0.00015 -0.00070
Mg2 -0.00031 -0.00003 0.00124
Mg3 0.00031 -0.00012 0.00016
Mg4 0.00042 -0.00034 0.00000
Mg5 -0.00047 -0.00003 0.00049
Mg6 -0.00004 -0.00025 -0.00125
Mg7 0.00066 -0.00356 -0.00117
Mg8 -0.00515 0.00263 0.00116
Mg9 0.00087 0.00036 0.00002
K1 -0.00024 -0.00081 0.00023
Rb1 -0.00039 0.00012 -0.00026
Rb2 -0.00029 0.00019 0.00068
Rb3 0.00025 0.00126 -0.00039
Rb4 -0.00005 0.00090 0.00021
Au1 0.00364 0.00037 0.00062
Au2 -0.12874 0.00988 -0.01121
Au3 0.00009 0.00010 -0.00010
Au4 -0.00005 -0.00076 -0.00011

H2 moved by -0.00060 0.01499 -0.00002
H1 -0.00017 0.00001 -0.00006
H2 0.01896 -0.02872 -0.00073
H3 0.00020 -0.00027 0.00008
H4 0.00004 0.00030 0.00031
H5 -0.00002 -0.00159 -0.00192
H6 -0.00035 -0.00021 -0.00028
H7 0.00019 0.00014 0.00017
H8 0.00688 0.00414 0.00380
H9 0.00038 -0.00023 0.00000
H10 0.00020 0.00024 0.00011
H11 -0.00007 -0.00066 -0.00053
H12 0.00011 -0.00004 -0.00023
H13 -0.00009 0.00055 0.00006
H14 -0.00048 0.00136 0.00140
H15 -0.00017 0.00041 -0.00016
H16 0.00017 0.00042 0.00003
H17 -0.00010 -0.00040 -0.00075
H18 -0.00016 0.00017 -0.00017
H19 0.00000 -0.00090 -0.00074
H20 -0.00625 -0.00260 0.00390
H21 -0.00054 -0.00098 0.00029
H22 0.00021 0.00102 0.00014
H23 -0.00017 0.00059 0.00113
H24 0.00068 0.00140 0.00001
H25 -0.00035 0.00025 0.00054
H26 0.00004 0.00039 0.00054
H27 -0.00027 0.00056 -0.00032
Mg1 -0.00027 -0.00037 0.00043
Mg2 0.00025 -0.00028 0.00022
Mg3 0.00001 -0.00025 0.00002
Mg4 0.00004 -0.00042 0.00010
Mg5 0.00007 -0.00011 -0.00043
Mg6 -0.00017 -0.00087 0.00009
Mg7 -0.00210 0.00008 -0.00028
Mg8 0.00285 0.01655 0.00342
Mg9 -0.00028 -0.00051 -0.00027
K1 -0.00040 -0.00031 0.00058
Rb1 0.00072 0.00014 -0.00012
Rb2 0.00081 0.00071 0.00001
Rb3 -0.00059 0.00077 0.00028
Rb4 -0.00017 0.00095 0.00044
Au1 0.00185 0.00043 0.00076
Au2 -0.02193 0.00856 -0.01142
Au3 0.00044 0.00022 -0.00011
Au4 -0.00002 -0.00063 -0.00032

H2 moved by 0.00060 -0.01499 0.00002
H1 0.00000 0.00013 0.00027
H2 -0.02113 0.02760 -0.00134
H3 0.00028 -0.00032 0.00019
H4 0.00021 0.00019 0.00007
H5 0.00062 -0.00140 -0.00235
H6 -0.00014 -0.00031 -0.00068
H7 -0.00014 0.00001 0.00028
H8 -0.00565 -0.00180 -0.00389
H9 0.00005 -0.00025 0.00024
H10 0.00021 0.00029 0.00023
H11 0.00001 -0.00066 -0.00076
H12 0.00012 -0.00035 -0.00026
H13 -0.00004 0.00003 0.00045
H14 0.00010 0.00139 0.00126
H15 0.00005 -0.00006 -0.00007
H16 -0.00014 0.00049 0.00044
H17 -0.00018 -0.00044 -0.00078
H18 -0.00034 -0.00007 0.00016
H19 0.00006 0.00169 0.00062
H20 0.00867 0.00094 -0.00512
H21 -0.00006 0.00016 -0.00030
H22 -0.00006 0.00032 -0.00070
H23 -0.00032 0.00009 0.00085
H24 -0.00080 -0.00095 0.00053
H25 -0.00004 -0.00051 -0.00018
H26 -0.00019 0.00030 0.00046
H27 -0.00003 -0.00042 0.00000
Mg1 0.00024 -0.00012 -0.00064
Mg2 -0.00050 -0.00001 0.00121
Mg3 0.00029 0.00006 0.00051
Mg4 0.00035 -0.00001 -0.00096
Mg5 -0.00054 0.00020 0.00008
Mg6 0.00011 -0.00026 -0.00119
Mg7 0.00290 -0.00020 0.00035
Mg8 -0.00393 -0.01647 -0.00277
Mg9 0.00002 0.00019 0.00035
K1 -0.00024 -0.00086 0.00008
Rb1 -0.00038 -0.00002 -0.00024
Rb2 -0.00043 -0.00024 0.00032
Rb3 0.00035 0.00078 0.00017
Rb4 -0.00010 0.00073 -0.00022
Au1 -0.00122 0.00034 0.00141
Au2 0.02179 -0.00950 0.01192
Au3 0.00009 0.00008 0.00000
Au4 0.00012 -0.00074 0.00001

H2 moved by -0.00681 -0.00436 0.01264
H1 -0.00002 0.00028 0.00045
H2 0.05606 0.00119 -0.01025
H3 0.00028 -0.00018 0.00031
H4 0.00026 0.00021 0.00024
H5 -0.00091 -0.00171 -0.00251
H6 -0.00013 -0.00024 -0.00044
H7 -0.00016 0.00002 0.00037
H8 -0.00033 0.00244 -0.00208
H9 0.00005 -0.00020 0.00029
H10 0.00052 0.00054 -0.00007
H11 0.00007 -0.00067 -0.00064
H12 0.00030 -0.00011 -0.00015
H13 -0.00003 -0.00024 0.00080
H14 -0.00079 0.00154 0.00141
H15 -0.00002 -0.00024 0.00015
H16 -0.00033 0.00046 0.00037
H17 -0.00026 -0.00046 -0.00072
H18 -0.00044 0.00007 0.00011
H19 -0.00016 0.00132 0.00019
H20 -0.00796 0.00522 -0.01006
H21 0.00008 -0.00107 -0.00014
H22 0.00020 0.00088 -0.00044
H23 -0.00037 0.00029 0.00092
H24 -0.00101 -0.00100 0.00029
H25 -0.00041 -0.00011 0.00030
H26 -0.00008 0.00036 0.00042
H27 -0.00067 0.00062 -0.00018
Mg1 0.00034 -0.00033 -0.00061
Mg2 -0.00057 -0.00025 0.00075
Mg3 0.00023 -0.00009 -0.00005
Mg4 0.00038 -0.00038 -0.00047
Mg5 -0.00106 0.00028 -0.00046
Mg6 0.00058 -0.00010 -0.00120
Mg7 -0.00013 -0.00171 -0.00033
Mg8 -0.00231 -0.00120 0.00331
Mg9 0.00061 -0.00014 0.00030
K1 -0.00025 -0.00065 0.00015
Rb1 -0.00005 0.00004 0.00015
Rb2 -0.00017 0.00046 0.00251
Rb3 0.00039 0.00120 -0.00046
Rb4 -0.00008 0.00107 0.00014
Au1 0.00202 0.00024 0.00117
Au2 -0.04379 -0.00705 0.01629
Au3 0.00007 0.00010 0.00000
Au4 0.00008 -0.00068 -0.00012

H2 moved by 0.00681 0.00436 -0.01264
H1 -0.00015 -0.00015 -0.00024
H2 -0.05675 -0.00196 0.00963
H3 0.00020 -0.00041 -0.00005
H4 -0.00001 0.00029 0.00014
H5 0.00152 -0.00127 -0.00175
H6 -0.00035 -0.00028 -0.00053
H7 0.00021 0.00014 0.00008
H8 0.00166 -0.00015 0.00193
H9 0.00038 -0.00027 -0.00005
H10 -0.00011 -0.00001 0.00041
H11 -0.00013 -0.00065 -0.00065
H12 -0.00007 -0.00029 -0.00034
H13 -0.00010 0.00084 -0.00029
H14 0.00040 0.00120 0.00125
H15 -0.00010 0.00059 -0.00037
H16 0.00036 0.00044 0.00011
H17 -0.00002 -0.00038 -0.00081
H18 -0.00007 0.00003 -0.00012
H19 0.00023 -0.00052 -0.00031
H20 0.01018 -0.00685 0.00879
H21 -0.00066 0.00025 0.00013
H22 -0.00007 0.00044 -0.00013
H23 -0.00012 0.00038 0.00106
H24 0.00087 0.00145 0.00027
H25 0.00002 -0.00015 0.00006
H26 -0.00007 0.00033 0.00058
H27 0.00037 -0.00048 -0.00015
Mg1 -0.00037 -0.00016 0.00039
Mg2 0.00032 -0.00004 0.00070
Mg3 0.00007 -0.00010 0.00058
Mg4 0.00001 -0.00006 -0.00039
Mg5 0.00060 -0.00020 0.00011
Mg6 -0.00064 -0.00103 0.00009
Mg7 0.00094 0.00156 0.00040
Mg8 0.00117 0.00001 -0.00313
Mg9 -0.00085 -0.00017 -0.00023
K1 -0.00038 -0.00052 0.00051
Rb1 0.00039 0.00017 -0.00052
Rb2 0.00055 -0.00003 -0.00232
Rb3 -0.00062 0.00034 0.00091
Rb4 -0.00019 0.00061 0.00008
Au1 -0.00143 0.00056 0.00097
Au2 0.04233 0.00702 -0.01651
Au3 0.00046 0.00020 -0.00011
Au4 0.00001 -0.00068 -0.00020

H3 moved by 0.01500 -0.00001 0.00000
H1 -0.00327 0.00021 0.00013
H2 -0.00052 -0.00041 -0.00081
H3 -0.07107 0.00072 -0.00039
H4 0.00099 -0.00087 0.00011
H5 0.00033 -0.00198 -0.00251
H6 0.00843 -0.00083 -0.00155
H7 0.00084 0.00114 0.00028
H8 0.00078 0.00187 0.00071
H9 0.00858 0.00025 0.00122
H10 0.00014 -0.00082 0.00012
H11 0.00008 -0.00050 -0.00074
H12 0.00088 -0.00419 0.00207
H13 0.00042 0.00030 0.00026
H14 -0.00016 0.00097 0.00086
H15 0.00113 0.00021 -0.00007
H16 -0.00002 0.00137 0.00022
H17 -0.00004 -0.00053 -0.00067
H18 0.00045 0.00386 -0.00210
H19 0.00067 0.00174 0.00340
H20 0.00116 -0.00098 -0.00058
H21 -0.00008 -0.00047 0.00074
H22 0.00031 -0.00060 -0.00309
H23 -0.00023 0.00035 0.00076
H24 0.00009 0.00039 -0.00057
H25 0.00100 -0.00021 0.00011
H26 -0.00005 0.00033 0.00070
H27 -0.00042 0.00009 -0.00017
Mg1 0.02706 0.01307 0.00436
Mg2 0.02614 -0.01410 -0.00414
Mg3 -0.00480 -0.00007 0.00014
Mg4 0.00290 -0.00015 -0.00041
Mg5 -0.00183 0.00113 -0.00075
Mg6 -0.00162 -0.00167 0.00004
Mg7 -0.00049 -0.00032 -0.00111
Mg8 0.00119 -0.00062 0.00010
Mg9 -0.00115 0.00008 0.00114
K1 0.00166 -0.00059 0.00040
Rb1 0.00007 0.00008 -0.00025
Rb2 -0.00078 0.00010 0.00011
Rb3 -0.00038 0.00077 0.00024
Rb4 0.00112 0.00067 0.00005
Au1 0.00057 0.00083 0.00139
Au2 -0.00062 -0.00017 0.00051
Au3 0.00039 0.00036 -0.00038
Au4 0.00016 -0.00082 0.00012

H3 moved by -0.01500 0.00001 0.00000
H1 0.00310 0.00007 0.00008
H2 -0.00041 -0.00032 -0.00082
H3 0.07168 0.00137 0.00162
H4 -0.00076 0.00135 0.00026
H5 0.00027 -0.00101 -0.00176
H6 -0.00882 0.00029 0.00057
H7 -0.00078 -0.00101 0.00017
H8 0.00048 0.00043 -0.00084
H9 -0.00825 -0.00073 -0.00100
H10 0.00027 0.00135 0.00021
H11 -0.00015 -0.00082 -0.00055
H12 -0.00067 0.00377 -0.00255
H13 -0.00055 0.00028 0.00026
H14 -0.00024 0.00178 0.00181
H15 -0.00125 0.00012 -0.00015
H16 0.00006 -0.00046 0.00025
H17 -0.00025 -0.00030 -0.00086
H18 -0.00094 -0.00378 0.00211
H19 -0.00058 -0.00093 -0.00351
H20 0.00101 -0.00080 -0.00067
H21 -0.00050 -0.00033 -0.00076
H22 -0.00018 0.00193 0.00252
H23 -0.00026 0.00033 0.00121
H24 -0.00025 0.00002 0.00112
H25 -0.00139 -0.00006 0.00024
H26 -0.00010 0.00036 0.00029
H27 0.00012 0.00005 -0.00016
Mg1 -0.02856 -0.01495 -0.00508
Mg2 -0.02506 0.01249 0.00511
Mg3 0.00510 -0.00006 0.00039
Mg4 -0.00250 -0.00030 -0.00040
Mg5 0.00137 -0.00104 0.00040
Mg6 0.00155 0.00055 -0.00116
Mg7 0.00132 0.00014 0.00118
Mg8 -0.00238 -0.00045 0.00014
Mg9 0.00093 -0.00040 -0.00105
K1 -0.00230 -0.00058 0.00026
Rb1 0.00025 0.00013 -0.00012
Rb2 0.00115 0.00036 0.00021
Rb3 0.00015 0.00078 0.00020
Rb4 -0.00138 0.00093 0.00016
Au1 0.00008 -0.00006 0.00076
Au2 -0.00047 0.00012 0.00002
Au3 0.00014 -0.00006 0.00028
Au4 -0.00007 -0.00055 -0.00043

H3 moved by -0.00060 0.01499 -0.00002
H1 0.00003 0.01277 0.00064
H2 -0.00044 -0.00034 -0.00066
H3 0.00263 -0.06672 -0.01216
H4 -0.00095 -0.00009 0.00038
H5 0.00035 -0.00105 -0.00195
H6 0.00020 -0.00174 -0.00068
H7 0.00105 -0.00037 0.00039
H8 0.00095 0.00164 0.00060
H9 -0.00098 -0.00167 -0.00014
H10 -0.00006 0.00237 -0.00040
H11 0.00026 -0.00055 -0.00085
H12 -0.00150 0.00160 -0.00189
H13 -0.00007 0.00048 0.00028
H14 -0.00033 0.00164 0.00172
H15 -0.00008 -0.00013 -0.00017
H16 0.00034 0.00229 -0.00043
H17 -0.00041 -0.00036 -0.00094
H18 0.00111 0.00135 -0.00134
H19 0.00053 -0.00024 0.00079
H20 0.00107 -0.00087 -0.00070
H21 -0.00033 -0.00024 -0.00024
H22 -0.00044 0.00023 0.00072
H23 -0.00033 -0.00007 0.00082
H24 -0.00009 0.00029 0.00026
H25 -0.00023 -0.00037 0.00007
H26 0.00007 -0.00006 0.00033
H27 -0.00016 0.00025 -0.00076
Mg1 0.01030 0.02055 0.00428
Mg2 -0.01143 0.02148 0.00523
Mg3 0.00036 0.00157 0.00009
Mg4 0.00012 -0.00233 0.00361
Mg5 0.00103 -0.00075 0.00016
Mg6 -0.00117 -0.00117 -0.00030
Mg7 0.00021 0.00007 0.00032
Mg8 -0.00084 -0.00039 -0.00092
Mg9 0.00030 0.00008 0.00023
K1 -0.00040 0.00107 0.00053
Rb1 0.00024 0.00021 0.00038
Rb2 0.00004 -0.00014 -0.00009
Rb3 -0.00021 0.00028 -0.00013
Rb4 -0.00068 0.00962 0.00144
Au1 0.00001 0.00002 0.00104
Au2 -0.00036 -0.00023 0.00054
Au3 0.00010 0.00043 0.00003
Au4 0.00019 -0.00041 -0.00013

H3 moved by 0.00060 -0.01499 0.00002
H1 -0.00021 -0.01285 -0.00047
H2 -0.00049 -0.00039 -0.00098
H3 -0.00235 0.06647 0.01282
H4 0.00120 0.00060 -0.00001
H5 0.00024 -0.00193 -0.00232
H6 -0.00071 0.00121 -0.00028
H7 -0.00100 0.00053 0.00007
H8 0.00032 0.00065 -0.00073
H9 0.00144 0.00120 0.00039
H10 0.00049 -0.00184 0.00076
H11 -0.00032 -0.00077 -0.00045
H12 0.00173 -0.00199 0.00140
H13 -0.00005 0.00011 0.00023
H14 -0.00007 0.00111 0.00094
H15 -0.00004 0.00049 -0.00006
H16 -0.00032 -0.00138 0.00092
H17 0.00012 -0.00048 -0.00059
H18 -0.00162 -0.00124 0.00133
H19 -0.00044 0.00107 -0.00085
H20 0.00109 -0.00092 -0.00054
H21 -0.00025 -0.00055 0.00023
H22 0.00056 0.00111 -0.00126
H23 -0.00016 0.00074 0.00115
H24 -0.00007 0.00013 0.00030
H25 -0.00016 0.00012 0.00030
H26 -0.00022 0.00075 0.00066
H27 -0.00014 -0.00011 0.00044
Mg1 -0.01111 -0.02131 -0.00472
Mg2 0.01218 -0.02225 -0.00409
Mg3 -0.00006 -0.00177 0.00043
Mg4 0.00028 0.00186 -0.00450
Mg5 -0.00152 0.00082 -0.00051
Mg6 0.00112 0.00003 -0.00083
Mg7 0.00062 -0.00026 -0.00028
Mg8 -0.00035 -0.00070 0.00116
Mg9 -0.00053 -0.00040 -0.00016
K1 -0.00023 -0.00223 0.00014
Rb1 0.00009 0.00000 -0.00074
Rb2 0.00033 0.00061 0.00042
Rb3 -0.00002 0.00127 0.00057
Rb4 0.00038 -0.00734 -0.00110
Au1 0.00065 0.00076 0.00112
Au2 -0.00072 0.00019 -0.00001
Au3 0.00043 -0.00012 -0.00013
Au4 -0.00009 -0.00095 -0.00018

H3 moved by -0.00681 -0.00436 0.01264
H1 0.00142 -0.00044 -0.00191
H2 -0.00052 -0.00040 -0.00074
H3 0.03186 0.00882 -0.01542
H4 0.00004 0.00092 -0.00056
H5 0.00029 -0.00084 -0.00156
H6 -0.00476 0.00033 -0.00075
H7 -0.00062 -0.00023 -0.00059
H8 0.00097 0.00188 0.00012
H9 -0.00354 -0.00016 -0.00116
H10 0.00038 -0.00039 0.00027
H11 -0.00019 -0.00085 -0.00067
H12 0.00189 -0.00187 -0.00020
H13 -0.00027 0.00019 0.00035
H14 -0.00031 0.00191 0.00187
H15 -0.00067 0.00014 -0.00024
H16 -0.00007 -0.00103 0.00029
H17 -0.00014 -0.00041 -0.00090
H18 -0.00247 -0.00508 0.00204
H19 0.00203 0.00189 0.00134
H20 0.00114 -0.00109 -0.00057
H21 -0.00007 -0.00055 0.00055
H22 -0.00152 0.00294 0.00318
H23 -0.00033 0.00029 0.00132
H24 -0.00037 -0.00012 0.00157
H25 -0.00069 0.00007 0.00040
H26 -0.00004 0.00027 0.00060
H27 -0.00003 -0.00043 0.00059
Mg1 -0.01311 -0.00887 0.00494
Mg2 -0.01118 0.00312 0.01000
Mg3 0.00248 -0.00068 0.00073
Mg4 -0.00102 0.00168 -0.00019
Mg5 -0.00105 0.00063 -0.00009
Mg6 0.00220 0.00099 -0.00096
Mg7 -0.00052 0.00011 -0.00099
Mg8 -0.00136 -0.00133 -0.00166
Mg9 0.00159 -0.00021 -0.00179
K1 -0.00122 -0.00134 -0.00090
Rb1 0.00015 0.00034 -0.00085
Rb2 0.00067 0.00032 0.00032
Rb3 -0.00002 0.00090 0.00023
Rb4 -0.00069 -0.00045 0.00048
Au1 -0.00009 0.00000 0.00060
Au2 -0.00045 0.00012 0.00063
Au3 0.00041 -0.00020 0.00034
Au4 -0.00018 -0.00088 -0.00008

H3 moved by 0.00681 0.00436 -0.01264
H1 -0.00159 0.00070 0.00211
H2 -0.00041 -0.00033 -0.00089
H3 -0.03139 -0.00908 0.01566
H4 0.00020 -0.00043 0.00093
H5 0.00031 -0.00215 -0.00271
H6 0.00428 -0.00086 -0.00020
H7 0.00067 0.00038 0.00103
H8 0.00030 0.00041 -0.00025
H9 0.00398 -0.00031 0.00139
H10 0.00003 0.00093 0.00006
H11 0.00013 -0.00047 -0.00063
H12 -0.00166 0.00149 -0.00030
H13 0.00014 0.00040 0.00017
H14 -0.00009 0.00084 0.00079
H15 0.00054 0.00020 0.00001
H16 0.00011 0.00193 0.00018
H17 -0.00015 -0.00043 -0.00062
H18 0.00193 0.00509 -0.00201
H19 -0.00196 -0.00107 -0.00142
H20 0.00103 -0.00070 -0.00068
H21 -0.00051 -0.00025 -0.00057
H22 0.00168 -0.00165 -0.00379
H23 -0.00016 0.00038 0.00066
H24 0.00021 0.00054 -0.00103
H25 0.00030 -0.00034 -0.00004
H26 -0.00011 0.00042 0.00039
H27 -0.00026 0.00057 -0.00092
Mg1 0.01289 0.00829 -0.00539
Mg2 0.01114 -0.00363 -0.00847
Mg3 -0.00218 0.00050 -0.00020
Mg4 0.00139 -0.00211 -0.00063
Mg5 0.00059 -0.00055 -0.00026
Mg6 -0.00224 -0.00210 -0.00015
Mg7 0.00134 -0.00030 0.00105
Mg8 0.00019 0.00026 0.00191
Mg9 -0.00183 -0.00010 0.00188
K1 0.00057 0.00016 0.00170
Rb1 0.00018 -0.00013 0.00049
Rb2 -0.00030 0.00014 0.00000
Rb3 -0.00021 0.00065 0.00020
Rb4 0.00042 0.00209 -0.00025
Au1 0.00075 0.00078 0.00155
Au2 -0.00063 -0.00016 -0.00010
Au3 0.00012 0.00050 -0.00044
Au4 0.00027 -0.00049 -0.00023

H4 moved by 0.01500 -0.00001 0.00000
H1 0.00453 -0.00038 -0.00069
H2 -0.00042 -0.00044 -0.00066
H3 0.00112 -0.00133 0.00016
H4 -0.05676 -0.00151 0.00098
H5 0.00023 -0.00144 -0.00192
H6 -0.00375 -0.00106 -0.00059
H7 0.00479 0.00030 0.00101
H8 0.00057 0.00097 -0.00025
H9 0.00093 0.00082 0.00002
H10 0.00088 0.00168 -0.00189
H11 -0.00014 -0.00069 -0.00061
H12 0.00449 -0.00114 -0.00737
H13 0.00072 -0.00142 0.00233
H14 -0.00007 0.00148 0.00138
H15 0.00380 0.00123 0.00678
H16 0.00125 0.00048 0.00030
H17 -0.00009 -0.00048 -0.00076
H18 0.00260 0.00006 -0.00008
H19 0.00126 0.00034 -0.00002
H20 0.00121 -0.00086 -0.00088
H21 -0.00130 -0.00044 0.00002
H22 0.00117 -0.00092 0.00303
H23 -0.00028 0.00030 0.00104
H24 0.00048 -0.00029 0.00203
H25 0.00080 0.00202 -0.00380
H26 -0.00006 0.00045 0.00028
H27 0.00079 0.00060 -0.00186
Mg1 -0.00414 -0.00038 -0.00007
Mg2 0.01291 -0.00471 -0.00111
Mg3 0.01658 0.00720 0.00197
Mg4 -0.00310 -0.00185 0.00137
Mg5 0.01106 -0.00014 -0.00023
Mg6 -0.00293 0.00095 -0.00237
Mg7 -0.00075 -0.00048 0.00155
Mg8 -0.00158 -0.00067 -0.00147
Mg9 0.00200 -0.00015 0.00000
K1 -0.00067 -0.00008 0.00093
Rb1 0.00038 -0.00009 -0.00047
Rb2 0.00037 0.00030 0.00013
Rb3 0.00126 0.00137 0.00064
Rb4 -0.00035 0.00060 0.00014
Au1 0.00021 0.00022 0.00101
Au2 -0.00043 0.00010 0.00025
Au3 0.00045 0.00015 0.00000
Au4 -0.00004 -0.00068 -0.00024

H4 moved by -0.01500 0.00001 0.00000
H1 -0.00477 0.00052 0.00092
H2 -0.00051 -0.00029 -0.00097
H3 -0.00063 0.00075 0.00012
H4 0.05700 0.00012 -0.00054
H5 0.00036 -0.00155 -0.00234
H6 0.00327 0.00040 -0.00037
H7 -0.00467 -0.00014 -0.00054
H8 0.00070 0.00131 0.00012
H9 -0.00052 -0.00128 0.00022
H10 -0.00044 -0.00116 0.00223
H11 0.00008 -0.00064 -0.00068
H12 -0.00423 0.00075 0.00693
H13 -0.00088 0.00200 -0.00182
H14 -0.00033 0.00126 0.00128
H15 -0.00395 -0.00087 -0.00697
H16 -0.00122 0.00042 0.00018
H17 -0.00019 -0.00036 -0.00077
H18 -0.00311 0.00004 0.00009
H19 -0.00119 0.00048 -0.00009
H20 0.00095 -0.00092 -0.00037
H21 0.00072 -0.00035 -0.00004
H22 -0.00103 0.00227 -0.00362
H23 -0.00020 0.00038 0.00094
H24 -0.00064 0.00070 -0.00148
H25 -0.00121 -0.00227 0.00414
H26 -0.00010 0.00024 0.00071
H27 -0.00109 -0.00046 0.00153
Mg1 0.00411 -0.00016 -0.00016
Mg2 -0.01408 0.00537 0.00257
Mg3 -0.01538 -0.00639 -0.00143
Mg4 0.00349 0.00143 -0.00226
Mg5 -0.01154 0.00026 -0.00022
Mg6 0.00290 -0.00206 0.00123
Mg7 0.00158 0.00029 -0.00148
Mg8 0.00039 -0.00040 0.00173
Mg9 -0.00224 -0.00016 0.00008
K1 0.00003 -0.00109 -0.00026
Rb1 -0.00006 0.00030 0.00011
Rb2 0.00000 0.00018 0.00020
Rb3 -0.00145 0.00015 -0.00023
Rb4 0.00008 0.00107 0.00008
Au1 0.00045 0.00055 0.00114
Au2 -0.00066 -0.00015 0.00027
Au3 0.00008 0.00014 -0.00010
Au4 0.00013 -0.00068 -0.00008

H4 moved by -0.00060 0.01499 -0.00002
H1 0.00013 -0.00112 0.00020
H2 -0.00048 -0.00031 -0.00086
H3 -0.00091 -0.00065 0.00021
H4 0.00153 -0.05876 0.00623
H5 0.00030 -0.00162 -0.00194
H6 0.00009 0.01400 0.00100
H7 -0.00041 -0.00109 0.00033
H8 0.00060 0.00159 0.00039
H9 0.00139 -0.00058 0.00009
H10 0.00333 0.00133 -0.00310
H11 -0.00013 0.00027 -0.00061
H12 -0.00098 -0.00178 0.00169
H13 -0.00397 0.00216 -0.00339
H14 -0.00017 0.00160 0.00130
H15 0.00068 -0.00156 0.00120
H16 -0.00017 0.00020 -0.00003
H17 -0.00017 -0.00021 -0.00070
H18 -0.00036 -0.00033 -0.00021
H19 -0.00004 0.00025 -0.00037
H20 0.00110 -0.00085 -0.00068
H21 -0.00027 -0.00077 -0.00096
H22 -0.00125 0.00080 -0.00238
H23 -0.00033 0.00067 0.00073
H24 -0.00036 -0.00001 -0.00102
H25 0.00131 0.00012 -0.00205
H26 0.00002 0.00040 0.00049
H27 0.00009 -0.00014 -0.00121
Mg1 0.00012 0.00107 0.00002
Mg2 -0.00461 0.01598 0.00122
Mg3 0.00533 0.01806 0.00074
Mg4 -0.00094 0.00200 0.00030
Mg5 -0.00082 0.00958 -0.00267
Mg6 0.00132 0.00172 0.00037
Mg7 -0.00039 0.00005 0.00138
Mg8 -0.00005 -0.00021 0.00141
Mg9 -0.00001 0.00035 0.00225
K1 -0.00024 -0.00068 0.00009
Rb1 0.00019 0.00009 -0.00038
Rb2 -0.00012 -0.00124 -0.00024
Rb3 -0.00056 0.00181 -0.00024
Rb4 -0.00004 -0.00032 -0.00010
Au1 0.00034 0.00016 0.00118
Au2 -0.00063 -0.00047 0.00007
Au3 0.00020 0.00024 -0.00013
Au4 0.00033 -0.00174 0.00037

H4 moved by 0.00060 -0.01499 0.00002
H1 -0.00028 0.00125 0.00002
H2 -0.00045 -0.00042 -0.00077
H3 0.00138 0.00005 0.00007
H4 -0.00132 0.05814 -0.00603
H5 0.00030 -0.00136 -0.00232
H6 -0.00057 -0.01427 -0.00194
H7 0.00043 0.00124 0.00012
H8 0.00067 0.00070 -0.00052
H9 -0.00096 0.00010 0.00015
H10 -0.00295 -0.00080 0.00349
H11 0.00006 -0.00158 -0.00070
H12 0.00126 0.00136 -0.00225
H13 0.00389 -0.00158 0.00396
H14 -0.00023 0.00114 0.00137
H15 -0.00086 0.00189 -0.00150
H16 0.00020 0.00071 0.00050
H17 -0.00011 -0.00063 -0.00083
H18 -0.00015 0.00043 0.00020
H19 0.00011 0.00056 0.00027
H20 0.00106 -0.00093 -0.00056
H21 -0.00031 -0.00001 0.00093
H22 0.00139 0.00052 0.00182
H23 -0.00016 0.00000 0.00124
H24 0.00021 0.00043 0.00158
H25 -0.00171 -0.00039 0.00243
H26 -0.00018 0.00029 0.00050
H27 -0.00039 0.00029 0.00088
Mg1 -0.00015 -0.00154 -0.00025
Mg2 0.00354 -0.01569 0.00022
Mg3 -0.00425 -0.01768 -0.00021
Mg4 0.00133 -0.00248 -0.00116
Mg5 0.00034 -0.00956 0.00257
Mg6 -0.00136 -0.00290 -0.00150
Mg7 0.00122 -0.00024 -0.00132
Mg8 -0.00114 -0.00087 -0.00117
Mg9 -0.00023 -0.00066 -0.00216
K1 -0.00040 -0.00047 0.00058
Rb1 0.00014 0.00013 0.00003
Rb2 0.00048 0.00172 0.00056
Rb3 0.00040 -0.00034 0.00062
Rb4 -0.00022 0.00200 0.00032
Au1 0.00031 0.00062 0.00097
Au2 -0.00046 0.00042 0.00046
Au3 0.00033 0.00006 0.00003
Au4 -0.00023 0.00036 -0.00066

H4 moved by -0.00681 -0.00436 0.01264
H1 -0.00154 0.00065 -0.00048
H2 -0.00039 -0.00024 -0.00074
H3 0.00010 0.00045 -0.00062
H4 0.02654 0.02297 -0.04776
H5 0.00045 -0.00109 -0.00131
H6 0.00126 -0.00499 -0.00307
H7 -0.00277 0.00044 -0.00106
H8 0.00068 0.00146 -0.00003
H9 -0.00048 -0.00049 -0.00058
H10 -0.00257 -0.00183 0.00272
H11 0.00006 -0.00091 -0.00072
H12 -0.00747 0.00214 0.00707
H13 0.00260 -0.00081 0.00101
H14 -0.00022 0.00176 0.00163
H15 0.00364 0.00171 0.00088
H16 -0.00047 0.00041 0.00032
H17 -0.00017 -0.00032 -0.00086
H18 -0.00143 0.00002 -0.00011
H19 -0.00038 0.00037 0.00032
H20 0.00081 -0.00080 -0.00020
H21 0.00022 -0.00094 0.00165
H22 0.00210 -0.00012 0.00112
H23 -0.00023 0.00007 0.00138
H24 0.00012 -0.00025 0.00163
H25 -0.00394 -0.00354 0.00607
H26 -0.00021 0.00014 0.00085
H27 -0.00121 -0.00081 0.00281
Mg1 0.00194 -0.00047 0.00058
Mg2 -0.00619 -0.00298 0.00900
Mg3 -0.00729 -0.00842 0.00726
Mg4 0.00398 0.00107 -0.00098
Mg5 -0.00529 -0.00523 0.01732
Mg6 -0.00094 -0.00075 0.00046
Mg7 0.00286 0.00060 -0.00309
Mg8 -0.00159 -0.00030 -0.00107
Mg9 -0.00144 0.00116 -0.00373
K1 0.00019 -0.00134 -0.00035
Rb1 -0.00011 -0.00022 -0.00048
Rb2 0.00013 0.00075 0.00044
Rb3 -0.00097 0.00007 0.00151
Rb4 0.00001 0.00144 0.00023
Au1 0.00031 -0.00021 0.00077
Au2 -0.00071 -0.00036 0.00047
Au3 -0.00001 -0.00005 0.00009
Au4 0.00004 -0.00021 -0.00035

H4 moved by 0.00681 0.00436 -0.01264
H1 0.00139 -0.00051 0.00068
H2 -0.00054 -0.00049 -0.00089
H3 0.00038 -0.00104 0.00089
H4 -0.02683 -0.02210 0.04632
H5 0.00014 -0.00190 -0.00296
H6 -0.00176 0.00436 0.00213
H7 0.00282 -0.00029 0.00152
H8 0.00059 0.00083 -0.00010
H9 0.00090 0.00001 0.00083
H10 0.00295 0.00233 -0.00236
H11 -0.00013 -0.00042 -0.00058
H12 0.00761 -0.00248 -0.00747
H13 -0.00272 0.00140 -0.00051
H14 -0.00018 0.00098 0.00103
H15 -0.00379 -0.00136 -0.00117
H16 0.00050 0.00049 0.00015
H17 -0.00012 -0.00052 -0.00066
H18 0.00091 0.00007 0.00010
H19 0.00046 0.00044 -0.00042
H20 0.00136 -0.00098 -0.00105
H21 -0.00079 0.00015 -0.00167
H22 -0.00197 0.00145 -0.00168
H23 -0.00026 0.00061 0.00060
H24 -0.00028 0.00067 -0.00108
H25 0.00362 0.00335 -0.00580
H26 0.00006 0.00055 0.00014
H27 0.00089 0.00095 -0.00314
Mg1 -0.00197 -0.00002 -0.00081
Mg2 0.00596 0.00264 -0.00759
Mg3 0.00805 0.00863 -0.00660
Mg4 -0.00357 -0.00151 0.00014
Mg5 0.00490 0.00463 -0.01590
Mg6 0.00092 -0.00039 -0.00159
Mg7 -0.00206 -0.00079 0.00316
Mg8 0.00038 -0.00078 0.00132
Mg9 0.00125 -0.00149 0.00383
K1 -0.00082 0.00017 0.00101
Rb1 0.00044 0.00044 0.00012
Rb2 0.00025 -0.00027 -0.00011
Rb3 0.00077 0.00145 -0.00109
Rb4 -0.00028 0.00024 -0.00001
Au1 0.00034 0.00100 0.00139
Au2 -0.00037 0.00032 0.00005
Au3 0.00054 0.00035 -0.00020
Au4 0.00005 -0.00116 0.00003

H5 moved by 0.01500 -0.00001 0.00000
H1 -0.00010 0.00015 0.00013
H2 0.00296 -0.00056 -0.00048
H3 0.00027 -0.00024 0.00016
H4 0.00006 0.00025 0.00033
H5 -0.01994 -0.00737 -0.01201
H6 -0.00047 -0.00021 -0.00044
H7 0.00016 0.00006 0.00041
H8 0.00102 0.00135 0.00010
H9 0.00043 -0.00016 0.00028
H10 0.00024 0.00027 0.00006
H11 -0.00005 -0.00067 -0.00069
H12 0.00011 -0.00013 -0.00023
H13 -0.00007 0.00032 0.00051
H14 -0.01373 0.00343 0.00352
H15 -0.00001 0.00012 0.00000
H16 -0.00009 0.00049 0.00022
H17 -0.00012 -0.00048 -0.00068
H18 -0.00028 0.00013 0.00006
H19 0.00062 0.00031 -0.00014
H20 0.00331 -0.00072 -0.00065
H21 0.00021 -0.00059 0.00007
H22 0.00082 -0.00156 -0.00155
H23 -0.00039 0.00029 0.00091
H24 0.00040 -0.00140 0.00068
H25 0.00156 0.00150 0.00137
H26 0.00005 0.00056 0.00053
H27 0.00029 0.00059 -0.00036
Mg1 -0.00036 -0.00040 -0.00017
Mg2 0.00023 -0.00044 0.00102
Mg3 0.00031 -0.00014 -0.00049
Mg4 0.00024 -0.00037 -0.00001
Mg5 -0.00027 0.00005 -0.00044
Mg6 0.00004 -0.00049 -0.00131
Mg7 -0.00063 -0.00019 0.00037
Mg8 -0.00248 0.00044 0.00036
Mg9 0.00105 0.00119 0.00024
K1 -0.00037 -0.00056 0.00054
Rb1 0.00008 0.00008 -0.00027
Rb2 -0.00013 0.00021 -0.00031
Rb3 0.00259 -0.00072 0.00234
Rb4 -0.00020 0.00101 0.00022
Au1 0.02445 0.00486 0.00604
Au2 -0.00213 0.00020 0.00009
Au3 0.00044 0.00020 -0.00020
Au4 -0.00014 -0.00068 -0.00015

H5 moved by -0.01500 0.00001 0.00000
H1 -0.00007 -0.00002 0.00008
H2 -0.00392 -0.00019 -0.00117
H3 0.00021 -0.00035 0.00012
H4 0.00019 0.00025 0.00004
H5 0.02030 0.00365 0.00652
H6 -0.00002 -0.00031 -0.00052
H7 -0.00012 0.00009 0.00004
H8 0.00025 0.00094 -0.00023
H9 0.00000 -0.00031 -0.00003
H10 0.00018 0.00026 0.00028
H11 -0.00001 -0.00065 -0.00061
H12 0.00011 -0.00027 -0.00026
H13 -0.00006 0.00026 0.00001
H14 0.01338 -0.00059 -0.00076
H15 -0.00011 0.00023 -0.00023
H16 0.00011 0.00041 0.00026
H17 -0.00016 -0.00036 -0.00084
H18 -0.00022 -0.00003 -0.00006
H19 -0.00054 0.00050 0.00003
H20 -0.00112 -0.00106 -0.00060
H21 -0.00079 -0.00021 -0.00009
H22 -0.00069 0.00292 0.00100
H23 -0.00010 0.00039 0.00106
H24 -0.00056 0.00183 -0.00014
H25 -0.00194 -0.00174 -0.00099
H26 -0.00020 0.00013 0.00047
H27 -0.00059 -0.00044 0.00003
Mg1 0.00033 -0.00009 -0.00006
Mg2 -0.00048 0.00015 0.00042
Mg3 -0.00001 -0.00005 0.00101
Mg4 0.00016 -0.00006 -0.00085
Mg5 -0.00021 0.00003 0.00009
Mg6 -0.00009 -0.00063 0.00019
Mg7 0.00146 0.00000 -0.00031
Mg8 0.00130 -0.00153 -0.00011
Mg9 -0.00135 -0.00173 -0.00011
K1 -0.00025 -0.00062 0.00012
Rb1 0.00024 0.00012 -0.00009
Rb2 0.00049 0.00026 0.00063
Rb3 -0.00275 0.00219 -0.00181
Rb4 -0.00006 0.00067 -0.00001
Au1 -0.02367 -0.00320 -0.00289
Au2 0.00104 -0.00025 0.00043
Au3 0.00009 0.00010 0.00009
Au4 0.00024 -0.00069 -0.00016

H5 moved by -0.00060 0.01499 -0.00002
H1 -0.00030 -0.00006 0.00037
H2 0.00047 -0.00041 -0.00053
H3 -0.00025 0.00013 0.00080
H4 0.00018 0.00012 0.00065
H5 -0.00438 -0.12890 -0.08430
H6 -0.00001 0.00028 0.00009
H7 0.00020 0.00011 0.00049
H8 0.00077 0.00090 -0.00034
H9 0.00064 0.00062 0.00142
H10 0.00027 -0.00005 -0.00002
H11 -0.00009 -0.00044 -0.00031
H12 0.00009 -0.00010 -0.00023
H13 -0.00017 -0.00002 -0.00014
H14 0.00216 0.01200 0.02612
H15 -0.00006 0.00042 -0.00013
H16 0.00007 0.00023 -0.00001
H17 -0.00011 -0.00023 -0.00029
H18 -0.00032 0.00058 -0.00012
H19 -0.00056 0.00034 0.00005
H20 0.00098 -0.00091 -0.00047
H21 -0.00086 -0.00060 -0.00012
H22 -0.00415 0.00464 0.00261
H23 -0.00015 0.00115 0.00121
H24 -0.00250 0.00232 -0.00132
H25 0.00360 0.00206 0.00225
H26 0.00007 0.00109 0.00082
H27 0.00135 0.00091 -0.00099
Mg1 0.00050 -0.00104 -0.00089
Mg2 -0.00004 -0.00026 -0.00129
Mg3 -0.00047 -0.00063 -0.00148
Mg4 0.00028 -0.00007 0.00034
Mg5 -0.00029 0.00030 -0.00021
Mg6 -0.00015 -0.00063 0.00095
Mg7 -0.00105 0.00039 0.00083
Mg8 0.00248 0.00149 0.00109
Mg9 0.00174 0.02294 -0.00173
K1 0.00085 -0.00192 0.00067
Rb1 -0.00046 -0.00106 0.00018
Rb2 -0.00061 0.00063 -0.00012
Rb3 -0.00284 0.00313 -0.00148
Rb4 0.00056 0.00139 -0.00041
Au1 0.00325 0.08026 0.05732
Au2 -0.00112 -0.00096 -0.00002
Au3 0.00026 0.00024 -0.00065
Au4 0.00015 -0.00037 -0.00068

H5 moved by 0.00060 -0.01499 0.00002
H1 0.00013 0.00019 -0.00015
H2 -0.00138 -0.00032 -0.00109
H3 0.00072 -0.00071 -0.00052
H4 0.00006 0.00037 -0.00028
H5 0.00515 0.12639 0.08506
H6 -0.00047 -0.00080 -0.00104
H7 -0.00015 0.00003 -0.00003
H8 0.00050 0.00138 0.00021
H9 -0.00022 -0.00109 -0.00117
H10 0.00015 0.00057 0.00036
H11 0.00003 -0.00087 -0.00098
H12 0.00013 -0.00029 -0.00027
H13 0.00004 0.00060 0.00064
H14 -0.00259 -0.00935 -0.02381
H15 -0.00006 -0.00007 -0.00010
H16 -0.00004 0.00065 0.00049
H17 -0.00018 -0.00060 -0.00123
H18 -0.00018 -0.00048 0.00011
H19 0.00062 0.00047 -0.00016
H20 0.00117 -0.00086 -0.00077
H21 0.00026 -0.00021 0.00009
H22 0.00419 -0.00326 -0.00311
H23 -0.00034 -0.00046 0.00077
H24 0.00226 -0.00184 0.00182
H25 -0.00391 -0.00230 -0.00184
H26 -0.00022 -0.00039 0.00018
H27 -0.00160 -0.00074 0.00064
Mg1 -0.00053 0.00055 0.00066
Mg2 -0.00022 -0.00002 0.00271
Mg3 0.00078 0.00044 0.00198
Mg4 0.00013 -0.00035 -0.00118
Mg5 -0.00018 -0.00021 -0.00013
Mg6 0.00009 -0.00048 -0.00204
Mg7 0.00185 -0.00056 -0.00076
Mg8 -0.00361 -0.00251 -0.00083
Mg9 -0.00174 -0.02125 0.00161
K1 -0.00147 0.00073 -0.00001
Rb1 0.00078 0.00125 -0.00054
Rb2 0.00096 -0.00017 0.00042
Rb3 0.00268 -0.00158 0.00199
Rb4 -0.00081 0.00028 0.00061
Au1 -0.00300 -0.08207 -0.05972
Au2 0.00002 0.00088 0.00053
Au3 0.00026 0.00006 0.00053
Au4 -0.00005 -0.00100 0.00035

H5 moved by -0.00681 -0.00436 0.01264
H1 -0.00019 -0.00001 0.00027
H2 -0.00192 -0.00007 -0.00115
H3 0.00005 -0.00030 0.00039
H4 0.00032 0.00046 0.00097
H5 0.00355 -0.03298 -0.07128
H6 -0.00005 -0.00006 -0.00021
H7 0.00015 0.00015 0.00043
H8 0.00044 0.00094 -0.00006
H9 0.00024 -0.00018 0.00046
H10 0.00004 0.00025 0.00042
H11 -0.00001 -0.00082 -0.00071
H12 -0.00003 -0.00023 -0.00002
H13 0.00013 0.00033 0.00047
H14 0.00686 0.01524 -0.00143
H15 0.00017 0.00021 0.00014
H16 0.00005 0.00016 0.00071
H17 -0.00011 -0.00055 -0.00082
H18 -0.00035 -0.00020 0.00038
H19 -0.00038 0.00042 -0.00007
H20 -0.00052 -0.00093 -0.00066
H21 -0.00023 -0.00035 -0.00005
H22 -0.00164 0.00366 0.00058
H23 -0.00015 0.00028 0.00070
H24 0.00123 -0.00129 0.00072
H25 0.00007 0.00017 -0.00018
H26 -0.00014 0.00023 0.00033
H27 -0.00103 -0.00077 -0.00001
Mg1 0.00024 -0.00023 -0.00061
Mg2 0.00002 -0.00015 -0.00013
Mg3 -0.00032 -0.00030 0.00001
Mg4 0.00062 -0.00002 -0.00112
Mg5 -0.00029 0.00016 -0.00065
Mg6 -0.00033 -0.00047 -0.00131
Mg7 0.00076 -0.00012 0.00071
Mg8 0.00033 -0.00140 0.00146
Mg9 -0.00140 -0.01194 0.00332
K1 0.00013 -0.00053 0.00044
Rb1 -0.00007 0.00025 0.00017
Rb2 -0.00018 0.00046 -0.00013
Rb3 0.00102 0.00003 0.00120
Rb4 0.00023 0.00085 -0.00038
Au1 -0.00795 0.03040 0.06683
Au2 0.00029 -0.00021 -0.00006
Au3 0.00031 0.00017 0.00001
Au4 0.00005 -0.00067 -0.00008

H5 moved by 0.00681 0.00436 -0.01264
H1 0.00003 0.00014 -0.00006
H2 0.00100 -0.00066 -0.00049
H3 0.00043 -0.00029 -0.00012
H4 -0.00006 0.00004 -0.00058
H5 -0.00225 0.03112 0.06677
H6 -0.00043 -0.00046 -0.00075
H7 -0.00010 0.00001 0.00002
H8 0.00083 0.00134 -0.00007
H9 0.00018 -0.00029 -0.00022
H10 0.00037 0.00028 -0.00008
H11 -0.00005 -0.00050 -0.00059
H12 0.00025 -0.00017 -0.00047
H13 -0.00025 0.00026 0.00005
H14 -0.00732 -0.01258 0.00417
H15 -0.00029 0.00013 -0.00037
H16 -0.00002 0.00074 -0.00024
H17 -0.00017 -0.00029 -0.00071
H18 -0.00015 0.00030 -0.00039
H19 0.00045 0.00039 -0.00004
H20 0.00269 -0.00085 -0.00058
H21 -0.00035 -0.00044 0.00003
H22 0.00176 -0.00229 -0.00115
H23 -0.00034 0.00039 0.00127
H24 -0.00138 0.00170 -0.00016
H25 -0.00047 -0.00044 0.00053
H26 -0.00001 0.00047 0.00066
H27 0.00073 0.00092 -0.00032
Mg1 -0.00026 -0.00026 0.00039
Mg2 -0.00027 -0.00014 0.00157
Mg3 0.00062 0.00011 0.00052
Mg4 -0.00022 -0.00041 0.00025
Mg5 -0.00019 -0.00007 0.00030
Mg6 0.00028 -0.00064 0.00018
Mg7 0.00007 -0.00006 -0.00065
Mg8 -0.00151 0.00031 -0.00118
Mg9 0.00108 0.01177 -0.00303
K1 -0.00076 -0.00065 0.00022
Rb1 0.00039 -0.00004 -0.00053
Rb2 0.00055 0.00001 0.00045
Rb3 -0.00123 0.00152 -0.00076
Rb4 -0.00049 0.00083 0.00060
Au1 0.00799 -0.03083 -0.06472
Au2 -0.00138 0.00016 0.00058
Au3 0.00022 0.00012 -0.00012
Au4 0.00004 -0.00070 -0.00023

H6 moved by 0.01500 -0.00001 0.00000
H1 0.00079 0.00123 0.00002
H2 -0.00047 -0.00047 -0.00073
H3 0.00881 0.00050 -0.00030
H4 -0.00339 0.00052 0.00014
H5 0.00007 -0.00127 -0.00195
H6 -0.07712 0.00109 -0.00062
H7 0.00081 -0.00117 0.00026
H8 0.00041 0.00075 -0.00071
H9 0.00964 -0.00082 -0.00017
H10 0.00011 0.00088 0.00009
H11 -0.00036 -0.00141 -0.00043
H12 0.00061 0.00247 -0.00195
H13 -0.00015 -0.00003 0.00026
H14 0.00002 0.00152 0.00154
H15 0.00050 -0.00272 0.00159
H16 0.00049 0.00049 0.00028
H17 -0.00010 -0.00028 -0.00091
H18 0.00093 0.00019 -0.00007
H19 0.00179 0.00029 -0.00019
H20 0.00115 -0.00099 -0.00080
H21 -0.00054 -0.00055 0.00002
H22 0.00167 0.00241 0.00352
H23 -0.00048 0.00025 0.00095
H24 -0.00017 -0.00003 0.00144
H25 0.00076 -0.00159 -0.00312
H26 -0.00015 0.00042 0.00035
H27 -0.00014 0.00034 -0.00111
Mg1 -0.00547 -0.00009 -0.00033
Mg2 0.02751 0.01560 0.00276
Mg3 0.03222 -0.01826 -0.00158
Mg4 -0.00100 -0.00118 0.00031
Mg5 0.00202 0.00003 -0.00010
Mg6 -0.00147 0.00043 -0.00141
Mg7 -0.00088 -0.00015 0.00118
Mg8 -0.00204 -0.00090 -0.00115
Mg9 0.00269 -0.00033 -0.00002
K1 -0.00077 -0.00063 0.00128
Rb1 0.00012 0.00017 -0.00095
Rb2 0.00236 0.00039 0.00037
Rb3 0.00006 0.00102 0.00042
Rb4 -0.00126 0.00201 0.00040
Au1 0.00031 0.00016 0.00100
Au2 -0.00053 0.00033 0.00046
Au3 0.00047 -0.00016 0.00029
Au4 0.00016 -0.00044 -0.00033

H6 moved by -0.01500 0.00001 0.00000
H1 -0.00094 -0.00111 0.00019
H2 -0.00046 -0.00026 -0.00090
H3 -0.00844 -0.00111 0.00058
H4 0.00363 0.00015 0.00021
H5 0.00052 -0.00172 -0.00231
H6 0.07654 0.00129 0.00005
H7 -0.00078 0.00131 0.00020
H8 0.00086 0.00153 0.00058
H9 -0.00911 0.00033 0.00041
H10 0.00031 -0.00035 0.00024
H11 0.00030 0.00009 -0.00087
H12 -0.00037 -0.00288 0.00146
H13 0.00001 0.00063 0.00025
H14 -0.00041 0.00123 0.00113
H15 -0.00063 0.00306 -0.00181
H16 -0.00046 0.00041 0.00019
H17 -0.00018 -0.00055 -0.00062
H18 -0.00144 -0.00011 0.00008
H19 -0.00172 0.00052 0.00006
H20 0.00101 -0.00080 -0.00045
H21 -0.00004 -0.00024 -0.00005
H22 -0.00152 -0.00109 -0.00410
H23 -0.00001 0.00042 0.00103
H24 0.00001 0.00045 -0.00089
H25 -0.00117 0.00132 0.00347
H26 0.00000 0.00027 0.00065
H27 -0.00016 -0.00020 0.00079
Mg1 0.00544 -0.00034 0.00012
Mg2 -0.02924 -0.01735 -0.00152
Mg3 -0.03035 0.01652 0.00191
Mg4 0.00138 0.00075 -0.00117
Mg5 -0.00250 0.00004 -0.00019
Mg6 0.00143 -0.00154 0.00029
Mg7 0.00172 -0.00003 -0.00112
Mg8 0.00084 -0.00018 0.00141
Mg9 -0.00293 0.00001 0.00008
K1 0.00014 -0.00054 -0.00063
Rb1 0.00020 0.00004 0.00060
Rb2 -0.00198 0.00010 -0.00004
Rb3 -0.00028 0.00052 0.00001
Rb4 0.00099 -0.00036 -0.00018
Au1 0.00034 0.00061 0.00115
Au2 -0.00055 -0.00038 0.00007
Au3 0.00006 0.00045 -0.00039
Au4 -0.00007 -0.00093 0.00001

H6 moved by -0.00060 0.01499 -0.00002
H1 0.00093 -0.00035 0.00017
H2 -0.00052 -0.00031 -0.00081
H3 -0.00064 -0.00182 0.00004
H4 -0.00045 0.01423 -0.00088
H5 0.00036 -0.00096 -0.00169
H6 0.00246 -0.06234 -0.00828
H7 -0.00104 -0.00015 0.00031
H8 0.00056 0.00176 0.00092
H9 0.00049 -0.00170 0.00016
H10 0.00094 0.00165 -0.00057
H11 -0.00055 0.00224 -0.00157
H12 0.00128 0.00053 -0.00146
H13 -0.00108 0.00207 -0.00050
H14 -0.00009 0.00171 0.00139
H15 -0.00120 0.00104 -0.00147
H16 0.00001 0.00078 0.00012
H17 -0.00010 -0.00045 -0.00094
H18 -0.00031 -0.00023 -0.00022
H19 0.00014 0.00030 -0.00005
H20 0.00097 -0.00069 -0.00066
H21 -0.00026 -0.00010 -0.00060
H22 0.00074 0.00029 0.00111
H23 -0.00034 0.00051 0.00043
H24 -0.00038 0.00020 0.00023
H25 -0.00101 -0.00035 0.00179
H26 -0.00005 -0.00006 0.00036
H27 0.00009 -0.00003 -0.00026
Mg1 0.00012 0.00118 0.00003
Mg2 0.00927 0.01995 0.00248
Mg3 -0.01371 0.02350 0.00238
Mg4 -0.00119 -0.00074 -0.00001
Mg5 -0.00017 -0.00147 0.00450
Mg6 0.00126 -0.00114 -0.00005
Mg7 0.00099 0.00009 -0.00014
Mg8 -0.00105 -0.00100 -0.00022
Mg9 -0.00033 0.00111 -0.00092
K1 -0.00066 -0.00012 0.00079
Rb1 0.00055 0.00065 0.00010
Rb2 0.00214 0.00395 0.00174
Rb3 0.00023 -0.00055 -0.00070
Rb4 0.00090 -0.00024 -0.00036
Au1 0.00033 0.00015 0.00088
Au2 -0.00057 -0.00033 0.00029
Au3 0.00044 0.00041 -0.00002
Au4 0.00052 -0.00317 0.00215

H6 moved by 0.00060 -0.01499 0.00002
H1 -0.00110 0.00049 0.00004
H2 -0.00041 -0.00042 -0.00083
H3 0.00116 0.00123 0.00023
H4 0.00071 -0.01396 0.00125
H5 0.00024 -0.00202 -0.00257
H6 -0.00339 0.06275 0.00737
H7 0.00109 0.00031 0.00014
H8 0.00071 0.00053 -0.00104
H9 -0.00012 0.00123 0.00009
H10 -0.00054 -0.00113 0.00092
H11 0.00048 -0.00350 0.00025
H12 -0.00105 -0.00091 0.00095
H13 0.00096 -0.00149 0.00102
H14 -0.00031 0.00103 0.00127
H15 0.00108 -0.00067 0.00123
H16 0.00002 0.00013 0.00036
H17 -0.00019 -0.00039 -0.00059
H18 -0.00020 0.00033 0.00021
H19 -0.00007 0.00053 -0.00005
H20 0.00119 -0.00109 -0.00059
H21 -0.00032 -0.00070 0.00059
H22 -0.00059 0.00105 -0.00165
H23 -0.00015 0.00018 0.00154
H24 0.00022 0.00022 0.00033
H25 0.00061 0.00010 -0.00140
H26 -0.00011 0.00074 0.00063
H27 -0.00039 0.00017 -0.00006
Mg1 -0.00014 -0.00170 -0.00025
Mg2 -0.01041 -0.02062 -0.00114
Mg3 0.01520 -0.02427 -0.00200
Mg4 0.00159 0.00029 -0.00086
Mg5 -0.00030 0.00153 -0.00488
Mg6 -0.00132 0.00000 -0.00107
Mg7 -0.00015 -0.00027 0.00019
Mg8 -0.00015 -0.00009 0.00046
Mg9 0.00009 -0.00143 0.00099
K1 0.00003 -0.00104 -0.00012
Rb1 -0.00022 -0.00044 -0.00045
Rb2 -0.00163 -0.00326 -0.00129
Rb3 -0.00046 0.00210 0.00114
Rb4 -0.00115 0.00192 0.00058
Au1 0.00033 0.00063 0.00128
Au2 -0.00051 0.00029 0.00023
Au3 0.00009 -0.00011 -0.00009
Au4 -0.00041 0.00173 -0.00238

H6 moved by -0.00681 -0.00436 0.01264
H1 -0.00085 -0.00043 -0.00067
H2 -0.00039 -0.00016 -0.00073
H3 -0.00441 -0.00042 -0.00046
H4 0.00184 -0.00265 -0.00173
H5 0.00042 -0.00127 -0.00190
H6 0.03459 0.01157 -0.01194
H7 0.00004 0.00067 -0.00065
H8 0.00056 0.00237 0.00128
H9 -0.00350 0.00044 -0.00080
H10 -0.00004 -0.00116 0.00034
H11 0.00047 -0.00212 -0.00038
H12 -0.00204 -0.00432 0.00159
H13 0.00029 -0.00056 0.00040
H14 -0.00025 0.00141 0.00165
H15 0.00161 -0.00162 0.00029
H16 -0.00021 0.00020 0.00052
H17 -0.00015 -0.00042 -0.00079
H18 -0.00079 -0.00019 0.00016
H19 -0.00055 0.00067 0.00002
H20 0.00094 -0.00055 -0.00023
H21 -0.00010 -0.00063 0.00069
H22 0.00180 0.00171 -0.00002
H23 0.00005 -0.00023 0.00208
H24 0.00020 0.00022 0.00092
H25 -0.00308 0.00249 0.00367
H26 -0.00020 0.00029 0.00068
H27 -0.00055 -0.00022 0.00130
Mg1 0.00255 -0.00037 0.00045
Mg2 -0.01425 -0.01111 0.00605
Mg3 -0.01270 0.00424 0.00785
Mg4 0.00229 0.00134 -0.00113
Mg5 -0.00117 0.00199 -0.00092
Mg6 -0.00103 0.00018 -0.00069
Mg7 0.00245 0.00001 -0.00180
Mg8 -0.00151 -0.00069 -0.00044
Mg9 -0.00136 -0.00112 -0.00282
K1 0.00110 -0.00071 -0.00125
Rb1 -0.00087 -0.00004 -0.00161
Rb2 -0.00095 -0.00032 0.00077
Rb3 0.00006 0.00107 0.00068
Rb4 0.00042 0.00019 0.00036
Au1 0.00032 0.00019 0.00103
Au2 -0.00076 -0.00099 0.00004
Au3 0.00000 0.00006 0.00002
Au4 -0.00031 0.00099 -0.00190

H6 moved by 0.00681 0.00436 -0.01264
H1 0.00068 0.00056 0.00087
H2 -0.00053 -0.00057 -0.00090
H3 0.00488 -0.00016 0.00072
H4 -0.00158 0.00326 0.00206
H5 0.00018 -0.00171 -0.00237
H6 -0.03461 -0.01169 0.01111
H7 0.00000 -0.00052 0.00111
H8 0.00071 -0.00007 -0.00140
H9 0.00392 -0.00092 0.00106
H10 0.00046 0.00168 -0.00001
H11 -0.00055 0.00081 -0.00093
H12 0.00223 0.00385 -0.00206
H13 -0.00043 0.00116 0.00011
H14 -0.00015 0.00134 0.00101
H15 -0.00172 0.00197 -0.00053
H16 0.00023 0.00070 -0.00005
H17 -0.00013 -0.00042 -0.00073
H18 0.00028 0.00028 -0.00017
H19 0.00063 0.00015 -0.00012
H20 0.00122 -0.00124 -0.00101
H21 -0.00047 -0.00016 -0.00071
H22 -0.00165 -0.00037 -0.00053
H23 -0.00055 0.00092 -0.00013
H24 -0.00036 0.00019 -0.00036
H25 0.00272 -0.00280 -0.00335
H26 0.00004 0.00040 0.00032
H27 0.00025 0.00036 -0.00163
Mg1 -0.00258 -0.00013 -0.00068
Mg2 0.01351 0.01048 -0.00488
Mg3 0.01301 -0.00448 -0.00719
Mg4 -0.00187 -0.00176 0.00028
Mg5 0.00067 -0.00190 0.00062
Mg6 0.00099 -0.00130 -0.00043
Mg7 -0.00163 -0.00021 0.00187
Mg8 0.00030 -0.00038 0.00069
Mg9 0.00115 0.00081 0.00292
K1 -0.00172 -0.00046 0.00190
Rb1 0.00119 0.00025 0.00125
Rb2 0.00131 0.00078 -0.00044
Rb3 -0.00029 0.00048 -0.00025
Rb4 -0.00069 0.00148 -0.00014
Au1 0.00033 0.00059 0.00113
Au2 -0.00033 0.00094 0.00048
Au3 0.00053 0.00024 -0.00013
Au4 0.00043 -0.00240 0.00164

H7 moved by 0.01500 -0.00001 0.00000
H1 0.00506 0.00043 0.00113
H2 -0.00039 -0.00020 -0.00094
H3 0.00105 0.00077 0.00017
H4 0.00481 0.00002 -0.00066
H5 0.00044 -0.00131 -0.00185
H6 0.00056 -0.00129 -0.00039
H7 -0.06034 -0.00426 -0.00242
H8 0.00071 0.00092 -0.00002
H9 -0.00315 -0.00006 0.00006
H10 0.00143 0.00023 0.00019
H11 0.00002 -0.00056 -0.00058
H12 0.00286 -0.00012 -0.00017
H13 0.00070 0.00188 -0.00156
H14 -0.00028 0.00150 0.00151
H15 0.00369 -0.00106 -0.00703
H16 0.00063 -0.00100 0.00206
H17 -0.00025 -0.00042 -0.00085
H18 0.00383 0.00075 0.00712
H19 0.00097 0.00213 -0.00331
H20 0.00098 -0.00080 -0.00053
H21 0.00042 0.00016 -0.00170
H22 0.00135 0.00082 -0.00041
H23 -0.00025 0.00035 0.00124
H24 -0.00082 0.00018 0.00022
H25 0.00108 -0.00219 0.00417
H26 -0.00015 0.00028 0.00047
H27 0.00068 -0.00048 0.00162
Mg1 0.01629 0.00776 0.00131
Mg2 -0.00434 -0.00026 0.00077
Mg3 0.01568 -0.00645 -0.00131
Mg4 -0.00282 0.00140 -0.00236
Mg5 -0.00312 -0.00128 0.00158
Mg6 0.01080 -0.00038 -0.00060
Mg7 0.00233 0.00000 0.00010
Mg8 -0.00137 -0.00036 0.00171
Mg9 -0.00133 0.00027 -0.00136
K1 -0.00059 -0.00111 -0.00023
Rb1 0.00020 0.00031 0.00020
Rb2 0.00034 0.00028 0.00021
Rb3 0.00242 0.00263 0.00175
Rb4 -0.00035 0.00101 0.00010
Au1 0.00034 0.00023 0.00093
Au2 -0.00054 -0.00014 -0.00014
Au3 0.00021 0.00019 0.00007
Au4 0.00021 -0.00074 -0.00029

H7 moved by -0.01500 0.00001 0.00000
H1 -0.00515 -0.00029 -0.00090
H2 -0.00053 -0.00053 -0.00069
H3 -0.00058 -0.00135 0.00010
H4 -0.00464 0.00048 0.00105
H5 0.00016 -0.00168 -0.00242
H6 -0.00103 0.00078 -0.00057
H7 0.06039 0.00242 0.00293
H8 0.00056 0.00137 -0.00011
H9 0.00358 -0.00054 0.00017
H10 -0.00102 0.00029 0.00016
H11 -0.00008 -0.00076 -0.00071
H12 -0.00263 -0.00028 -0.00030
H13 -0.00080 -0.00130 0.00207
H14 -0.00012 0.00124 0.00115
H15 -0.00377 0.00142 0.00685
H16 -0.00063 0.00190 -0.00159
H17 -0.00003 -0.00043 -0.00068
H18 -0.00437 -0.00065 -0.00708
H19 -0.00091 -0.00130 0.00319
H20 0.00119 -0.00098 -0.00071
H21 -0.00099 -0.00095 0.00168
H22 -0.00121 0.00052 -0.00017
H23 -0.00024 0.00033 0.00073
H24 0.00066 0.00023 0.00033
H25 -0.00146 0.00194 -0.00383
H26 -0.00001 0.00041 0.00053
H27 -0.00098 0.00062 -0.00195
Mg1 -0.01540 -0.00721 -0.00152
Mg2 0.00408 -0.00007 0.00068
Mg3 -0.01633 0.00727 0.00184
Mg4 0.00323 -0.00182 0.00147
Mg5 0.00263 0.00137 -0.00195
Mg6 -0.01085 -0.00070 -0.00061
Mg7 -0.00149 -0.00018 -0.00004
Mg8 0.00017 -0.00071 -0.00144
Mg9 0.00109 -0.00058 0.00145
K1 -0.00004 -0.00006 0.00089
Rb1 0.00013 -0.00010 -0.00056
Rb2 0.00003 0.00019 0.00011
Rb3 -0.00265 -0.00111 -0.00135
Rb4 0.00009 0.00067 0.00012
Au1 0.00031 0.00055 0.00122
Au2 -0.00055 0.00010 0.00066
Au3 0.00032 0.00012 -0.00019
Au4 -0.00011 -0.00062 -0.00002

H7 moved by -0.00060 0.01499 -0.00002
H1 -0.00062 -0.00118 0.00015
H2 -0.00045 -0.00031 -0.00085
H3 0.00128 -0.00075 0.00021
H4 0.00017 -0.00090 0.00037
H5 0.00027 -0.00146 -0.00206
H6 -0.00152 -0.00051 -0.00055
H7 -0.00079 -0.06396 0.00232
H8 0.00064 0.00131 -0.00017
H9 -0.00026 0.01384 0.00232
H10 0.00031 -0.00006 -0.00010
H11 0.00001 -0.00041 -0.00060
H12 0.00001 -0.00060 -0.00042
H13 0.00357 0.00190 -0.00297
H14 -0.00015 0.00181 0.00164
H15 -0.00077 -0.00157 0.00158
H16 -0.00327 0.00196 -0.00301
H17 -0.00014 0.00045 -0.00081
H18 0.00014 -0.00178 0.00117
H19 0.00134 0.00077 -0.00207
H20 0.00108 -0.00096 -0.00054
H21 -0.00013 -0.00074 -0.00097
H22 0.00007 0.00047 -0.00063
H23 -0.00034 0.00037 0.00102
H24 -0.00005 -0.00009 -0.00086
H25 -0.00192 0.00047 -0.00249
H26 -0.00001 0.00072 0.00022
H27 -0.00050 -0.00012 -0.00142
Mg1 0.00535 0.01726 0.00005
Mg2 0.00006 0.00115 0.00081
Mg3 -0.00611 0.01800 0.00053
Mg4 0.00152 0.00180 0.00048
Mg5 -0.00130 0.00235 0.00057
Mg6 -0.00022 0.00857 -0.00203
Mg7 0.00023 0.00034 0.00215
Mg8 -0.00135 -0.00011 0.00141
Mg9 0.00103 -0.00012 0.00149
K1 -0.00032 -0.00063 0.00010
Rb1 0.00008 0.00008 -0.00036
Rb2 0.00060 -0.00137 -0.00022
Rb3 0.00282 0.00607 0.00311
Rb4 -0.00038 -0.00031 -0.00015
Au1 0.00041 0.00009 0.00113
Au2 -0.00063 -0.00036 0.00010
Au3 0.00003 -0.00090 0.00055
Au4 0.00020 -0.00060 -0.00022

H7 moved by 0.00060 -0.01499 0.00002
H1 0.00043 0.00132 0.00006
H2 -0.00048 -0.00043 -0.00078
H3 -0.00080 0.00015 0.00006
H4 0.00011 0.00139 0.00000
H5 0.00032 -0.00152 -0.00221
H6 0.00103 -0.00003 -0.00041
H7 0.00113 0.06309 -0.00195
H8 0.00063 0.00098 0.00004
H9 0.00068 -0.01406 -0.00204
H10 0.00011 0.00059 0.00044
H11 -0.00007 -0.00091 -0.00070
H12 0.00022 0.00020 -0.00008
H13 -0.00374 -0.00133 0.00352
H14 -0.00025 0.00094 0.00103
H15 0.00071 0.00189 -0.00188
H16 0.00334 -0.00107 0.00353
H17 -0.00015 -0.00129 -0.00073
H18 -0.00071 0.00186 -0.00126
H19 -0.00127 0.00004 0.00198
H20 0.00108 -0.00082 -0.00071
H21 -0.00045 -0.00005 0.00095
H22 0.00007 0.00086 0.00007
H23 -0.00014 0.00030 0.00095
H24 -0.00011 0.00051 0.00141
H25 0.00154 -0.00074 0.00286
H26 -0.00014 -0.00003 0.00077
H27 0.00020 0.00026 0.00110
Mg1 -0.00460 -0.01722 -0.00028
Mg2 -0.00032 -0.00142 0.00063
Mg3 0.00550 -0.01752 0.00001
Mg4 -0.00112 -0.00228 -0.00135
Mg5 0.00081 -0.00232 -0.00092
Mg6 0.00017 -0.00978 0.00118
Mg7 0.00061 -0.00052 -0.00209
Mg8 0.00015 -0.00097 -0.00117
Mg9 -0.00127 -0.00020 -0.00141
K1 -0.00031 -0.00053 0.00057
Rb1 0.00024 0.00014 0.00001
Rb2 -0.00023 0.00184 0.00054
Rb3 -0.00320 -0.00470 -0.00285
Rb4 0.00010 0.00198 0.00037
Au1 0.00025 0.00068 0.00102
Au2 -0.00046 0.00031 0.00043
Au3 0.00050 0.00119 -0.00063
Au4 -0.00010 -0.00076 -0.00010

H7 moved by -0.00681 -0.00436 0.01264
H1 -0.00319 0.00033 -0.00136
H2 -0.00059 -0.00051 -0.00067
H3 -0.00040 -0.00052 -0.00064
H4 -0.00142 0.00081 -0.00037
H5 0.00040 -0.00136 -0.00192
H6 -0.00021 0.00036 -0.00135
H7 0.02584 0.02193 -0.04481
H8 0.00060 0.00167 -0.00003
H9 0.00188 -0.00492 -0.00253
H10 -0.00045 0.00031 0.00030
H11 -0.00001 -0.00062 -0.00076
H12 -0.00115 -0.00023 -0.00042
H13 -0.00333 -0.00225 0.00279
H14 -0.00020 0.00141 0.00138
H15 -0.00729 0.00303 0.00733
H16 0.00220 -0.00045 0.00090
H17 -0.00012 -0.00065 -0.00078
H18 0.00344 0.00157 0.00113
H19 -0.00294 -0.00222 0.00444
H20 0.00108 -0.00112 -0.00050
H21 -0.00112 -0.00132 0.00290
H22 -0.00071 0.00055 0.00023
H23 -0.00016 0.00027 0.00114
H24 0.00021 -0.00031 0.00191
H25 0.00297 -0.00178 0.00256
H26 -0.00004 0.00001 0.00096
H27 0.00006 -0.00034 0.00133
Mg1 -0.00733 -0.00882 0.00666
Mg2 0.00178 -0.00038 0.00143
Mg3 -0.00698 -0.00219 0.00870
Mg4 -0.00072 -0.00051 0.00074
Mg5 0.00335 0.00102 -0.00079
Mg6 -0.00498 -0.00572 0.01455
Mg7 -0.00009 0.00108 -0.00400
Mg8 0.00108 -0.00065 -0.00263
Mg9 -0.00157 0.00009 -0.00178
K1 -0.00050 -0.00087 0.00020
Rb1 0.00036 -0.00034 -0.00083
Rb2 0.00003 0.00078 0.00041
Rb3 0.00010 0.00140 0.00224
Rb4 -0.00001 0.00128 0.00027
Au1 0.00045 0.00043 0.00090
Au2 -0.00072 -0.00007 0.00109
Au3 0.00026 0.00066 -0.00029
Au4 0.00015 -0.00085 -0.00002

H7 moved by 0.00681 0.00436 -0.01264
H1 0.00303 -0.00020 0.00158
H2 -0.00034 -0.00022 -0.00096
H3 0.00087 -0.00007 0.00092
H4 0.00169 -0.00031 0.00074
H5 0.00020 -0.00163 -0.00235
H6 -0.00026 -0.00088 0.00039
H7 -0.02636 -0.02147 0.04350
H8 0.00067 0.00062 -0.00010
H9 -0.00147 0.00434 0.00279
H10 0.00086 0.00021 0.00004
H11 -0.00005 -0.00070 -0.00054
H12 0.00136 -0.00017 -0.00008
H13 0.00316 0.00280 -0.00225
H14 -0.00020 0.00133 0.00128
H15 0.00708 -0.00262 -0.00747
H16 -0.00216 0.00135 -0.00044
H17 -0.00016 -0.00019 -0.00074
H18 -0.00398 -0.00146 -0.00120
H19 0.00308 0.00310 -0.00461
H20 0.00108 -0.00065 -0.00074
H21 0.00053 0.00053 -0.00292
H22 0.00086 0.00078 -0.00080
H23 -0.00032 0.00040 0.00084
H24 -0.00036 0.00073 -0.00136
H25 -0.00339 0.00152 -0.00220
H26 -0.00011 0.00068 0.00003
H27 -0.00037 0.00049 -0.00166
Mg1 0.00778 0.00873 -0.00675
Mg2 -0.00204 0.00009 0.00001
Mg3 0.00732 0.00196 -0.00823
Mg4 0.00114 0.00006 -0.00161
Mg5 -0.00382 -0.00095 0.00047
Mg6 0.00503 0.00390 -0.01407
Mg7 0.00096 -0.00128 0.00410
Mg8 -0.00230 -0.00041 0.00289
Mg9 0.00133 -0.00041 0.00187
K1 -0.00013 -0.00029 0.00046
Rb1 -0.00004 0.00055 0.00047
Rb2 0.00033 -0.00031 -0.00008
Rb3 -0.00031 0.00019 -0.00176
Rb4 -0.00025 0.00040 -0.00005
Au1 0.00021 0.00035 0.00126
Au2 -0.00037 0.00002 -0.00057
Au3 0.00027 -0.00036 0.00017
Au4 -0.00005 -0.00052 -0.00029

H8 moved by 0.01500 -0.00001 0.00000
H1 -0.00010 0.00025 0.00032
H2 0.00466 0.00615 0.00301
H3 0.00039 0.00002 0.00072
H4 0.00006 0.00021 0.00019
H5 0.00068 -0.00135 -0.00210
H6 -0.00047 -0.00035 -0.00072
H7 0.00010 0.00009 0.00023
H8 -0.02114 -0.01098 -0.00349
H9 0.00042 -0.00023 0.00000
H10 0.00006 0.00028 0.00021
H11 -0.00011 -0.00071 -0.00069
H12 -0.00015 -0.00006 -0.00008
H13 -0.00013 0.00040 0.00023
H14 -0.00012 0.00134 0.00139
H15 -0.00002 0.00002 -0.00027
H16 0.00020 0.00049 0.00021
H17 0.00000 -0.00046 -0.00093
H18 0.00000 0.00026 0.00019
H19 0.00002 0.00085 0.00025
H20 0.00358 -0.00620 -0.00269
H21 -0.00046 -0.00055 -0.00005
H22 0.00018 0.00079 -0.00014
H23 -0.00007 0.00035 0.00084
H24 0.00015 0.00048 0.00020
H25 0.00000 -0.00024 -0.00005
H26 -0.00021 0.00034 0.00032
H27 0.00015 -0.00023 -0.00015
Mg1 -0.00032 -0.00040 -0.00052
Mg2 0.00027 -0.00038 0.00022
Mg3 0.00005 0.00006 0.00067
Mg4 0.00016 -0.00032 -0.00071
Mg5 0.00025 0.00010 -0.00019
Mg6 -0.00048 -0.00067 -0.00038
Mg7 0.00130 0.00014 0.00058
Mg8 0.00039 -0.00104 0.00035
Mg9 -0.00072 -0.00032 0.00015
K1 0.00535 0.00395 0.00003
Rb1 0.00243 -0.00128 0.00074
Rb2 0.00278 0.00116 -0.00130
Rb3 -0.00030 0.00092 0.00092
Rb4 -0.00022 0.00128 -0.00043
Au1 0.00052 0.00028 0.00104
Au2 0.00032 0.00583 0.00208
Au3 0.00033 0.00029 -0.00011
Au4 0.00020 -0.00058 -0.00011

H8 moved by -0.01500 0.00001 0.00000
H1 -0.00007 -0.00012 -0.00011
H2 -0.00556 -0.00681 -0.00460
H3 0.00009 -0.00062 -0.00046
H4 0.00019 0.00029 0.00019
H5 -0.00009 -0.00164 -0.00216
H6 -0.00002 -0.00018 -0.00024
H7 -0.00005 0.00006 0.00022
H8 0.02265 0.01402 0.00370
H9 0.00001 -0.00025 0.00023
H10 0.00036 0.00025 0.00013
H11 0.00005 -0.00061 -0.00061
H12 0.00038 -0.00034 -0.00042
H13 0.00000 0.00019 0.00028
H14 -0.00028 0.00140 0.00128
H15 -0.00010 0.00032 0.00005
H16 -0.00018 0.00042 0.00026
H17 -0.00029 -0.00038 -0.00060
H18 -0.00051 -0.00017 -0.00021
H19 0.00005 -0.00008 -0.00039
H20 -0.00140 0.00446 0.00147
H21 -0.00012 -0.00029 0.00005
H22 -0.00005 0.00053 -0.00043
H23 -0.00042 0.00032 0.00114
H24 -0.00032 -0.00007 0.00035
H25 -0.00038 -0.00003 0.00041
H26 0.00006 0.00034 0.00067
H27 -0.00044 0.00037 -0.00017
Mg1 0.00029 -0.00009 0.00032
Mg2 -0.00052 0.00009 0.00123
Mg3 0.00025 -0.00024 -0.00014
Mg4 0.00023 -0.00012 -0.00015
Mg5 -0.00073 -0.00002 -0.00017
Mg6 0.00043 -0.00045 -0.00074
Mg7 -0.00052 -0.00030 -0.00053
Mg8 -0.00154 -0.00006 -0.00012
Mg9 0.00048 0.00000 -0.00007
K1 -0.00619 -0.00535 0.00066
Rb1 -0.00203 0.00142 -0.00105
Rb2 -0.00231 -0.00064 0.00153
Rb3 0.00007 0.00063 -0.00049
Rb4 -0.00007 0.00039 0.00064
Au1 0.00012 0.00051 0.00111
Au2 -0.00162 -0.00639 -0.00186
Au3 0.00021 0.00001 0.00000
Au4 -0.00010 -0.00079 -0.00020

H8 moved by -0.00060 0.01499 -0.00002
H1 0.00025 0.00037 0.00093
H2 -0.00008 0.00233 0.00193
H3 0.00095 0.00021 0.00155
H4 -0.00004 0.00068 0.00061
H5 0.00049 -0.00173 -0.00234
H6 -0.00062 0.00033 0.00096
H7 -0.00020 0.00023 0.00078
H8 -0.01134 -0.08156 -0.03753
H9 -0.00024 0.00044 0.00048
H10 0.00014 0.00076 0.00013
H11 -0.00008 -0.00084 -0.00057
H12 0.00043 0.00121 0.00033
H13 -0.00005 0.00039 0.00016
H14 -0.00022 0.00101 0.00119
H15 -0.00028 0.00091 0.00001
H16 -0.00001 0.00047 0.00020
H17 -0.00005 -0.00055 -0.00079
H18 -0.00008 0.00052 0.00034
H19 0.00063 0.00477 0.00295
H20 0.00047 0.00540 0.00427
H21 0.00006 0.00153 -0.00128
H22 0.00079 0.00110 0.00018
H23 -0.00020 0.00074 0.00095
H24 0.00030 0.00072 -0.00003
H25 -0.00132 0.00078 0.00098
H26 -0.00031 0.00132 0.00033
H27 -0.00074 0.00097 -0.00056
Mg1 0.00000 -0.00053 -0.00264
Mg2 -0.00102 -0.00121 -0.00128
Mg3 0.00099 -0.00091 -0.00088
Mg4 -0.00019 -0.00105 -0.00045
Mg5 0.00010 -0.00091 0.00051
Mg6 0.00003 -0.00097 -0.00047
Mg7 0.00252 -0.00333 0.00197
Mg8 -0.00199 0.00008 0.00326
Mg9 0.00000 -0.00090 0.00011
K1 0.00244 0.00236 0.00016
Rb1 -0.00019 0.00118 -0.00030
Rb2 0.00227 0.00176 -0.00128
Rb3 0.00038 0.00188 -0.00005
Rb4 -0.00064 0.00204 -0.00027
Au1 0.00042 0.00036 0.00145
Au2 0.00601 0.05750 0.02539
Au3 0.00033 0.00051 -0.00079
Au4 -0.00010 -0.00034 -0.00061

H8 moved by 0.00060 -0.01499 0.00002
H1 -0.00043 -0.00024 -0.00072
H2 -0.00085 -0.00313 -0.00355
H3 -0.00047 -0.00080 -0.00128
H4 0.00029 -0.00020 -0.00025
H5 0.00011 -0.00126 -0.00193
H6 0.00014 -0.00086 -0.00194
H7 0.00025 -0.00008 -0.00033
H8 0.01197 0.07984 0.03424
H9 0.00066 -0.00092 -0.00023
H10 0.00028 -0.00024 0.00022
H11 0.00001 -0.00048 -0.00072
H12 -0.00021 -0.00165 -0.00083
H13 -0.00009 0.00019 0.00037
H14 -0.00017 0.00174 0.00148
H15 0.00016 -0.00058 -0.00023
H16 0.00004 0.00043 0.00028
H17 -0.00024 -0.00028 -0.00073
H18 -0.00042 -0.00043 -0.00035
H19 -0.00056 -0.00395 -0.00306
H20 0.00165 -0.00720 -0.00548
H21 -0.00065 -0.00240 0.00127
H22 -0.00066 0.00022 -0.00075
H23 -0.00028 -0.00006 0.00103
H24 -0.00047 -0.00031 0.00058
H25 0.00093 -0.00104 -0.00063
H26 0.00016 -0.00064 0.00067
H27 0.00045 -0.00084 0.00023
Mg1 -0.00003 0.00005 0.00243
Mg2 0.00077 0.00094 0.00275
Mg3 -0.00069 0.00074 0.00141
Mg4 0.00059 0.00063 -0.00042
Mg5 -0.00059 0.00102 -0.00089
Mg6 -0.00008 -0.00014 -0.00066
Mg7 -0.00176 0.00328 -0.00184
Mg8 0.00093 -0.00102 -0.00292
Mg9 -0.00023 0.00060 -0.00001
K1 -0.00323 -0.00364 0.00051
Rb1 0.00059 -0.00104 -0.00002
Rb2 -0.00189 -0.00133 0.00158
Rb3 -0.00062 -0.00033 0.00050
Rb4 0.00036 -0.00037 0.00046
Au1 0.00024 0.00042 0.00070
Au2 -0.00636 -0.05338 -0.02191
Au3 0.00019 -0.00021 0.00068
Au4 0.00020 -0.00103 0.00029

H8 moved by -0.00681 -0.00436 0.01264
H1 -0.00007 0.00004 -0.00007
H2 -0.00197 -0.00092 -0.00374
H3 0.00061 -0.00001 0.00019
H4 0.00004 0.00052 0.00015
H5 0.00020 -0.00171 -0.00208
H6 -0.00056 0.00040 0.00053
H7 0.00009 -0.00006 0.00009
H8 0.01112 0.00031 -0.01520
H9 0.00003 -0.00054 0.00059
H10 0.00019 -0.00020 -0.00022
H11 -0.00011 -0.00046 -0.00019
H12 0.00011 0.00001 -0.00076
H13 -0.00003 -0.00009 -0.00006
H14 -0.00027 0.00147 0.00110
H15 0.00001 0.00044 -0.00062
H16 0.00009 0.00024 0.00010
H17 -0.00015 -0.00026 0.00001
H18 -0.00031 -0.00011 -0.00032
H19 0.00008 -0.00038 0.00013
H20 0.00049 0.00335 -0.00154
H21 0.00020 0.00227 -0.00048
H22 0.00016 0.00068 -0.00001
H23 -0.00032 0.00058 0.00127
H24 0.00016 0.00023 0.00026
H25 -0.00047 -0.00019 0.00049
H26 -0.00017 0.00035 0.00090
H27 -0.00056 0.00027 -0.00033
Mg1 -0.00040 -0.00025 0.00007
Mg2 -0.00041 -0.00100 0.00049
Mg3 0.00080 -0.00057 0.00017
Mg4 0.00010 0.00006 0.00016
Mg5 -0.00009 0.00014 0.00141
Mg6 -0.00007 -0.00031 -0.00020
Mg7 0.00132 0.00052 -0.00205
Mg8 -0.00152 0.00118 -0.00232
Mg9 0.00010 -0.00006 -0.00036
K1 -0.00494 -0.00463 0.00137
Rb1 0.00027 -0.00100 0.00066
Rb2 -0.00260 -0.00073 0.00301
Rb3 0.00041 0.00033 -0.00093
Rb4 -0.00098 0.00094 0.00026
Au1 0.00015 0.00061 0.00097
Au2 -0.00078 -0.00013 0.01742
Au3 -0.00013 -0.00037 0.00000
Au4 0.00018 -0.00099 -0.00033

H8 moved by 0.00681 0.00436 -0.01264
H1 -0.00009 0.00009 0.00028
H2 0.00104 0.00014 0.00208
H3 -0.00014 -0.00059 0.00008
H4 0.00020 -0.00002 0.00023
H5 0.00040 -0.00127 -0.00218
H6 0.00008 -0.00094 -0.00150
H7 -0.00004 0.00021 0.00036
H8 -0.00995 0.00245 0.01575
H9 0.00040 0.00006 -0.00034
H10 0.00022 0.00073 0.00056
H11 0.00005 -0.00086 -0.00111
H12 0.00012 -0.00041 0.00027
H13 -0.00009 0.00069 0.00058
H14 -0.00013 0.00127 0.00157
H15 -0.00013 -0.00010 0.00039
H16 -0.00006 0.00067 0.00038
H17 -0.00014 -0.00059 -0.00154
H18 -0.00019 0.00020 0.00031
H19 -0.00002 0.00114 -0.00027
H20 0.00166 -0.00516 0.00026
H21 -0.00078 -0.00308 0.00048
H22 -0.00004 0.00065 -0.00056
H23 -0.00017 0.00009 0.00070
H24 -0.00032 0.00018 0.00030
H25 0.00008 -0.00008 -0.00014
H26 0.00002 0.00032 0.00009
H27 0.00026 -0.00014 0.00000
Mg1 0.00037 -0.00024 -0.00027
Mg2 0.00017 0.00071 0.00096
Mg3 -0.00050 0.00039 0.00036
Mg4 0.00030 -0.00051 -0.00103
Mg5 -0.00038 -0.00007 -0.00177
Mg6 0.00002 -0.00082 -0.00093
Mg7 -0.00053 -0.00066 0.00209
Mg8 0.00036 -0.00226 0.00254
Mg9 -0.00033 -0.00025 0.00044
K1 0.00419 0.00336 -0.00075
Rb1 0.00005 0.00122 -0.00103
Rb2 0.00319 0.00127 -0.00285
Rb3 -0.00063 0.00120 0.00136
Rb4 0.00071 0.00075 -0.00005
Au1 0.00050 0.00017 0.00119
Au2 -0.00026 -0.00022 -0.01718
Au3 0.00067 0.00067 -0.00011
Au4 -0.00009 -0.00037 0.00002

H9 moved by 0.01500 -0.00001 0.00000
H1 0.00076 -0.00111 0.00011
H2 -0.00036 -0.00020 -0.00089
H3 0.00871 -0.00118 -0.00010
H4 0.00086 0.00144 0.00017
H5 0.00051 -0.00105 -0.00183
H6 0.00908 0.00041 0.00039
H7 -0.00334 -0.00045 0.00019
H8 0.00084 0.00070 -0.00032
H9 -0.07450 -0.00072 0.00093
H10 0.00071 0.00029 0.00019
H11 0.00003 -0.00078 -0.00047
H12 0.00132 -0.00034 -0.00021
H13 -0.00007 0.00070 0.00030
H14 -0.00039 0.00189 0.00200
H15 0.00035 0.00363 -0.00204
H16 -0.00009 -0.00023 0.00029
H17 -0.00058 0.00010 -0.00092
H18 0.00014 -0.00289 0.00166
H19 0.00154 -0.00124 -0.00423
H20 0.00096 -0.00073 -0.00053
H21 -0.00019 -0.00020 -0.00104
H22 0.00160 0.00076 -0.00016
H23 -0.00030 0.00027 0.00121
H24 -0.00024 0.00030 0.00026
H25 0.00046 0.00103 0.00309
H26 -0.00027 0.00029 0.00070
H27 -0.00008 -0.00020 0.00075
Mg1 0.02840 -0.01626 -0.00340
Mg2 -0.00547 -0.00023 0.00106
Mg3 0.03061 0.01708 0.00344
Mg4 -0.00101 0.00067 -0.00112
Mg5 -0.00190 -0.00089 0.00056
Mg6 0.00243 -0.00054 -0.00074
Mg7 0.00268 0.00003 0.00016
Mg8 -0.00184 0.00000 0.00152
Mg9 -0.00123 -0.00027 -0.00105
K1 -0.00093 -0.00052 -0.00081
Rb1 0.00006 0.00003 0.00071
Rb2 0.00179 0.00101 0.00049
Rb3 0.00008 0.00064 -0.00001
Rb4 -0.00134 -0.00078 -0.00019
Au1 0.00010 -0.00003 0.00081
Au2 -0.00050 -0.00024 -0.00024
Au3 0.00045 0.00017 -0.00013
Au4 0.00016 -0.00037 -0.00056

H9 moved by -0.01500 0.00001 0.00000
H1 -0.00095 0.00122 0.00010
H2 -0.00057 -0.00053 -0.00074
H3 -0.00811 0.00057 0.00037
H4 -0.00059 -0.00096 0.00020
H5 0.00008 -0.00194 -0.00244
H6 -0.00967 -0.00095 -0.00137
H7 0.00339 0.00077 0.00026
H8 0.00043 0.00159 0.00020
H9 0.07495 0.00307 -0.00007
H10 -0.00029 0.00023 0.00015
H11 -0.00010 -0.00053 -0.00083
H12 -0.00109 -0.00008 -0.00027
H13 -0.00004 -0.00010 0.00020
H14 -0.00001 0.00086 0.00066
H15 -0.00045 -0.00329 0.00182
H16 0.00011 0.00114 0.00017
H17 0.00029 -0.00095 -0.00060
H18 -0.00066 0.00297 -0.00166
H19 -0.00149 0.00204 0.00411
H20 0.00120 -0.00105 -0.00072
H21 -0.00039 -0.00060 0.00102
H22 -0.00147 0.00056 -0.00043
H23 -0.00019 0.00040 0.00077
H24 0.00009 0.00011 0.00029
H25 -0.00083 -0.00130 -0.00273
H26 0.00011 0.00040 0.00030
H27 -0.00022 0.00034 -0.00108
Mg1 -0.02695 0.01437 0.00287
Mg2 0.00521 0.00000 0.00040
Mg3 -0.03178 -0.01879 -0.00323
Mg4 0.00142 -0.00110 0.00026
Mg5 0.00141 0.00097 -0.00090
Mg6 -0.00248 -0.00059 -0.00032
Mg7 -0.00184 -0.00022 -0.00012
Mg8 0.00065 -0.00107 -0.00125
Mg9 0.00099 -0.00003 0.00115
K1 0.00030 -0.00065 0.00146
Rb1 0.00026 0.00018 -0.00108
Rb2 -0.00145 -0.00052 -0.00015
Rb3 -0.00032 0.00091 0.00044
Rb4 0.00107 0.00243 0.00041
Au1 0.00056 0.00082 0.00134
Au2 -0.00058 0.00019 0.00077
Au3 0.00008 0.00013 0.00002
Au4 -0.00006 -0.00100 0.00025

H9 moved by -0.00060 0.01499 -0.00002
H1 -0.00117 -0.00019 0.00020
H2 -0.00055 -0.00036 -0.00081
H3 0.00038 -0.00167 0.00001
H4 0.00114 -0.00009 0.00036
H5 0.00037 -0.00065 -0.00174
H6 -0.00117 -0.00178 -0.00053
H7 0.00040 0.01394 -0.00032
H8 0.00064 0.00184 -0.00017
H9 0.00129 -0.06003 -0.00922
H10 0.00025 0.00048 0.00010
H11 -0.00010 -0.00067 -0.00079
H12 0.00009 -0.00049 -0.00046
H13 0.00084 0.00206 -0.00042
H14 -0.00013 0.00203 0.00217
H15 0.00118 0.00116 -0.00147
H16 -0.00073 0.00209 -0.00036
H17 0.00021 0.00270 -0.00189
H18 -0.00141 0.00110 -0.00126
H19 -0.00061 0.00001 0.00167
H20 0.00101 -0.00092 -0.00056
H21 0.00006 -0.00033 -0.00021
H22 -0.00019 0.00054 -0.00032
H23 -0.00029 0.00001 0.00081
H24 -0.00011 0.00043 -0.00021
H25 0.00044 -0.00053 0.00146
H26 -0.00001 0.00036 0.00005
H27 -0.00043 0.00000 -0.00037
Mg1 -0.01033 0.01995 0.00265
Mg2 0.00014 0.00121 0.00073
Mg3 0.01182 0.02264 0.00331
Mg4 0.00150 -0.00081 0.00004
Mg5 -0.00151 -0.00047 0.00028
Mg6 -0.00003 -0.00237 0.00383
Mg7 0.00039 0.00094 -0.00067
Mg8 -0.00031 -0.00116 -0.00017
Mg9 -0.00047 -0.00013 0.00009
K1 0.00010 -0.00002 0.00095
Rb1 -0.00027 0.00075 0.00008
Rb2 -0.00081 0.00190 0.00056
Rb3 -0.00030 -0.00036 -0.00071
Rb4 -0.00132 -0.00032 -0.00037
Au1 0.00048 -0.00031 0.00088
Au2 -0.00054 0.00010 0.00052
Au3 0.00004 -0.00207 0.00240
Au4 0.00000 -0.00051 -0.00011

H9 moved by 0.00060 -0.01499 0.00002
H1 0.00100 0.00033 0.00001
H2 -0.00038 -0.00037 -0.00082
H3 0.00007 0.00109 0.00026
H4 -0.00090 0.00060 0.00002
H5 0.00023 -0.00233 -0.00253
H6 0.00073 0.00126 -0.00043
H7 -0.00036 -0.01401 0.00076
H8 0.00063 0.00045 0.00004
H9 -0.00081 0.06050 0.00968
H10 0.00017 0.00005 0.00024
H11 0.00003 -0.00066 -0.00051
H12 0.00013 0.00009 -0.00003
H13 -0.00098 -0.00148 0.00095
H14 -0.00027 0.00071 0.00050
H15 -0.00130 -0.00078 0.00123
H16 0.00077 -0.00119 0.00085
H17 -0.00049 -0.00348 0.00033
H18 0.00090 -0.00099 0.00125
H19 0.00066 0.00082 -0.00174
H20 0.00115 -0.00086 -0.00069
H21 -0.00064 -0.00046 0.00020
H22 0.00033 0.00079 -0.00025
H23 -0.00019 0.00066 0.00116
H24 -0.00004 -0.00002 0.00077
H25 -0.00082 0.00027 -0.00107
H26 -0.00015 0.00033 0.00094
H27 0.00013 0.00014 0.00005
Mg1 0.01134 -0.02094 -0.00306
Mg2 -0.00039 -0.00153 0.00071
Mg3 -0.01250 -0.02326 -0.00297
Mg4 -0.00111 0.00036 -0.00091
Mg5 0.00104 0.00053 -0.00063
Mg6 -0.00002 0.00123 -0.00498
Mg7 0.00045 -0.00112 0.00072
Mg8 -0.00088 0.00007 0.00041
Mg9 0.00023 -0.00018 -0.00002
K1 -0.00073 -0.00114 -0.00028
Rb1 0.00059 -0.00053 -0.00043
Rb2 0.00107 -0.00127 -0.00016
Rb3 0.00008 0.00191 0.00116
Rb4 0.00104 0.00200 0.00059
Au1 0.00018 0.00109 0.00128
Au2 -0.00054 -0.00014 0.00001
Au3 0.00048 0.00230 -0.00242
Au4 0.00009 -0.00085 -0.00021

H9 moved by -0.00681 -0.00436 0.01264
H1 -0.00017 0.00062 -0.00060
H2 -0.00060 -0.00055 -0.00071
H3 -0.00279 0.00032 -0.00055
H4 -0.00059 -0.00024 -0.00063
H5 0.00031 -0.00085 -0.00160
H6 -0.00457 -0.00012 -0.00194
H7 0.00144 -0.00181 -0.00166
H8 0.00044 0.00145 0.00060
H9 0.03521 0.01041 -0.01272
H10 -0.00004 0.00010 0.00042
H11 -0.00003 -0.00056 -0.00080
H12 -0.00044 -0.00022 -0.00014
H13 -0.00037 -0.00101 0.00032
H14 0.00002 0.00221 0.00210
H15 -0.00221 -0.00506 0.00207
H16 0.00034 -0.00029 0.00019
H17 -0.00021 -0.00263 -0.00024
H18 0.00116 -0.00135 0.00017
H19 -0.00316 0.00288 0.00410
H20 0.00105 -0.00105 -0.00056
H21 -0.00071 -0.00061 0.00168
H22 -0.00096 0.00082 -0.00031
H23 -0.00006 0.00037 0.00106
H24 -0.00008 -0.00015 0.00083
H25 0.00145 0.00095 0.00063
H26 -0.00005 -0.00011 0.00133
H27 0.00020 0.00007 0.00041
Mg1 -0.01233 0.00446 0.00766
Mg2 0.00219 -0.00023 0.00099
Mg3 -0.01476 -0.01108 0.00492
Mg4 -0.00061 0.00032 -0.00041
Mg5 0.00227 0.00161 -0.00097
Mg6 -0.00148 0.00137 -0.00088
Mg7 -0.00065 -0.00096 -0.00220
Mg8 0.00139 -0.00112 -0.00167
Mg9 -0.00081 -0.00034 -0.00052
K1 -0.00133 -0.00079 -0.00040
Rb1 0.00141 -0.00003 -0.00221
Rb2 -0.00025 -0.00073 0.00076
Rb3 -0.00054 0.00129 0.00082
Rb4 0.00037 0.00145 0.00073
Au1 0.00069 -0.00009 0.00053
Au2 -0.00054 0.00024 0.00113
Au3 0.00032 0.00203 -0.00193
Au4 0.00006 -0.00102 0.00018

H9 moved by 0.00681 0.00436 -0.01264
H1 -0.00001 -0.00049 0.00082
H2 -0.00032 -0.00018 -0.00092
H3 0.00326 -0.00092 0.00083
H4 0.00085 0.00074 0.00099
H5 0.00029 -0.00214 -0.00266
H6 0.00410 -0.00040 0.00096
H7 -0.00138 0.00209 0.00209
H8 0.00083 0.00084 -0.00073
H9 -0.03454 -0.01051 0.01314
H10 0.00045 0.00042 -0.00009
H11 -0.00004 -0.00077 -0.00050
H12 0.00065 -0.00018 -0.00035
H13 0.00025 0.00159 0.00019
H14 -0.00042 0.00053 0.00056
H15 0.00205 0.00532 -0.00227
H16 -0.00032 0.00121 0.00027
H17 -0.00008 0.00182 -0.00129
H18 -0.00167 0.00145 -0.00019
H19 0.00327 -0.00212 -0.00425
H20 0.00111 -0.00073 -0.00069
H21 0.00013 -0.00019 -0.00170
H22 0.00111 0.00051 -0.00026
H23 -0.00043 0.00030 0.00092
H24 -0.00008 0.00056 -0.00028
H25 -0.00184 -0.00120 -0.00025
H26 -0.00010 0.00082 -0.00036
H27 -0.00051 0.00006 -0.00073
Mg1 0.01241 -0.00508 -0.00775
Mg2 -0.00245 -0.00006 0.00045
Mg3 0.01468 0.01063 -0.00469
Mg4 0.00102 -0.00076 -0.00045
Mg5 -0.00273 -0.00152 0.00064
Mg6 0.00140 -0.00249 -0.00019
Mg7 0.00151 0.00078 0.00226
Mg8 -0.00260 0.00005 0.00193
Mg9 0.00057 0.00003 0.00060
K1 0.00071 -0.00038 0.00107
Rb1 -0.00108 0.00024 0.00182
Rb2 0.00061 0.00122 -0.00043
Rb3 0.00031 0.00026 -0.00038
Rb4 -0.00064 0.00023 -0.00051
Au1 -0.00003 0.00087 0.00162
Au2 -0.00055 -0.00030 -0.00061
Au3 0.00021 -0.00179 0.00188
Au4 0.00004 -0.00035 -0.00050

H10 moved by 0.01500 -0.00001 0.00000
H1 0.00058 -0.00313 0.00191
H2 -0.00064 -0.00038 -0.00054
H3 0.00018 -0.00058 0.00022
H4 0.00078 0.00342 -0.00164
H5 0.00033 -0.00143 -0.00229
H6 -0.00035 0.00047 -0.00057
H7 0.00125 0.00023 0.00015
H8 0.00049 0.00107 -0.00018
H9 0.00071 -0.00017 0.00013
H10 -0.08383 -0.00552 -0.00167
H11 -0.00007 -0.00116 -0.00126
H12 -0.00324 -0.00034 -0.00027
H13 0.00887 0.00141 0.00007
H14 -0.00010 0.00141 0.00125
H15 0.00077 0.00148 -0.00006
H16 0.00852 -0.00012 -0.00020
H17 0.00008 -0.00035 -0.00065
H18 0.00065 -0.00114 -0.00004
H19 0.00005 0.00022 0.00120
H20 0.00058 -0.00064 -0.00044
H21 0.00097 0.00047 0.00359
H22 -0.00019 0.00056 -0.00019
H23 -0.00005 -0.00008 0.00056
H24 0.00181 0.00022 0.00035
H25 -0.00015 0.00015 -0.00099
H26 -0.00026 0.00043 0.00057
H27 0.00142 -0.00100 -0.00435
Mg1 -0.00176 0.00059 -0.00101
Mg2 0.00250 -0.00022 0.00063
Mg3 -0.00113 -0.00111 0.00110
Mg4 0.03311 -0.01745 -0.00246
Mg5 0.03269 0.01970 0.00398
Mg6 -0.00553 -0.00064 -0.00077
Mg7 0.00332 -0.00026 -0.00001
Mg8 -0.00175 0.00030 -0.00133
Mg9 -0.00161 -0.00025 0.00139
K1 -0.00014 -0.00039 0.00064
Rb1 -0.00001 -0.00014 -0.00041
Rb2 -0.00099 0.00139 0.00026
Rb3 -0.00080 0.00084 0.00111
Rb4 0.00279 0.00263 0.00068
Au1 0.00040 0.00044 0.00108
Au2 -0.00037 -0.00043 0.00017
Au3 0.00025 0.00000 -0.00008
Au4 -0.00012 -0.00045 0.00036

H10 moved by -0.01500 0.00001 0.00000
H1 -0.00074 0.00327 -0.00170
H2 -0.00029 -0.00035 -0.00109
H3 0.00031 -0.00002 0.00007
H4 -0.00055 -0.00292 0.00201
H5 0.00027 -0.00156 -0.00197
H6 -0.00015 -0.00100 -0.00038
H7 -0.00120 -0.00006 0.00029
H8 0.00078 0.00122 0.00006
H9 -0.00029 -0.00030 0.00012
H10 0.08441 0.00292 0.00144
H11 0.00001 -0.00016 -0.00004
H12 0.00347 -0.00023 -0.00022
H13 -0.00889 -0.00080 0.00044
H14 -0.00030 0.00133 0.00142
H15 -0.00090 -0.00112 -0.00016
H16 -0.00859 0.00103 0.00068
H17 -0.00036 -0.00049 -0.00088
H18 -0.00114 0.00125 0.00003
H19 0.00002 0.00060 -0.00130
H20 0.00159 -0.00114 -0.00082
H21 -0.00156 -0.00126 -0.00360
H22 0.00033 0.00077 -0.00037
H23 -0.00043 0.00075 0.00141
H24 -0.00197 0.00020 0.00022
H25 -0.00025 -0.00040 0.00135
H26 0.00010 0.00026 0.00042
H27 -0.00170 0.00115 0.00403
Mg1 0.00171 -0.00108 0.00079
Mg2 -0.00275 -0.00006 0.00075
Mg3 0.00145 0.00092 -0.00058
Mg4 -0.03449 0.01867 0.00184
Mg5 -0.03158 -0.01802 -0.00398
Mg6 0.00547 -0.00054 -0.00036
Mg7 -0.00249 0.00008 0.00010
Mg8 0.00057 -0.00137 0.00157
Mg9 0.00136 -0.00007 -0.00131
K1 -0.00050 -0.00077 0.00003
Rb1 0.00034 0.00036 0.00005
Rb2 0.00136 -0.00090 0.00006
Rb3 0.00057 0.00071 -0.00066
Rb4 -0.00306 -0.00099 -0.00047
Au1 0.00026 0.00035 0.00107
Au2 -0.00071 0.00039 0.00035
Au3 0.00028 0.00031 -0.00003
Au4 0.00022 -0.00092 -0.00068

H10 moved by -0.00060 0.01499 -0.00002
H1 -0.00138 0.00125 -0.00119
H2 -0.00046 -0.00039 -0.00051
H3 -0.00085 0.00178 -0.00053
H4 0.00152 0.00124 -0.00106
H5 0.00030 -0.00180 -0.00225
H6 0.00038 0.00113 -0.00135
H7 -0.00005 -0.00026 0.00016
H8 0.00065 0.00165 -0.00042
H9 0.00022 -0.00003 0.00002
H10 -0.00046 -0.06928 -0.00846
H11 -0.00028 0.00015 0.00019
H12 -0.00005 0.01338 -0.00039
H13 -0.00159 -0.00158 0.00016
H14 -0.00017 0.00144 0.00115
H15 0.00097 -0.00034 0.00001
H16 0.00056 -0.00093 0.00015
H17 0.00005 -0.00016 -0.00042
H18 -0.00129 -0.00023 0.00006
H19 -0.00022 0.00017 -0.00044
H20 0.00131 -0.00042 -0.00189
H21 0.00044 -0.00111 0.00109
H22 0.00011 0.00077 -0.00086
H23 -0.00034 0.00101 0.00147
H24 -0.00007 0.00001 0.00003
H25 0.00009 -0.00027 -0.00007
H26 -0.00008 0.00074 0.00098
H27 -0.00123 -0.00044 0.00128
Mg1 0.00121 -0.00090 0.00036
Mg2 0.00001 -0.00180 0.00510
Mg3 -0.00118 -0.00064 0.00064
Mg4 -0.01730 0.02465 0.00258
Mg5 0.01366 0.02366 0.00335
Mg6 0.00028 0.00109 -0.00028
Mg7 0.00021 0.00146 -0.00035
Mg8 -0.00049 0.00060 0.00059
Mg9 0.00030 -0.00005 0.00003
K1 0.00028 -0.00167 -0.00045
Rb1 -0.00014 -0.00051 -0.00079
Rb2 0.00116 -0.00096 0.00003
Rb3 -0.00005 0.00113 0.00015
Rb4 0.00389 0.00817 0.00216
Au1 0.00040 0.00055 0.00106
Au2 -0.00060 -0.00060 -0.00034
Au3 0.00030 -0.00022 -0.00022
Au4 -0.00001 -0.00143 -0.00054

H10 moved by 0.00060 -0.01499 0.00002
H1 0.00121 -0.00114 0.00141
H2 -0.00047 -0.00034 -0.00112
H3 0.00132 -0.00237 0.00079
H4 -0.00127 -0.00076 0.00143
H5 0.00029 -0.00118 -0.00202
H6 -0.00086 -0.00165 0.00037
H7 0.00010 0.00040 0.00030
H8 0.00061 0.00064 0.00031
H9 0.00020 -0.00045 0.00022
H10 0.00134 0.06918 0.00864
H11 0.00022 -0.00147 -0.00149
H12 0.00027 -0.01356 -0.00008
H13 0.00144 0.00217 0.00035
H14 -0.00023 0.00130 0.00152
H15 -0.00109 0.00067 -0.00024
H16 -0.00048 0.00183 0.00032
H17 -0.00034 -0.00068 -0.00111
H18 0.00079 0.00031 -0.00007
H19 0.00030 0.00065 0.00033
H20 0.00084 -0.00137 0.00066
H21 -0.00103 0.00031 -0.00114
H22 0.00003 0.00056 0.00029
H23 -0.00014 -0.00034 0.00050
H24 -0.00009 0.00040 0.00052
H25 -0.00048 0.00001 0.00042
H26 -0.00007 -0.00005 0.00001
H27 0.00095 0.00056 -0.00165
Mg1 -0.00124 0.00042 -0.00058
Mg2 -0.00026 0.00154 -0.00362
Mg3 0.00148 0.00047 -0.00011
Mg4 0.01653 -0.02461 -0.00330
Mg5 -0.01319 -0.02322 -0.00353
Mg6 -0.00034 -0.00219 -0.00084
Mg7 0.00063 -0.00165 0.00044
Mg8 -0.00070 -0.00169 -0.00033
Mg9 -0.00054 -0.00026 0.00007
K1 -0.00091 0.00051 0.00110
Rb1 0.00046 0.00073 0.00043
Rb2 -0.00080 0.00142 0.00029
Rb3 -0.00018 0.00042 0.00029
Rb4 -0.00441 -0.00692 -0.00208
Au1 0.00026 0.00023 0.00110
Au2 -0.00049 0.00056 0.00084
Au3 0.00023 0.00052 0.00012
Au4 0.00011 0.00006 0.00023

H10 moved by -0.00681 -0.00436 0.01264
H1 0.00161 -0.00178 0.00033
H2 -0.00024 -0.00040 -0.00121
H3 0.00055 -0.00126 0.00021
H4 -0.00231 -0.00433 0.00201
H5 0.00019 -0.00160 -0.00188
H6 -0.00044 -0.00163 -0.00026
H7 -0.00051 -0.00012 0.00034
H8 0.00073 0.00099 -0.00029
H9 -0.00001 -0.00039 0.00039
H10 0.03812 0.01496 -0.01311
H11 -0.00017 -0.00002 0.00014
H12 0.00161 -0.00196 -0.00230
H13 -0.00421 0.00017 -0.00058
H14 -0.00019 0.00136 0.00133
H15 -0.00079 -0.00031 -0.00098
H16 -0.00343 0.00104 -0.00046
H17 -0.00019 -0.00032 -0.00059
H18 -0.00033 0.00070 -0.00076
H19 0.00020 0.00053 0.00080
H20 0.00117 -0.00165 0.00102
H21 0.00123 0.00037 0.00041
H22 0.00020 0.00047 0.00043
H23 -0.00046 0.00093 0.00168
H24 -0.00071 0.00022 0.00029
H25 -0.00057 -0.00030 0.00209
H26 -0.00004 0.00063 0.00077
H27 -0.00378 0.00201 0.00455
Mg1 -0.00087 0.00044 -0.00026
Mg2 -0.00126 0.00193 0.00027
Mg3 0.00230 0.00138 -0.00059
Mg4 -0.01263 0.00387 0.00686
Mg5 -0.01604 -0.01205 0.00418
Mg6 0.00236 -0.00080 0.00005
Mg7 -0.00099 -0.00115 -0.00378
Mg8 -0.00136 -0.00065 -0.00056
Mg9 0.00205 -0.00009 -0.00197
K1 -0.00036 -0.00051 0.00057
Rb1 0.00001 0.00023 -0.00010
Rb2 0.00066 -0.00013 0.00049
Rb3 0.00107 0.00071 -0.00096
Rb4 -0.00193 -0.00089 0.00014
Au1 0.00026 0.00023 0.00114
Au2 -0.00070 -0.00007 0.00140
Au3 0.00018 0.00009 -0.00025
Au4 0.00003 -0.00087 -0.00097

H10 moved by 0.00681 0.00436 -0.01264
H1 -0.00179 0.00190 -0.00011
H2 -0.00069 -0.00034 -0.00042
H3 -0.00006 0.00067 0.00007
H4 0.00260 0.00489 -0.00166
H5 0.00041 -0.00139 -0.00238
H6 -0.00005 0.00112 -0.00069
H7 0.00056 0.00027 0.00012
H8 0.00054 0.00129 0.00016
H9 0.00044 -0.00009 -0.00015
H10 -0.03804 -0.01472 0.01325
H11 0.00010 -0.00131 -0.00144
H12 -0.00140 0.00145 0.00182
H13 0.00409 0.00042 0.00111
H14 -0.00021 0.00138 0.00133
H15 0.00067 0.00066 0.00076
H16 0.00346 -0.00013 0.00093
H17 -0.00010 -0.00052 -0.00094
H18 -0.00017 -0.00060 0.00075
H19 -0.00013 0.00029 -0.00090
H20 0.00099 -0.00015 -0.00224
H21 -0.00181 -0.00116 -0.00045
H22 -0.00007 0.00086 -0.00100
H23 -0.00002 -0.00025 0.00030
H24 0.00055 0.00019 0.00026
H25 0.00018 0.00004 -0.00172
H26 -0.00011 0.00006 0.00023
H27 0.00344 -0.00184 -0.00482
Mg1 0.00082 -0.00093 0.00003
Mg2 0.00103 -0.00223 0.00113
Mg3 -0.00202 -0.00158 0.00111
Mg4 0.01302 -0.00424 -0.00788
Mg5 0.01593 0.01238 -0.00420
Mg6 -0.00241 -0.00032 -0.00117
Mg7 0.00179 0.00095 0.00383
Mg8 0.00017 -0.00044 0.00082
Mg9 -0.00227 -0.00022 0.00206
K1 -0.00028 -0.00065 0.00010
Rb1 0.00032 -0.00001 -0.00026
Rb2 -0.00028 0.00060 -0.00017
Rb3 -0.00131 0.00085 0.00141
Rb4 0.00167 0.00256 0.00005
Au1 0.00040 0.00055 0.00102
Au2 -0.00039 0.00003 -0.00086
Au3 0.00035 0.00021 0.00014
Au4 0.00007 -0.00049 0.00066

H11 moved by 0.01500 -0.00001 0.00000
H1 -0.00006 0.00007 0.00014
H2 -0.00052 -0.00041 -0.00075
H3 0.00036 0.00000 0.00011
H4 0.00001 0.00015 0.00020
H5 0.00028 -0.00155 -0.00214
H6 -0.00058 -0.00078 -0.00024
H7 0.00007 0.00012 0.00029
H8 0.00056 0.00110 -0.00022
H9 0.00028 -0.00030 0.00014
H10 0.00016 0.00002 -0.00009
H11 -0.02974 0.01640 0.02129
H12 0.00005 -0.00031 -0.00024
H13 -0.00019 0.00032 0.00025
H14 -0.00008 0.00139 0.00129
H15 -0.00011 0.00020 -0.00011
H16 0.00025 0.00034 0.00019
H17 0.00032 -0.00036 -0.00072
H18 -0.00012 0.00003 -0.00006
H19 0.00005 0.00033 -0.00001
H20 0.00104 -0.00078 -0.00068
H21 -0.00040 -0.00041 -0.00007
H22 -0.00011 0.00045 -0.00015
H23 -0.01341 -0.00290 -0.00193
H24 -0.00024 -0.00030 0.00012
H25 -0.00045 0.00010 0.00015
H26 -0.00016 0.00037 0.00041
H27 -0.00026 0.00013 -0.00021
Mg1 -0.00035 -0.00032 -0.00022
Mg2 0.00022 -0.00031 0.00064
Mg3 0.00015 -0.00002 0.00045
Mg4 -0.00003 0.00002 -0.00036
Mg5 0.00014 0.00019 -0.00010
Mg6 -0.00019 -0.00058 -0.00038
Mg7 0.00059 0.00002 0.00013
Mg8 -0.00044 -0.00043 -0.00001
Mg9 -0.00140 0.00032 -0.00031
K1 -0.00047 -0.00065 0.00072
Rb1 0.00011 -0.00011 -0.00055
Rb2 0.00330 -0.00114 0.00359
Rb3 0.00229 0.00299 -0.00069
Rb4 0.00336 0.00131 -0.00240
Au1 0.00049 0.00037 0.00110
Au2 -0.00054 0.00001 0.00022
Au3 0.00121 0.00006 -0.00022
Au4 0.03457 -0.01513 -0.01857

H11 moved by -0.01500 0.00001 0.00000
H1 -0.00011 0.00007 0.00007
H2 -0.00041 -0.00032 -0.00089
H3 0.00013 -0.00059 0.00016
H4 0.00024 0.00035 0.00017
H5 0.00032 -0.00143 -0.00213
H6 0.00009 0.00028 -0.00073
H7 -0.00002 0.00003 0.00016
H8 0.00071 0.00119 0.00009
H9 0.00015 -0.00017 0.00010
H10 0.00025 0.00052 0.00044
H11 0.03032 -0.01849 -0.02368
H12 0.00018 -0.00008 -0.00025
H13 0.00006 0.00027 0.00027
H14 -0.00032 0.00135 0.00137
H15 -0.00001 0.00015 -0.00012
H16 -0.00022 0.00057 0.00029
H17 -0.00060 -0.00048 -0.00081
H18 -0.00038 0.00006 0.00005
H19 0.00002 0.00049 -0.00009
H20 0.00112 -0.00100 -0.00057
H21 -0.00017 -0.00039 0.00005
H22 0.00025 0.00088 -0.00042
H23 0.01281 0.00371 0.00399
H24 0.00008 0.00071 0.00044
H25 0.00005 -0.00035 0.00021
H26 0.00001 0.00032 0.00059
H27 -0.00005 0.00002 -0.00010
Mg1 0.00032 -0.00017 0.00000
Mg2 -0.00048 0.00001 0.00081
Mg3 0.00016 -0.00017 0.00008
Mg4 0.00043 -0.00046 -0.00051
Mg5 -0.00062 -0.00012 -0.00025
Mg6 0.00014 -0.00055 -0.00075
Mg7 0.00025 -0.00021 -0.00007
Mg8 -0.00076 -0.00064 0.00026
Mg9 0.00116 -0.00070 0.00040
K1 -0.00015 -0.00051 -0.00007
Rb1 0.00021 0.00033 0.00019
Rb2 -0.00287 0.00157 -0.00313
Rb3 -0.00247 -0.00135 0.00109
Rb4 -0.00379 0.00035 0.00276
Au1 0.00016 0.00041 0.00106
Au2 -0.00055 -0.00005 0.00030
Au3 -0.00069 0.00023 0.00011
Au4 -0.03492 0.01438 0.01901

H11 moved by -0.00060 0.01499 -0.00002
H1 -0.00019 0.00032 0.00021
H2 -0.00047 -0.00036 -0.00083
H3 0.00040 -0.00019 0.00003
H4 0.00011 0.00118 0.00020
H5 0.00029 -0.00127 -0.00225
H6 -0.00097 0.00259 -0.00164
H7 0.00012 0.00033 0.00041
H8 0.00058 0.00096 0.00009
H9 0.00008 -0.00024 0.00017
H10 -0.00029 0.00107 0.00096
H11 0.01796 -0.10329 -0.09164
H12 0.00006 0.00030 -0.00018
H13 0.00034 0.00084 0.00078
H14 -0.00019 0.00126 0.00138
H15 -0.00004 0.00060 -0.00002
H16 -0.00002 0.00075 0.00050
H17 -0.00026 -0.00072 -0.00096
H18 -0.00032 0.00025 0.00059
H19 0.00005 0.00051 0.00001
H20 0.00102 -0.00079 -0.00072
H21 -0.00017 -0.00022 0.00013
H22 -0.00017 0.00056 -0.00030
H23 -0.00357 0.00548 0.02063
H24 0.00053 0.00105 0.00065
H25 -0.00018 -0.00002 0.00017
H26 -0.00010 0.00020 0.00032
H27 -0.00096 0.00088 0.00031
Mg1 -0.00012 -0.00041 -0.00045
Mg2 -0.00077 -0.00113 0.00053
Mg3 0.00093 -0.00086 -0.00003
Mg4 0.00077 -0.00092 -0.00110
Mg5 -0.00036 -0.00110 -0.00070
Mg6 -0.00050 -0.00116 -0.00129
Mg7 0.00077 -0.00047 0.00016
Mg8 -0.00089 -0.00101 0.00026
Mg9 -0.00009 -0.00397 0.00166
K1 0.00017 0.00018 0.00022
Rb1 -0.00015 0.00061 -0.00002
Rb2 -0.00092 0.00125 -0.00067
Rb3 0.00201 0.00303 -0.00046
Rb4 0.00053 0.00140 0.00007
Au1 0.00032 0.00049 0.00097
Au2 -0.00045 0.00017 0.00026
Au3 0.00009 0.00027 0.00019
Au4 -0.01499 0.09159 0.07141

H11 moved by 0.00060 -0.01499 0.00002
H1 0.00002 -0.00018 -0.00001
H2 -0.00046 -0.00037 -0.00080
H3 0.00009 -0.00040 0.00024
H4 0.00014 -0.00067 0.00017
H5 0.00031 -0.00171 -0.00202
H6 0.00050 -0.00312 0.00070
H7 -0.00007 -0.00018 0.00004
H8 0.00068 0.00133 -0.00022
H9 0.00034 -0.00023 0.00007
H10 0.00070 -0.00053 -0.00060
H11 -0.01915 0.10439 0.09561
H12 0.00017 -0.00069 -0.00031
H13 -0.00046 -0.00024 -0.00025
H14 -0.00021 0.00148 0.00128
H15 -0.00008 -0.00024 -0.00020
H16 0.00005 0.00015 -0.00002
H17 -0.00003 -0.00012 -0.00057
H18 -0.00019 -0.00016 -0.00060
H19 0.00002 0.00031 -0.00012
H20 0.00114 -0.00099 -0.00053
H21 -0.00041 -0.00058 -0.00014
H22 0.00032 0.00078 -0.00028
H23 0.00311 -0.00477 -0.01904
H24 -0.00069 -0.00063 -0.00009
H25 -0.00023 -0.00023 0.00019
H26 -0.00006 0.00049 0.00068
H27 0.00066 -0.00073 -0.00063
Mg1 0.00009 -0.00009 0.00023
Mg2 0.00052 0.00083 0.00092
Mg3 -0.00063 0.00066 0.00057
Mg4 -0.00036 0.00047 0.00023
Mg5 -0.00012 0.00116 0.00034
Mg6 0.00044 0.00003 0.00016
Mg7 0.00007 0.00028 -0.00011
Mg8 -0.00031 -0.00008 -0.00001
Mg9 -0.00013 0.00361 -0.00160
K1 -0.00079 -0.00135 0.00043
Rb1 0.00047 -0.00040 -0.00034
Rb2 0.00128 -0.00074 0.00099
Rb3 -0.00212 -0.00138 0.00086
Rb4 -0.00077 0.00030 0.00014
Au1 0.00033 0.00029 0.00119
Au2 -0.00064 -0.00022 0.00027
Au3 0.00043 0.00003 -0.00029
Au4 0.01606 -0.09556 -0.07653

H11 moved by -0.00681 -0.00436 0.01264
H1 -0.00015 0.00007 0.00003
H2 -0.00042 -0.00025 -0.00080
H3 0.00006 -0.00064 0.00005
H4 0.00022 0.00007 0.00013
H5 0.00028 -0.00125 -0.00207
H6 0.00031 -0.00160 -0.00016
H7 0.00003 0.00003 0.00008
H8 0.00065 0.00128 0.00044
H9 0.00037 -0.00032 -0.00002
H10 -0.00015 0.00084 0.00082
H11 0.02756 -0.05549 -0.09356
H12 -0.00003 -0.00013 -0.00007
H13 0.00034 0.00062 0.00060
H14 -0.00017 0.00135 0.00173
H15 0.00012 0.00015 0.00004
H16 -0.00016 0.00066 0.00057
H17 -0.00040 -0.00054 -0.00110
H18 -0.00035 -0.00002 0.00034
H19 0.00008 0.00048 -0.00012
H20 0.00100 -0.00077 -0.00055
H21 -0.00010 -0.00032 0.00017
H22 0.00066 0.00108 -0.00078
H23 0.00288 0.02144 0.00709
H24 0.00082 0.00114 0.00077
H25 -0.00059 0.00011 -0.00018
H26 -0.00007 0.00011 0.00038
H27 -0.00123 0.00073 0.00056
Mg1 0.00024 0.00006 -0.00008
Mg2 0.00027 0.00044 0.00132
Mg3 -0.00052 0.00039 0.00076
Mg4 0.00078 -0.00059 -0.00120
Mg5 -0.00050 -0.00054 -0.00069
Mg6 -0.00036 -0.00073 -0.00130
Mg7 0.00099 -0.00026 0.00009
Mg8 -0.00122 -0.00084 0.00028
Mg9 0.00052 -0.00430 0.00089
K1 0.00037 0.00000 -0.00053
Rb1 -0.00016 0.00039 -0.00023
Rb2 0.00171 -0.00044 0.00192
Rb3 -0.00295 -0.00195 0.00164
Rb4 -0.00363 0.00052 0.00261
Au1 0.00032 0.00009 0.00123
Au2 -0.00058 -0.00018 0.00027
Au3 -0.00042 0.00040 0.00021
Au4 -0.02643 0.03874 0.07840

H11 moved by 0.00681 0.00436 -0.01264
H1 -0.00002 0.00007 0.00018
H2 -0.00051 -0.00048 -0.00084
H3 0.00042 0.00005 0.00021
H4 0.00003 0.00043 0.00023
H5 0.00032 -0.00174 -0.00219
H6 -0.00079 0.00109 -0.00083
H7 0.00002 0.00012 0.00038
H8 0.00062 0.00100 -0.00055
H9 0.00005 -0.00015 0.00026
H10 0.00056 -0.00030 -0.00047
H11 -0.02736 0.05682 0.09326
H12 0.00026 -0.00026 -0.00042
H13 -0.00046 -0.00002 -0.00008
H14 -0.00023 0.00139 0.00094
H15 -0.00024 0.00020 -0.00027
H16 0.00018 0.00025 -0.00009
H17 0.00011 -0.00030 -0.00043
H18 -0.00016 0.00011 -0.00034
H19 -0.00001 0.00034 0.00001
H20 0.00117 -0.00101 -0.00069
H21 -0.00048 -0.00047 -0.00019
H22 -0.00052 0.00025 0.00021
H23 -0.00344 -0.02089 -0.00510
H24 -0.00098 -0.00073 -0.00022
H25 0.00020 -0.00037 0.00054
H26 -0.00009 0.00057 0.00062
H27 0.00092 -0.00059 -0.00088
Mg1 -0.00027 -0.00055 -0.00014
Mg2 -0.00054 -0.00073 0.00013
Mg3 0.00082 -0.00058 -0.00024
Mg4 -0.00038 0.00014 0.00033
Mg5 0.00002 0.00061 0.00035
Mg6 0.00031 -0.00040 0.00018
Mg7 -0.00015 0.00007 -0.00003
Mg8 0.00002 -0.00024 -0.00003
Mg9 -0.00076 0.00392 -0.00081
K1 -0.00099 -0.00116 0.00118
Rb1 0.00048 -0.00017 -0.00013
Rb2 -0.00130 0.00091 -0.00156
Rb3 0.00281 0.00360 -0.00121
Rb4 0.00316 0.00115 -0.00227
Au1 0.00033 0.00069 0.00093
Au2 -0.00051 0.00013 0.00026
Au3 0.00094 -0.00010 -0.00031
Au4 0.02645 -0.04269 -0.07985

H12 moved by 0.01500 -0.00001 0.00000
H1 0.00386 0.00067 0.00689
H2 -0.00046 -0.00037 -0.00060
H3 0.00103 -0.00187 0.00212
H4 0.00447 -0.00072 -0.00677
H5 0.00030 -0.00151 -0.00231
H6 0.00024 0.00092 -0.00234
H7 0.00277 0.00008 0.00021
H8 0.00037 0.00145 -0.00011
H9 0.00142 -0.00020 0.00013
H10 -0.00315 0.00003 0.00005
H11 -0.00010 -0.00072 -0.00087
H12 -0.05283 0.00528 0.00091
H13 0.00083 -0.00081 0.00027
H14 -0.00009 0.00125 0.00126
H15 0.00478 -0.00031 -0.00087
H16 0.00091 0.00153 0.00020
H17 -0.00004 -0.00043 -0.00076
H18 0.00471 0.00027 0.00081
H19 0.00079 -0.00005 0.00164
H20 0.00086 -0.00059 -0.00049
H21 0.00109 -0.00297 0.00351
H22 -0.00091 0.00053 -0.00012
H23 -0.00016 0.00019 0.00065
H24 0.00106 0.00012 0.00029
H25 0.00065 0.00028 -0.00146
H26 -0.00015 0.00039 0.00052
H27 0.00086 0.00240 -0.00342
Mg1 -0.00294 0.00110 -0.00181
Mg2 0.01116 -0.00030 0.00083
Mg3 -0.00282 -0.00173 0.00205
Mg4 0.01138 0.00211 0.00114
Mg5 0.01353 -0.00491 -0.00200
Mg6 -0.00422 -0.00059 -0.00047
Mg7 0.00234 -0.00017 0.00007
Mg8 -0.00150 0.00058 -0.00161
Mg9 -0.00110 -0.00060 0.00143
K1 0.00225 -0.00120 -0.00011
Rb1 -0.00083 -0.00072 -0.00143
Rb2 -0.00004 -0.00004 0.00019
Rb3 -0.00051 0.00131 0.00065
Rb4 0.00006 0.00092 0.00009
Au1 0.00053 0.00051 0.00113
Au2 -0.00063 -0.00053 0.00038
Au3 0.00011 0.00015 -0.00004
Au4 0.00015 -0.00070 0.00018

H12 moved by -0.01500 0.00001 0.00000
H1 -0.00399 -0.00055 -0.00673
H2 -0.00047 -0.00036 -0.00103
H3 -0.00052 0.00129 -0.00185
H4 -0.00425 0.00120 0.00709
H5 0.00030 -0.00148 -0.00196
H6 -0.00074 -0.00144 0.00138
H7 -0.00272 0.00007 0.00022
H8 0.00090 0.00084 -0.00003
H9 -0.00099 -0.00026 0.00011
H10 0.00356 0.00063 0.00030
H11 0.00003 -0.00060 -0.00042
H12 0.05297 -0.00405 -0.00137
H13 -0.00097 0.00138 0.00024
H14 -0.00030 0.00150 0.00141
H15 -0.00482 0.00064 0.00063
H16 -0.00087 -0.00064 0.00027
H17 -0.00024 -0.00041 -0.00077
H18 -0.00529 -0.00017 -0.00083
H19 -0.00072 0.00087 -0.00174
H20 0.00130 -0.00119 -0.00076
H21 -0.00167 0.00215 -0.00351
H22 0.00105 0.00080 -0.00045
H23 -0.00033 0.00049 0.00133
H24 -0.00122 0.00029 0.00027
H25 -0.00105 -0.00054 0.00182
H26 0.00000 0.00030 0.00047
H27 -0.00115 -0.00228 0.00311
Mg1 0.00289 -0.00160 0.00161
Mg2 -0.01141 -0.00001 0.00068
Mg3 0.00314 0.00153 -0.00149
Mg4 -0.01174 -0.00335 -0.00206
Mg5 -0.01313 0.00409 0.00163
Mg6 0.00417 -0.00048 -0.00065
Mg7 -0.00151 -0.00001 0.00000
Mg8 0.00030 -0.00164 0.00186
Mg9 0.00086 0.00029 -0.00135
K1 -0.00293 0.00009 0.00083
Rb1 0.00116 0.00092 0.00106
Rb2 0.00042 0.00050 0.00013
Rb3 0.00028 0.00024 -0.00021
Rb4 -0.00033 0.00075 0.00013
Au1 0.00012 0.00027 0.00102
Au2 -0.00046 0.00049 0.00015
Au3 0.00042 0.00015 -0.00006
Au4 -0.00005 -0.00067 -0.00050

H12 moved by -0.00060 0.01499 -0.00002
H1 0.00082 -0.00169 0.00165
H2 -0.00049 -0.00021 -0.00068
H3 -0.00380 0.00141 -0.00354
H4 -0.00102 -0.00132 0.00216
H5 0.00037 -0.00139 -0.00209
H6 0.00243 0.00052 -0.00354
H7 0.00000 -0.00032 0.00010
H8 0.00078 0.00257 0.00076
H9 0.00003 -0.00054 -0.00008
H10 0.00029 0.01362 0.00275
H11 -0.00014 -0.00017 -0.00046
H12 0.00684 -0.05624 0.00162
H13 -0.00138 -0.00012 0.00028
H14 -0.00028 0.00161 0.00138
H15 0.00025 -0.00109 -0.00014
H16 0.00122 0.00017 0.00024
H17 -0.00011 -0.00025 -0.00073
H18 -0.00046 -0.00117 0.00008
H19 -0.00013 0.00024 -0.00105
H20 0.00100 -0.00039 -0.00116
H21 -0.00187 0.00042 -0.00238
H22 -0.00002 0.00010 -0.00114
H23 -0.00026 0.00027 0.00102
H24 -0.00016 0.00013 -0.00007
H25 -0.00007 -0.00043 -0.00070
H26 -0.00004 0.00016 0.00060
H27 0.00141 0.00091 -0.00241
Mg1 0.00119 0.00226 0.00062
Mg2 -0.00075 0.00911 -0.00045
Mg3 -0.00065 0.00203 0.00089
Mg4 0.00089 0.01429 0.00048
Mg5 -0.00314 0.01574 0.00092
Mg6 0.00001 0.00082 -0.00039
Mg7 0.00072 -0.00003 0.00238
Mg8 0.00003 -0.00083 0.00117
Mg9 -0.00108 -0.00005 0.00141
K1 -0.00195 0.00252 0.00140
Rb1 -0.00063 0.00000 -0.00097
Rb2 0.00021 -0.00083 0.00005
Rb3 0.00007 0.00057 -0.00032
Rb4 -0.00036 -0.00101 -0.00013
Au1 0.00023 0.00046 0.00093
Au2 -0.00040 -0.00071 -0.00057
Au3 0.00027 -0.00006 0.00012
Au4 0.00009 -0.00109 0.00000

H12 moved by 0.00060 -0.01499 0.00002
H1 -0.00092 0.00183 -0.00136
H2 -0.00044 -0.00052 -0.00095
H3 0.00423 -0.00198 0.00377
H4 0.00120 0.00183 -0.00173
H5 0.00023 -0.00159 -0.00217
H6 -0.00288 -0.00104 0.00254
H7 0.00005 0.00047 0.00036
H8 0.00049 -0.00027 -0.00088
H9 0.00039 0.00005 0.00032
H10 0.00013 -0.01335 -0.00246
H11 0.00008 -0.00115 -0.00084
H12 -0.00664 0.05690 -0.00196
H13 0.00125 0.00072 0.00023
H14 -0.00012 0.00114 0.00129
H15 -0.00038 0.00144 -0.00009
H16 -0.00120 0.00075 0.00023
H17 -0.00018 -0.00059 -0.00080
H18 -0.00002 0.00127 -0.00008
H19 0.00021 0.00057 0.00095
H20 0.00116 -0.00139 -0.00008
H21 0.00129 -0.00121 0.00235
H22 0.00016 0.00122 0.00057
H23 -0.00023 0.00040 0.00095
H24 0.00000 0.00028 0.00062
H25 -0.00032 0.00016 0.00106
H26 -0.00011 0.00053 0.00039
H27 -0.00172 -0.00076 0.00207
Mg1 -0.00123 -0.00270 -0.00085
Mg2 0.00050 -0.00932 0.00170
Mg3 0.00095 -0.00217 -0.00036
Mg4 -0.00115 -0.01526 -0.00139
Mg5 0.00347 -0.01626 -0.00129
Mg6 -0.00007 -0.00196 -0.00073
Mg7 0.00012 -0.00016 -0.00233
Mg8 -0.00123 -0.00025 -0.00092
Mg9 0.00084 -0.00026 -0.00132
K1 0.00120 -0.00357 -0.00061
Rb1 0.00095 0.00022 0.00061
Rb2 0.00015 0.00129 0.00028
Rb3 -0.00029 0.00097 0.00075
Rb4 0.00009 0.00268 0.00036
Au1 0.00042 0.00032 0.00122
Au2 -0.00069 0.00066 0.00108
Au3 0.00026 0.00036 -0.00022
Au4 0.00001 -0.00028 -0.00031

H12 moved by -0.00681 -0.00436 0.01264
H1 0.00375 0.00142 0.00116
H2 -0.00036 -0.00039 -0.00080
H3 0.00298 -0.00136 0.00093
H4 -0.00755 0.00254 0.00732
H5 0.00029 -0.00150 -0.00183
H6 -0.00266 -0.00210 0.00193
H7 -0.00118 0.00005 0.00008
H8 0.00086 0.00108 -0.00055
H9 -0.00027 -0.00034 0.00023
H10 0.00173 -0.00360 -0.00265
H11 0.00004 -0.00072 -0.00040
H12 0.02391 0.01538 -0.04322
H13 -0.00021 0.00109 -0.00051
H14 -0.00025 0.00153 0.00135
H15 -0.00163 0.00070 -0.00065
H16 -0.00069 0.00015 -0.00053
H17 -0.00013 -0.00009 -0.00041
H18 -0.00336 0.00039 -0.00138
H19 0.00031 0.00008 0.00124
H20 0.00127 -0.00132 -0.00021
H21 0.00215 -0.00189 0.00155
H22 0.00051 0.00048 0.00132
H23 -0.00044 0.00054 0.00145
H24 -0.00038 -0.00002 0.00071
H25 -0.00115 -0.00079 0.00296
H26 -0.00007 0.00059 0.00153
H27 -0.00345 -0.00356 0.00446
Mg1 -0.00103 -0.00051 0.00097
Mg2 -0.00499 -0.00328 0.01289
Mg3 0.00370 0.00132 -0.00028
Mg4 -0.00445 -0.00564 0.00682
Mg5 -0.00634 -0.00272 0.00829
Mg6 0.00196 -0.00075 0.00015
Mg7 -0.00066 0.00149 -0.00330
Mg8 -0.00165 -0.00009 -0.00146
Mg9 0.00202 0.00047 -0.00292
K1 -0.00236 0.00005 0.00262
Rb1 -0.00018 -0.00009 0.00005
Rb2 0.00036 0.00075 0.00030
Rb3 0.00036 -0.00001 -0.00027
Rb4 -0.00022 0.00141 0.00042
Au1 0.00013 0.00019 0.00105
Au2 -0.00073 -0.00001 0.00076
Au3 0.00020 -0.00036 -0.00053
Au4 -0.00013 -0.00054 -0.00064

H12 moved by 0.00681 0.00436 -0.01264
H1 -0.00388 -0.00129 -0.00089
H2 -0.00057 -0.00035 -0.00083
H3 -0.00251 0.00077 -0.00064
H4 0.00789 -0.00212 -0.00703
H5 0.00030 -0.00150 -0.00244
H6 0.00221 0.00160 -0.00293
H7 0.00124 0.00010 0.00038
H8 0.00041 0.00121 0.00042
H9 0.00070 -0.00013 0.00001
H10 -0.00130 0.00424 0.00298
H11 -0.00010 -0.00060 -0.00090
H12 -0.02329 -0.01622 0.04432
H13 0.00007 -0.00050 0.00103
H14 -0.00015 0.00121 0.00131
H15 0.00149 -0.00036 0.00043
H16 0.00073 0.00075 0.00100
H17 -0.00016 -0.00075 -0.00112
H18 0.00285 -0.00029 0.00137
H19 -0.00023 0.00074 -0.00134
H20 0.00090 -0.00047 -0.00104
H21 -0.00272 0.00110 -0.00158
H22 -0.00039 0.00084 -0.00189
H23 -0.00005 0.00014 0.00052
H24 0.00021 0.00044 -0.00016
H25 0.00077 0.00052 -0.00259
H26 -0.00009 0.00011 -0.00053
H27 0.00309 0.00364 -0.00472
Mg1 0.00098 0.00003 -0.00119
Mg2 0.00468 0.00359 -0.01303
Mg3 -0.00342 -0.00150 0.00079
Mg4 0.00451 0.00494 -0.00777
Mg5 0.00586 0.00283 -0.00860
Mg6 -0.00200 -0.00037 -0.00127
Mg7 0.00145 -0.00166 0.00335
Mg8 0.00046 -0.00099 0.00171
Mg9 -0.00222 -0.00079 0.00300
K1 0.00167 -0.00114 -0.00191
Rb1 0.00051 0.00030 -0.00041
Rb2 0.00001 -0.00029 0.00002
Rb3 -0.00059 0.00157 0.00071
Rb4 -0.00005 0.00025 -0.00020
Au1 0.00053 0.00059 0.00111
Au2 -0.00035 -0.00003 -0.00023
Au3 0.00033 0.00065 0.00042
Au4 0.00022 -0.00084 0.00032

H13 moved by 0.01500 -0.00001 0.00000
H1 0.00111 0.00007 0.00012
H2 -0.00076 -0.00040 -0.00094
H3 0.00072 -0.00028 0.00016
H4 0.00093 -0.00365 0.00242
H5 0.00029 -0.00160 -0.00195
H6 -0.00031 -0.00129 -0.00044
H7 0.00076 0.00377 -0.00195
H8 0.00057 0.00116 -0.00005
H9 0.00019 0.00067 0.00007
H10 0.00903 -0.00089 -0.00037
H11 -0.00016 -0.00027 -0.00011
H12 0.00102 -0.00147 -0.00037
H13 -0.07715 -0.00105 -0.00166
H14 -0.00019 0.00134 0.00136
H15 -0.00299 0.00025 -0.00017
H16 0.00868 0.00124 0.00100
H17 -0.00021 -0.00069 -0.00114
H18 0.00060 0.00122 0.00012
H19 0.00024 0.00058 -0.00109
H20 0.00102 -0.00087 -0.00085
H21 0.00024 -0.00129 -0.00331
H22 0.00027 0.00051 0.00092
H23 -0.00020 0.00075 0.00143
H24 0.00094 0.00107 0.00453
H25 -0.00050 -0.00013 0.00019
H26 -0.00002 0.00004 0.00015
H27 0.00138 0.00017 -0.00015
Mg1 -0.00159 -0.00135 0.00060
Mg2 -0.00165 0.00099 -0.00014
Mg3 0.00285 -0.00002 0.00030
Mg4 -0.00533 -0.00029 -0.00039
Mg5 0.02708 -0.01398 -0.00477
Mg6 0.03080 0.01558 0.00472
Mg7 -0.00081 -0.00010 0.00120
Mg8 0.00188 -0.00052 0.00022
Mg9 -0.00153 -0.00031 -0.00132
K1 -0.00058 -0.00057 0.00039
Rb1 0.00041 0.00014 -0.00020
Rb2 0.00153 -0.00003 0.00019
Rb3 0.00165 0.00087 0.00052
Rb4 -0.00125 0.00060 0.00006
Au1 0.00037 0.00034 0.00102
Au2 -0.00020 0.00031 0.00002
Au3 0.00060 0.00035 0.00030
Au4 0.00026 -0.00094 -0.00064

H13 moved by -0.01500 0.00001 0.00000
H1 -0.00127 0.00008 0.00008
H2 -0.00017 -0.00033 -0.00069
H3 -0.00024 -0.00030 0.00012
H4 -0.00067 0.00415 -0.00206
H5 0.00030 -0.00139 -0.00232
H6 -0.00016 0.00076 -0.00051
H7 -0.00073 -0.00360 0.00240
H8 0.00070 0.00113 -0.00007
H9 0.00022 -0.00115 0.00019
H10 -0.00872 0.00144 0.00072
H11 0.00009 -0.00106 -0.00119
H12 -0.00078 0.00109 -0.00012
H13 0.07692 -0.00122 0.00121
H14 -0.00021 0.00140 0.00130
H15 0.00287 -0.00005 -0.00006
H16 -0.00855 -0.00032 -0.00051
H17 -0.00008 -0.00015 -0.00039
H18 -0.00112 -0.00111 -0.00012
H19 -0.00017 0.00023 0.00098
H20 0.00114 -0.00092 -0.00040
H21 -0.00080 0.00049 0.00329
H22 -0.00013 0.00082 -0.00150
H23 -0.00029 -0.00008 0.00055
H24 -0.00112 -0.00065 -0.00398
H25 0.00011 -0.00013 0.00018
H26 -0.00013 0.00065 0.00085
H27 -0.00169 -0.00003 -0.00015
Mg1 0.00158 0.00085 -0.00083
Mg2 0.00138 -0.00129 0.00158
Mg3 -0.00255 -0.00016 0.00018
Mg4 0.00573 -0.00020 -0.00048
Mg5 -0.02899 0.01547 0.00489
Mg6 -0.02929 -0.01523 -0.00535
Mg7 0.00164 -0.00008 -0.00114
Mg8 -0.00308 -0.00056 0.00005
Mg9 0.00131 -0.00001 0.00140
K1 -0.00005 -0.00060 0.00027
Rb1 -0.00009 0.00008 -0.00015
Rb2 -0.00116 0.00057 0.00013
Rb3 -0.00188 0.00068 -0.00006
Rb4 0.00099 0.00110 0.00016
Au1 0.00029 0.00044 0.00114
Au2 -0.00088 -0.00036 0.00050
Au3 -0.00007 -0.00004 -0.00041
Au4 -0.00017 -0.00042 0.00033

H13 moved by -0.00060 0.01499 -0.00002
H1 -0.00012 -0.00021 0.00010
H2 -0.00038 -0.00010 -0.00132
H3 0.00023 -0.00011 0.00008
H4 -0.00162 0.00220 -0.00151
H5 0.00033 -0.00180 -0.00219
H6 -0.00058 0.00155 -0.00108
H7 0.00158 0.00160 -0.00124
H8 0.00074 0.00125 -0.00043
H9 0.00062 0.00151 -0.00059
H10 0.00097 -0.00152 0.00000
H11 0.00000 -0.00014 -0.00009
H12 -0.00102 -0.00062 -0.00004
H13 0.00316 -0.06560 -0.01107
H14 -0.00035 0.00149 0.00116
H15 -0.00007 0.01261 0.00060
H16 -0.00148 -0.00123 -0.00003
H17 -0.00019 -0.00002 -0.00035
H18 0.00076 -0.00046 0.00016
H19 0.00005 0.00023 -0.00031
H20 0.00107 -0.00092 -0.00035
H21 -0.00089 -0.00096 0.00130
H22 0.00001 0.00067 -0.00054
H23 -0.00037 0.00079 0.00130
H24 0.00021 -0.00095 0.00087
H25 -0.00019 0.00003 -0.00049
H26 0.00000 0.00077 0.00075
H27 -0.00021 -0.00013 -0.00037
Mg1 -0.00126 -0.00098 0.00021
Mg2 0.00123 -0.00104 0.00107
Mg3 0.00007 -0.00205 0.00415
Mg4 0.00042 0.00157 -0.00049
Mg5 -0.01380 0.02270 0.00463
Mg6 0.01216 0.02100 0.00411
Mg7 0.00081 0.00035 0.00029
Mg8 -0.00063 0.00116 0.00110
Mg9 -0.00032 -0.00016 0.00046
K1 -0.00031 -0.00095 0.00001
Rb1 0.00023 -0.00068 -0.00073
Rb2 -0.00037 0.00774 -0.00011
Rb3 -0.00027 0.00228 0.00071
Rb4 -0.00040 0.00037 -0.00008
Au1 0.00030 0.00053 0.00111
Au2 -0.00047 -0.00026 -0.00031
Au3 -0.00022 -0.00030 -0.00012
Au4 0.00056 -0.00122 -0.00033

H13 moved by 0.00060 -0.01499 0.00002
H1 -0.00005 0.00033 0.00011
H2 -0.00055 -0.00063 -0.00031
H3 0.00025 -0.00048 0.00019
H4 0.00186 -0.00172 0.00188
H5 0.00027 -0.00119 -0.00208
H6 0.00008 -0.00207 0.00010
H7 -0.00153 -0.00147 0.00170
H8 0.00053 0.00105 0.00031
H9 -0.00018 -0.00199 0.00082
H10 -0.00052 0.00204 0.00033
H11 -0.00006 -0.00119 -0.00121
H12 0.00124 0.00021 -0.00045
H13 -0.00309 0.06585 0.01112
H14 -0.00004 0.00126 0.00151
H15 -0.00004 -0.01206 -0.00079
H16 0.00147 0.00213 0.00050
H17 -0.00009 -0.00082 -0.00118
H18 -0.00126 0.00054 -0.00017
H19 0.00002 0.00059 0.00020
H20 0.00109 -0.00086 -0.00089
H21 0.00032 0.00016 -0.00135
H22 0.00013 0.00066 -0.00004
H23 -0.00011 -0.00013 0.00067
H24 -0.00039 0.00135 -0.00036
H25 -0.00020 -0.00029 0.00084
H26 -0.00015 -0.00008 0.00024
H27 -0.00009 0.00027 0.00004
Mg1 0.00122 0.00050 -0.00043
Mg2 -0.00147 0.00076 0.00038
Mg3 0.00022 0.00189 -0.00359
Mg4 -0.00002 -0.00198 -0.00037
Mg5 0.01228 -0.02214 -0.00469
Mg6 -0.01141 -0.02185 -0.00502
Mg7 0.00002 -0.00054 -0.00022
Mg8 -0.00057 -0.00225 -0.00082
Mg9 0.00010 -0.00015 -0.00036
K1 -0.00032 -0.00021 0.00066
Rb1 0.00009 0.00090 0.00036
Rb2 0.00078 -0.00786 0.00042
Rb3 0.00004 -0.00073 -0.00027
Rb4 0.00013 0.00130 0.00030
Au1 0.00035 0.00025 0.00104
Au2 -0.00061 0.00021 0.00083
Au3 0.00075 0.00060 0.00002
Au4 -0.00047 -0.00015 0.00003

H13 moved by -0.00681 -0.00436 0.01264
H1 -0.00067 -0.00004 0.00015
H2 -0.00041 -0.00059 -0.00015
H3 0.00002 -0.00033 0.00024
H4 0.00201 -0.00155 0.00030
H5 0.00050 -0.00168 -0.00199
H6 -0.00010 -0.00096 -0.00039
H7 -0.00229 -0.00484 0.00239
H8 0.00061 0.00102 -0.00032
H9 0.00014 -0.00174 0.00025
H10 -0.00430 0.00124 -0.00049
H11 0.00001 -0.00056 -0.00057
H12 0.00004 0.00054 -0.00101
H13 0.03362 0.00981 -0.01720
H14 -0.00019 0.00139 0.00128
H15 0.00132 -0.00083 -0.00186
H16 -0.00400 0.00043 -0.00096
H17 -0.00012 -0.00013 -0.00042
H18 -0.00091 -0.00032 -0.00078
H19 -0.00034 0.00025 0.00169
H20 0.00092 -0.00099 -0.00044
H21 -0.00239 0.00133 0.00388
H22 0.00033 0.00058 0.00064
H23 -0.00020 0.00055 0.00128
H24 0.00262 0.00163 0.00229
H25 -0.00003 -0.00057 0.00099
H26 -0.00016 0.00072 0.00104
H27 -0.00071 0.00017 -0.00001
Mg1 0.00221 0.00127 -0.00083
Mg2 -0.00102 0.00036 0.00070
Mg3 -0.00103 0.00192 0.00020
Mg4 0.00284 -0.00061 -0.00011
Mg5 -0.01269 0.00424 0.00870
Mg6 -0.01375 -0.00961 0.00436
Mg7 0.00239 0.00014 -0.00174
Mg8 -0.00130 -0.00005 -0.00399
Mg9 -0.00141 0.00010 -0.00101
K1 -0.00016 -0.00056 0.00027
Rb1 0.00000 0.00004 -0.00009
Rb2 -0.00032 -0.00177 0.00096
Rb3 -0.00085 -0.00003 0.00064
Rb4 0.00042 0.00101 0.00036
Au1 0.00040 0.00024 0.00132
Au2 -0.00114 -0.00078 0.00135
Au3 -0.00016 0.00011 -0.00052
Au4 0.00027 -0.00054 -0.00039

H13 moved by 0.00681 0.00436 -0.01264
H1 0.00051 0.00017 0.00007
H2 -0.00052 -0.00014 -0.00147
H3 0.00046 -0.00026 0.00003
H4 -0.00175 0.00202 0.00009
H5 0.00009 -0.00131 -0.00227
H6 -0.00037 0.00042 -0.00056
H7 0.00237 0.00506 -0.00196
H8 0.00066 0.00127 0.00019
H9 0.00027 0.00127 0.00000
H10 0.00471 -0.00070 0.00081
H11 -0.00007 -0.00076 -0.00072
H12 0.00019 -0.00094 0.00051
H13 -0.03380 -0.00953 0.01781
H14 -0.00021 0.00135 0.00139
H15 -0.00144 0.00106 0.00165
H16 0.00402 0.00047 0.00145
H17 -0.00017 -0.00071 -0.00111
H18 0.00040 0.00041 0.00078
H19 0.00042 0.00057 -0.00178
H20 0.00124 -0.00079 -0.00081
H21 0.00178 -0.00209 -0.00385
H22 -0.00019 0.00075 -0.00121
H23 -0.00029 0.00012 0.00069
H24 -0.00277 -0.00121 -0.00176
H25 -0.00037 0.00031 -0.00063
H26 0.00001 -0.00003 -0.00004
H27 0.00040 -0.00003 -0.00032
Mg1 -0.00225 -0.00177 0.00058
Mg2 0.00074 -0.00065 0.00075
Mg3 0.00136 -0.00211 0.00029
Mg4 -0.00244 0.00018 -0.00075
Mg5 0.01203 -0.00395 -0.00915
Mg6 0.01391 0.00859 -0.00523
Mg7 -0.00154 -0.00032 0.00180
Mg8 0.00007 -0.00103 0.00421
Mg9 0.00119 -0.00041 0.00110
K1 -0.00047 -0.00060 0.00039
Rb1 0.00032 0.00017 -0.00026
Rb2 0.00070 0.00225 -0.00066
Rb3 0.00065 0.00158 -0.00039
Rb4 -0.00069 0.00066 -0.00014
Au1 0.00025 0.00054 0.00084
Au2 0.00006 0.00074 -0.00082
Au3 0.00069 0.00018 0.00041
Au4 -0.00017 -0.00083 0.00007

H14 moved by 0.01500 -0.00001 0.00000
H1 -0.00014 -0.00003 0.00011
H2 0.00064 -0.00061 -0.00101
H3 0.00029 -0.00042 -0.00002
H4 0.00025 0.00028 0.00024
H5 -0.01327 0.00025 -0.00045
H6 -0.00003 -0.00014 -0.00038
H7 -0.00005 0.00012 0.00020
H8 0.00071 0.00112 -0.00011
H9 0.00002 -0.00018 0.00029
H10 0.00031 0.00029 0.00024
H11 0.00008 -0.00064 -0.00055
H12 0.00022 -0.00028 -0.00028
H13 -0.00006 0.00014 0.00022
H14 -0.02779 -0.00069 -0.00671
H15 -0.00007 0.00025 -0.00005
H16 -0.00011 0.00050 0.00021
H17 -0.00020 -0.00038 -0.00075
H18 -0.00037 -0.00002 -0.00001
H19 -0.00019 0.00040 -0.00008
H20 0.00172 -0.00097 -0.00055
H21 -0.00036 -0.00038 -0.00002
H22 -0.00015 0.00130 0.00003
H23 -0.00026 0.00042 0.00103
H24 -0.00026 0.00053 0.00006
H25 -0.00034 -0.00035 0.00005
H26 -0.00004 0.00032 0.00058
H27 -0.00022 -0.00010 -0.00006
Mg1 0.00034 -0.00011 0.00006
Mg2 -0.00042 -0.00010 0.00048
Mg3 0.00006 -0.00023 0.00025
Mg4 0.00019 -0.00016 -0.00059
Mg5 -0.00048 0.00009 -0.00021
Mg6 0.00022 -0.00055 -0.00040
Mg7 0.00061 0.00005 0.00001
Mg8 0.00037 -0.00068 0.00043
Mg9 -0.00147 -0.00030 0.00020
K1 0.00375 -0.00336 0.00132
Rb1 0.00071 0.00023 -0.00041
Rb2 0.00445 -0.00138 0.00275
Rb3 -0.00033 0.00077 -0.00011
Rb4 0.00100 0.00138 -0.00078
Au1 0.03097 0.00438 0.00488
Au2 -0.00069 -0.00009 0.00007
Au3 0.00025 0.00008 -0.00005
Au4 0.00014 -0.00074 -0.00013

H14 moved by -0.01500 0.00001 0.00000
H1 -0.00003 0.00016 0.00010
H2 -0.00157 -0.00012 -0.00062
H3 0.00020 -0.00017 0.00028
H4 -0.00001 0.00021 0.00013
H5 0.01384 -0.00341 -0.00393
H6 -0.00046 -0.00038 -0.00058
H7 0.00010 0.00002 0.00025
H8 0.00056 0.00117 -0.00002
H9 0.00040 -0.00031 -0.00007
H10 0.00011 0.00023 0.00010
H11 -0.00015 -0.00068 -0.00076
H12 0.00001 -0.00013 -0.00022
H13 -0.00007 0.00045 0.00030
H14 0.02764 0.00466 0.01057
H15 -0.00005 0.00009 -0.00018
H16 0.00014 0.00039 0.00027
H17 -0.00008 -0.00046 -0.00078
H18 -0.00013 0.00011 0.00001
H19 0.00026 0.00042 -0.00002
H20 0.00045 -0.00080 -0.00069
H21 -0.00022 -0.00042 0.00000
H22 0.00030 0.00001 -0.00061
H23 -0.00022 0.00025 0.00094
H24 0.00010 -0.00012 0.00049
H25 -0.00006 0.00008 0.00030
H26 -0.00012 0.00037 0.00042
H27 -0.00008 0.00023 -0.00026
Mg1 -0.00038 -0.00036 -0.00028
Mg2 0.00016 -0.00019 0.00097
Mg3 0.00025 0.00006 0.00029
Mg4 0.00021 -0.00027 -0.00027
Mg5 0.00001 -0.00001 -0.00014
Mg6 -0.00028 -0.00056 -0.00073
Mg7 0.00023 -0.00023 0.00006
Mg8 -0.00158 -0.00039 -0.00018
Mg9 0.00124 0.00006 -0.00013
K1 -0.00423 0.00204 -0.00061
Rb1 -0.00042 -0.00005 0.00007
Rb2 -0.00423 0.00192 -0.00256
Rb3 0.00012 0.00077 0.00056
Rb4 -0.00123 0.00032 0.00095
Au1 -0.03055 -0.00460 -0.00365
Au2 -0.00040 0.00003 0.00045
Au3 0.00028 0.00022 -0.00005
Au4 -0.00005 -0.00062 -0.00018

H14 moved by -0.00060 0.01499 -0.00002
H1 -0.00026 0.00030 0.00038
H2 -0.00072 -0.00038 -0.00073
H3 -0.00016 -0.00004 0.00064
H4 0.00023 0.00048 0.00078
H5 0.00287 0.00924 0.01930
H6 -0.00011 0.00008 -0.00025
H7 0.00016 0.00051 0.00050
H8 0.00060 0.00078 -0.00009
H9 0.00073 0.00044 0.00161
H10 0.00024 0.00033 0.00020
H11 -0.00002 -0.00077 -0.00071
H12 -0.00002 0.00003 -0.00004
H13 -0.00010 0.00041 0.00030
H14 -0.00212 -0.12455 -0.09556
H15 0.00015 0.00051 0.00010
H16 0.00014 0.00135 -0.00003
H17 -0.00013 -0.00055 -0.00074
H18 -0.00043 0.00089 0.00023
H19 -0.00018 0.00051 0.00010
H20 0.00103 -0.00093 -0.00068
H21 -0.00027 -0.00026 0.00000
H22 -0.00091 0.00203 0.00045
H23 -0.00023 0.00057 0.00081
H24 0.00005 0.00018 0.00001
H25 0.00076 0.00082 0.00074
H26 -0.00007 0.00051 0.00043
H27 -0.00013 0.00031 -0.00032
Mg1 0.00042 -0.00115 -0.00106
Mg2 0.00023 -0.00060 -0.00032
Mg3 -0.00059 -0.00080 -0.00067
Mg4 0.00021 -0.00087 -0.00056
Mg5 -0.00032 -0.00019 -0.00054
Mg6 0.00006 -0.00144 -0.00065
Mg7 -0.00009 -0.00056 0.00027
Mg8 0.00035 -0.00091 0.00071
Mg9 -0.00044 -0.00494 0.00205
K1 -0.00305 0.00169 -0.00021
Rb1 0.00006 0.00057 -0.00003
Rb2 -0.00188 0.00127 -0.00078
Rb3 -0.00070 0.00148 -0.00002
Rb4 0.00065 0.00199 -0.00042
Au1 0.00401 0.11131 0.07491
Au2 -0.00039 0.00039 0.00060
Au3 0.00039 0.00036 -0.00032
Au4 -0.00002 -0.00040 -0.00043

H14 moved by 0.00060 -0.01499 0.00002
H1 0.00010 -0.00017 -0.00018
H2 -0.00021 -0.00035 -0.00090
H3 0.00065 -0.00055 -0.00038
H4 0.00002 0.00001 -0.00041
H5 -0.00223 -0.01212 -0.02315
H6 -0.00038 -0.00060 -0.00071
H7 -0.00011 -0.00037 -0.00005
H8 0.00067 0.00152 -0.00004
H9 -0.00031 -0.00092 -0.00139
H10 0.00017 0.00019 0.00014
H11 -0.00005 -0.00055 -0.00059
H12 0.00024 -0.00043 -0.00045
H13 -0.00003 0.00017 0.00021
H14 0.00114 0.12321 0.09218
H15 -0.00027 -0.00018 -0.00033
H16 -0.00012 -0.00046 0.00050
H17 -0.00015 -0.00028 -0.00078
H18 -0.00007 -0.00082 -0.00024
H19 0.00025 0.00031 -0.00021
H20 0.00113 -0.00085 -0.00057
H21 -0.00030 -0.00055 -0.00002
H22 0.00105 -0.00071 -0.00103
H23 -0.00025 0.00009 0.00117
H24 -0.00020 0.00021 0.00055
H25 -0.00116 -0.00109 -0.00038
H26 -0.00008 0.00018 0.00056
H27 -0.00018 -0.00018 0.00000
Mg1 -0.00045 0.00068 0.00085
Mg2 -0.00048 0.00032 0.00178
Mg3 0.00090 0.00062 0.00121
Mg4 0.00018 0.00045 -0.00031
Mg5 -0.00015 0.00029 0.00019
Mg6 -0.00010 0.00034 -0.00048
Mg7 0.00092 0.00038 -0.00021
Mg8 -0.00157 -0.00015 -0.00045
Mg9 0.00021 0.00468 -0.00193
K1 0.00254 -0.00293 0.00090
Rb1 0.00025 -0.00038 -0.00032
Rb2 0.00224 -0.00084 0.00109
Rb3 0.00049 0.00007 0.00047
Rb4 -0.00090 -0.00033 0.00062
Au1 -0.00297 -0.10641 -0.06717
Au2 -0.00070 -0.00045 -0.00009
Au3 0.00013 -0.00006 0.00022
Au4 0.00012 -0.00096 0.00012

H14 moved by -0.00681 -0.00436 0.01264
H1 -0.00017 0.00010 0.00023
H2 -0.00110 -0.00019 -0.00075
H3 -0.00005 0.00000 0.00049
H4 0.00007 0.00013 0.00030
H5 0.00770 0.01565 -0.00372
H6 -0.00021 -0.00036 -0.00017
H7 0.00017 0.00019 0.00038
H8 0.00065 0.00114 -0.00028
H9 0.00070 0.00025 0.00092
H10 0.00008 0.00007 0.00003
H11 -0.00012 -0.00059 -0.00030
H12 0.00004 -0.00020 -0.00029
H13 -0.00003 0.00018 0.00017
H14 0.00557 -0.04122 -0.06066
H15 -0.00002 0.00016 -0.00021
H16 0.00005 -0.00010 0.00027
H17 -0.00005 -0.00031 -0.00051
H18 -0.00024 0.00014 -0.00007
H19 0.00001 0.00044 0.00011
H20 0.00070 -0.00087 -0.00066
H21 -0.00039 -0.00044 -0.00006
H22 -0.00053 0.00096 0.00007
H23 -0.00019 0.00046 0.00106
H24 -0.00054 0.00060 -0.00011
H25 0.00064 0.00046 0.00071
H26 -0.00004 0.00064 0.00062
H27 0.00027 0.00044 -0.00049
Mg1 0.00002 -0.00084 -0.00062
Mg2 0.00028 -0.00025 0.00026
Mg3 -0.00026 -0.00030 -0.00021
Mg4 0.00047 0.00001 -0.00001
Mg5 -0.00013 0.00019 -0.00012
Mg6 -0.00042 -0.00038 -0.00009
Mg7 -0.00010 -0.00027 0.00015
Mg8 -0.00010 -0.00028 0.00014
Mg9 0.00005 -0.00327 0.00019
K1 -0.00022 -0.00073 0.00060
Rb1 -0.00059 -0.00052 0.00057
Rb2 0.00094 0.00002 0.00073
Rb3 -0.00054 0.00108 -0.00019
Rb4 -0.00122 0.00013 0.00133
Au1 -0.01097 0.02849 0.06025
Au2 -0.00046 0.00014 0.00027
Au3 0.00022 0.00008 -0.00028
Au4 0.00008 -0.00100 -0.00007

H14 moved by 0.00681 0.00436 -0.01264
H1 0.00000 0.00003 -0.00002
H2 0.00017 -0.00054 -0.00088
H3 0.00054 -0.00060 -0.00022
H4 0.00017 0.00036 0.00007
H5 -0.00705 -0.01865 -0.00066
H6 -0.00027 -0.00017 -0.00080
H7 -0.00012 -0.00004 0.00008
H8 0.00062 0.00115 0.00016
H9 -0.00029 -0.00074 -0.00069
H10 0.00034 0.00046 0.00031
H11 0.00006 -0.00073 -0.00101
H12 0.00019 -0.00020 -0.00020
H13 -0.00009 0.00040 0.00034
H14 -0.00652 0.04310 0.06384
H15 -0.00010 0.00018 -0.00001
H16 -0.00002 0.00100 0.00021
H17 -0.00024 -0.00053 -0.00102
H18 -0.00027 -0.00005 0.00006
H19 0.00006 0.00037 -0.00022
H20 0.00146 -0.00091 -0.00059
H21 -0.00019 -0.00036 0.00004
H22 0.00068 0.00036 -0.00065
H23 -0.00030 0.00021 0.00091
H24 0.00038 -0.00019 0.00066
H25 -0.00104 -0.00072 -0.00035
H26 -0.00011 0.00005 0.00037
H27 -0.00057 -0.00030 0.00017
Mg1 -0.00005 0.00037 0.00041
Mg2 -0.00054 -0.00003 0.00120
Mg3 0.00058 0.00013 0.00074
Mg4 -0.00007 -0.00044 -0.00085
Mg5 -0.00035 -0.00010 -0.00023
Mg6 0.00037 -0.00073 -0.00103
Mg7 0.00093 0.00010 -0.00009
Mg8 -0.00111 -0.00078 0.00012
Mg9 -0.00027 0.00302 -0.00012
K1 -0.00043 -0.00042 0.00004
Rb1 0.00085 0.00068 -0.00090
Rb2 -0.00056 0.00043 -0.00040
Rb3 0.00033 0.00046 0.00064
Rb4 0.00106 0.00160 -0.00120
Au1 0.01208 -0.02687 -0.05840
Au2 -0.00063 -0.00020 0.00025
Au3 0.00030 0.00022 0.00017
Au4 0.00002 -0.00036 -0.00024

H15 moved by 0.01500 -0.00001 0.00000
H1 0.00277 0.00004 -0.00006
H2 -0.00063 -0.00048 -0.00090
H3 0.00143 -0.00027 0.00006
H4 0.00402 0.00117 0.00698
H5 0.00035 -0.00149 -0.00183
H6 0.00033 -0.00138 0.00142
H7 0.00373 -0.00053 -0.00652
H8 0.00067 0.00092 -0.00003
H9 0.00060 0.00102 -0.00175
H10 0.00105 0.00132 0.00012
H11 -0.00008 -0.00064 -0.00045
H12 0.00487 0.00030 0.00065
H13 -0.00299 0.00021 0.00028
H14 -0.00021 0.00158 0.00145
H15 -0.05135 0.00015 0.00172
H16 0.00086 -0.00067 0.00026
H17 -0.00019 -0.00042 -0.00095
H18 0.00541 -0.00036 -0.00149
H19 0.00097 0.00072 -0.00150
H20 0.00116 -0.00097 -0.00084
H21 0.00048 0.00257 -0.00408
H22 0.00100 0.00055 0.00108
H23 -0.00022 0.00044 0.00126
H24 0.00006 -0.00232 0.00306
H25 -0.00122 -0.00011 0.00023
H26 -0.00003 0.00017 0.00024
H27 0.00081 0.00001 -0.00008
Mg1 -0.00262 -0.00198 0.00193
Mg2 -0.00311 0.00140 -0.00101
Mg3 0.01096 0.00001 -0.00015
Mg4 -0.00410 0.00004 -0.00048
Mg5 0.01222 0.00329 0.00167
Mg6 0.01239 -0.00456 -0.00162
Mg7 -0.00074 -0.00043 0.00124
Mg8 0.00127 -0.00074 0.00007
Mg9 -0.00106 0.00004 -0.00127
K1 -0.00134 -0.00066 0.00031
Rb1 0.00139 0.00000 -0.00033
Rb2 0.00068 0.00041 0.00015
Rb3 0.00040 0.00075 0.00024
Rb4 -0.00046 0.00080 0.00011
Au1 0.00040 0.00012 0.00095
Au2 -0.00043 0.00058 0.00009
Au3 0.00039 0.00009 0.00025
Au4 0.00008 -0.00070 -0.00046

H15 moved by -0.01500 0.00001 0.00000
H1 -0.00294 0.00009 0.00025
H2 -0.00030 -0.00025 -0.00073
H3 -0.00095 -0.00032 0.00020
H4 -0.00373 -0.00069 -0.00666
H5 0.00025 -0.00150 -0.00243
H6 -0.00079 0.00086 -0.00238
H7 -0.00373 0.00067 0.00694
H8 0.00060 0.00137 -0.00009
H9 -0.00020 -0.00149 0.00200
H10 -0.00062 -0.00081 0.00022
H11 0.00002 -0.00068 -0.00084
H12 -0.00473 -0.00071 -0.00116
H13 0.00286 0.00048 0.00025
H14 -0.00019 0.00116 0.00121
H15 0.05127 0.00191 -0.00184
H16 -0.00085 0.00156 0.00021
H17 -0.00009 -0.00042 -0.00057
H18 -0.00582 0.00045 0.00145
H19 -0.00090 0.00009 0.00140
H20 0.00100 -0.00081 -0.00040
H21 -0.00104 -0.00338 0.00408
H22 -0.00086 0.00078 -0.00165
H23 -0.00027 0.00024 0.00071
H24 -0.00023 0.00272 -0.00249
H25 0.00082 -0.00015 0.00013
H26 -0.00013 0.00053 0.00076
H27 -0.00112 0.00012 -0.00024
Mg1 0.00261 0.00147 -0.00213
Mg2 0.00284 -0.00170 0.00248
Mg3 -0.01067 -0.00022 0.00074
Mg4 0.00450 -0.00043 -0.00038
Mg5 -0.01352 -0.00407 -0.00205
Mg6 -0.01168 0.00259 0.00047
Mg7 0.00157 0.00025 -0.00118
Mg8 -0.00247 -0.00033 0.00019
Mg9 0.00083 -0.00035 0.00136
K1 0.00070 -0.00052 0.00035
Rb1 -0.00106 0.00018 -0.00005
Rb2 -0.00031 0.00005 0.00018
Rb3 -0.00063 0.00080 0.00019
Rb4 0.00019 0.00087 0.00012
Au1 0.00026 0.00066 0.00120
Au2 -0.00066 -0.00063 0.00043
Au3 0.00014 0.00021 -0.00036
Au4 0.00002 -0.00067 0.00014

H15 moved by -0.00060 0.01499 -0.00002
H1 -0.00030 -0.00030 -0.00009
H2 -0.00052 -0.00013 -0.00126
H3 0.00024 -0.00061 0.00002
H4 0.00104 -0.00146 0.00176
H5 0.00024 -0.00125 -0.00204
H6 -0.00317 0.00053 -0.00401
H7 -0.00139 -0.00167 0.00259
H8 0.00048 0.00190 0.00043
H9 0.00367 0.00082 -0.00375
H10 0.00147 -0.00022 0.00014
H11 -0.00001 -0.00024 -0.00053
H12 -0.00054 -0.00150 -0.00035
H13 0.00020 0.01253 0.00345
H14 -0.00011 0.00172 0.00148
H15 0.00101 -0.05181 0.00082
H16 -0.00126 0.00025 0.00018
H17 -0.00021 -0.00003 -0.00074
H18 -0.00039 -0.00128 0.00012
H19 0.00037 0.00019 -0.00109
H20 0.00110 -0.00084 -0.00063
H21 0.00158 0.00070 -0.00305
H22 -0.00034 0.00037 -0.00147
H23 -0.00031 0.00022 0.00094
H24 -0.00109 0.00144 -0.00210
H25 -0.00007 -0.00077 -0.00063
H26 0.00003 0.00014 0.00036
H27 -0.00025 -0.00014 -0.00051
Mg1 -0.00091 0.00227 0.00049
Mg2 0.00092 0.00196 0.00152
Mg3 -0.00048 0.00940 -0.00045
Mg4 0.00043 0.00107 -0.00024
Mg5 0.00064 0.01462 0.00052
Mg6 -0.00154 0.01372 0.00031
Mg7 -0.00067 0.00001 0.00130
Mg8 -0.00078 -0.00092 0.00220
Mg9 0.00098 0.00008 0.00145
K1 -0.00029 -0.00062 0.00017
Rb1 -0.00013 0.00261 0.00248
Rb2 0.00037 -0.00299 0.00008
Rb3 -0.00014 0.00082 -0.00050
Rb4 -0.00027 0.00011 -0.00017
Au1 0.00047 0.00037 0.00078
Au2 -0.00048 0.00013 -0.00039
Au3 0.00001 -0.00015 0.00032
Au4 0.00037 -0.00099 0.00007

H15 moved by 0.00060 -0.01499 0.00002
H1 0.00013 0.00043 0.00030
H2 -0.00041 -0.00060 -0.00037
H3 0.00024 0.00001 0.00025
H4 -0.00073 0.00198 -0.00131
H5 0.00036 -0.00173 -0.00222
H6 0.00265 -0.00104 0.00300
H7 0.00137 0.00184 -0.00206
H8 0.00078 0.00040 -0.00056
H9 -0.00321 -0.00129 0.00394
H10 -0.00106 0.00076 0.00020
H11 -0.00006 -0.00108 -0.00077
H12 0.00079 0.00110 -0.00014
H13 -0.00034 -0.01217 -0.00300
H14 -0.00028 0.00103 0.00119
H15 -0.00127 0.05330 -0.00092
H16 0.00129 0.00067 0.00029
H17 -0.00007 -0.00081 -0.00079
H18 -0.00014 0.00138 -0.00012
H19 -0.00030 0.00063 0.00099
H20 0.00106 -0.00094 -0.00061
H21 -0.00216 -0.00148 0.00301
H22 0.00047 0.00095 0.00090
H23 -0.00018 0.00045 0.00103
H24 0.00094 -0.00102 0.00265
H25 -0.00032 0.00050 0.00100
H26 -0.00018 0.00055 0.00063
H27 -0.00006 0.00028 0.00018
Mg1 0.00089 -0.00271 -0.00072
Mg2 -0.00118 -0.00220 -0.00007
Mg3 0.00079 -0.00950 0.00077
Mg4 -0.00004 -0.00153 -0.00062
Mg5 -0.00177 -0.01504 -0.00089
Mg6 0.00229 -0.01551 -0.00147
Mg7 0.00150 -0.00020 -0.00123
Mg8 -0.00042 -0.00016 -0.00195
Mg9 -0.00122 -0.00039 -0.00136
K1 -0.00035 -0.00054 0.00049
Rb1 0.00045 -0.00233 -0.00272
Rb2 0.00000 0.00343 0.00025
Rb3 -0.00009 0.00072 0.00094
Rb4 0.00001 0.00156 0.00039
Au1 0.00018 0.00041 0.00137
Au2 -0.00060 -0.00017 0.00091
Au3 0.00051 0.00044 -0.00042
Au4 -0.00028 -0.00038 -0.00038

H15 moved by -0.00681 -0.00436 0.01264
H1 -0.00130 0.00004 0.00000
H2 -0.00033 -0.00041 -0.00038
H3 -0.00028 -0.00026 0.00008
H4 0.00387 0.00168 0.00121
H5 0.00039 -0.00157 -0.00199
H6 0.00177 -0.00105 0.00046
H7 -0.00711 0.00206 0.00731
H8 0.00052 0.00112 -0.00077
H9 -0.00258 -0.00232 0.00298
H10 -0.00050 0.00002 -0.00061
H11 -0.00001 -0.00072 -0.00059
H12 -0.00256 -0.00010 -0.00154
H13 0.00118 -0.00260 -0.00226
H14 -0.00017 0.00136 0.00123
H15 0.02518 0.01645 -0.04583
H16 -0.00009 0.00114 -0.00046
H17 -0.00009 -0.00050 -0.00048
H18 -0.00154 0.00061 -0.00054
H19 -0.00100 -0.00002 0.00257
H20 0.00082 -0.00079 -0.00023
H21 -0.00396 -0.00540 0.00600
H22 0.00024 0.00058 0.00096
H23 -0.00019 0.00033 0.00111
H24 0.00137 -0.00130 0.00160
H25 0.00021 -0.00034 0.00192
H26 -0.00020 0.00059 0.00093
H27 -0.00057 -0.00006 0.00021
Mg1 0.00338 0.00098 -0.00061
Mg2 -0.00105 -0.00015 0.00182
Mg3 -0.00445 -0.00342 0.01226
Mg4 0.00199 -0.00043 0.00022
Mg5 -0.00570 -0.00620 0.00682
Mg6 -0.00628 -0.00243 0.00767
Mg7 0.00300 0.00048 -0.00278
Mg8 -0.00170 0.00049 -0.00241
Mg9 -0.00127 0.00002 -0.00144
K1 0.00014 -0.00066 0.00043
Rb1 -0.00063 0.00101 0.00278
Rb2 -0.00013 0.00119 0.00062
Rb3 -0.00022 0.00020 0.00007
Rb4 0.00008 0.00114 0.00025
Au1 0.00038 0.00034 0.00116
Au2 -0.00076 -0.00087 0.00102
Au3 -0.00006 0.00034 -0.00049
Au4 0.00020 -0.00055 -0.00028

H15 moved by 0.00681 0.00436 -0.01264
H1 0.00115 0.00009 0.00021
H2 -0.00060 -0.00032 -0.00125
H3 0.00076 -0.00033 0.00019
H4 -0.00359 -0.00120 -0.00078
H5 0.00021 -0.00141 -0.00227
H6 -0.00226 0.00053 -0.00142
H7 0.00725 -0.00198 -0.00695
H8 0.00075 0.00116 0.00064
H9 0.00304 0.00187 -0.00277
H10 0.00093 0.00051 0.00094
H11 -0.00005 -0.00060 -0.00070
H12 0.00278 -0.00030 0.00104
H13 -0.00130 0.00329 0.00278
H14 -0.00023 0.00139 0.00144
H15 -0.02488 -0.01645 0.04708
H16 0.00011 -0.00024 0.00094
H17 -0.00020 -0.00034 -0.00105
H18 0.00100 -0.00052 0.00054
H19 0.00108 0.00084 -0.00268
H20 0.00133 -0.00099 -0.00101
H21 0.00332 0.00452 -0.00594
H22 -0.00009 0.00074 -0.00153
H23 -0.00029 0.00034 0.00086
H24 -0.00152 0.00172 -0.00105
H25 -0.00061 0.00008 -0.00155
H26 0.00004 0.00011 0.00007
H27 0.00026 0.00020 -0.00053
Mg1 -0.00343 -0.00147 0.00036
Mg2 0.00077 -0.00012 -0.00037
Mg3 0.00466 0.00380 -0.01323
Mg4 -0.00159 -0.00001 -0.00109
Mg5 0.00483 0.00598 -0.00727
Mg6 0.00623 0.00133 -0.00876
Mg7 -0.00214 -0.00067 0.00284
Mg8 0.00047 -0.00156 0.00268
Mg9 0.00104 -0.00033 0.00153
K1 -0.00077 -0.00051 0.00024
Rb1 0.00095 -0.00071 -0.00306
Rb2 0.00051 -0.00073 -0.00030
Rb3 0.00000 0.00135 0.00036
Rb4 -0.00035 0.00054 -0.00003
Au1 0.00028 0.00043 0.00100
Au2 -0.00032 0.00082 -0.00050
Au3 0.00058 -0.00004 0.00038
Au4 -0.00010 -0.00082 -0.00004

H16 moved by 0.01500 -0.00001 0.00000
H1 0.00044 0.00355 -0.00174
H2 -0.00030 -0.00021 -0.00108
H3 0.00020 0.00003 0.00013
H4 0.00136 0.00012 0.00022
H5 0.00020 -0.00144 -0.00213
H6 0.00023 -0.00024 -0.00048
H7 0.00066 -0.00320 0.00202
H8 0.00082 0.00113 0.00013
H9 0.00012 -0.00099 0.00020
H10 0.00881 0.00113 0.00099
H11 0.00020 -0.00069 -0.00073
H12 0.00100 0.00105 -0.00018
H13 0.00850 -0.00083 -0.00025
H14 -0.00033 0.00150 0.00135
H15 0.00081 -0.00106 -0.00020
H16 -0.07531 -0.00049 0.00173
H17 -0.00023 0.00014 -0.00007
H18 -0.00344 -0.00045 0.00012
H19 -0.00024 0.00048 -0.00012
H20 0.00116 -0.00111 -0.00041
H21 0.00142 -0.00040 0.00002
H22 0.00014 0.00090 -0.00170
H23 -0.00044 0.00027 0.00092
H24 0.00162 -0.00053 -0.00389
H25 -0.00004 -0.00040 0.00128
H26 0.00014 0.00079 0.00097
H27 0.00097 0.00138 0.00389
Mg1 0.00269 -0.00013 -0.00025
Mg2 -0.00190 -0.00099 0.00163
Mg3 -0.00118 0.00084 -0.00053
Mg4 0.03127 0.01660 0.00259
Mg5 -0.00566 0.00002 -0.00002
Mg6 0.02741 -0.01545 -0.00454
Mg7 -0.00097 -0.00009 -0.00137
Mg8 -0.00208 -0.00140 0.00187
Mg9 0.00279 0.00010 0.00008
K1 -0.00014 -0.00074 0.00000
Rb1 0.00002 0.00032 0.00005
Rb2 -0.00108 -0.00157 0.00008
Rb3 -0.00102 0.00074 -0.00147
Rb4 0.00188 0.00158 0.00018
Au1 0.00014 0.00029 0.00114
Au2 -0.00058 0.00008 0.00026
Au3 -0.00012 -0.00007 -0.00054
Au4 0.00010 -0.00055 -0.00015

H16 moved by -0.01500 0.00001 0.00000
H1 -0.00062 -0.00341 0.00194
H2 -0.00063 -0.00053 -0.00055
H3 0.00027 -0.00063 0.00015
H4 -0.00111 0.00040 0.00014
H5 0.00040 -0.00154 -0.00214
H6 -0.00072 -0.00028 -0.00048
H7 -0.00060 0.00336 -0.00157
H8 0.00044 0.00116 -0.00025
H9 0.00032 0.00051 0.00005
H10 -0.00830 -0.00059 -0.00064
H11 -0.00027 -0.00064 -0.00057
H12 -0.00079 -0.00144 -0.00031
H13 -0.00873 0.00144 0.00078
H14 -0.00007 0.00125 0.00132
H15 -0.00091 0.00142 -0.00003
H16 0.07523 -0.00140 -0.00192
H17 -0.00005 -0.00098 -0.00145
H18 0.00293 0.00038 -0.00013
H19 0.00031 0.00034 0.00002
H20 0.00100 -0.00067 -0.00084
H21 -0.00199 -0.00039 -0.00002
H22 0.00000 0.00043 0.00113
H23 -0.00005 0.00040 0.00105
H24 -0.00176 0.00095 0.00446
H25 -0.00035 0.00014 -0.00092
H26 -0.00030 -0.00010 0.00003
H27 -0.00130 -0.00124 -0.00421
Mg1 -0.00272 -0.00035 -0.00004
Mg2 0.00167 0.00070 -0.00019
Mg3 0.00147 -0.00103 0.00106
Mg4 -0.02936 -0.01554 -0.00317
Mg5 0.00519 0.00000 -0.00034
Mg6 -0.02888 0.01575 0.00379
Mg7 0.00182 -0.00010 0.00143
Mg8 0.00088 0.00032 -0.00162
Mg9 -0.00302 -0.00042 0.00003
K1 -0.00049 -0.00042 0.00067
Rb1 0.00030 -0.00011 -0.00041
Rb2 0.00144 0.00206 0.00025
Rb3 0.00080 0.00081 0.00192
Rb4 -0.00211 0.00005 0.00003
Au1 0.00051 0.00049 0.00102
Au2 -0.00050 -0.00013 0.00027
Au3 0.00065 0.00037 0.00043
Au4 -0.00001 -0.00081 -0.00016

H16 moved by -0.00060 0.01499 -0.00002
H1 0.00129 0.00130 -0.00117
H2 -0.00039 -0.00040 -0.00076
H3 0.00117 0.00156 -0.00048
H4 0.00011 0.00000 0.00007
H5 0.00034 -0.00170 -0.00253
H6 -0.00022 0.00006 -0.00064
H7 -0.00145 0.00166 -0.00118
H8 0.00066 0.00117 -0.00030
H9 -0.00047 0.00141 -0.00059
H10 -0.00073 -0.00118 0.00004
H11 -0.00016 -0.00036 -0.00036
H12 0.00116 -0.00050 -0.00010
H13 0.00039 -0.00131 0.00011
H14 -0.00014 0.00227 0.00102
H15 -0.00121 -0.00004 0.00002
H16 0.00343 -0.06060 -0.00927
H17 0.00019 0.00076 0.00047
H18 0.00022 0.01313 0.00023
H19 -0.00002 0.00055 -0.00069
H20 0.00124 -0.00090 -0.00055
H21 -0.00050 -0.00061 -0.00008
H22 0.00040 0.00062 -0.00055
H23 -0.00025 0.00074 0.00145
H24 -0.00066 -0.00089 0.00133
H25 -0.00040 -0.00013 -0.00009
H26 0.00004 0.00131 0.00125
H27 0.00064 -0.00062 0.00103
Mg1 -0.00010 -0.00224 0.00407
Mg2 -0.00142 -0.00077 0.00112
Mg3 0.00155 -0.00088 0.00073
Mg4 0.01239 0.02306 0.00265
Mg5 -0.00007 0.00153 -0.00015
Mg6 -0.01260 0.02229 0.00320
Mg7 0.00012 -0.00019 0.00023
Mg8 -0.00038 0.00015 0.00056
Mg9 -0.00014 0.00089 -0.00024
K1 -0.00076 -0.00166 -0.00056
Rb1 0.00023 -0.00051 -0.00070
Rb2 -0.00125 -0.00116 0.00003
Rb3 -0.00013 0.00144 0.00023
Rb4 -0.00172 0.00285 0.00059
Au1 0.00009 0.00019 0.00155
Au2 -0.00070 -0.00042 -0.00007
Au3 0.00019 -0.00086 -0.00060
Au4 0.00000 -0.00101 -0.00030

H16 moved by 0.00060 -0.01499 0.00002
H1 -0.00146 -0.00120 0.00139
H2 -0.00054 -0.00033 -0.00087
H3 -0.00067 -0.00215 0.00074
H4 0.00014 0.00049 0.00031
H5 0.00026 -0.00129 -0.00173
H6 -0.00026 -0.00059 -0.00032
H7 0.00150 -0.00153 0.00164
H8 0.00061 0.00112 0.00017
H9 0.00089 -0.00188 0.00082
H10 0.00110 0.00170 0.00030
H11 0.00009 -0.00096 -0.00094
H12 -0.00093 0.00009 -0.00039
H13 -0.00049 0.00190 0.00040
H14 -0.00026 0.00046 0.00165
H15 0.00109 0.00037 -0.00025
H16 -0.00340 0.06059 0.00945
H17 -0.00047 -0.00160 -0.00201
H18 -0.00071 -0.01284 -0.00021
H19 0.00009 0.00027 0.00058
H20 0.00092 -0.00088 -0.00070
H21 -0.00008 -0.00019 0.00006
H22 -0.00027 0.00070 -0.00003
H23 -0.00024 -0.00007 0.00052
H24 0.00053 0.00130 -0.00082
H25 0.00001 -0.00013 0.00044
H26 -0.00020 -0.00063 -0.00027
H27 -0.00097 0.00075 -0.00140
Mg1 0.00006 0.00178 -0.00427
Mg2 0.00116 0.00051 0.00033
Mg3 -0.00125 0.00071 -0.00019
Mg4 -0.01106 -0.02309 -0.00336
Mg5 -0.00040 -0.00142 -0.00019
Mg6 0.01146 -0.02286 -0.00408
Mg7 0.00072 0.00000 -0.00015
Mg8 -0.00083 -0.00124 -0.00029
Mg9 -0.00009 -0.00121 0.00035
K1 0.00012 0.00050 0.00122
Rb1 0.00010 0.00073 0.00034
Rb2 0.00163 0.00162 0.00030
Rb3 -0.00011 0.00010 0.00020
Rb4 0.00161 -0.00138 -0.00043
Au1 0.00058 0.00062 0.00057
Au2 -0.00039 0.00037 0.00060
Au3 0.00034 0.00117 0.00050
Au4 0.00010 -0.00035 -0.00001

H16 moved by -0.00681 -0.00436 0.01264
H1 -0.00227 -0.00496 0.00196
H2 -0.00071 -0.00061 -0.00072
H3 -0.00003 -0.00155 0.00018
H4 -0.00039 0.00016 0.00024
H5 0.00031 -0.00167 -0.00162
H6 -0.00043 -0.00046 -0.00016
H7 0.00170 -0.00156 0.00038
H8 0.00051 0.00111 -0.00025
H9 0.00051 -0.00088 0.00011
H10 -0.00388 0.00019 -0.00109
H11 -0.00015 -0.00052 -0.00031
H12 -0.00064 -0.00070 -0.00110
H13 -0.00356 0.00109 -0.00039
H14 -0.00018 0.00082 0.00136
H15 -0.00010 0.00077 -0.00082
H16 0.03544 0.00982 -0.01548
H17 0.00012 0.00007 -0.00033
H18 0.00120 -0.00126 -0.00190
H19 0.00013 0.00013 0.00073
H20 0.00102 -0.00100 -0.00082
H21 -0.00145 -0.00031 -0.00001
H22 -0.00020 0.00046 0.00190
H23 -0.00014 0.00070 0.00136
H24 -0.00371 0.00181 0.00508
H25 0.00010 -0.00018 0.00088
H26 -0.00002 0.00073 0.00103
H27 0.00229 0.00149 0.00095
Mg1 -0.00136 0.00162 -0.00038
Mg2 0.00234 0.00129 -0.00023
Mg3 -0.00079 0.00046 0.00023
Mg4 -0.01485 -0.01114 0.00512
Mg5 0.00220 -0.00013 0.00032
Mg6 -0.01257 0.00371 0.00782
Mg7 -0.00036 0.00001 -0.00078
Mg8 0.00160 0.00043 -0.00223
Mg9 -0.00152 -0.00099 -0.00319
K1 -0.00056 -0.00036 0.00085
Rb1 0.00062 0.00008 -0.00033
Rb2 0.00096 0.00122 0.00075
Rb3 -0.00117 0.00058 -0.00036
Rb4 -0.00066 -0.00016 0.00086
Au1 0.00062 0.00039 0.00070
Au2 -0.00050 0.00012 0.00071
Au3 0.00042 0.00008 -0.00062
Au4 0.00010 -0.00085 -0.00039

H16 moved by 0.00681 0.00436 -0.01264
H1 0.00214 0.00517 -0.00177
H2 -0.00022 -0.00012 -0.00091
H3 0.00050 0.00098 0.00010
H4 0.00065 0.00033 0.00014
H5 0.00028 -0.00132 -0.00264
H6 -0.00005 -0.00006 -0.00080
H7 -0.00165 0.00170 0.00009
H8 0.00075 0.00118 0.00012
H9 -0.00008 0.00040 0.00014
H10 0.00429 0.00033 0.00144
H11 0.00009 -0.00080 -0.00098
H12 0.00086 0.00029 0.00061
H13 0.00344 -0.00050 0.00089
H14 -0.00021 0.00191 0.00131
H15 -0.00001 -0.00042 0.00059
H16 -0.03566 -0.00934 0.01578
H17 -0.00041 -0.00091 -0.00120
H18 -0.00172 0.00124 0.00190
H19 -0.00007 0.00069 -0.00084
H20 0.00114 -0.00078 -0.00043
H21 0.00086 -0.00048 -0.00001
H22 0.00034 0.00088 -0.00246
H23 -0.00034 -0.00003 0.00061
H24 0.00349 -0.00135 -0.00446
H25 -0.00049 -0.00008 -0.00052
H26 -0.00013 -0.00004 -0.00004
H27 -0.00259 -0.00135 -0.00130
Mg1 0.00135 -0.00212 0.00011
Mg2 -0.00261 -0.00158 0.00166
Mg3 0.00108 -0.00064 0.00030
Mg4 0.01566 0.01098 -0.00569
Mg5 -0.00268 0.00022 -0.00066
Mg6 0.01239 -0.00468 -0.00907
Mg7 0.00121 -0.00020 0.00085
Mg8 -0.00278 -0.00149 0.00249
Mg9 0.00126 0.00067 0.00326
K1 -0.00007 -0.00080 -0.00018
Rb1 -0.00029 0.00013 -0.00003
Rb2 -0.00059 -0.00075 -0.00042
Rb3 0.00094 0.00098 0.00079
Rb4 0.00039 0.00183 -0.00064
Au1 0.00003 0.00041 0.00143
Au2 -0.00059 -0.00017 -0.00018
Au3 0.00011 0.00022 0.00051
Au4 0.00000 -0.00051 0.00008

H17 moved by 0.01500 -0.00001 0.00000
H1 -0.00008 0.00010 0.00009
H2 -0.00047 -0.00033 -0.00095
H3 0.00034 -0.00055 0.00011
H4 0.00018 0.00022 0.00017
H5 0.00032 -0.00146 -0.00208
H6 -0.00020 -0.00021 -0.00046
H7 -0.00009 0.00008 0.00019
H8 0.00078 0.00124 0.00004
H9 -0.00022 0.00011 -0.00007
H10 0.00043 0.00047 0.00031
H11 0.00043 -0.00076 -0.00074
H12 0.00021 -0.00016 -0.00016
H13 -0.00013 0.00024 0.00023
H14 -0.00026 0.00138 0.00141
H15 -0.00011 0.00010 -0.00010
H16 -0.00008 0.00079 0.00062
H17 -0.03306 -0.02171 -0.02781
H18 -0.00030 0.00016 0.00000
H19 -0.00038 0.00063 -0.00028
H20 0.00110 -0.00100 -0.00061
H21 -0.00084 0.00020 0.00037
H22 0.00001 0.00070 -0.00032
H23 -0.00041 0.00022 0.00094
H24 -0.00027 0.00020 0.00031
H25 -0.00034 -0.00048 0.00016
H26 -0.01328 0.00505 0.00493
H27 0.00003 0.00011 0.00000
Mg1 0.00028 -0.00005 0.00004
Mg2 -0.00041 -0.00009 0.00079
Mg3 0.00016 -0.00010 0.00010
Mg4 0.00000 -0.00052 -0.00066
Mg5 -0.00046 0.00003 -0.00047
Mg6 0.00038 -0.00065 -0.00058
Mg7 -0.00051 -0.00148 0.00028
Mg8 -0.00039 -0.00075 0.00029
Mg9 0.00006 -0.00018 0.00006
K1 -0.00055 -0.00039 -0.00006
Rb1 0.00025 0.00042 0.00025
Rb2 0.00345 0.00154 -0.00312
Rb3 0.00217 -0.00156 0.00121
Rb4 0.00406 0.00030 0.00292
Au1 0.00026 0.00030 0.00112
Au2 -0.00040 0.00015 0.00018
Au3 0.03751 0.01819 0.02125
Au4 0.00084 -0.00050 0.00005

H17 moved by -0.01500 0.00001 0.00000
H1 -0.00008 0.00004 0.00012
H2 -0.00045 -0.00040 -0.00068
H3 0.00014 -0.00004 0.00016
H4 0.00007 0.00028 0.00020
H5 0.00028 -0.00153 -0.00219
H6 -0.00028 -0.00031 -0.00051
H7 0.00013 0.00008 0.00026
H8 0.00049 0.00104 -0.00016
H9 0.00065 -0.00056 0.00031
H10 -0.00001 0.00006 0.00004
H11 -0.00049 -0.00056 -0.00057
H12 0.00001 -0.00024 -0.00033
H13 0.00000 0.00035 0.00028
H14 -0.00014 0.00136 0.00125
H15 -0.00001 0.00025 -0.00013
H16 0.00011 0.00013 -0.00014
H17 0.03203 0.02022 0.02531
H18 -0.00021 -0.00006 0.00000
H19 0.00046 0.00019 0.00017
H20 0.00106 -0.00078 -0.00064
H21 0.00026 -0.00100 -0.00039
H22 0.00012 0.00063 -0.00025
H23 -0.00008 0.00045 0.00103
H24 0.00012 0.00022 0.00024
H25 -0.00005 0.00023 0.00020
H26 0.01325 -0.00422 -0.00384
H27 -0.00032 0.00004 -0.00031
Mg1 -0.00030 -0.00045 -0.00026
Mg2 0.00015 -0.00020 0.00065
Mg3 0.00014 -0.00009 0.00043
Mg4 0.00039 0.00007 -0.00022
Mg5 -0.00001 0.00004 0.00012
Mg6 -0.00043 -0.00049 -0.00055
Mg7 0.00136 0.00123 -0.00022
Mg8 -0.00081 -0.00033 -0.00003
Mg9 -0.00030 -0.00014 0.00003
K1 -0.00009 -0.00077 0.00070
Rb1 0.00008 -0.00020 -0.00061
Rb2 -0.00315 -0.00111 0.00358
Rb3 -0.00244 0.00320 -0.00080
Rb4 -0.00415 0.00135 -0.00254
Au1 0.00039 0.00048 0.00103
Au2 -0.00069 -0.00019 0.00035
Au3 -0.03646 -0.01739 -0.02074
Au4 -0.00074 -0.00087 -0.00037

H17 moved by -0.00060 0.01499 -0.00002
H1 0.00000 0.00032 0.00019
H2 -0.00049 -0.00035 -0.00086
H3 0.00012 -0.00022 0.00011
H4 0.00006 0.00046 0.00034
H5 0.00024 -0.00132 -0.00226
H6 -0.00011 -0.00028 -0.00042
H7 0.00003 0.00095 0.00026
H8 0.00059 0.00100 0.00006
H9 0.00076 0.00286 -0.00114
H10 0.00027 0.00052 0.00042
H11 0.00001 -0.00095 -0.00085
H12 0.00010 -0.00003 0.00019
H13 -0.00033 0.00069 0.00059
H14 -0.00016 0.00124 0.00143
H15 -0.00005 0.00057 -0.00007
H16 0.00058 0.00165 0.00153
H17 -0.01910 -0.10309 -0.08939
H18 -0.00021 0.00062 0.00010
H19 0.00030 0.00031 0.00000
H20 0.00106 -0.00080 -0.00074
H21 -0.00099 0.00031 0.00034
H22 0.00007 0.00077 -0.00022
H23 -0.00018 0.00021 0.00078
H24 -0.00017 0.00037 0.00046
H25 -0.00022 -0.00006 0.00010
H26 0.00460 0.00501 0.02018
H27 0.00081 0.00111 0.00053
Mg1 0.00077 -0.00121 -0.00033
Mg2 -0.00009 -0.00031 0.00045
Mg3 -0.00066 -0.00081 -0.00012
Mg4 -0.00039 -0.00094 -0.00127
Mg5 0.00001 -0.00045 -0.00071
Mg6 0.00033 -0.00164 -0.00103
Mg7 0.00115 -0.00378 0.00112
Mg8 -0.00037 -0.00107 0.00025
Mg9 -0.00065 -0.00060 0.00029
K1 -0.00072 0.00019 0.00016
Rb1 0.00045 0.00060 -0.00001
Rb2 0.00106 0.00100 -0.00042
Rb3 -0.00251 0.00339 -0.00077
Rb4 -0.00115 0.00140 -0.00018
Au1 0.00030 0.00043 0.00105
Au2 -0.00046 0.00023 0.00021
Au3 0.01514 0.09227 0.06958
Au4 0.00021 -0.00054 0.00009

H17 moved by 0.00060 -0.01499 0.00002
H1 -0.00017 -0.00018 0.00002
H2 -0.00044 -0.00038 -0.00077
H3 0.00036 -0.00036 0.00016
H4 0.00019 0.00004 0.00003
H5 0.00036 -0.00167 -0.00201
H6 -0.00037 -0.00024 -0.00055
H7 0.00001 -0.00079 0.00019
H8 0.00068 0.00128 -0.00018
H9 -0.00033 -0.00334 0.00140
H10 0.00015 0.00001 -0.00008
H11 -0.00008 -0.00037 -0.00044
H12 0.00013 -0.00037 -0.00068
H13 0.00020 -0.00010 -0.00007
H14 -0.00024 0.00151 0.00123
H15 -0.00007 -0.00022 -0.00016
H16 -0.00054 -0.00073 -0.00102
H17 0.02027 0.10456 0.09289
H18 -0.00029 -0.00051 -0.00011
H19 -0.00024 0.00051 -0.00011
H20 0.00111 -0.00098 -0.00051
H21 0.00041 -0.00110 -0.00035
H22 0.00007 0.00056 -0.00035
H23 -0.00031 0.00047 0.00119
H24 0.00001 0.00005 0.00010
H25 -0.00016 -0.00019 0.00026
H26 -0.00483 -0.00428 -0.01955
H27 -0.00111 -0.00097 -0.00084
Mg1 -0.00079 0.00069 0.00012
Mg2 -0.00016 0.00001 0.00100
Mg3 0.00096 0.00061 0.00065
Mg4 0.00078 0.00050 0.00040
Mg5 -0.00048 0.00053 0.00036
Mg6 -0.00037 0.00050 -0.00010
Mg7 -0.00032 0.00355 -0.00109
Mg8 -0.00082 -0.00002 0.00000
Mg9 0.00042 0.00028 -0.00022
K1 0.00007 -0.00136 0.00048
Rb1 -0.00012 -0.00038 -0.00035
Rb2 -0.00068 -0.00049 0.00074
Rb3 0.00215 -0.00172 0.00115
Rb4 0.00085 0.00031 0.00040
Au1 0.00035 0.00036 0.00111
Au2 -0.00063 -0.00027 0.00031
Au3 -0.01584 -0.09448 -0.07427
Au4 -0.00012 -0.00082 -0.00040

H17 moved by -0.00681 -0.00436 0.01264
H1 -0.00002 0.00008 0.00005
H2 -0.00051 -0.00038 -0.00072
H3 0.00031 -0.00034 0.00001
H4 0.00012 0.00026 0.00007
H5 0.00037 -0.00116 -0.00200
H6 -0.00042 -0.00043 -0.00066
H7 0.00000 -0.00021 0.00016
H8 0.00044 0.00111 0.00055
H9 0.00012 -0.00223 0.00070
H10 0.00018 0.00039 0.00037
H11 -0.00022 -0.00069 -0.00092
H12 0.00007 -0.00024 -0.00005
H13 -0.00027 0.00054 0.00047
H14 -0.00017 0.00142 0.00153
H15 -0.00020 0.00011 0.00007
H16 0.00048 0.00103 0.00081
H17 -0.00121 -0.03778 -0.07012
H18 -0.00007 0.00005 0.00018
H19 -0.00035 0.00049 -0.00042
H20 0.00096 -0.00074 -0.00067
H21 -0.00095 -0.00017 0.00028
H22 0.00004 0.00067 -0.00032
H23 -0.00010 0.00018 0.00087
H24 -0.00007 0.00027 0.00043
H25 0.00058 0.00067 -0.00027
H26 0.00901 0.01798 0.00350
H27 0.00092 0.00093 0.00062
Mg1 -0.00074 0.00014 0.00040
Mg2 -0.00009 0.00005 0.00071
Mg3 0.00082 0.00050 0.00109
Mg4 -0.00016 -0.00041 -0.00114
Mg5 0.00011 -0.00015 -0.00055
Mg6 0.00001 -0.00098 -0.00099
Mg7 0.00185 -0.00374 -0.00026
Mg8 -0.00035 -0.00074 0.00011
Mg9 -0.00108 -0.00039 0.00012
K1 -0.00082 -0.00005 -0.00027
Rb1 0.00044 0.00012 -0.00060
Rb2 -0.00433 -0.00160 0.00469
Rb3 0.00075 -0.00022 0.00079
Rb4 -0.00001 0.00099 0.00016
Au1 0.00045 0.00025 0.00091
Au2 -0.00055 -0.00009 0.00048
Au3 -0.00532 0.02507 0.05986
Au4 -0.00003 -0.00058 -0.00004

H17 moved by 0.00681 0.00436 -0.01264
H1 -0.00015 0.00006 0.00016
H2 -0.00042 -0.00035 -0.00091
H3 0.00018 -0.00025 0.00026
H4 0.00012 0.00024 0.00030
H5 0.00022 -0.00183 -0.00226
H6 -0.00007 -0.00010 -0.00031
H7 0.00005 0.00037 0.00029
H8 0.00082 0.00118 -0.00067
H9 0.00030 0.00177 -0.00048
H10 0.00023 0.00014 -0.00002
H11 0.00016 -0.00063 -0.00038
H12 0.00015 -0.00016 -0.00044
H13 0.00014 0.00005 0.00005
H14 -0.00023 0.00132 0.00114
H15 0.00008 0.00024 -0.00030
H16 -0.00044 -0.00011 -0.00032
H17 0.00186 0.03785 0.06786
H18 -0.00043 0.00005 -0.00019
H19 0.00043 0.00033 0.00031
H20 0.00120 -0.00104 -0.00058
H21 0.00036 -0.00062 -0.00030
H22 0.00010 0.00066 -0.00025
H23 -0.00039 0.00049 0.00110
H24 -0.00009 0.00014 0.00012
H25 -0.00098 -0.00093 0.00063
H26 -0.00919 -0.01726 -0.00242
H27 -0.00122 -0.00078 -0.00093
Mg1 0.00071 -0.00064 -0.00063
Mg2 -0.00016 -0.00034 0.00073
Mg3 -0.00053 -0.00069 -0.00056
Mg4 0.00055 -0.00004 0.00027
Mg5 -0.00058 0.00022 0.00020
Mg6 -0.00006 -0.00016 -0.00014
Mg7 -0.00102 0.00349 0.00032
Mg8 -0.00085 -0.00034 0.00014
Mg9 0.00084 0.00007 -0.00004
K1 0.00018 -0.00111 0.00092
Rb1 -0.00011 0.00010 0.00022
Rb2 0.00444 0.00199 -0.00411
Rb3 -0.00098 0.00176 -0.00033
Rb4 -0.00029 0.00070 0.00005
Au1 0.00021 0.00053 0.00124
Au2 -0.00054 0.00004 0.00005
Au3 0.00523 -0.02560 -0.05955
Au4 0.00013 -0.00078 -0.00027

H18 moved by 0.01500 -0.00001 0.00000
H1 0.00366 -0.00053 -0.00659
H2 -0.00035 -0.00027 -0.00094
H3 0.00093 0.00110 -0.00162
H4 0.00298 0.00026 0.00033
H5 0.00027 -0.00157 -0.00230
H6 0.00095 -0.00027 -0.00048
H7 0.00414 0.00067 0.00703
H8 0.00089 0.00132 0.00006
H9 0.00062 -0.00137 0.00163
H10 0.00110 -0.00075 0.00021
H11 0.00010 -0.00072 -0.00071
H12 0.00515 -0.00022 -0.00126
H13 0.00080 0.00134 0.00030
H14 -0.00032 0.00118 0.00122
H15 0.00551 0.00027 0.00142
H16 -0.00317 0.00085 0.00038
H17 -0.00019 -0.00038 -0.00056
H18 -0.05749 -0.00319 -0.00226
H19 -0.00086 0.00047 -0.00014
H20 0.00125 -0.00109 -0.00053
H21 0.00083 -0.00027 -0.00013
H22 0.00091 0.00112 -0.00198
H23 -0.00037 0.00030 0.00062
H24 0.00065 0.00242 -0.00235
H25 0.00065 -0.00054 0.00180
H26 -0.00003 0.00047 0.00081
H27 0.00064 -0.00256 0.00342
Mg1 0.01074 -0.00010 0.00010
Mg2 -0.00300 -0.00140 0.00245
Mg3 -0.00236 0.00154 -0.00176
Mg4 0.01434 -0.00536 -0.00252
Mg5 -0.00452 -0.00014 -0.00009
Mg6 0.01503 0.00589 0.00112
Mg7 -0.00069 0.00024 -0.00122
Mg8 -0.00151 -0.00128 0.00173
Mg9 0.00177 -0.00016 0.00008
K1 0.00233 0.00040 0.00097
Rb1 -0.00083 0.00071 0.00070
Rb2 -0.00003 0.00039 0.00017
Rb3 -0.00017 0.00036 -0.00018
Rb4 0.00002 0.00077 0.00014
Au1 0.00013 0.00051 0.00126
Au2 -0.00063 -0.00006 0.00016
Au3 0.00028 0.00016 -0.00036
Au4 -0.00016 -0.00050 -0.00013

H18 moved by -0.01500 0.00001 0.00000
H1 -0.00387 0.00065 0.00676
H2 -0.00058 -0.00046 -0.00069
H3 -0.00047 -0.00168 0.00189
H4 -0.00273 0.00023 0.00002
H5 0.00033 -0.00142 -0.00197
H6 -0.00143 -0.00025 -0.00049
H7 -0.00406 -0.00053 -0.00661
H8 0.00038 0.00097 -0.00019
H9 -0.00018 0.00090 -0.00138
H10 -0.00069 0.00126 0.00013
H11 -0.00016 -0.00060 -0.00059
H12 -0.00485 -0.00018 0.00075
H13 -0.00092 -0.00076 0.00021
H14 -0.00008 0.00156 0.00144
H15 -0.00572 0.00007 -0.00167
H16 0.00319 0.00018 0.00011
H17 -0.00010 -0.00046 -0.00096
H18 0.05704 0.00508 0.00237
H19 0.00093 0.00035 0.00005
H20 0.00091 -0.00069 -0.00072
H21 -0.00141 -0.00054 0.00012
H22 -0.00077 0.00021 0.00141
H23 -0.00012 0.00037 0.00135
H24 -0.00081 -0.00202 0.00291
H25 -0.00104 0.00028 -0.00143
H26 -0.00013 0.00023 0.00019
H27 -0.00095 0.00269 -0.00373
Mg1 -0.01077 -0.00040 -0.00030
Mg2 0.00276 0.00110 -0.00098
Mg3 0.00264 -0.00174 0.00232
Mg4 -0.01311 0.00403 0.00157
Mg5 0.00404 0.00027 -0.00025
Mg6 -0.01599 -0.00803 -0.00229
Mg7 0.00153 -0.00042 0.00128
Mg8 0.00032 0.00021 -0.00148
Mg9 -0.00200 -0.00016 0.00001
K1 -0.00293 -0.00150 -0.00025
Rb1 0.00115 -0.00051 -0.00107
Rb2 0.00040 0.00007 0.00016
Rb3 -0.00006 0.00119 0.00061
Rb4 -0.00028 0.00090 0.00008
Au1 0.00052 0.00027 0.00090
Au2 -0.00046 0.00001 0.00036
Au3 0.00025 0.00014 0.00025
Au4 0.00026 -0.00086 -0.00018

H18 moved by -0.00060 0.01499 -0.00002
H1 -0.00088 -0.00173 0.00184
H2 -0.00047 -0.00025 -0.00074
H3 0.00406 0.00110 -0.00329
H4 0.00002 -0.00014 0.00002
H5 0.00038 -0.00095 -0.00219
H6 -0.00014 -0.00054 -0.00078
H7 0.00059 -0.00173 0.00154
H8 0.00084 0.00162 0.00003
H9 -0.00275 0.00073 -0.00288
H10 -0.00102 -0.00001 0.00018
H11 -0.00005 -0.00046 -0.00066
H12 0.00012 -0.00141 -0.00010
H13 0.00106 -0.00020 0.00029
H14 -0.00026 0.00223 0.00171
H15 -0.00068 -0.00118 -0.00018
H16 -0.00027 0.01329 0.00298
H17 -0.00003 0.00015 -0.00052
H18 -0.00223 -0.05720 -0.00072
H19 0.00008 -0.00008 -0.00102
H20 0.00093 -0.00067 -0.00065
H21 -0.00022 -0.00059 -0.00025
H22 0.00008 0.00035 -0.00132
H23 -0.00024 0.00009 0.00109
H24 0.00106 0.00103 -0.00151
H25 -0.00037 -0.00030 -0.00093
H26 -0.00004 0.00028 0.00057
H27 -0.00198 0.00135 -0.00299
Mg1 0.00005 0.00809 0.00086
Mg2 -0.00117 0.00229 0.00142
Mg3 0.00104 0.00180 0.00105
Mg4 -0.00280 0.01601 0.00047
Mg5 -0.00002 0.00143 -0.00009
Mg6 0.00360 0.01626 0.00028
Mg7 0.00173 -0.00006 0.00151
Mg8 -0.00145 -0.00056 0.00117
Mg9 -0.00051 -0.00005 0.00259
K1 0.00145 0.00276 0.00164
Rb1 0.00071 -0.00006 -0.00076
Rb2 -0.00007 -0.00088 -0.00002
Rb3 -0.00034 0.00071 -0.00031
Rb4 0.00025 -0.00107 -0.00011
Au1 0.00010 0.00015 0.00064
Au2 -0.00045 -0.00033 -0.00008
Au3 0.00021 -0.00032 0.00013
Au4 0.00009 -0.00095 0.00007

H18 moved by 0.00060 -0.01499 0.00002
H1 0.00065 0.00188 -0.00155
H2 -0.00046 -0.00048 -0.00089
H3 -0.00353 -0.00168 0.00352
H4 0.00023 0.00063 0.00035
H5 0.00021 -0.00203 -0.00207
H6 -0.00034 0.00001 -0.00019
H7 -0.00047 0.00190 -0.00101
H8 0.00043 0.00067 -0.00015
H9 0.00314 -0.00120 0.00308
H10 0.00144 0.00055 0.00015
H11 -0.00001 -0.00087 -0.00064
H12 0.00008 0.00101 -0.00039
H13 -0.00119 0.00079 0.00022
H14 -0.00014 0.00052 0.00096
H15 0.00058 0.00152 -0.00004
H16 0.00030 -0.01262 -0.00256
H17 -0.00025 -0.00099 -0.00101
H18 0.00151 0.05836 0.00092
H19 0.00000 0.00089 0.00092
H20 0.00123 -0.00112 -0.00060
H21 -0.00035 -0.00021 0.00022
H22 0.00005 0.00098 0.00075
H23 -0.00025 0.00058 0.00088
H24 -0.00122 -0.00060 0.00205
H25 -0.00002 0.00004 0.00130
H26 -0.00011 0.00040 0.00042
H27 0.00168 -0.00120 0.00266
Mg1 -0.00008 -0.00846 -0.00130
Mg2 0.00092 -0.00253 0.00003
Mg3 -0.00075 -0.00194 -0.00053
Mg4 0.00403 -0.01710 -0.00142
Mg5 -0.00045 -0.00136 -0.00024
Mg6 -0.00440 -0.01791 -0.00144
Mg7 -0.00090 -0.00012 -0.00145
Mg8 0.00025 -0.00052 -0.00093
Mg9 0.00027 -0.00027 -0.00251
K1 -0.00197 -0.00380 -0.00085
Rb1 -0.00038 0.00028 0.00040
Rb2 0.00045 0.00135 0.00034
Rb3 0.00011 0.00083 0.00074
Rb4 -0.00052 0.00274 0.00034
Au1 0.00055 0.00063 0.00150
Au2 -0.00063 0.00028 0.00061
Au3 0.00032 0.00061 -0.00023
Au4 0.00001 -0.00042 -0.00038

H18 moved by -0.00681 -0.00436 0.01264
H1 -0.00734 0.00198 0.00741
H2 -0.00053 -0.00058 -0.00072
H3 -0.00294 -0.00252 0.00259
H4 -0.00124 0.00018 -0.00004
H5 0.00034 -0.00171 -0.00166
H6 -0.00088 -0.00036 -0.00033
H7 0.00396 0.00159 0.00153
H8 0.00062 0.00122 -0.00027
H9 0.00228 -0.00099 0.00088
H10 0.00011 0.00087 -0.00060
H11 -0.00013 -0.00019 -0.00013
H12 -0.00154 0.00025 -0.00079
H13 -0.00069 0.00009 -0.00046
H14 -0.00013 0.00141 0.00127
H15 -0.00373 0.00057 -0.00201
H16 0.00169 -0.00324 -0.00241
H17 -0.00015 -0.00051 -0.00071
H18 0.02517 0.01788 -0.03761
H19 0.00051 0.00015 0.00173
H20 0.00122 -0.00114 -0.00062
H21 -0.00098 -0.00060 0.00044
H22 -0.00097 -0.00010 0.00259
H23 -0.00020 0.00080 0.00276
H24 -0.00230 -0.00308 0.00373
H25 0.00011 -0.00046 0.00159
H26 0.00005 0.00045 0.00067
H27 0.00250 -0.00177 0.00174
Mg1 -0.00536 -0.00217 0.00780
Mg2 0.00357 0.00085 0.00018
Mg3 -0.00090 -0.00021 0.00152
Mg4 -0.00683 -0.00248 0.00851
Mg5 0.00179 0.00003 0.00038
Mg6 -0.00734 -0.00866 0.00596
Mg7 -0.00105 0.00013 -0.00159
Mg8 0.00117 0.00024 -0.00280
Mg9 -0.00055 0.00140 -0.00358
K1 -0.00073 -0.00062 0.00222
Rb1 0.00123 -0.00053 -0.00081
Rb2 0.00029 0.00058 0.00031
Rb3 -0.00027 0.00045 0.00023
Rb4 -0.00024 0.00150 0.00037
Au1 0.00045 0.00039 0.00100
Au2 -0.00057 0.00011 0.00077
Au3 0.00037 0.00031 -0.00027
Au4 0.00019 -0.00148 -0.00077

H18 moved by 0.00681 0.00436 -0.01264
H1 0.00726 -0.00190 -0.00729
H2 -0.00041 -0.00015 -0.00091
H3 0.00346 0.00197 -0.00234
H4 0.00150 0.00032 0.00042
H5 0.00026 -0.00128 -0.00261
H6 0.00041 -0.00016 -0.00063
H7 -0.00388 -0.00145 -0.00102
H8 0.00064 0.00107 0.00014
H9 -0.00186 0.00052 -0.00063
H10 0.00029 -0.00034 0.00094
H11 0.00007 -0.00112 -0.00116
H12 0.00174 -0.00066 0.00030
H13 0.00057 0.00049 0.00096
H14 -0.00026 0.00134 0.00139
H15 0.00360 -0.00022 0.00177
H16 -0.00165 0.00425 0.00288
H17 -0.00013 -0.00032 -0.00081
H18 -0.02530 -0.01798 0.03905
H19 -0.00045 0.00066 -0.00183
H20 0.00094 -0.00064 -0.00063
H21 0.00039 -0.00019 -0.00046
H22 0.00112 0.00143 -0.00316
H23 -0.00028 -0.00011 -0.00076
H24 0.00210 0.00343 -0.00313
H25 -0.00050 0.00020 -0.00122
H26 -0.00020 0.00025 0.00032
H27 -0.00278 0.00191 -0.00208
Mg1 0.00527 0.00222 -0.00933
Mg2 -0.00384 -0.00114 0.00124
Mg3 0.00118 0.00004 -0.00098
Mg4 0.00724 0.00203 -0.00932
Mg5 -0.00226 0.00005 -0.00072
Mg6 0.00686 0.00719 -0.00721
Mg7 0.00189 -0.00031 0.00166
Mg8 -0.00233 -0.00131 0.00305
Mg9 0.00028 -0.00169 0.00365
K1 0.00007 -0.00056 -0.00158
Rb1 -0.00090 0.00073 0.00044
Rb2 0.00007 -0.00012 0.00002
Rb3 0.00003 0.00110 0.00021
Rb4 -0.00002 0.00016 -0.00015
Au1 0.00021 0.00040 0.00116
Au2 -0.00051 -0.00016 -0.00025
Au3 0.00016 -0.00001 0.00016
Au4 -0.00008 0.00011 0.00045

H19 moved by 0.01500 -0.00001 0.00000
H1 0.00082 -0.00148 0.00313
H2 -0.00044 -0.00040 -0.00104
H3 0.00085 0.00022 0.00301
H4 0.00135 0.00022 0.00034
H5 0.00088 -0.00207 -0.00252
H6 0.00152 -0.00009 -0.00016
H7 0.00097 0.00141 -0.00237
H8 0.00062 0.00175 0.00020
H9 0.00174 -0.00081 -0.00307
H10 0.00023 0.00000 0.00029
H11 -0.00002 -0.00064 -0.00057
H12 0.00086 -0.00034 0.00044
H13 0.00014 0.00032 -0.00007
H14 -0.00042 0.00115 0.00110
H15 0.00088 0.00055 -0.00071
H16 -0.00026 0.00039 0.00018
H17 -0.00056 -0.00017 -0.00136
H18 -0.00114 0.00005 0.00009
H19 -0.05243 0.00918 -0.00017
H20 0.00140 -0.00139 -0.00044
H21 -0.00339 -0.00049 -0.00183
H22 0.00981 -0.00003 0.00014
H23 0.00017 0.00064 0.00100
H24 0.00030 0.00045 -0.00086
H25 0.00482 0.00008 0.00020
H26 0.00121 -0.00195 0.00134
H27 0.00023 -0.00008 0.00087
Mg1 0.00917 -0.00053 -0.00108
Mg2 -0.00280 -0.00010 -0.00284
Mg3 -0.00292 -0.00062 0.00218
Mg4 0.00073 0.00051 -0.00246
Mg5 -0.00098 0.00007 0.00031
Mg6 0.00024 -0.00124 0.00141
Mg7 0.01761 0.00100 0.00715
Mg8 0.01570 -0.00490 -0.00693
Mg9 -0.00479 -0.00045 0.00117
K1 -0.00051 -0.00052 -0.00029
Rb1 0.00043 -0.00057 0.00015
Rb2 -0.00009 0.00048 0.00045
Rb3 -0.00066 0.00043 0.00027
Rb4 0.00004 0.00068 -0.00005
Au1 0.00089 0.00059 0.00134
Au2 -0.00345 0.00106 0.00123
Au3 0.00105 -0.00175 0.00111
Au4 0.00021 -0.00062 -0.00027

H19 moved by -0.01500 0.00001 0.00000
H1 -0.00101 0.00162 -0.00292
H2 -0.00050 -0.00035 -0.00060
H3 -0.00040 -0.00081 -0.00274
H4 -0.00110 0.00027 0.00005
H5 -0.00028 -0.00094 -0.00176
H6 -0.00200 -0.00043 -0.00078
H7 -0.00091 -0.00127 0.00284
H8 0.00065 0.00057 -0.00032
H9 -0.00129 0.00034 0.00334
H10 0.00019 0.00052 0.00006
H11 -0.00005 -0.00068 -0.00072
H12 -0.00064 -0.00006 -0.00093
H13 -0.00027 0.00027 0.00059
H14 0.00002 0.00159 0.00156
H15 -0.00100 -0.00020 0.00049
H16 0.00029 0.00052 0.00029
H17 0.00028 -0.00067 -0.00016
H18 0.00064 0.00005 -0.00010
H19 0.05271 -0.00792 0.00214
H20 0.00077 -0.00042 -0.00082
H21 0.00281 -0.00031 0.00190
H22 -0.00951 0.00135 -0.00071
H23 -0.00066 0.00004 0.00097
H24 -0.00046 -0.00004 0.00140
H25 -0.00531 -0.00035 0.00016
H26 -0.00137 0.00267 -0.00035
H27 -0.00052 0.00023 -0.00120
Mg1 -0.00920 0.00006 0.00065
Mg2 0.00256 -0.00019 0.00423
Mg3 0.00322 0.00043 -0.00170
Mg4 -0.00033 -0.00095 0.00161
Mg5 0.00051 0.00002 -0.00069
Mg6 -0.00029 0.00011 -0.00253
Mg7 -0.01776 -0.00123 -0.00815
Mg8 -0.01622 0.00337 0.00628
Mg9 0.00455 0.00013 -0.00103
K1 -0.00013 -0.00065 0.00096
Rb1 -0.00010 0.00078 -0.00051
Rb2 0.00046 -0.00002 -0.00013
Rb3 0.00043 0.00113 0.00016
Rb4 -0.00031 0.00099 0.00027
Au1 -0.00023 0.00019 0.00082
Au2 0.00238 -0.00107 -0.00065
Au3 -0.00053 0.00206 -0.00123
Au4 -0.00011 -0.00075 -0.00005

H19 moved by -0.00060 0.01499 -0.00002
H1 -0.00233 0.00084 -0.00289
H2 -0.00165 -0.00171 -0.00083
H3 0.00155 -0.00092 0.00229
H4 0.00000 0.00009 0.00004
H5 0.00018 -0.00154 -0.00217
H6 -0.00042 -0.00039 -0.00029
H7 0.00170 0.00046 -0.00175
H8 0.00110 0.00550 0.00080
H9 -0.00148 -0.00069 0.00217
H10 0.00001 0.00003 0.00012
H11 -0.00012 -0.00057 -0.00058
H12 -0.00037 -0.00038 -0.00098
H13 0.00010 0.00012 0.00011
H14 -0.00020 0.00148 0.00141
H15 0.00022 -0.00005 -0.00050
H16 0.00009 0.00060 -0.00001
H17 0.00010 -0.00052 -0.00056
H18 -0.00016 -0.00043 -0.00044
H19 0.01053 -0.02438 -0.00362
H20 0.00188 -0.00286 -0.00081
H21 -0.00081 -0.00148 -0.00469
H22 -0.00018 -0.00051 -0.00038
H23 -0.00051 0.00019 0.00087
H24 -0.00016 -0.00018 0.00025
H25 -0.00047 -0.00056 0.00017
H26 -0.00206 0.00187 -0.00139
H27 -0.00034 -0.00061 -0.00048
Mg1 -0.00054 0.00555 -0.00308
Mg2 0.00003 0.00171 0.00089
Mg3 0.00039 0.00163 0.00033
Mg4 0.00016 -0.00038 0.00098
Mg5 -0.00009 0.00047 0.00109
Mg6 -0.00021 -0.00067 0.00028
Mg7 0.00045 0.00602 0.00041
Mg8 -0.00605 0.00889 0.00600
Mg9 0.00004 0.00060 0.00030
K1 -0.00036 -0.00102 0.00055
Rb1 -0.00006 -0.00130 0.00059
Rb2 0.00080 -0.00010 -0.00088
Rb3 -0.00039 -0.00002 0.00047
Rb4 -0.00056 0.00025 -0.00074
Au1 0.00039 0.00042 0.00108
Au2 0.00019 0.00334 0.00635
Au3 -0.00043 0.00190 -0.00034
Au4 0.00007 -0.00069 -0.00016

H19 moved by 0.00060 -0.01499 0.00002
H1 0.00218 -0.00070 0.00312
H2 0.00074 0.00097 -0.00082
H3 -0.00106 0.00032 -0.00201
H4 0.00025 0.00040 0.00033
H5 0.00042 -0.00145 -0.00209
H6 -0.00006 -0.00014 -0.00067
H7 -0.00166 -0.00030 0.00222
H8 0.00017 -0.00321 -0.00091
H9 0.00190 0.00020 -0.00192
H10 0.00040 0.00050 0.00023
H11 0.00005 -0.00075 -0.00071
H12 0.00061 -0.00002 0.00049
H13 -0.00023 0.00047 0.00040
H14 -0.00020 0.00126 0.00125
H15 -0.00034 0.00039 0.00028
H16 -0.00007 0.00030 0.00048
H17 -0.00038 -0.00032 -0.00098
H18 -0.00035 0.00053 0.00044
H19 -0.01071 0.02506 0.00374
H20 0.00027 0.00108 -0.00045
H21 0.00023 0.00065 0.00474
H22 0.00030 0.00184 -0.00019
H23 0.00002 0.00048 0.00110
H24 0.00000 0.00059 0.00030
H25 0.00011 0.00030 0.00019
H26 0.00185 -0.00114 0.00234
H27 0.00004 0.00075 0.00015
Mg1 0.00054 -0.00596 0.00271
Mg2 -0.00028 -0.00200 0.00056
Mg3 -0.00010 -0.00182 0.00021
Mg4 0.00024 -0.00005 -0.00184
Mg5 -0.00039 -0.00039 -0.00146
Mg6 0.00016 -0.00046 -0.00140
Mg7 0.00046 -0.00619 -0.00028
Mg8 0.00508 -0.00988 -0.00593
Mg9 -0.00028 -0.00091 -0.00023
K1 -0.00027 -0.00014 0.00012
Rb1 0.00038 0.00150 -0.00095
Rb2 -0.00043 0.00057 0.00121
Rb3 0.00017 0.00157 -0.00003
Rb4 0.00030 0.00142 0.00095
Au1 0.00026 0.00036 0.00107
Au2 -0.00129 -0.00339 -0.00586
Au3 0.00097 -0.00162 0.00023
Au4 0.00003 -0.00068 -0.00015

H19 moved by -0.00681 -0.00436 0.01264
H1 0.00334 -0.00176 0.00258
H2 -0.00066 -0.00057 -0.00095
H3 0.00248 0.00047 0.00139
H4 -0.00038 0.00004 0.00045
H5 -0.00001 -0.00113 -0.00197
H6 -0.00111 -0.00031 -0.00066
H7 -0.00367 -0.00249 0.00447
H8 0.00078 0.00217 0.00080
H9 -0.00353 0.00148 0.00377
H10 0.00130 0.00017 0.00145
H11 0.00002 -0.00064 -0.00073
H12 0.00132 -0.00086 0.00143
H13 -0.00108 0.00007 0.00163
H14 -0.00012 0.00158 0.00161
H15 -0.00180 -0.00086 0.00193
H16 0.00006 -0.00010 0.00090
H17 -0.00021 -0.00046 -0.00100
H18 0.00006 -0.00063 0.00153
H19 0.01991 0.00080 -0.07641
H20 0.00106 -0.00113 -0.00102
H21 0.00222 -0.00079 0.01393
H22 -0.00472 0.00134 -0.00183
H23 -0.00037 0.00021 0.00097
H24 -0.00117 -0.00012 0.00105
H25 -0.00248 -0.00012 -0.00071
H26 0.00028 -0.00007 0.00048
H27 0.00061 -0.00004 -0.00019
Mg1 -0.00490 -0.00379 0.02650
Mg2 -0.00178 -0.00030 0.00253
Mg3 0.00393 0.00024 -0.00053
Mg4 -0.00091 0.00105 -0.00210
Mg5 -0.00004 0.00153 -0.00537
Mg6 0.00094 0.00129 -0.00378
Mg7 -0.00291 -0.00159 0.01097
Mg8 -0.01066 0.00170 0.01543
Mg9 0.00208 -0.00016 0.00004
K1 -0.00059 -0.00066 -0.00014
Rb1 0.00063 0.00126 -0.00066
Rb2 0.00062 -0.00037 -0.00029
Rb3 0.00028 0.00143 0.00055
Rb4 -0.00044 0.00052 -0.00007
Au1 0.00006 0.00026 0.00087
Au2 0.00103 0.00193 0.00086
Au3 0.00060 0.00023 0.00029
Au4 -0.00005 -0.00082 -0.00003

H19 moved by 0.00681 0.00436 -0.01264
H1 -0.00350 0.00189 -0.00239
H2 -0.00028 -0.00018 -0.00069
H3 -0.00199 -0.00104 -0.00114
H4 0.00062 0.00046 -0.00008
H5 0.00060 -0.00186 -0.00229
H6 0.00062 -0.00021 -0.00030
H7 0.00366 0.00260 -0.00395
H8 0.00050 0.00017 -0.00091
H9 0.00391 -0.00192 -0.00349
H10 -0.00090 0.00035 -0.00112
H11 -0.00008 -0.00068 -0.00057
H12 -0.00111 0.00047 -0.00193
H13 0.00095 0.00050 -0.00112
H14 -0.00028 0.00117 0.00106
H15 0.00168 0.00121 -0.00215
H16 -0.00003 0.00100 -0.00042
H17 -0.00008 -0.00037 -0.00054
H18 -0.00055 0.00073 -0.00154
H19 -0.02088 0.00084 0.07488
H20 0.00111 -0.00067 -0.00024
H21 -0.00286 0.00002 -0.01415
H22 0.00486 -0.00002 0.00128
H23 -0.00011 0.00047 0.00101
H24 0.00101 0.00053 -0.00049
H25 0.00209 -0.00014 0.00105
H26 -0.00042 0.00073 0.00052
H27 -0.00091 0.00017 -0.00012
Mg1 0.00494 0.00316 -0.02450
Mg2 0.00154 0.00000 -0.00108
Mg3 -0.00359 -0.00044 0.00107
Mg4 0.00132 -0.00149 0.00123
Mg5 -0.00043 -0.00144 0.00504
Mg6 -0.00101 -0.00240 0.00263
Mg7 0.00377 0.00139 -0.01082
Mg8 0.01050 -0.00344 -0.01606
Mg9 -0.00232 -0.00016 0.00004
K1 -0.00005 -0.00052 0.00080
Rb1 -0.00030 -0.00107 0.00029
Rb2 -0.00024 0.00083 0.00061
Rb3 -0.00050 0.00014 -0.00010
Rb4 0.00017 0.00116 0.00029
Au1 0.00060 0.00052 0.00128
Au2 -0.00213 -0.00194 -0.00026
Au3 -0.00006 0.00004 -0.00038
Au4 0.00015 -0.00055 -0.00029

H20 moved by 0.01500 -0.00001 0.00000
H1 -0.00005 0.00008 0.00024
H2 0.02366 -0.00686 -0.00097
H3 0.00032 -0.00030 0.00024
H4 0.00025 0.00028 -0.00006
H5 0.00248 -0.00150 -0.00283
H6 -0.00017 -0.00037 -0.00065
H7 -0.00008 0.00007 0.00016
H8 0.00310 0.00063 0.00040
H9 0.00009 -0.00031 0.00000
H10 -0.00030 0.00048 0.00008
H11 -0.00007 -0.00072 -0.00079
H12 -0.00011 -0.00028 -0.00018
H13 -0.00013 0.00028 0.00003
H14 0.00043 0.00134 0.00121
H15 0.00002 0.00019 -0.00036
H16 0.00010 0.00062 0.00027
H17 -0.00012 -0.00044 -0.00090
H18 -0.00009 -0.00009 0.00020
H19 0.00035 0.00122 0.00037
H20 -0.17323 0.05137 0.00987
H21 0.00037 0.00113 -0.00016
H22 0.00066 0.00062 -0.00024
H23 -0.00005 0.00008 0.00085
H24 0.00067 0.00035 0.00023
H25 0.00099 -0.00142 -0.00112
H26 -0.00029 0.00013 0.00039
H27 0.00160 -0.00292 0.00052
Mg1 0.00016 -0.00012 -0.00061
Mg2 -0.00036 -0.00011 0.00065
Mg3 0.00031 -0.00001 0.00135
Mg4 0.00031 -0.00003 -0.00180
Mg5 0.00002 0.00000 0.00061
Mg6 -0.00029 -0.00063 -0.00038
Mg7 0.00627 0.00539 0.00171
Mg8 -0.00187 -0.00395 -0.00099
Mg9 -0.00202 -0.00008 0.00017
K1 -0.00023 -0.00022 0.00030
Rb1 0.00032 0.00022 -0.00014
Rb2 0.00037 0.00025 0.00046
Rb3 0.00036 0.00134 -0.00131
Rb4 -0.00016 0.00070 -0.00002
Au1 -0.00060 -0.00001 0.00104
Au2 0.13660 -0.04578 -0.00804
Au3 0.00011 0.00015 0.00016
Au4 0.00029 -0.00074 0.00005

H20 moved by -0.01500 0.00001 0.00000
H1 -0.00012 0.00005 -0.00003
H2 -0.02392 0.00617 -0.00054
H3 0.00017 -0.00029 0.00003
H4 0.00000 0.00022 0.00044
H5 -0.00195 -0.00148 -0.00140
H6 -0.00031 -0.00015 -0.00031
H7 0.00013 0.00008 0.00029
H8 -0.00188 0.00162 -0.00054
H9 0.00034 -0.00016 0.00024
H10 0.00072 0.00005 0.00027
H11 0.00001 -0.00060 -0.00050
H12 0.00034 -0.00011 -0.00031
H13 0.00000 0.00031 0.00049
H14 -0.00083 0.00140 0.00145
H15 -0.00014 0.00015 0.00014
H16 -0.00007 0.00029 0.00020
H17 -0.00017 -0.00039 -0.00062
H18 -0.00042 0.00019 -0.00021
H19 -0.00028 -0.00041 -0.00048
H20 0.16515 -0.04836 -0.01023
H21 -0.00095 -0.00193 0.00014
H22 -0.00053 0.00072 -0.00032
H23 -0.00044 0.00059 0.00113
H24 -0.00084 0.00007 0.00032
H25 -0.00137 0.00117 0.00150
H26 0.00014 0.00056 0.00061
H27 -0.00189 0.00311 -0.00085
Mg1 -0.00019 -0.00037 0.00040
Mg2 0.00011 -0.00018 0.00078
Mg3 -0.00001 -0.00018 -0.00083
Mg4 0.00008 -0.00041 0.00095
Mg5 -0.00050 0.00009 -0.00098
Mg6 0.00025 -0.00049 -0.00073
Mg7 -0.00556 -0.00554 -0.00165
Mg8 0.00073 0.00287 0.00125
Mg9 0.00180 -0.00026 -0.00009
K1 -0.00041 -0.00094 0.00037
Rb1 0.00002 -0.00002 -0.00022
Rb2 0.00001 0.00021 -0.00015
Rb3 -0.00060 0.00020 0.00178
Rb4 -0.00012 0.00097 0.00024
Au1 0.00130 0.00084 0.00113
Au2 -0.12800 0.04084 0.00747
Au3 0.00042 0.00015 -0.00026
Au4 -0.00019 -0.00063 -0.00037

H20 moved by -0.00060 0.01499 -0.00002
H1 -0.00022 0.00021 0.00001
H2 -0.00396 -0.00185 0.00435
H3 0.00014 -0.00027 -0.00014
H4 0.00015 0.00028 0.00034
H5 0.00038 -0.00152 -0.00207
H6 -0.00034 -0.00006 -0.00004
H7 0.00012 0.00001 -0.00002
H8 -0.00477 0.00727 0.00421
H9 0.00038 -0.00025 0.00002
H10 0.00048 0.00074 -0.00042
H11 0.00008 -0.00055 -0.00040
H12 0.00042 0.00032 -0.00042
H13 -0.00004 0.00026 0.00014
H14 -0.00031 0.00133 0.00129
H15 -0.00014 0.00022 -0.00001
H16 -0.00021 0.00042 -0.00003
H17 -0.00025 -0.00033 -0.00060
H18 -0.00046 0.00027 -0.00034
H19 -0.00045 -0.00163 -0.00129
H20 0.05703 -0.04414 -0.00051
H21 -0.00014 -0.00164 0.00045
H22 -0.00019 0.00089 -0.00012
H23 -0.00046 0.00077 0.00126
H24 -0.00035 0.00040 0.00023
H25 -0.00123 0.00110 0.00170
H26 0.00024 0.00059 0.00071
H27 -0.00256 0.00342 -0.00100
Mg1 -0.00001 -0.00047 0.00095
Mg2 0.00003 -0.00047 0.00060
Mg3 -0.00011 -0.00013 -0.00071
Mg4 0.00017 -0.00061 0.00083
Mg5 -0.00075 -0.00007 -0.00069
Mg6 0.00045 -0.00074 -0.00017
Mg7 -0.00245 0.01244 0.00241
Mg8 0.00360 0.00072 0.00006
Mg9 0.00139 -0.00047 -0.00053
K1 -0.00095 -0.00146 0.00030
Rb1 0.00036 0.00038 -0.00008
Rb2 0.00011 0.00033 0.00061
Rb3 0.00067 0.00261 -0.00312
Rb4 -0.00039 0.00129 0.00004
Au1 -0.00038 0.00045 0.00120
Au2 -0.04528 0.02035 -0.00826
Au3 0.00028 0.00020 -0.00026
Au4 -0.00005 -0.00061 -0.00049

H20 moved by 0.00060 -0.01499 0.00002
H1 0.00005 -0.00008 0.00020
H2 0.00303 0.00138 -0.00597
H3 0.00034 -0.00031 0.00042
H4 0.00010 0.00021 0.00004
H5 0.00021 -0.00148 -0.00220
H6 -0.00015 -0.00046 -0.00091
H7 -0.00007 0.00014 0.00048
H8 0.00607 -0.00494 -0.00432
H9 0.00005 -0.00021 0.00022
H10 -0.00006 -0.00022 0.00075
H11 -0.00015 -0.00076 -0.00089
H12 -0.00019 -0.00071 -0.00008
H13 -0.00009 0.00032 0.00037
H14 -0.00009 0.00141 0.00137
H15 0.00002 0.00013 -0.00022
H16 0.00023 0.00047 0.00050
H17 -0.00003 -0.00050 -0.00092
H18 -0.00005 -0.00017 0.00033
H19 0.00055 0.00243 0.00118
H20 -0.05586 0.04094 -0.00101
H21 -0.00039 0.00084 -0.00048
H22 0.00033 0.00044 -0.00045
H23 -0.00003 -0.00008 0.00072
H24 0.00020 0.00001 0.00032
H25 0.00079 -0.00133 -0.00130
H26 -0.00039 0.00012 0.00029
H27 0.00216 -0.00318 0.00064
Mg1 -0.00002 -0.00003 -0.00117
Mg2 -0.00028 0.00018 0.00084
Mg3 0.00040 -0.00006 0.00121
Mg4 0.00023 0.00017 -0.00165
Mg5 0.00027 0.00015 0.00036
Mg6 -0.00049 -0.00038 -0.00094
Mg7 0.00343 -0.01180 -0.00204
Mg8 -0.00476 -0.00172 0.00020
Mg9 -0.00157 0.00016 0.00060
K1 0.00031 0.00027 0.00036
Rb1 -0.00003 -0.00019 -0.00029
Rb2 0.00027 0.00014 -0.00031
Rb3 -0.00093 -0.00104 0.00363
Rb4 0.00012 0.00039 0.00017
Au1 0.00103 0.00033 0.00096
Au2 0.04504 -0.02027 0.00866
Au3 0.00025 0.00010 0.00015
Au4 0.00014 -0.00076 0.00017

H20 moved by -0.00681 -0.00436 0.01264
H1 0.00003 -0.00007 0.00018
H2 -0.00874 0.00702 -0.00928
H3 0.00027 -0.00036 0.00022
H4 -0.00016 0.00016 0.00055
H5 -0.00079 -0.00136 -0.00182
H6 -0.00039 -0.00031 -0.00023
H7 0.00012 0.00017 0.00052
H8 -0.00072 0.00363 -0.00197
H9 0.00030 -0.00014 0.00034
H10 0.00052 -0.00104 0.00172
H11 -0.00009 -0.00075 -0.00063
H12 0.00024 -0.00076 0.00009
H13 -0.00023 0.00053 0.00056
H14 -0.00041 0.00135 0.00138
H15 -0.00026 0.00014 0.00026
H16 0.00022 0.00046 0.00022
H17 -0.00011 -0.00053 -0.00081
H18 -0.00019 0.00003 0.00004
H19 0.00019 0.00047 -0.00025
H20 0.07160 -0.01065 -0.02254
H21 -0.00145 -0.00250 0.00006
H22 -0.00029 0.00073 -0.00027
H23 -0.00029 0.00041 0.00095
H24 -0.00036 0.00042 0.00027
H25 -0.00159 0.00139 0.00134
H26 0.00003 0.00032 0.00028
H27 0.00034 0.00009 -0.00055
Mg1 -0.00045 -0.00028 -0.00020
Mg2 0.00013 -0.00003 0.00031
Mg3 0.00023 -0.00011 -0.00079
Mg4 -0.00064 0.00007 -0.00002
Mg5 0.00052 0.00036 -0.00124
Mg6 0.00000 -0.00064 -0.00090
Mg7 -0.00318 -0.00343 0.00183
Mg8 0.00086 0.00026 0.00095
Mg9 0.00072 -0.00056 0.00065
K1 -0.00047 -0.00045 0.00056
Rb1 0.00012 0.00041 -0.00026
Rb2 0.00053 0.00027 -0.00053
Rb3 -0.00223 -0.00228 0.00582
Rb4 -0.00044 0.00053 -0.00002
Au1 0.00063 0.00051 0.00120
Au2 -0.05452 0.00703 0.02225
Au3 0.00059 0.00014 -0.00004
Au4 -0.00021 -0.00067 -0.00021

H20 moved by 0.00681 0.00436 -0.01264
H1 -0.00020 0.00020 0.00004
H2 0.00782 -0.00771 0.00781
H3 0.00021 -0.00023 0.00005
H4 0.00041 0.00033 -0.00018
H5 0.00136 -0.00163 -0.00244
H6 -0.00009 -0.00022 -0.00073
H7 -0.00007 -0.00002 -0.00006
H8 0.00194 -0.00135 0.00185
H9 0.00012 -0.00034 -0.00009
H10 -0.00011 0.00157 -0.00140
H11 0.00003 -0.00058 -0.00066
H12 -0.00001 0.00036 -0.00058
H13 0.00010 0.00006 -0.00004
H14 0.00001 0.00139 0.00128
H15 0.00014 0.00021 -0.00048
H16 -0.00019 0.00045 0.00025
H17 -0.00018 -0.00031 -0.00072
H18 -0.00031 0.00006 -0.00005
H19 -0.00012 0.00033 0.00013
H20 -0.06976 0.00986 0.02020
H21 0.00087 0.00171 -0.00008
H22 0.00042 0.00061 -0.00030
H23 -0.00020 0.00027 0.00102
H24 0.00020 -0.00001 0.00028
H25 0.00118 -0.00162 -0.00097
H26 -0.00019 0.00037 0.00071
H27 -0.00063 0.00004 0.00023
Mg1 0.00041 -0.00022 -0.00002
Mg2 -0.00038 -0.00026 0.00113
Mg3 0.00007 -0.00008 0.00131
Mg4 0.00103 -0.00050 -0.00085
Mg5 -0.00099 -0.00028 0.00088
Mg6 -0.00006 -0.00048 -0.00023
Mg7 0.00393 0.00316 -0.00173
Mg8 -0.00202 -0.00131 -0.00068
Mg9 -0.00095 0.00024 -0.00056
K1 -0.00017 -0.00072 0.00011
Rb1 0.00022 -0.00021 -0.00010
Rb2 -0.00016 0.00020 0.00086
Rb3 0.00190 0.00364 -0.00507
Rb4 0.00017 0.00114 0.00023
Au1 0.00003 0.00027 0.00096
Au2 0.05398 -0.00785 -0.02116
Au3 -0.00005 0.00016 -0.00007
Au4 0.00031 -0.00070 -0.00010

H21 moved by 0.01500 -0.00001 0.00000
H1 0.00090 -0.00021 0.00076
H2 -0.00038 -0.00061 -0.00042
H3 0.00045 -0.00033 0.00049
H4 -0.00088 0.00023 0.00024
H5 0.00080 -0.00204 -0.00198
H6 -0.00049 -0.00024 -0.00039
H7 0.00073 0.00026 -0.00031
H8 0.00046 0.00150 0.00055
H9 0.00031 0.00012 -0.00020
H10 0.00148 0.00105 0.00292
H11 -0.00015 -0.00054 -0.00044
H12 0.00150 -0.00172 0.00286
H13 0.00045 -0.00029 -0.00214
H14 -0.00027 0.00139 0.00118
H15 0.00068 0.00207 -0.00336
H16 0.00172 0.00031 -0.00028
H17 -0.00069 -0.00114 -0.00208
H18 0.00087 0.00016 -0.00019
H19 -0.00306 -0.00022 0.00104
H20 0.00174 -0.00076 -0.00161
H21 -0.04743 0.00202 0.00572
H22 0.00050 0.00064 0.00088
H23 0.00021 0.00064 0.00124
H24 0.00941 -0.00116 -0.00042
H25 0.00014 0.00015 -0.00065
H26 0.00140 -0.00308 -0.00306
H27 0.00367 0.00040 -0.00022
Mg1 -0.00075 -0.00050 -0.00047
Mg2 0.00025 0.00042 -0.00163
Mg3 0.00058 -0.00076 0.00217
Mg4 -0.00274 -0.00008 -0.00184
Mg5 0.00919 -0.00006 0.00004
Mg6 -0.00247 -0.00103 0.00302
Mg7 0.01714 0.00333 -0.00453
Mg8 0.00964 -0.00219 0.00147
Mg9 -0.00440 -0.00051 -0.00138
K1 -0.00101 -0.00013 0.00029
Rb1 0.00125 -0.00107 -0.00062
Rb2 0.00024 0.00035 0.00049
Rb3 -0.00028 0.00099 0.00054
Rb4 -0.00018 0.00061 0.00007
Au1 0.00075 0.00031 0.00128
Au2 -0.00343 0.00201 -0.00044
Au3 0.00174 0.00049 0.00171
Au4 0.00041 -0.00075 -0.00032

H21 moved by -0.01500 0.00001 0.00000
H1 -0.00108 0.00035 -0.00056
H2 -0.00056 -0.00014 -0.00123
H3 0.00003 -0.00026 -0.00022
H4 0.00113 0.00027 0.00014
H5 -0.00020 -0.00096 -0.00229
H6 0.00001 -0.00029 -0.00057
H7 -0.00069 -0.00011 0.00077
H8 0.00081 0.00080 -0.00066
H9 0.00011 -0.00059 0.00045
H10 -0.00105 -0.00053 -0.00260
H11 0.00008 -0.00078 -0.00085
H12 -0.00126 0.00133 -0.00336
H13 -0.00060 0.00088 0.00266
H14 -0.00013 0.00136 0.00148
H15 -0.00083 -0.00172 0.00315
H16 -0.00169 0.00060 0.00074
H17 0.00041 0.00031 0.00057
H18 -0.00137 -0.00006 0.00017
H19 0.00314 0.00106 -0.00121
H20 0.00043 -0.00105 0.00035
H21 0.04743 -0.00196 -0.00724
H22 -0.00036 0.00069 -0.00144
H23 -0.00071 0.00005 0.00074
H24 -0.00941 0.00155 0.00096
H25 -0.00053 -0.00042 0.00102
H26 -0.00155 0.00381 0.00408
H27 -0.00404 -0.00026 -0.00011
Mg1 0.00072 0.00001 0.00027
Mg2 -0.00050 -0.00070 0.00306
Mg3 -0.00029 0.00058 -0.00166
Mg4 0.00314 -0.00037 0.00102
Mg5 -0.00967 0.00013 -0.00022
Mg6 0.00244 -0.00011 -0.00409
Mg7 -0.01741 -0.00397 0.00552
Mg8 -0.01043 0.00066 -0.00075
Mg9 0.00417 0.00020 0.00142
K1 0.00038 -0.00105 0.00038
Rb1 -0.00091 0.00130 0.00027
Rb2 0.00014 0.00012 -0.00017
Rb3 0.00004 0.00056 -0.00011
Rb4 -0.00009 0.00107 0.00015
Au1 -0.00009 0.00047 0.00088
Au2 0.00236 -0.00198 0.00093
Au3 -0.00122 -0.00020 -0.00183
Au4 -0.00032 -0.00062 0.00000

H21 moved by -0.00060 0.01499 -0.00002
H1 -0.00055 -0.00020 -0.00076
H2 -0.00191 -0.00100 -0.00260
H3 0.00016 -0.00014 -0.00004
H4 0.00012 -0.00014 -0.00063
H5 0.00009 -0.00167 -0.00226
H6 -0.00039 0.00003 -0.00075
H7 0.00055 -0.00026 -0.00067
H8 0.00051 0.00311 0.00369
H9 0.00041 -0.00018 0.00002
H10 0.00102 -0.00044 0.00120
H11 -0.00004 -0.00049 -0.00051
H12 -0.00251 0.00057 -0.00329
H13 -0.00097 -0.00028 0.00169
H14 -0.00017 0.00152 0.00135
H15 0.00290 0.00130 -0.00387
H16 -0.00006 0.00025 0.00029
H17 0.00048 0.00034 0.00013
H18 -0.00016 -0.00014 -0.00023
H19 0.00007 -0.00062 -0.00105
H20 0.00257 -0.00209 -0.00265
H21 0.00335 -0.03417 0.01339
H22 -0.00016 0.00031 -0.00071
H23 -0.00047 0.00031 0.00100
H24 -0.00089 -0.00080 0.00030
H25 -0.00001 -0.00081 -0.00025
H26 -0.00194 0.00244 0.00346
H27 -0.00057 -0.00039 -0.00007
Mg1 -0.00024 0.00001 0.00069
Mg2 -0.00007 -0.00070 0.00225
Mg3 0.00032 -0.00047 0.00213
Mg4 0.00067 0.00162 -0.00004
Mg5 -0.00070 0.00598 0.00184
Mg6 -0.00055 0.00160 -0.00044
Mg7 0.00418 0.00858 -0.00379
Mg8 -0.00433 0.01115 -0.00418
Mg9 0.00013 0.00075 0.00010
K1 -0.00002 -0.00164 0.00039
Rb1 -0.00051 -0.00229 -0.00080
Rb2 0.00057 -0.00017 -0.00045
Rb3 -0.00041 0.00037 0.00063
Rb4 -0.00057 0.00065 -0.00055
Au1 0.00050 0.00051 0.00110
Au2 0.00112 0.00872 -0.00414
Au3 -0.00162 -0.00027 -0.00077
Au4 0.00011 -0.00078 -0.00017

H21 moved by 0.00060 -0.01499 0.00002
H1 0.00038 0.00033 0.00097
H2 0.00101 0.00025 0.00100
H3 0.00032 -0.00045 0.00031
H4 0.00013 0.00063 0.00100
H5 0.00051 -0.00131 -0.00201
H6 -0.00010 -0.00056 -0.00022
H7 -0.00050 0.00041 0.00112
H8 0.00076 -0.00080 -0.00383
H9 0.00002 -0.00030 0.00022
H10 -0.00059 0.00098 -0.00085
H11 -0.00002 -0.00084 -0.00079
H12 0.00272 -0.00098 0.00278
H13 0.00084 0.00087 -0.00117
H14 -0.00022 0.00123 0.00131
H15 -0.00300 -0.00097 0.00361
H16 0.00009 0.00065 0.00019
H17 -0.00076 -0.00117 -0.00166
H18 -0.00034 0.00023 0.00022
H19 0.00000 0.00146 0.00087
H20 -0.00044 0.00029 0.00143
H21 -0.00436 0.03341 -0.01402
H22 0.00030 0.00101 0.00014
H23 -0.00002 0.00036 0.00097
H24 0.00071 0.00122 0.00025
H25 -0.00039 0.00056 0.00061
H26 0.00176 -0.00175 -0.00245
H27 0.00030 0.00053 -0.00025
Mg1 0.00020 -0.00051 -0.00089
Mg2 -0.00018 0.00041 -0.00081
Mg3 -0.00001 0.00028 -0.00159
Mg4 -0.00029 -0.00204 -0.00083
Mg5 0.00026 -0.00586 -0.00203
Mg6 0.00051 -0.00271 -0.00069
Mg7 -0.00339 -0.00866 0.00390
Mg8 0.00360 -0.01245 0.00485
Mg9 -0.00037 -0.00107 0.00000
K1 -0.00060 0.00047 0.00028
Rb1 0.00086 0.00258 0.00044
Rb2 -0.00020 0.00064 0.00078
Rb3 0.00018 0.00118 -0.00019
Rb4 0.00030 0.00102 0.00076
Au1 0.00016 0.00027 0.00106
Au2 -0.00224 -0.00881 0.00466
Au3 0.00212 0.00057 0.00067
Au4 -0.00001 -0.00059 -0.00014

H21 moved by -0.00681 -0.00436 0.01264
H1 0.00099 -0.00072 0.00207
H2 0.00003 0.00018 -0.00047
H3 0.00080 -0.00049 0.00086
H4 0.00062 -0.00043 0.00180
H5 0.00019 -0.00127 -0.00220
H6 -0.00006 -0.00086 0.00010
H7 -0.00188 -0.00078 0.00258
H8 0.00070 -0.00066 -0.00230
H9 -0.00076 -0.00062 0.00146
H10 0.00241 0.00116 0.00103
H11 -0.00002 -0.00065 -0.00059
H12 0.00318 -0.00159 0.00171
H13 -0.00281 0.00173 0.00365
H14 -0.00019 0.00133 0.00134
H15 -0.00467 -0.00369 0.00564
H16 -0.00074 0.00052 0.00045
H17 0.00025 0.00000 0.00016
H18 -0.00090 -0.00015 0.00047
H19 -0.00008 -0.00302 0.01160
H20 0.00021 -0.00023 0.00056
H21 0.02699 0.02049 -0.07131
H22 0.00081 0.00067 -0.00034
H23 -0.00048 0.00024 0.00086
H24 -0.00357 0.00101 -0.00082
H25 -0.00138 -0.00028 0.00108
H26 -0.00130 0.00290 0.00232
H27 -0.00174 0.00012 -0.00100
Mg1 0.00041 0.00066 -0.00495
Mg2 -0.00126 0.00095 -0.00078
Mg3 0.00071 0.00169 -0.00352
Mg4 -0.00080 -0.00033 0.00012
Mg5 -0.00274 -0.00100 0.02048
Mg6 0.00395 -0.00082 -0.00192
Mg7 -0.01331 -0.00759 0.01636
Mg8 -0.00443 -0.00449 0.00971
Mg9 0.00161 -0.00026 0.00115
K1 -0.00014 -0.00023 0.00072
Rb1 -0.00029 0.00143 0.00140
Rb2 0.00016 -0.00007 0.00016
Rb3 0.00044 0.00071 -0.00080
Rb4 -0.00018 0.00043 0.00017
Au1 0.00011 0.00035 0.00105
Au2 0.00006 -0.00580 0.00134
Au3 -0.00082 0.00006 -0.00116
Au4 -0.00009 -0.00057 -0.00024

H21 moved by 0.00681 0.00436 -0.01264
H1 -0.00114 0.00085 -0.00185
H2 -0.00097 -0.00091 -0.00117
H3 -0.00031 -0.00009 -0.00059
H4 -0.00038 0.00092 -0.00143
H5 0.00040 -0.00171 -0.00207
H6 -0.00043 0.00034 -0.00106
H7 0.00193 0.00093 -0.00213
H8 0.00056 0.00295 0.00220
H9 0.00118 0.00015 -0.00121
H10 -0.00199 -0.00064 -0.00066
H11 -0.00004 -0.00067 -0.00070
H12 -0.00297 0.00119 -0.00219
H13 0.00271 -0.00117 -0.00317
H14 -0.00021 0.00141 0.00132
H15 0.00462 0.00411 -0.00595
H16 0.00077 0.00038 0.00003
H17 -0.00054 -0.00084 -0.00168
H18 0.00040 0.00025 -0.00047
H19 0.00019 0.00382 -0.01152
H20 0.00195 -0.00156 -0.00181
H21 -0.02582 -0.02070 0.07191
H22 -0.00067 0.00066 -0.00024
H23 -0.00001 0.00043 0.00112
H24 0.00337 -0.00059 0.00140
H25 0.00099 0.00002 -0.00073
H26 0.00116 -0.00220 -0.00133
H27 0.00143 0.00002 0.00067
Mg1 -0.00045 -0.00116 0.00470
Mg2 0.00100 -0.00124 0.00222
Mg3 -0.00039 -0.00188 0.00407
Mg4 0.00119 -0.00009 -0.00099
Mg5 0.00198 0.00104 -0.02259
Mg6 -0.00404 -0.00028 0.00077
Mg7 0.01251 0.00687 -0.01525
Mg8 0.00332 0.00334 -0.00942
Mg9 -0.00183 -0.00005 -0.00105
K1 -0.00050 -0.00094 -0.00006
Rb1 0.00062 -0.00122 -0.00178
Rb2 0.00022 0.00054 0.00016
Rb3 -0.00067 0.00085 0.00124
Rb4 -0.00009 0.00124 0.00005
Au1 0.00054 0.00043 0.00110
Au2 -0.00111 0.00578 -0.00086
Au3 0.00134 0.00025 0.00105
Au4 0.00018 -0.00080 -0.00007

H22 moved by 0.01500 -0.00001 0.00000
H1 0.00106 0.00170 -0.00398
H2 -0.00016 -0.00022 -0.00044
H3 0.00050 -0.00079 -0.00181
H4 0.00121 -0.00103 0.00276
H5 0.00104 -0.00564 -0.00518
H6 0.00135 0.00047 0.00269
H7 0.00131 0.00012 0.00001
H8 0.00075 0.00188 0.00037
H9 0.00175 -0.00044 -0.00034
H10 -0.00006 0.00029 0.00019
H11 -0.00022 -0.00091 -0.00013
H12 -0.00087 -0.00033 -0.00029
H13 0.00014 0.00024 0.00066
H14 -0.00042 0.00038 0.00015
H15 0.00088 -0.00020 0.00047
H16 0.00008 0.00079 0.00007
H17 -0.00020 -0.00042 -0.00083
H18 0.00059 0.00009 -0.00078
H19 0.00962 0.00056 -0.00049
H20 0.00168 -0.00113 -0.00081
H21 0.00014 -0.00061 0.00103
H22 -0.06125 -0.00744 0.00089
H23 0.00034 0.00214 0.00002
H24 -0.00411 -0.00019 0.00216
H25 0.00463 -0.00055 0.00025
H26 0.00041 0.00008 0.00046
H27 0.00031 0.00023 -0.00107
Mg1 -0.00242 0.00008 0.00342
Mg2 0.00903 0.00098 0.00086
Mg3 -0.00274 0.00033 -0.00143
Mg4 0.00061 -0.00097 0.00175
Mg5 0.00010 0.00062 -0.00224
Mg6 -0.00067 -0.00042 -0.00112
Mg7 -0.00369 -0.00021 -0.00108
Mg8 0.01824 0.00348 0.00950
Mg9 0.02030 0.00177 -0.00879
K1 -0.00072 -0.00055 0.00081
Rb1 0.00056 0.00064 -0.00049
Rb2 0.00020 -0.00009 -0.00011
Rb3 -0.00084 0.00084 0.00015
Rb4 -0.00010 0.00085 0.00024
Au1 0.00112 0.00139 0.00265
Au2 -0.00027 0.00071 0.00091
Au3 0.00052 0.00013 0.00002
Au4 0.00028 0.00133 -0.00109

H22 moved by -0.01500 0.00001 0.00000
H1 -0.00119 -0.00158 0.00418
H2 -0.00077 -0.00052 -0.00120
H3 0.00000 0.00020 0.00207
H4 -0.00098 0.00152 -0.00237
H5 -0.00047 0.00265 0.00091
H6 -0.00184 -0.00099 -0.00363
H7 -0.00126 0.00002 0.00046
H8 0.00052 0.00041 -0.00050
H9 -0.00132 -0.00003 0.00060
H10 0.00047 0.00023 0.00014
H11 0.00015 -0.00041 -0.00116
H12 0.00109 -0.00007 -0.00021
H13 -0.00026 0.00035 -0.00013
H14 0.00003 0.00237 0.00251
H15 -0.00099 0.00054 -0.00069
H16 -0.00006 0.00011 0.00041
H17 -0.00009 -0.00042 -0.00070
H18 -0.00109 0.00000 0.00077
H19 -0.00969 0.00027 0.00039
H20 0.00049 -0.00066 -0.00044
H21 -0.00072 -0.00019 -0.00105
H22 0.06127 0.00899 0.00090
H23 -0.00083 -0.00145 0.00195
H24 0.00394 0.00058 -0.00147
H25 -0.00495 0.00028 0.00011
H26 -0.00057 0.00062 0.00053
H27 -0.00062 -0.00008 0.00073
Mg1 0.00237 -0.00057 -0.00369
Mg2 -0.00928 -0.00125 0.00041
Mg3 0.00304 -0.00051 0.00191
Mg4 -0.00021 0.00053 -0.00260
Mg5 -0.00058 -0.00054 0.00191
Mg6 0.00061 -0.00069 -0.00005
Mg7 0.00452 0.00001 0.00119
Mg8 -0.02041 -0.00498 -0.01039
Mg9 -0.01933 -0.00188 0.00773
K1 0.00009 -0.00061 -0.00014
Rb1 -0.00023 -0.00043 0.00013
Rb2 0.00017 0.00055 0.00044
Rb3 0.00062 0.00072 0.00029
Rb4 -0.00017 0.00082 -0.00002
Au1 -0.00048 -0.00062 -0.00049
Au2 -0.00082 -0.00076 -0.00040
Au3 0.00001 0.00017 -0.00013
Au4 -0.00019 -0.00269 0.00076

H22 moved by -0.00060 0.01499 -0.00002
H1 0.00237 0.00050 -0.00365
H2 -0.00024 -0.00001 -0.00032
H3 -0.00103 -0.00077 0.00209
H4 -0.00152 0.00038 -0.00168
H5 -0.00195 0.00252 0.00163
H6 0.00144 -0.00061 0.00146
H7 0.00012 -0.00012 0.00012
H8 0.00076 0.00156 0.00016
H9 0.00025 -0.00035 0.00034
H10 0.00011 0.00036 -0.00009
H11 -0.00024 -0.00077 -0.00033
H12 0.00001 -0.00076 -0.00073
H13 -0.00023 0.00029 0.00005
H14 0.00045 0.00280 0.00256
H15 -0.00022 -0.00011 -0.00040
H16 0.00024 0.00041 0.00011
H17 -0.00010 -0.00031 -0.00070
H18 0.00017 -0.00025 -0.00074
H19 -0.00103 -0.00081 -0.00002
H20 0.00100 -0.00066 -0.00050
H21 -0.00033 -0.00074 -0.00018
H22 -0.00570 -0.02246 -0.00129
H23 0.00140 0.00179 -0.00093
H24 0.00015 -0.00192 -0.00167
H25 -0.00002 -0.00062 0.00014
H26 0.00015 0.00023 0.00040
H27 0.00007 -0.00040 -0.00047
Mg1 -0.00023 0.00188 -0.00029
Mg2 0.00049 0.00579 0.00011
Mg3 -0.00001 0.00172 0.00035
Mg4 0.00023 -0.00050 0.00116
Mg5 -0.00006 -0.00012 0.00071
Mg6 -0.00014 -0.00049 0.00010
Mg7 0.00047 0.00066 0.00054
Mg8 0.00267 0.00650 0.00317
Mg9 0.00138 0.00638 -0.00069
K1 -0.00035 -0.00101 0.00056
Rb1 0.00045 -0.00081 0.00035
Rb2 -0.00019 -0.00005 -0.00058
Rb3 -0.00002 0.00007 0.00035
Rb4 0.00019 0.00032 -0.00049
Au1 -0.00183 -0.00065 -0.00018
Au2 -0.00034 -0.00075 0.00016
Au3 0.00035 0.00016 -0.00006
Au4 0.00085 0.00174 -0.00062

H22 moved by 0.00060 -0.01499 0.00002
H1 -0.00255 -0.00036 0.00387
H2 -0.00069 -0.00073 -0.00132
H3 0.00151 0.00017 -0.00181
H4 0.00177 0.00012 0.00205
H5 0.00258 -0.00553 -0.00593
H6 -0.00192 0.00007 -0.00242
H7 -0.00007 0.00027 0.00034
H8 0.00051 0.00073 -0.00029
H9 0.00017 -0.00013 -0.00010
H10 0.00031 0.00016 0.00042
H11 0.00018 -0.00056 -0.00097
H12 0.00021 0.00036 0.00024
H13 0.00010 0.00030 0.00047
H14 -0.00086 -0.00007 0.00009
H15 0.00010 0.00045 0.00017
H16 -0.00022 0.00050 0.00037
H17 -0.00018 -0.00052 -0.00083
H18 -0.00067 0.00035 0.00073
H19 0.00112 0.00162 -0.00008
H20 0.00116 -0.00112 -0.00075
H21 -0.00025 -0.00006 0.00016
H22 0.00586 0.02373 0.00076
H23 -0.00184 -0.00108 0.00286
H24 -0.00030 0.00231 0.00231
H25 -0.00040 0.00036 0.00022
H26 -0.00030 0.00045 0.00060
H27 -0.00037 0.00053 0.00014
Mg1 0.00020 -0.00236 0.00008
Mg2 -0.00078 -0.00605 0.00120
Mg3 0.00032 -0.00190 0.00018
Mg4 0.00017 0.00006 -0.00202
Mg5 -0.00041 0.00020 -0.00105
Mg6 0.00009 -0.00063 -0.00125
Mg7 0.00037 -0.00084 -0.00049
Mg8 -0.00388 -0.00746 -0.00288
Mg9 -0.00169 -0.00673 0.00084
K1 -0.00028 -0.00015 0.00011
Rb1 -0.00012 0.00102 -0.00070
Rb2 0.00056 0.00052 0.00091
Rb3 -0.00021 0.00148 0.00009
Rb4 -0.00046 0.00135 0.00071
Au1 0.00251 0.00143 0.00233
Au2 -0.00075 0.00070 0.00037
Au3 0.00018 0.00014 -0.00004
Au4 -0.00076 -0.00311 0.00030

H22 moved by -0.00681 -0.00436 0.01264
H1 -0.00501 -0.00336 0.00693
H2 -0.00044 -0.00017 -0.00104
H3 -0.00188 0.00082 0.00295
H4 0.00289 -0.00085 0.00187
H5 -0.00048 0.00164 -0.00070
H6 0.00174 0.00079 -0.00010
H7 -0.00071 -0.00019 0.00072
H8 0.00067 0.00108 0.00015
H9 -0.00040 -0.00014 0.00031
H10 0.00044 -0.00026 0.00082
H11 0.00023 -0.00052 -0.00142
H12 0.00074 -0.00069 0.00135
H13 0.00091 0.00015 0.00155
H14 -0.00002 0.00206 0.00225
H15 0.00070 -0.00052 0.00124
H16 -0.00128 0.00004 0.00180
H17 -0.00016 -0.00040 -0.00078
H18 -0.00220 -0.00081 0.00236
H19 -0.00377 0.00063 -0.00125
H20 0.00086 -0.00071 -0.00049
H21 0.00050 -0.00052 -0.00007
H22 0.02920 0.01013 -0.07637
H23 -0.00115 -0.00178 0.00187
H24 -0.00004 -0.00144 0.01527
H25 -0.00241 0.00013 -0.00068
H26 -0.00034 0.00043 0.00046
H27 -0.00143 -0.00021 0.00068
Mg1 0.00390 -0.00093 -0.00149
Mg2 -0.00311 -0.00213 0.02280
Mg3 -0.00062 -0.00028 0.00112
Mg4 0.00086 0.00187 -0.00429
Mg5 -0.00159 0.00125 -0.00147
Mg6 0.00050 0.00167 -0.00595
Mg7 0.00221 -0.00010 0.00097
Mg8 -0.00370 -0.00182 0.00990
Mg9 -0.01403 -0.00313 0.01858
K1 0.00019 -0.00062 -0.00058
Rb1 -0.00050 0.00039 -0.00026
Rb2 -0.00003 -0.00019 -0.00002
Rb3 0.00014 0.00107 0.00049
Rb4 -0.00002 0.00054 -0.00015
Au1 -0.00035 -0.00018 -0.00006
Au2 -0.00056 -0.00041 -0.00037
Au3 0.00011 0.00008 0.00001
Au4 -0.00054 -0.00242 0.00109

H22 moved by 0.00681 0.00436 -0.01264
H1 0.00478 0.00343 -0.00663
H2 -0.00048 -0.00055 -0.00059
H3 0.00234 -0.00139 -0.00265
H4 -0.00264 0.00134 -0.00151
H5 0.00105 -0.00461 -0.00354
H6 -0.00222 -0.00131 -0.00089
H7 0.00075 0.00034 -0.00027
H8 0.00061 0.00121 -0.00027
H9 0.00083 -0.00034 -0.00007
H10 -0.00002 0.00079 -0.00048
H11 -0.00029 -0.00080 0.00012
H12 -0.00051 0.00029 -0.00184
H13 -0.00104 0.00044 -0.00104
H14 -0.00038 0.00069 0.00042
H15 -0.00083 0.00087 -0.00147
H16 0.00131 0.00086 -0.00133
H17 -0.00013 -0.00044 -0.00075
H18 0.00168 0.00091 -0.00236
H19 0.00387 0.00019 0.00113
H20 0.00130 -0.00107 -0.00076
H21 -0.00107 -0.00028 0.00006
H22 -0.03117 -0.00903 0.07524
H23 0.00068 0.00249 0.00010
H24 -0.00017 0.00185 -0.01488
H25 0.00203 -0.00040 0.00105
H26 0.00019 0.00026 0.00053
H27 0.00113 0.00035 -0.00100
Mg1 -0.00389 0.00043 0.00129
Mg2 0.00313 0.00191 -0.01963
Mg3 0.00093 0.00008 -0.00059
Mg4 -0.00048 -0.00230 0.00341
Mg5 0.00112 -0.00117 0.00112
Mg6 -0.00055 -0.00279 0.00484
Mg7 -0.00139 -0.00008 -0.00092
Mg8 0.00262 0.00077 -0.00950
Mg9 0.01561 0.00295 -0.01974
K1 -0.00082 -0.00056 0.00123
Rb1 0.00083 -0.00018 -0.00010
Rb2 0.00041 0.00066 0.00034
Rb3 -0.00037 0.00048 -0.00004
Rb4 -0.00025 0.00114 0.00037
Au1 0.00099 0.00095 0.00220
Au2 -0.00052 0.00036 0.00090
Au3 0.00041 0.00022 -0.00012
Au4 0.00064 0.00105 -0.00142

H23 moved by 0.01500 -0.00001 0.00000
H1 0.00004 0.00012 -0.00009
H2 -0.00027 -0.00028 -0.00083
H3 0.00026 -0.00038 0.00002
H4 0.00009 0.00016 0.00015
H5 0.00015 -0.00141 -0.00207
H6 -0.00048 -0.00036 -0.00029
H7 0.00002 -0.00002 0.00029
H8 0.00081 0.00119 -0.00005
H9 0.00016 -0.00029 0.00029
H10 0.00040 0.00017 -0.00002
H11 -0.01313 -0.00456 -0.00535
H12 0.00020 -0.00021 -0.00043
H13 -0.00002 0.00016 0.00028
H14 -0.00022 0.00138 0.00139
H15 -0.00003 0.00011 -0.00006
H16 -0.00018 0.00044 0.00025
H17 -0.00031 -0.00036 -0.00066
H18 -0.00038 0.00005 -0.00003
H19 0.00046 0.00016 -0.00007
H20 0.00127 -0.00110 -0.00065
H21 0.00017 -0.00060 -0.00012
H22 0.00065 0.00231 -0.00049
H23 -0.02183 0.00974 0.01928
H24 0.00054 0.00186 0.00097
H25 0.00019 -0.00081 0.00026
H26 0.00121 -0.00007 0.00022
H27 0.00125 -0.00125 -0.00116
Mg1 -0.00012 -0.00007 -0.00016
Mg2 -0.00006 -0.00009 0.00156
Mg3 0.00025 0.00006 -0.00024
Mg4 0.00036 -0.00027 0.00021
Mg5 -0.00061 0.00020 0.00003
Mg6 0.00031 -0.00034 -0.00102
Mg7 -0.00010 0.00059 0.00003
Mg8 -0.00149 -0.00065 0.00004
Mg9 0.00094 -0.00147 -0.00011
K1 0.00188 0.00117 -0.00150
Rb1 0.00046 -0.00002 0.00015
Rb2 0.00010 0.00009 -0.00021
Rb3 -0.00003 0.00078 0.00004
Rb4 -0.00049 0.00079 0.00019
Au1 0.00006 0.00036 0.00106
Au2 -0.00058 -0.00014 0.00022
Au3 0.00168 0.00047 0.00009
Au4 0.02645 -0.00760 -0.01142

H23 moved by -0.01500 0.00001 0.00000
H1 -0.00021 0.00001 0.00031
H2 -0.00066 -0.00045 -0.00080
H3 0.00022 -0.00021 0.00025
H4 0.00016 0.00033 0.00022
H5 0.00045 -0.00159 -0.00220
H6 -0.00001 -0.00016 -0.00068
H7 0.00003 0.00017 0.00017
H8 0.00046 0.00110 -0.00008
H9 0.00027 -0.00018 -0.00005
H10 0.00002 0.00036 0.00036
H11 0.01309 0.00318 0.00396
H12 0.00002 -0.00019 -0.00006
H13 -0.00011 0.00042 0.00023
H14 -0.00018 0.00136 0.00127
H15 -0.00009 0.00023 -0.00017
H16 0.00021 0.00047 0.00023
H17 0.00002 -0.00048 -0.00087
H18 -0.00012 0.00005 0.00002
H19 -0.00038 0.00066 -0.00004
H20 0.00089 -0.00069 -0.00060
H21 -0.00075 -0.00019 0.00010
H22 -0.00051 -0.00099 -0.00008
H23 0.02086 -0.00862 -0.01604
H24 -0.00070 -0.00147 -0.00042
H25 -0.00057 0.00054 0.00010
H26 -0.00133 0.00075 0.00077
H27 -0.00154 0.00137 0.00083
Mg1 0.00009 -0.00042 -0.00007
Mg2 -0.00019 -0.00020 -0.00011
Mg3 0.00005 -0.00025 0.00077
Mg4 0.00004 -0.00017 -0.00107
Mg5 0.00013 -0.00012 -0.00037
Mg6 -0.00036 -0.00078 -0.00010
Mg7 0.00094 -0.00078 0.00003
Mg8 0.00030 -0.00042 0.00021
Mg9 -0.00121 0.00139 0.00015
K1 -0.00248 -0.00226 0.00209
Rb1 -0.00018 0.00026 -0.00052
Rb2 0.00028 0.00038 0.00055
Rb3 -0.00019 0.00079 0.00040
Rb4 0.00022 0.00089 0.00004
Au1 0.00059 0.00042 0.00110
Au2 -0.00050 0.00009 0.00030
Au3 -0.00113 -0.00017 -0.00019
Au4 -0.02595 0.00556 0.01009

H23 moved by -0.00060 0.01499 -0.00002
H1 0.00000 0.00013 -0.00007
H2 -0.00041 -0.00012 -0.00075
H3 0.00025 -0.00069 -0.00004
H4 0.00008 0.00059 -0.00004
H5 0.00025 -0.00070 -0.00195
H6 -0.00032 -0.00008 -0.00118
H7 0.00003 0.00012 0.00017
H8 0.00064 0.00154 0.00037
H9 0.00015 -0.00056 0.00001
H10 -0.00021 0.00092 0.00087
H11 -0.00284 0.00449 0.02467
H12 -0.00004 -0.00027 -0.00011
H13 0.00034 0.00077 0.00089
H14 -0.00011 0.00161 0.00160
H15 0.00004 0.00007 -0.00011
H16 -0.00005 0.00085 0.00076
H17 -0.00025 -0.00056 -0.00106
H18 -0.00028 -0.00019 0.00043
H19 0.00032 0.00029 -0.00009
H20 0.00082 -0.00048 -0.00053
H21 -0.00002 -0.00040 0.00004
H22 0.00181 0.00209 -0.00131
H23 0.00977 -0.10405 -0.07827
H24 0.00284 0.00305 0.00189
H25 -0.00153 0.00060 -0.00053
H26 0.00032 -0.00021 0.00018
H27 -0.00373 0.00198 0.00181
Mg1 -0.00003 0.00025 -0.00018
Mg2 -0.00017 0.00037 0.00166
Mg3 0.00026 0.00027 0.00098
Mg4 0.00052 -0.00038 -0.00179
Mg5 -0.00031 -0.00045 -0.00050
Mg6 -0.00035 -0.00048 -0.00207
Mg7 0.00179 0.00019 0.00052
Mg8 -0.00205 -0.00106 0.00038
Mg9 -0.00165 0.02551 -0.00065
K1 0.00203 0.00211 -0.00145
Rb1 -0.00015 0.00068 -0.00004
Rb2 -0.00036 0.00051 -0.00014
Rb3 -0.00088 -0.00054 0.00054
Rb4 0.00087 0.00090 -0.00046
Au1 0.00022 0.00065 0.00052
Au2 -0.00042 -0.00005 0.00014
Au3 0.00086 0.00034 0.00042
Au4 -0.00803 0.06040 0.05447

H23 moved by 0.00060 -0.01499 0.00002
H1 -0.00017 0.00001 0.00028
H2 -0.00052 -0.00062 -0.00088
H3 0.00023 0.00011 0.00032
H4 0.00017 -0.00008 0.00041
H5 0.00034 -0.00231 -0.00232
H6 -0.00016 -0.00041 0.00019
H7 0.00001 0.00003 0.00029
H8 0.00063 0.00074 -0.00050
H9 0.00028 0.00009 0.00024
H10 0.00063 -0.00040 -0.00054
H11 0.00271 -0.00582 -0.02579
H12 0.00027 -0.00012 -0.00038
H13 -0.00048 -0.00019 -0.00039
H14 -0.00028 0.00113 0.00106
H15 -0.00016 0.00028 -0.00012
H16 0.00007 0.00005 -0.00030
H17 -0.00003 -0.00028 -0.00047
H18 -0.00022 0.00030 -0.00044
H19 -0.00025 0.00053 -0.00001
H20 0.00135 -0.00132 -0.00072
H21 -0.00057 -0.00040 -0.00006
H22 -0.00173 -0.00080 0.00077
H23 -0.01014 0.10645 0.07689
H24 -0.00306 -0.00268 -0.00137
H25 0.00119 -0.00089 0.00092
H26 -0.00049 0.00091 0.00082
H27 0.00351 -0.00187 -0.00218
Mg1 0.00000 -0.00076 -0.00005
Mg2 -0.00010 -0.00068 -0.00024
Mg3 0.00005 -0.00048 -0.00048
Mg4 -0.00013 -0.00006 0.00096
Mg5 -0.00016 0.00053 0.00016
Mg6 0.00030 -0.00065 0.00098
Mg7 -0.00098 -0.00039 -0.00046
Mg8 0.00088 -0.00001 -0.00013
Mg9 0.00158 -0.02806 0.00085
K1 -0.00258 -0.00326 0.00203
Rb1 0.00044 -0.00046 -0.00034
Rb2 0.00075 -0.00004 0.00050
Rb3 0.00066 0.00212 -0.00010
Rb4 -0.00115 0.00078 0.00070
Au1 0.00044 0.00013 0.00165
Au2 -0.00066 0.00000 0.00039
Au3 -0.00035 -0.00005 -0.00054
Au4 0.00790 -0.06112 -0.05159

H23 moved by -0.00681 -0.00436 0.01264
H1 -0.00044 0.00000 0.00062
H2 -0.00054 -0.00036 -0.00084
H3 0.00004 -0.00028 0.00041
H4 0.00019 -0.00002 0.00061
H5 0.00032 -0.00158 -0.00247
H6 -0.00015 -0.00073 0.00055
H7 0.00023 0.00014 0.00049
H8 0.00043 0.00097 0.00001
H9 0.00044 -0.00026 0.00019
H10 -0.00012 0.00051 0.00068
H11 0.00441 0.01640 0.00469
H12 -0.00017 -0.00015 0.00012
H13 0.00017 0.00050 0.00065
H14 -0.00018 0.00115 0.00127
H15 0.00013 0.00020 0.00010
H16 0.00007 0.00073 0.00056
H17 -0.00007 -0.00058 -0.00092
H18 -0.00049 0.00019 0.00148
H19 -0.00023 0.00046 -0.00008
H20 0.00095 -0.00070 -0.00066
H21 -0.00037 -0.00028 0.00001
H22 -0.00153 -0.00216 0.00000
H23 0.02128 -0.03987 -0.10384
H24 0.00105 0.00145 0.00011
H25 0.00039 -0.00053 0.00016
H26 -0.00042 0.00040 0.00026
H27 -0.00233 0.00196 0.00067
Mg1 0.00008 -0.00007 -0.00084
Mg2 0.00030 -0.00001 -0.00043
Mg3 -0.00046 0.00008 0.00009
Mg4 0.00070 -0.00054 -0.00149
Mg5 -0.00013 -0.00024 -0.00081
Mg6 -0.00077 -0.00107 -0.00139
Mg7 0.00082 -0.00050 0.00091
Mg8 -0.00014 -0.00060 0.00144
Mg9 0.00001 -0.01115 0.00325
K1 -0.00315 -0.00299 0.00328
Rb1 -0.00038 0.00039 -0.00010
Rb2 -0.00027 0.00049 -0.00019
Rb3 -0.00057 0.00065 0.00060
Rb4 0.00058 0.00109 -0.00040
Au1 0.00051 0.00043 0.00122
Au2 -0.00051 0.00008 0.00018
Au3 -0.00005 0.00035 0.00002
Au4 -0.01963 0.03604 0.08984

H23 moved by 0.00681 0.00436 -0.01264
H1 0.00028 0.00013 -0.00041
H2 -0.00039 -0.00037 -0.00079
H3 0.00044 -0.00030 -0.00015
H4 0.00006 0.00051 -0.00024
H5 0.00028 -0.00140 -0.00179
H6 -0.00034 0.00020 -0.00151
H7 -0.00019 0.00001 -0.00004
H8 0.00084 0.00132 -0.00013
H9 -0.00002 -0.00022 0.00005
H10 0.00053 0.00001 -0.00035
H11 -0.00443 -0.01746 -0.00595
H12 0.00040 -0.00025 -0.00061
H13 -0.00029 0.00009 -0.00014
H14 -0.00022 0.00160 0.00140
H15 -0.00025 0.00014 -0.00033
H16 -0.00004 0.00017 -0.00008
H17 -0.00022 -0.00026 -0.00060
H18 -0.00001 -0.00010 -0.00152
H19 0.00030 0.00036 -0.00002
H20 0.00121 -0.00108 -0.00059
H21 -0.00020 -0.00051 -0.00003
H22 0.00167 0.00347 -0.00057
H23 -0.02245 0.03729 0.10384
H24 -0.00120 -0.00103 0.00046
H25 -0.00080 0.00029 0.00020
H26 0.00027 0.00029 0.00074
H27 0.00205 -0.00185 -0.00100
Mg1 -0.00011 -0.00043 0.00062
Mg2 -0.00055 -0.00028 0.00189
Mg3 0.00076 -0.00027 0.00045
Mg4 -0.00031 0.00011 0.00063
Mg5 -0.00035 0.00032 0.00047
Mg6 0.00072 -0.00004 0.00027
Mg7 0.00002 0.00031 -0.00086
Mg8 -0.00106 -0.00049 -0.00119
Mg9 -0.00014 0.01086 -0.00337
K1 0.00272 0.00202 -0.00279
Rb1 0.00071 -0.00018 -0.00027
Rb2 0.00064 -0.00002 0.00052
Rb3 0.00035 0.00092 -0.00016
Rb4 -0.00085 0.00059 0.00063
Au1 0.00014 0.00035 0.00093
Au2 -0.00058 -0.00013 0.00035
Au3 0.00057 -0.00006 -0.00013
Au4 0.02003 -0.03462 -0.08783

H24 moved by 0.01500 -0.00001 0.00000
H1 0.00077 0.00044 -0.00045
H2 0.00044 0.00041 -0.00118
H3 0.00041 -0.00030 -0.00012
H4 0.00068 -0.00001 0.00063
H5 0.00077 -0.00387 -0.00114
H6 -0.00033 -0.00057 -0.00031
H7 -0.00072 0.00008 0.00017
H8 0.00087 0.00154 0.00049
H9 0.00005 -0.00028 0.00002
H10 0.00210 0.00035 0.00046
H11 -0.00019 -0.00005 0.00055
H12 0.00125 -0.00023 -0.00001
H13 0.00098 0.00064 0.00413
H14 -0.00038 0.00149 0.00073
H15 0.00010 -0.00084 0.00134
H16 0.00169 -0.00008 -0.00332
H17 -0.00034 -0.00052 -0.00089
H18 0.00047 0.00122 -0.00182
H19 0.00042 0.00034 -0.00116
H20 0.00183 -0.00114 -0.00063
H21 0.00905 -0.00081 0.00079
H22 -0.00396 0.00073 -0.00242
H23 0.00037 0.00332 0.00369
H24 -0.05985 -0.00646 -0.00523
H25 0.00033 -0.00033 0.00106
H26 0.00050 0.00013 0.00030
H27 0.00541 0.00053 -0.00046
Mg1 0.00015 -0.00071 0.00170
Mg2 -0.00066 0.00001 0.00130
Mg3 0.00051 0.00035 -0.00109
Mg4 -0.00249 -0.00104 0.00146
Mg5 -0.00243 0.00081 -0.00342
Mg6 0.00890 -0.00006 -0.00021
Mg7 -0.00401 -0.00014 0.00088
Mg8 0.01472 0.00375 -0.00618
Mg9 0.02127 0.00006 0.00961
K1 -0.00095 -0.00093 0.00046
Rb1 0.00068 0.00133 0.00018
Rb2 0.00044 -0.00010 -0.00030
Rb3 -0.00036 0.00064 -0.00005
Rb4 -0.00041 0.00114 0.00012
Au1 0.00078 -0.00099 0.00240
Au2 -0.00015 0.00103 -0.00022
Au3 0.00081 0.00023 0.00001
Au4 0.00048 -0.00109 -0.00186

H24 moved by -0.01500 0.00001 0.00000
H1 -0.00093 -0.00030 0.00065
H2 -0.00137 -0.00114 -0.00045
H3 0.00007 -0.00029 0.00039
H4 -0.00043 0.00051 -0.00026
H5 -0.00019 0.00086 -0.00312
H6 -0.00015 0.00004 -0.00066
H7 0.00076 0.00007 0.00029
H8 0.00040 0.00075 -0.00062
H9 0.00038 -0.00020 0.00023
H10 -0.00168 0.00017 -0.00014
H11 0.00013 -0.00127 -0.00184
H12 -0.00103 -0.00016 -0.00050
H13 -0.00108 -0.00006 -0.00361
H14 -0.00002 0.00125 0.00193
H15 -0.00020 0.00118 -0.00155
H16 -0.00169 0.00098 0.00377
H17 0.00005 -0.00032 -0.00063
H18 -0.00099 -0.00112 0.00181
H19 -0.00034 0.00047 0.00106
H20 0.00033 -0.00065 -0.00061
H21 -0.00977 0.00003 -0.00082
H22 0.00410 0.00061 0.00172
H23 -0.00087 -0.00264 -0.00170
H24 0.05943 0.00749 0.00362
H25 -0.00073 0.00007 -0.00068
H26 -0.00066 0.00057 0.00071
H27 -0.00562 -0.00038 0.00013
Mg1 -0.00018 0.00022 -0.00193
Mg2 0.00041 -0.00030 0.00019
Mg3 -0.00020 -0.00053 0.00160
Mg4 0.00289 0.00060 -0.00227
Mg5 0.00193 -0.00074 0.00312
Mg6 -0.00896 -0.00109 -0.00075
Mg7 0.00483 -0.00003 -0.00086
Mg8 -0.01674 -0.00538 0.00732
Mg9 -0.02029 -0.00043 -0.00833
K1 0.00032 -0.00024 0.00021
Rb1 -0.00036 -0.00112 -0.00054
Rb2 -0.00007 0.00057 0.00062
Rb3 0.00014 0.00092 0.00049
Rb4 0.00014 0.00054 0.00011
Au1 -0.00014 0.00178 -0.00024
Au2 -0.00095 -0.00108 0.00075
Au3 -0.00028 0.00006 -0.00013
Au4 -0.00039 -0.00027 0.00154

H24 moved by -0.00060 0.01499 -0.00002
H1 0.00029 -0.00008 -0.00063
H2 0.00056 0.00081 -0.00125
H3 0.00042 -0.00021 -0.00012
H4 -0.00040 0.00001 -0.00074
H5 -0.00131 0.00060 -0.00409
H6 -0.00048 -0.00027 -0.00061
H7 0.00003 -0.00023 -0.00051
H8 0.00090 0.00166 0.00027
H9 0.00032 -0.00001 -0.00017
H10 0.00014 0.00006 0.00011
H11 -0.00053 0.00014 0.00043
H12 -0.00002 -0.00028 -0.00060
H13 0.00075 -0.00083 0.00187
H14 0.00013 0.00137 0.00200
H15 -0.00260 0.00134 -0.00295
H16 -0.00079 -0.00065 0.00147
H17 -0.00015 -0.00025 -0.00063
H18 0.00195 0.00090 -0.00229
H19 0.00027 0.00004 -0.00039
H20 0.00119 -0.00068 -0.00022
H21 -0.00201 -0.00145 -0.00019
H22 -0.00016 -0.00146 -0.00317
H23 0.00140 0.00316 0.00427
H24 -0.00457 -0.02511 0.01426
H25 -0.00039 -0.00064 -0.00011
H26 0.00012 0.00043 0.00065
H27 0.00004 -0.00053 0.00001
Mg1 -0.00013 -0.00077 0.00127
Mg2 -0.00006 -0.00016 0.00197
Mg3 0.00020 -0.00045 0.00191
Mg4 -0.00022 0.00140 0.00000
Mg5 0.00025 0.00183 0.00057
Mg6 0.00071 0.00627 -0.00335
Mg7 0.00047 0.00102 -0.00031
Mg8 0.00262 0.00803 -0.00347
Mg9 -0.00026 0.00707 -0.00207
K1 -0.00042 -0.00148 0.00030
Rb1 0.00122 -0.00241 -0.00066
Rb2 -0.00012 -0.00046 -0.00072
Rb3 -0.00002 0.00043 0.00063
Rb4 0.00015 0.00070 -0.00040
Au1 -0.00094 0.00264 -0.00022
Au2 -0.00047 -0.00052 -0.00059
Au3 0.00032 0.00011 -0.00014
Au4 0.00160 -0.00112 -0.00141

H24 moved by 0.00060 -0.01499 0.00002
H1 -0.00045 0.00021 0.00083
H2 -0.00151 -0.00156 -0.00037
H3 0.00006 -0.00038 0.00038
H4 0.00064 0.00048 0.00110
H5 0.00195 -0.00362 -0.00013
H6 -0.00001 -0.00026 -0.00036
H7 0.00002 0.00037 0.00096
H8 0.00037 0.00063 -0.00040
H9 0.00011 -0.00047 0.00041
H10 0.00027 0.00046 0.00023
H11 0.00046 -0.00145 -0.00172
H12 0.00024 -0.00012 0.00011
H13 -0.00087 0.00143 -0.00134
H14 -0.00053 0.00138 0.00066
H15 0.00245 -0.00099 0.00269
H16 0.00081 0.00156 -0.00098
H17 -0.00014 -0.00058 -0.00090
H18 -0.00244 -0.00081 0.00227
H19 -0.00019 0.00078 0.00028
H20 0.00097 -0.00110 -0.00103
H21 0.00146 0.00064 0.00017
H22 0.00030 0.00281 0.00250
H23 -0.00187 -0.00247 -0.00227
H24 0.00464 0.02550 -0.01375
H25 0.00000 0.00038 0.00047
H26 -0.00028 0.00025 0.00034
H27 -0.00037 0.00067 -0.00034
Mg1 0.00010 0.00028 -0.00149
Mg2 -0.00019 -0.00013 -0.00049
Mg3 0.00010 0.00026 -0.00138
Mg4 0.00063 -0.00182 -0.00087
Mg5 -0.00073 -0.00173 -0.00092
Mg6 -0.00078 -0.00746 0.00222
Mg7 0.00036 -0.00121 0.00039
Mg8 -0.00399 -0.00905 0.00384
Mg9 -0.00008 -0.00736 0.00208
K1 -0.00022 0.00032 0.00036
Rb1 -0.00088 0.00261 0.00030
Rb2 0.00050 0.00093 0.00105
Rb3 -0.00021 0.00112 -0.00020
Rb4 -0.00042 0.00097 0.00062
Au1 0.00161 -0.00187 0.00238
Au2 -0.00060 0.00047 0.00112
Au3 0.00020 0.00019 0.00004
Au4 -0.00148 -0.00025 0.00110

H24 moved by -0.00681 -0.00436 0.01264
H1 -0.00201 -0.00123 0.00252
H2 -0.00139 -0.00130 -0.00069
H3 -0.00060 -0.00036 0.00123
H4 0.00150 -0.00060 0.00204
H5 0.00089 -0.00231 -0.00185
H6 0.00085 -0.00012 0.00064
H7 0.00032 -0.00080 0.00174
H8 0.00038 0.00055 -0.00057
H9 0.00024 -0.00070 0.00066
H10 -0.00060 0.00007 0.00002
H11 0.00006 -0.00087 -0.00099
H12 -0.00037 -0.00045 0.00008
H13 0.00280 0.00112 0.00218
H14 -0.00039 0.00108 0.00086
H15 0.00293 -0.00160 0.00196
H16 -0.00403 0.00177 0.00464
H17 -0.00002 -0.00027 -0.00052
H18 -0.00343 -0.00231 0.00317
H19 -0.00116 0.00049 0.00079
H20 0.00066 -0.00088 -0.00077
H21 -0.00473 0.00010 -0.00176
H22 0.00358 -0.00033 0.01694
H23 -0.00043 -0.00049 -0.00062
H24 0.02613 0.02257 -0.07365
H25 0.00054 -0.00007 0.00015
H26 -0.00032 0.00054 0.00060
H27 -0.00279 0.00013 -0.00098
Mg1 0.00104 0.00120 -0.00306
Mg2 -0.00002 0.00064 -0.00543
Mg3 -0.00100 0.00102 -0.00139
Mg4 0.00365 0.00084 -0.00140
Mg5 -0.00200 0.00028 0.00153
Mg6 -0.00572 -0.00527 0.01940
Mg7 0.00262 -0.00057 0.00025
Mg8 -0.01298 -0.00856 0.01700
Mg9 -0.00357 -0.00405 0.01184
K1 0.00003 0.00003 0.00048
Rb1 -0.00028 0.00027 0.00037
Rb2 -0.00008 -0.00022 0.00052
Rb3 -0.00034 0.00092 -0.00062
Rb4 0.00016 0.00011 0.00013
Au1 0.00093 0.00036 0.00166
Au2 -0.00086 -0.00040 0.00061
Au3 -0.00003 0.00011 -0.00025
Au4 -0.00015 -0.00048 0.00054

H24 moved by 0.00681 0.00436 -0.01264
H1 0.00185 0.00136 -0.00232
H2 0.00046 0.00056 -0.00094
H3 0.00108 -0.00022 -0.00095
H4 -0.00124 0.00109 -0.00166
H5 -0.00030 -0.00065 -0.00243
H6 -0.00133 -0.00040 -0.00160
H7 -0.00028 0.00095 -0.00129
H8 0.00089 0.00174 0.00044
H9 0.00018 0.00023 -0.00042
H10 0.00102 0.00045 0.00032
H11 -0.00012 -0.00046 -0.00032
H12 0.00060 0.00005 -0.00057
H13 -0.00294 -0.00054 -0.00164
H14 0.00000 0.00166 0.00181
H15 -0.00307 0.00195 -0.00219
H16 0.00411 -0.00090 -0.00422
H17 -0.00027 -0.00057 -0.00101
H18 0.00296 0.00244 -0.00322
H19 0.00123 0.00033 -0.00090
H20 0.00150 -0.00090 -0.00047
H21 0.00417 -0.00090 0.00173
H22 -0.00336 0.00168 -0.01732
H23 -0.00008 0.00112 0.00255
H24 -0.02463 -0.02180 0.07523
H25 -0.00094 -0.00019 0.00020
H26 0.00016 0.00015 0.00039
H27 0.00248 0.00000 0.00067
Mg1 -0.00106 -0.00170 0.00285
Mg2 -0.00024 -0.00093 0.00686
Mg3 0.00130 -0.00121 0.00192
Mg4 -0.00328 -0.00127 0.00052
Mg5 0.00152 -0.00019 -0.00188
Mg6 0.00567 0.00460 -0.02266
Mg7 -0.00179 0.00037 -0.00018
Mg8 0.01012 0.00665 -0.01554
Mg9 0.00328 0.00375 -0.01188
K1 -0.00066 -0.00120 0.00018
Rb1 0.00059 -0.00005 -0.00074
Rb2 0.00045 0.00068 -0.00019
Rb3 0.00011 0.00063 0.00106
Rb4 -0.00043 0.00157 0.00009
Au1 -0.00029 0.00045 0.00048
Au2 -0.00023 0.00034 -0.00009
Au3 0.00056 0.00018 0.00015
Au4 0.00023 -0.00089 -0.00082

H25 moved by 0.01500 -0.00001 0.00000
H1 0.00105 0.00006 0.00013
H2 0.00009 -0.00050 -0.00082
H3 0.00143 -0.00028 0.00020
H4 0.00114 0.00179 -0.00322
H5 0.00205 0.00233 0.00045
H6 0.00074 -0.00103 -0.00366
H7 0.00128 -0.00160 0.00411
H8 0.00082 0.00002 -0.00068
H9 0.00084 0.00042 0.00265
H10 0.00025 0.00055 -0.00015
H11 -0.00028 -0.00065 -0.00125
H12 0.00096 -0.00004 -0.00087
H13 -0.00037 0.00028 0.00030
H14 -0.00034 0.00233 0.00258
H15 -0.00108 0.00026 -0.00015
H16 0.00017 0.00026 0.00061
H17 -0.00029 -0.00045 0.00007
H18 0.00059 -0.00009 0.00077
H19 0.00514 0.00032 -0.00006
H20 0.00226 -0.00186 -0.00196
H21 0.00004 -0.00020 -0.00117
H22 0.00483 0.00105 -0.00021
H23 0.00013 -0.00100 0.00143
H24 0.00045 0.00004 0.00137
H25 -0.05968 -0.00084 0.00030
H26 0.00033 0.00261 0.00001
H27 -0.00333 -0.00013 0.00062
Mg1 -0.00288 -0.00036 -0.00255
Mg2 -0.00310 -0.00027 0.00276
Mg3 0.00995 -0.00061 0.00025
Mg4 -0.00042 -0.00028 -0.00070
Mg5 0.00019 -0.00069 0.00208
Mg6 0.00029 0.00025 -0.00289
Mg7 0.01809 0.00108 -0.00769
Mg8 -0.00435 -0.00042 0.00014
Mg9 0.01897 -0.00303 0.00862
K1 0.00025 -0.00055 0.00040
Rb1 -0.00059 -0.00001 -0.00011
Rb2 0.00043 0.00034 0.00017
Rb3 0.00187 0.00137 0.00022
Rb4 -0.00035 0.00085 0.00013
Au1 0.00097 -0.00053 -0.00074
Au2 -0.00007 -0.00038 -0.00071
Au3 0.00074 0.00171 -0.00152
Au4 0.00077 -0.00211 0.00076

H25 moved by -0.01500 0.00001 0.00000
H1 -0.00121 0.00007 0.00010
H2 -0.00102 -0.00023 -0.00082
H3 -0.00095 -0.00031 0.00008
H4 -0.00087 -0.00130 0.00360
H5 -0.00145 -0.00534 -0.00473
H6 -0.00120 0.00051 0.00272
H7 -0.00126 0.00175 -0.00365
H8 0.00045 0.00226 0.00055
H9 -0.00044 -0.00089 -0.00240
H10 0.00016 -0.00002 0.00050
H11 0.00022 -0.00068 -0.00005
H12 -0.00074 -0.00036 0.00038
H13 0.00024 0.00030 0.00021
H14 -0.00006 0.00041 0.00007
H15 0.00096 0.00009 -0.00008
H16 -0.00013 0.00065 -0.00013
H17 0.00000 -0.00039 -0.00160
H18 -0.00110 0.00018 -0.00077
H19 -0.00499 0.00050 -0.00004
H20 -0.00010 0.00007 0.00071
H21 -0.00063 -0.00060 0.00114
H22 -0.00476 0.00028 -0.00036
H23 -0.00062 0.00170 0.00055
H24 -0.00060 0.00038 -0.00083
H25 0.05943 0.00013 0.00235
H26 -0.00049 -0.00190 0.00099
H27 0.00303 0.00024 -0.00082
Mg1 0.00285 -0.00013 0.00228
Mg2 0.00285 -0.00001 -0.00136
Mg3 -0.00965 0.00042 0.00015
Mg4 0.00082 -0.00015 -0.00021
Mg5 -0.00065 0.00076 -0.00241
Mg6 -0.00035 -0.00138 0.00178
Mg7 -0.01621 -0.00107 0.00669
Mg8 0.00316 -0.00064 0.00016
Mg9 -0.02042 0.00300 -0.00969
K1 -0.00088 -0.00060 0.00027
Rb1 0.00092 0.00022 -0.00025
Rb2 -0.00006 0.00013 0.00016
Rb3 -0.00210 0.00017 0.00022
Rb4 0.00008 0.00082 0.00009
Au1 -0.00031 0.00131 0.00291
Au2 -0.00101 0.00032 0.00122
Au3 -0.00022 -0.00141 0.00140
Au4 -0.00067 0.00075 -0.00108

H25 moved by -0.00060 0.01499 -0.00002
H1 -0.00016 -0.00017 -0.00011
H2 -0.00053 0.00001 -0.00069
H3 0.00012 -0.00054 0.00025
H4 0.00223 0.00053 -0.00250
H5 0.00184 0.00060 -0.00023
H6 -0.00173 -0.00052 0.00191
H7 -0.00209 0.00067 -0.00281
H8 0.00052 0.00210 0.00015
H9 0.00135 -0.00062 0.00180
H10 0.00048 0.00012 0.00009
H11 0.00020 -0.00055 -0.00017
H12 0.00049 -0.00048 -0.00087
H13 -0.00005 0.00045 -0.00021
H14 -0.00041 0.00228 0.00219
H15 0.00000 -0.00046 -0.00058
H16 -0.00026 0.00045 0.00001
H17 -0.00049 -0.00037 -0.00001
H18 -0.00070 -0.00013 -0.00072
H19 0.00004 0.00000 -0.00006
H20 -0.00025 0.00030 0.00091
H21 -0.00002 -0.00108 -0.00022
H22 -0.00053 0.00014 -0.00037
H23 -0.00094 0.00111 0.00036
H24 -0.00030 -0.00030 0.00002
H25 0.00169 -0.02534 0.00595
H26 0.00124 0.00216 -0.00064
H27 0.00009 -0.00085 -0.00338
Mg1 0.00029 0.00167 0.00019
Mg2 0.00000 0.00191 0.00079
Mg3 -0.00071 0.00619 0.00116
Mg4 0.00017 -0.00010 0.00077
Mg5 -0.00043 0.00002 0.00096
Mg6 0.00021 -0.00078 0.00086
Mg7 0.00103 0.00658 -0.00173
Mg8 -0.00038 0.00051 0.00049
Mg9 -0.00300 0.00623 -0.00222
K1 -0.00020 -0.00113 0.00053
Rb1 0.00003 -0.00021 0.00002
Rb2 0.00014 -0.00020 -0.00046
Rb3 0.00013 -0.00242 0.00066
Rb4 -0.00014 0.00055 -0.00051
Au1 0.00117 -0.00027 0.00009
Au2 -0.00071 -0.00089 0.00073
Au3 0.00121 0.00209 -0.00147
Au4 -0.00065 0.00076 -0.00092

H25 moved by 0.00060 -0.01499 0.00002
H1 -0.00001 0.00031 0.00032
H2 -0.00040 -0.00074 -0.00094
H3 0.00036 -0.00005 0.00002
H4 -0.00199 -0.00003 0.00287
H5 -0.00126 -0.00359 -0.00404
H6 0.00124 -0.00002 -0.00286
H7 0.00214 -0.00051 0.00327
H8 0.00075 0.00020 -0.00028
H9 -0.00092 0.00013 -0.00156
H10 -0.00007 0.00040 0.00026
H11 -0.00027 -0.00078 -0.00112
H12 -0.00027 0.00008 0.00038
H13 -0.00008 0.00014 0.00072
H14 0.00001 0.00046 0.00047
H15 -0.00012 0.00081 0.00035
H16 0.00029 0.00045 0.00047
H17 0.00020 -0.00048 -0.00151
H18 0.00020 0.00023 0.00071
H19 0.00001 0.00082 -0.00004
H20 0.00243 -0.00209 -0.00217
H21 -0.00056 0.00028 0.00020
H22 0.00068 0.00118 -0.00020
H23 0.00044 -0.00042 0.00160
H24 0.00015 0.00072 0.00054
H25 -0.00206 0.02535 -0.00557
H26 -0.00136 -0.00143 0.00160
H27 -0.00039 0.00095 0.00312
Mg1 -0.00032 -0.00216 -0.00040
Mg2 -0.00026 -0.00219 0.00066
Mg3 0.00101 -0.00642 -0.00076
Mg4 0.00023 -0.00034 -0.00166
Mg5 -0.00004 0.00006 -0.00130
Mg6 -0.00026 -0.00035 -0.00198
Mg7 -0.00026 -0.00684 0.00187
Mg8 -0.00082 -0.00159 -0.00025
Mg9 0.00279 -0.00664 0.00234
K1 -0.00043 -0.00002 0.00013
Rb1 0.00029 0.00043 -0.00038
Rb2 0.00023 0.00066 0.00079
Rb3 -0.00036 0.00389 -0.00021
Rb4 -0.00013 0.00112 0.00073
Au1 -0.00053 0.00104 0.00206
Au2 -0.00037 0.00084 -0.00021
Au3 -0.00067 -0.00178 0.00135
Au4 0.00074 -0.00211 0.00060

H25 moved by -0.00681 -0.00436 0.01264
H1 -0.00056 -0.00011 0.00048
H2 -0.00081 -0.00011 -0.00069
H3 -0.00033 -0.00033 0.00023
H4 -0.00433 -0.00259 0.00603
H5 0.00004 -0.00210 -0.00309
H6 -0.00305 0.00143 0.00276
H7 0.00343 -0.00143 0.00277
H8 0.00039 0.00206 0.00060
H9 0.00203 0.00074 0.00061
H10 -0.00088 -0.00007 0.00164
H11 -0.00001 -0.00071 -0.00089
H12 -0.00178 -0.00099 0.00199
H13 0.00008 -0.00031 0.00100
H14 -0.00018 0.00113 0.00114
H15 0.00045 -0.00036 0.00156
H16 0.00095 0.00036 0.00127
H17 0.00001 -0.00049 -0.00185
H18 0.00084 -0.00072 0.00167
H19 -0.00231 0.00056 -0.00091
H20 -0.00018 0.00043 0.00053
H21 -0.00122 -0.00068 0.00099
H22 -0.00192 0.00061 -0.00114
H23 -0.00015 0.00013 0.00077
H24 0.00048 0.00022 0.00014
H25 0.02520 0.01204 -0.07148
H26 -0.00077 -0.00226 0.00085
H27 0.00116 -0.00340 0.01342
Mg1 -0.00113 -0.00067 0.00093
Mg2 0.00366 -0.00049 -0.00011
Mg3 -0.00441 -0.00046 0.01810
Mg4 0.00053 0.00113 -0.00563
Mg5 0.00064 0.00186 -0.00388
Mg6 -0.00133 0.00059 -0.00219
Mg7 -0.01119 -0.00364 0.01649
Mg8 0.00115 -0.00041 0.00064
Mg9 -0.00275 -0.00250 0.01063
K1 -0.00058 -0.00008 0.00002
Rb1 0.00055 0.00011 -0.00055
Rb2 0.00005 -0.00022 -0.00006
Rb3 -0.00117 0.00239 0.00140
Rb4 -0.00001 0.00042 -0.00020
Au1 0.00026 0.00078 0.00138
Au2 -0.00063 -0.00014 0.00040
Au3 -0.00020 -0.00116 0.00191
Au4 -0.00001 -0.00054 0.00031

H25 moved by 0.00681 0.00436 -0.01264
H1 0.00039 0.00025 -0.00027
H2 -0.00012 -0.00062 -0.00094
H3 0.00081 -0.00026 0.00004
H4 0.00452 0.00304 -0.00558
H5 0.00058 -0.00084 -0.00115
H6 0.00254 -0.00192 -0.00370
H7 -0.00336 0.00158 -0.00232
H8 0.00088 0.00023 -0.00073
H9 -0.00160 -0.00120 -0.00038
H10 0.00130 0.00059 -0.00130
H11 -0.00005 -0.00061 -0.00042
H12 0.00200 0.00059 -0.00247
H13 -0.00020 0.00089 -0.00048
H14 -0.00022 0.00162 0.00154
H15 -0.00056 0.00071 -0.00179
H16 -0.00093 0.00054 -0.00080
H17 -0.00029 -0.00035 0.00032
H18 -0.00136 0.00082 -0.00169
H19 0.00238 0.00025 0.00082
H20 0.00234 -0.00221 -0.00178
H21 0.00065 -0.00012 -0.00100
H22 0.00207 0.00072 0.00056
H23 -0.00033 0.00053 0.00121
H24 -0.00063 0.00019 0.00043
H25 -0.02741 -0.01263 0.07141
H26 0.00063 0.00298 0.00014
H27 -0.00151 0.00357 -0.01390
Mg1 0.00111 0.00017 -0.00115
Mg2 -0.00389 0.00018 0.00157
Mg3 0.00483 0.00043 -0.01596
Mg4 -0.00013 -0.00156 0.00478
Mg5 -0.00114 -0.00177 0.00351
Mg6 0.00128 -0.00171 0.00107
Mg7 0.01372 0.00365 -0.01770
Mg8 -0.00235 -0.00066 -0.00039
Mg9 0.00256 0.00215 -0.01044
K1 -0.00005 -0.00109 0.00064
Rb1 -0.00023 0.00010 0.00018
Rb2 0.00032 0.00068 0.00038
Rb3 0.00094 -0.00085 -0.00094
Rb4 -0.00025 0.00126 0.00042
Au1 0.00040 -0.00001 0.00075
Au2 -0.00046 0.00008 0.00013
Au3 0.00073 0.00146 -0.00202
Au4 0.00012 -0.00085 -0.00061

H26 moved by 0.01500 -0.00001 0.00000
H1 0.00005 0.00003 0.00024
H2 -0.00028 -0.00024 -0.00068
H3 0.00026 -0.00015 0.00024
H4 0.00015 0.00035 0.00008
H5 0.00043 -0.00135 -0.00209
H6 -0.00032 -0.00023 -0.00066
H7 -0.00005 0.00014 0.00025
H8 0.00050 0.00091 -0.00033
H9 0.00002 -0.00017 0.00007
H10 0.00003 0.00025 0.00011
H11 -0.00011 -0.00068 -0.00069
H12 0.00004 -0.00017 -0.00026
H13 -0.00001 0.00037 0.00021
H14 -0.00016 0.00138 0.00140
H15 -0.00001 0.00028 -0.00019
H16 0.00023 0.00058 0.00046
H17 -0.01343 0.00376 0.00429
H18 -0.00020 0.00008 0.00018
H19 0.00133 -0.00150 0.00041
H20 0.00087 -0.00059 -0.00050
H21 0.00120 -0.00220 -0.00130
H22 0.00056 0.00091 -0.00025
H23 0.00101 0.00079 0.00141
H24 0.00050 0.00043 0.00038
H25 0.00021 0.00118 0.00003
H26 -0.02455 -0.00921 -0.02529
H27 0.00091 0.00161 0.00098
Mg1 0.00002 -0.00032 -0.00106
Mg2 -0.00024 -0.00033 0.00080
Mg3 0.00031 -0.00020 0.00085
Mg4 0.00036 -0.00018 -0.00089
Mg5 0.00008 -0.00017 0.00046
Mg6 -0.00036 -0.00072 -0.00076
Mg7 0.00169 -0.00338 0.00024
Mg8 -0.00151 -0.00038 0.00020
Mg9 -0.00070 -0.00086 -0.00007
K1 0.00173 -0.00288 0.00274
Rb1 0.00033 0.00005 -0.00062
Rb2 0.00002 0.00033 0.00061
Rb3 0.00004 0.00079 0.00039
Rb4 -0.00048 0.00092 0.00010
Au1 0.00050 0.00040 0.00098
Au2 -0.00078 -0.00051 0.00011
Au3 0.02839 0.01197 0.01786
Au4 0.00143 -0.00107 -0.00042

H26 moved by -0.01500 0.00001 0.00000
H1 -0.00022 0.00010 -0.00003
H2 -0.00065 -0.00049 -0.00095
H3 0.00022 -0.00044 0.00003
H4 0.00010 0.00015 0.00030
H5 0.00017 -0.00164 -0.00218
H6 -0.00017 -0.00029 -0.00031
H7 0.00009 0.00002 0.00020
H8 0.00077 0.00138 0.00021
H9 0.00040 -0.00030 0.00017
H10 0.00039 0.00028 0.00023
H11 0.00006 -0.00064 -0.00061
H12 0.00019 -0.00023 -0.00023
H13 -0.00012 0.00021 0.00030
H14 -0.00024 0.00136 0.00126
H15 -0.00011 0.00006 -0.00003
H16 -0.00021 0.00032 0.00001
H17 0.01310 -0.00464 -0.00591
H18 -0.00030 0.00001 -0.00019
H19 -0.00125 0.00231 -0.00050
H20 0.00129 -0.00120 -0.00075
H21 -0.00177 0.00139 0.00127
H22 -0.00042 0.00042 -0.00032
H23 -0.00154 -0.00012 0.00055
H24 -0.00066 -0.00002 0.00017
H25 -0.00061 -0.00145 0.00033
H26 0.02519 0.01033 0.02732
H27 -0.00122 -0.00149 -0.00132
Mg1 -0.00004 -0.00018 0.00084
Mg2 -0.00001 0.00004 0.00065
Mg3 -0.00001 0.00001 -0.00032
Mg4 0.00004 -0.00025 0.00002
Mg5 -0.00056 0.00025 -0.00081
Mg6 0.00030 -0.00040 -0.00036
Mg7 -0.00095 0.00337 -0.00019
Mg8 0.00032 -0.00070 0.00005
Mg9 0.00046 0.00055 0.00015
K1 -0.00237 0.00178 -0.00215
Rb1 0.00003 0.00018 0.00025
Rb2 0.00034 0.00014 -0.00027
Rb3 -0.00027 0.00077 0.00005
Rb4 0.00022 0.00076 0.00013
Au1 0.00015 0.00039 0.00118
Au2 -0.00030 0.00046 0.00042
Au3 -0.02847 -0.01225 -0.01879
Au4 -0.00137 -0.00029 0.00011

H26 moved by -0.00060 0.01499 -0.00002
H1 -0.00014 0.00014 -0.00002
H2 -0.00058 -0.00033 -0.00085
H3 0.00022 -0.00070 -0.00010
H4 0.00022 0.00030 0.00002
H5 0.00051 -0.00076 -0.00190
H6 -0.00017 -0.00065 -0.00063
H7 -0.00004 0.00045 -0.00007
H8 0.00064 0.00213 0.00030
H9 0.00017 -0.00021 -0.00047
H10 0.00030 0.00066 0.00068
H11 0.00000 -0.00080 -0.00095
H12 0.00016 -0.00038 0.00000
H13 -0.00037 0.00070 0.00068
H14 -0.00022 0.00154 0.00172
H15 -0.00024 -0.00004 0.00000
H16 0.00045 0.00143 0.00126
H17 0.00506 0.00424 0.02418
H18 -0.00014 -0.00001 0.00015
H19 -0.00229 0.00188 -0.00128
H20 0.00088 -0.00068 -0.00069
H21 -0.00375 0.00162 0.00187
H22 -0.00022 0.00053 -0.00037
H23 -0.00070 -0.00025 0.00062
H24 -0.00032 0.00028 0.00041
H25 0.00200 0.00167 -0.00104
H26 -0.00930 -0.10423 -0.08045
H27 0.00371 0.00251 0.00242
Mg1 0.00000 0.00029 0.00093
Mg2 -0.00023 0.00034 0.00077
Mg3 0.00020 0.00052 0.00129
Mg4 -0.00015 -0.00043 -0.00196
Mg5 -0.00018 -0.00005 -0.00145
Mg6 0.00028 -0.00110 -0.00098
Mg7 -0.00181 0.01991 0.00077
Mg8 0.00035 -0.00152 0.00027
Mg9 -0.00190 0.00026 0.00040
K1 -0.00319 0.00322 -0.00278
Rb1 0.00043 0.00087 0.00003
Rb2 0.00082 0.00048 -0.00031
Rb3 0.00071 -0.00082 0.00054
Rb4 -0.00115 0.00088 -0.00049
Au1 0.00041 0.00031 0.00076
Au2 -0.00018 0.00038 0.00007
Au3 0.01027 0.06594 0.05632
Au4 -0.00051 -0.00050 0.00033

H26 moved by 0.00060 -0.01499 0.00002
H1 -0.00003 -0.00001 0.00023
H2 -0.00035 -0.00040 -0.00078
H3 0.00026 0.00012 0.00038
H4 0.00002 0.00019 0.00035
H5 0.00008 -0.00224 -0.00237
H6 -0.00032 0.00014 -0.00032
H7 0.00009 -0.00029 0.00053
H8 0.00063 0.00015 -0.00043
H9 0.00026 -0.00023 0.00069
H10 0.00012 -0.00014 -0.00035
H11 -0.00006 -0.00052 -0.00034
H12 0.00006 -0.00001 -0.00049
H13 0.00025 -0.00012 -0.00017
H14 -0.00017 0.00120 0.00094
H15 0.00012 0.00039 -0.00023
H16 -0.00043 -0.00053 -0.00080
H17 -0.00525 -0.00509 -0.02554
H18 -0.00037 0.00011 -0.00016
H19 0.00243 -0.00109 0.00121
H20 0.00129 -0.00111 -0.00056
H21 0.00324 -0.00244 -0.00192
H22 0.00036 0.00080 -0.00019
H23 0.00022 0.00094 0.00136
H24 0.00017 0.00013 0.00014
H25 -0.00247 -0.00199 0.00144
H26 0.00829 0.10619 0.07829
H27 -0.00410 -0.00241 -0.00280
Mg1 -0.00002 -0.00080 -0.00118
Mg2 -0.00002 -0.00064 0.00067
Mg3 0.00009 -0.00073 -0.00081
Mg4 0.00055 -0.00001 0.00113
Mg5 -0.00030 0.00013 0.00113
Mg6 -0.00033 -0.00002 -0.00013
Mg7 0.00288 -0.02198 -0.00081
Mg8 -0.00156 0.00046 -0.00001
Mg9 0.00171 -0.00059 -0.00032
K1 0.00246 -0.00434 0.00331
Rb1 -0.00008 -0.00066 -0.00041
Rb2 -0.00047 -0.00001 0.00067
Rb3 -0.00095 0.00240 -0.00010
Rb4 0.00090 0.00080 0.00073
Au1 0.00025 0.00047 0.00141
Au2 -0.00091 -0.00043 0.00045
Au3 -0.00917 -0.06491 -0.05317
Au4 0.00062 -0.00088 -0.00065

H26 moved by -0.00681 -0.00436 0.01264
H1 0.00008 0.00007 0.00035
H2 -0.00056 -0.00040 -0.00096
H3 0.00041 -0.00037 0.00031
H4 -0.00009 0.00018 0.00053
H5 0.00020 -0.00151 -0.00228
H6 -0.00035 -0.00028 -0.00028
H7 0.00005 -0.00029 0.00067
H8 0.00055 0.00082 0.00023
H9 0.00048 -0.00064 0.00112
H10 0.00033 0.00056 0.00049
H11 -0.00008 -0.00076 -0.00076
H12 0.00015 -0.00007 0.00075
H13 -0.00029 0.00034 0.00061
H14 -0.00014 0.00127 0.00133
H15 -0.00025 0.00007 0.00016
H16 0.00018 0.00076 0.00080
H17 0.00829 0.01325 0.00038
H18 -0.00005 0.00012 0.00020
H19 0.00082 -0.00067 -0.00008
H20 0.00115 -0.00092 -0.00087
H21 -0.00295 0.00220 0.00106
H22 -0.00011 0.00050 -0.00036
H23 -0.00093 0.00002 0.00044
H24 -0.00044 0.00021 0.00025
H25 -0.00145 -0.00224 0.00041
H26 -0.00860 -0.03329 -0.08088
H27 0.00141 0.00127 0.00004
Mg1 -0.00042 -0.00010 -0.00034
Mg2 -0.00008 0.00012 0.00006
Mg3 0.00052 0.00017 -0.00061
Mg4 -0.00035 -0.00059 -0.00121
Mg5 -0.00001 -0.00010 -0.00134
Mg6 0.00023 -0.00068 -0.00110
Mg7 0.00114 -0.00721 0.00187
Mg8 -0.00020 -0.00085 0.00131
Mg9 -0.00001 -0.00009 0.00127
K1 0.00139 -0.00257 0.00273
Rb1 0.00064 0.00048 0.00034
Rb2 0.00078 0.00039 -0.00058
Rb3 0.00021 0.00065 0.00044
Rb4 -0.00054 0.00107 -0.00036
Au1 0.00034 0.00040 0.00114
Au2 -0.00031 0.00043 0.00004
Au3 -0.00042 0.02845 0.07253
Au4 -0.00070 -0.00019 0.00014

H26 moved by 0.00681 0.00436 -0.01264
H1 -0.00025 0.00006 -0.00014
H2 -0.00037 -0.00033 -0.00067
H3 0.00007 -0.00022 -0.00004
H4 0.00035 0.00032 -0.00017
H5 0.00040 -0.00148 -0.00198
H6 -0.00013 -0.00025 -0.00068
H7 0.00000 0.00044 -0.00022
H8 0.00072 0.00148 -0.00036
H9 -0.00006 0.00016 -0.00088
H10 0.00009 -0.00004 -0.00015
H11 0.00001 -0.00056 -0.00054
H12 0.00007 -0.00033 -0.00127
H13 0.00017 0.00024 -0.00010
H14 -0.00026 0.00148 0.00133
H15 0.00013 0.00028 -0.00039
H16 -0.00015 0.00014 -0.00033
H17 -0.00845 -0.01393 -0.00197
H18 -0.00045 -0.00003 -0.00021
H19 -0.00077 0.00151 -0.00004
H20 0.00101 -0.00086 -0.00038
H21 0.00240 -0.00304 -0.00108
H22 0.00024 0.00083 -0.00021
H23 0.00045 0.00065 0.00154
H24 0.00029 0.00021 0.00031
H25 0.00106 0.00197 -0.00005
H26 0.00753 0.03216 0.08137
H27 -0.00172 -0.00113 -0.00034
Mg1 0.00039 -0.00040 0.00013
Mg2 -0.00017 -0.00041 0.00139
Mg3 -0.00023 -0.00037 0.00116
Mg4 0.00076 0.00016 0.00035
Mg5 -0.00047 0.00019 0.00101
Mg6 -0.00028 -0.00044 -0.00001
Mg7 -0.00025 0.00715 -0.00196
Mg8 -0.00099 -0.00023 -0.00107
Mg9 -0.00023 -0.00024 -0.00120
K1 -0.00209 0.00146 -0.00211
Rb1 -0.00031 -0.00026 -0.00071
Rb2 -0.00041 0.00007 0.00091
Rb3 -0.00044 0.00091 -0.00001
Rb4 0.00028 0.00061 0.00059
Au1 0.00031 0.00038 0.00102
Au2 -0.00077 -0.00048 0.00048
Au3 0.00172 -0.02666 -0.07185
Au4 0.00080 -0.00118 -0.00045

H27 moved by 0.01500 -0.00001 0.00000
H1 -0.00104 0.00008 0.00009
H2 0.00033 -0.00046 -0.00104
H3 -0.00003 -0.00031 0.00012
H4 0.00107 0.00052 -0.00046
H5 0.00073 -0.00001 -0.00243
H6 -0.00022 -0.00003 -0.00087
H7 0.00085 -0.00024 0.00082
H8 0.00093 0.00056 -0.00060
H9 0.00028 -0.00051 0.00048
H10 0.00175 -0.00078 -0.00365
H11 -0.00014 -0.00148 -0.00226
H12 0.00111 0.00141 -0.00304
H13 0.00147 0.00029 0.00042
H14 -0.00027 0.00140 0.00180
H15 0.00091 0.00012 -0.00012
H16 0.00116 0.00131 0.00403
H17 0.00004 0.00056 0.00094
H18 0.00056 -0.00175 0.00293
H19 0.00041 0.00023 0.00100
H20 0.00282 -0.00319 0.00010
H21 0.00359 -0.00068 0.00009
H22 0.00054 0.00090 -0.00147
H23 0.00115 -0.00322 -0.00209
H24 0.00539 0.00063 0.00027
H25 -0.00338 0.00000 0.00003
H26 0.00098 0.00430 0.00429
H27 -0.06029 0.00147 0.00177
Mg1 0.00034 0.00060 -0.00218
Mg2 0.00015 -0.00081 0.00294
Mg3 -0.00040 0.00003 0.00033
Mg4 0.00996 -0.00012 -0.00030
Mg5 -0.00355 -0.00044 0.00171
Mg6 -0.00319 0.00009 -0.00307
Mg7 0.01857 -0.00273 0.00730
Mg8 -0.00427 -0.00103 0.00048
Mg9 0.01990 0.00237 -0.00991
K1 0.00141 -0.00055 0.00033
Rb1 -0.00083 0.00012 -0.00018
Rb2 -0.00010 0.00015 0.00015
Rb3 0.00026 0.00072 0.00010
Rb4 0.00016 0.00089 0.00019
Au1 0.00067 0.00105 0.00024
Au2 -0.00083 -0.00071 0.00096
Au3 0.00026 -0.00048 -0.00233
Au4 0.00080 -0.00026 0.00206

H27 moved by -0.01500 0.00001 0.00000
H1 0.00087 0.00005 0.00012
H2 -0.00125 -0.00028 -0.00059
H3 0.00051 -0.00028 0.00015
H4 -0.00082 -0.00002 0.00083
H5 -0.00014 -0.00299 -0.00184
H6 -0.00025 -0.00050 -0.00010
H7 -0.00081 0.00039 -0.00037
H8 0.00034 0.00173 0.00047
H9 0.00014 0.00004 -0.00025
H10 -0.00136 0.00130 0.00396
H11 0.00007 0.00016 0.00097
H12 -0.00090 -0.00180 0.00254
H13 -0.00160 0.00029 0.00009
H14 -0.00013 0.00135 0.00086
H15 -0.00102 0.00023 -0.00012
H16 -0.00110 -0.00041 -0.00356
H17 -0.00032 -0.00139 -0.00246
H18 -0.00104 0.00185 -0.00295
H19 -0.00035 0.00058 -0.00109
H20 -0.00067 0.00140 -0.00135
H21 -0.00411 -0.00012 -0.00011
H22 -0.00039 0.00043 0.00091
H23 -0.00163 0.00392 0.00408
H24 -0.00564 -0.00022 0.00029
H25 0.00298 -0.00023 0.00021
H26 -0.00115 -0.00361 -0.00330
H27 0.05999 -0.00076 -0.00442
Mg1 -0.00037 -0.00108 0.00194
Mg2 -0.00040 0.00052 -0.00150
Mg3 0.00070 -0.00021 0.00024
Mg4 -0.00956 -0.00033 -0.00043
Mg5 0.00307 0.00052 -0.00201
Mg6 0.00314 -0.00123 0.00201
Mg7 -0.01656 0.00225 -0.00621
Mg8 0.00309 -0.00002 -0.00026
Mg9 -0.02127 -0.00297 0.01121
K1 -0.00204 -0.00060 0.00034
Rb1 0.00116 0.00008 -0.00018
Rb2 0.00047 0.00032 0.00017
Rb3 -0.00049 0.00083 0.00034
Rb4 -0.00043 0.00078 0.00003
Au1 -0.00002 -0.00027 0.00192
Au2 -0.00025 0.00064 -0.00043
Au3 0.00026 0.00079 0.00222
Au4 -0.00070 -0.00110 -0.00239

H27 moved by -0.00060 0.01499 -0.00002
H1 -0.00003 -0.00036 -0.00055
H2 -0.00113 0.00010 -0.00034
H3 0.00027 -0.00011 -0.00039
H4 0.00062 0.00004 -0.00061
H5 0.00079 -0.00071 -0.00255
H6 0.00003 -0.00036 -0.00069
H7 -0.00057 -0.00012 -0.00066
H8 0.00033 0.00206 0.00035
H9 -0.00006 -0.00031 -0.00006
H10 -0.00093 -0.00023 0.00184
H11 0.00003 0.00019 0.00051
H12 0.00242 0.00067 -0.00284
H13 -0.00002 0.00010 0.00036
H14 -0.00036 0.00161 0.00175
H15 -0.00015 -0.00004 -0.00037
H16 0.00127 -0.00021 0.00226
H17 -0.00011 0.00059 0.00056
H18 -0.00292 0.00129 -0.00333
H19 -0.00014 -0.00027 -0.00054
H20 -0.00198 0.00236 -0.00114
H21 -0.00012 -0.00084 0.00007
H22 0.00021 0.00020 -0.00065
H23 -0.00161 0.00236 0.00332
H24 0.00017 -0.00039 0.00040
H25 -0.00025 -0.00103 -0.00441
H26 0.00143 0.00271 0.00348
H27 0.00328 -0.02513 0.00827
Mg1 0.00021 -0.00051 0.00165
Mg2 -0.00042 -0.00027 0.00213
Mg3 0.00021 0.00013 0.00195
Mg4 0.00000 0.00576 -0.00143
Mg5 -0.00061 0.00188 -0.00001
Mg6 0.00060 0.00151 -0.00022
Mg7 -0.00165 0.00660 -0.00247
Mg8 -0.00026 0.00066 0.00056
Mg9 0.00044 0.00583 -0.00201
K1 -0.00038 -0.00445 0.00059
Rb1 0.00011 -0.00037 -0.00011
Rb2 0.00021 -0.00005 -0.00044
Rb3 -0.00014 0.00020 0.00041
Rb4 -0.00012 0.00018 -0.00077
Au1 0.00074 0.00122 0.00036
Au2 0.00046 -0.00076 -0.00124
Au3 0.00069 -0.00055 -0.00150
Au4 -0.00056 -0.00118 -0.00148

H27 moved by 0.00060 -0.01499 0.00002
H1 -0.00014 0.00049 0.00076
H2 0.00022 -0.00084 -0.00129
H3 0.00021 -0.00048 0.00066
H4 -0.00037 0.00045 0.00098
H5 -0.00020 -0.00229 -0.00171
H6 -0.00051 -0.00017 -0.00027
H7 0.00061 0.00027 0.00111
H8 0.00094 0.00023 -0.00048
H9 0.00048 -0.00016 0.00030
H10 0.00133 0.00077 -0.00149
H11 -0.00009 -0.00150 -0.00180
H12 -0.00218 -0.00107 0.00233
H13 -0.00010 0.00049 0.00016
H14 -0.00004 0.00113 0.00092
H15 0.00003 0.00038 0.00014
H16 -0.00124 0.00113 -0.00178
H17 -0.00017 -0.00142 -0.00208
H18 0.00240 -0.00119 0.00330
H19 0.00021 0.00109 0.00043
H20 0.00419 -0.00419 -0.00010
H21 -0.00047 0.00004 -0.00009
H22 -0.00007 0.00113 0.00008
H23 0.00112 -0.00168 -0.00133
H24 -0.00031 0.00081 0.00015
H25 -0.00014 0.00080 0.00471
H26 -0.00159 -0.00202 -0.00248
H27 -0.00370 0.02511 -0.00863
Mg1 -0.00024 0.00002 -0.00187
Mg2 0.00017 -0.00002 -0.00068
Mg3 0.00009 -0.00031 -0.00140
Mg4 0.00040 -0.00621 0.00068
Mg5 0.00014 -0.00179 -0.00034
Mg6 -0.00065 -0.00262 -0.00091
Mg7 0.00250 -0.00671 0.00253
Mg8 -0.00094 -0.00175 -0.00030
Mg9 -0.00060 -0.00608 0.00200
K1 -0.00025 0.00328 0.00007
Rb1 0.00022 0.00058 -0.00025
Rb2 0.00016 0.00051 0.00077
Rb3 -0.00009 0.00135 0.00003
Rb4 -0.00015 0.00150 0.00100
Au1 -0.00009 -0.00045 0.00180
Au2 -0.00155 0.00070 0.00178
Au3 -0.00016 0.00085 0.00141
Au4 0.00065 -0.00018 0.00117

H27 moved by -0.00681 -0.00436 0.01264
H1 0.00033 -0.00078 0.00171
H2 -0.00063 -0.00059 -0.00091
H3 0.00035 -0.00084 0.00087
H4 -0.00188 -0.00075 0.00260
H5 -0.00022 -0.00312 -0.00205
H6 -0.00113 -0.00045 0.00075
H7 0.00132 -0.00073 0.00217
H8 0.00059 0.00082 -0.00021
H9 0.00103 -0.00023 0.00094
H10 -0.00369 0.00197 0.00459
H11 -0.00005 -0.00013 0.00060
H12 -0.00375 -0.00317 0.00419
H13 -0.00079 0.00018 0.00025
H14 -0.00003 0.00116 0.00066
H15 -0.00041 -0.00003 0.00027
H16 0.00253 0.00141 0.00126
H17 -0.00010 -0.00058 -0.00090
H18 0.00315 -0.00173 0.00234
H19 0.00078 0.00046 -0.00005
H20 0.00173 -0.00143 -0.00112
H21 -0.00218 -0.00007 -0.00091
H22 -0.00094 0.00041 0.00071
H23 -0.00133 0.00306 0.00269
H24 -0.00296 0.00032 -0.00067
H25 0.00194 -0.00263 0.01468
H26 -0.00005 0.00003 -0.00068
H27 0.03045 0.01407 -0.07451
Mg1 -0.00130 0.00083 -0.00185
Mg2 0.00089 0.00150 -0.00276
Mg3 0.00043 0.00054 -0.00520
Mg4 -0.00468 -0.00252 0.01661
Mg5 0.00387 0.00045 -0.00091
Mg6 -0.00140 -0.00085 0.00071
Mg7 -0.00342 -0.00322 0.01020
Mg8 0.00099 -0.00071 0.00017
Mg9 -0.01771 -0.00579 0.02145
K1 -0.00110 0.00159 0.00136
Rb1 0.00065 0.00029 0.00008
Rb2 0.00030 -0.00011 0.00011
Rb3 -0.00040 0.00128 -0.00018
Rb4 -0.00023 0.00006 -0.00009
Au1 -0.00004 -0.00007 0.00218
Au2 -0.00073 0.00063 0.00037
Au3 0.00029 0.00028 0.00022
Au4 -0.00045 -0.00080 -0.00176

H27 moved by 0.00681 0.00436 -0.01264
H1 -0.00050 0.00091 -0.00150
H2 -0.00030 -0.00014 -0.00072
H3 0.00013 0.00026 -0.00060
H4 0.00214 0.00125 -0.00223
H5 0.00081 0.00011 -0.00221
H6 0.00064 -0.00006 -0.00171
H7 -0.00126 0.00087 -0.00171
H8 0.00067 0.00148 0.00009
H9 -0.00060 -0.00024 -0.00070
H10 0.00415 -0.00148 -0.00430
H11 -0.00002 -0.00119 -0.00189
H12 0.00403 0.00282 -0.00474
H13 0.00067 0.00041 0.00027
H14 -0.00037 0.00159 0.00200
H15 0.00030 0.00037 -0.00049
H16 -0.00250 -0.00051 -0.00076
H17 -0.00018 -0.00026 -0.00065
H18 -0.00367 0.00183 -0.00234
H19 -0.00071 0.00036 -0.00007
H20 0.00040 -0.00031 -0.00013
H21 0.00160 -0.00073 0.00090
H22 0.00108 0.00093 -0.00128
H23 0.00085 -0.00239 -0.00073
H24 0.00280 0.00010 0.00121
H25 -0.00227 0.00235 -0.01416
H26 -0.00012 0.00060 0.00162
H27 -0.02871 -0.01379 0.07464
Mg1 0.00127 -0.00132 0.00163
Mg2 -0.00113 -0.00180 0.00423
Mg3 -0.00014 -0.00074 0.00571
Mg4 0.00499 0.00221 -0.01930
Mg5 -0.00438 -0.00035 0.00055
Mg6 0.00133 -0.00026 -0.00184
Mg7 0.00421 0.00307 -0.01023
Mg8 -0.00217 -0.00036 0.00009
Mg9 0.01551 0.00518 -0.01990
K1 0.00047 -0.00276 -0.00072
Rb1 -0.00032 -0.00008 -0.00045
Rb2 0.00007 0.00058 0.00021
Rb3 0.00017 0.00028 0.00062
Rb4 -0.00004 0.00161 0.00031
Au1 0.00069 0.00085 -0.00002
Au2 -0.00035 -0.00067 0.00014
Au3 0.00023 0.00002 -0.00029
Au4 0.00054 -0.00056 0.00145

Mg1 moved by 0.01500 -0.00001 0.00000
H1 0.01514 -0.00425 -0.00116
H2 -0.00047 -0.00062 -0.00048
H3 0.02879 0.01211 0.00397
H4 -0.00400 0.00022 0.00028
H5 -0.00005 -0.00098 -0.00185
H6 -0.00570 -0.00036 -0.00041
H7 0.01540 0.00527 0.00172
H8 0.00033 0.00114 -0.00068
H9 0.02715 -0.00942 -0.00291
H10 -0.00152 0.00142 -0.00137
H11 -0.00037 -0.00078 -0.00057
H12 -0.00282 0.00090 -0.00264
H13 -0.00165 -0.00101 0.00160
H14 0.00016 0.00182 0.00172
H15 -0.00266 -0.00082 0.00217
H16 0.00271 0.00047 0.00009
H17 0.00014 0.00037 -0.00120
H18 0.01050 0.00057 -0.00044
H19 0.00921 0.00022 -0.00086
H20 0.00126 -0.00088 -0.00103
H21 -0.00103 -0.00064 0.00000
H22 -0.00235 0.00036 0.00297
H23 -0.00035 0.00032 0.00103
H24 0.00009 0.00010 0.00158
H25 -0.00304 0.00006 -0.00260
H26 -0.00005 0.00036 0.00003
H27 0.00020 0.00031 -0.00141
Mg1 -0.15768 -0.00346 -0.00424
Mg2 0.03457 -0.00062 0.00084
Mg3 0.03360 -0.00058 -0.00002
Mg4 -0.00026 -0.00737 0.01090
Mg5 0.00461 -0.00002 -0.00020
Mg6 -0.00112 0.00623 -0.01156
Mg7 -0.00140 -0.00020 0.00427
Mg8 -0.00180 -0.00007 -0.00469
Mg9 0.00324 -0.00056 0.00012
K1 -0.00041 -0.00008 0.00389
Rb1 0.00023 0.00029 -0.00107
Rb2 0.00136 -0.00071 -0.00043
Rb3 0.00071 0.00170 0.00102
Rb4 -0.00102 0.00140 0.00057
Au1 0.00048 -0.00004 0.00073
Au2 -0.00043 0.00044 0.00051
Au3 0.00060 -0.00180 0.00195
Au4 -0.00030 -0.00082 -0.00019

Mg1 moved by -0.01500 0.00001 0.00000
H1 -0.01439 0.00361 0.00136
H2 -0.00046 -0.00011 -0.00115
H3 -0.02683 -0.01154 -0.00328
H4 0.00425 0.00028 0.00010
H5 0.00064 -0.00199 -0.00241
H6 0.00521 -0.00018 -0.00056
H7 -0.01630 -0.00594 -0.00127
H8 0.00094 0.00114 0.00056
H9 -0.02820 0.01011 0.00340
H10 0.00194 -0.00089 0.00171
H11 0.00030 -0.00054 -0.00073
H12 0.00302 -0.00128 0.00214
H13 0.00152 0.00160 -0.00108
H14 -0.00056 0.00092 0.00094
H15 0.00257 0.00119 -0.00241
H16 -0.00269 0.00042 0.00038
H17 -0.00043 -0.00121 -0.00033
H18 -0.01100 -0.00041 0.00026
H19 -0.00916 0.00057 0.00106
H20 0.00090 -0.00090 -0.00022
H21 0.00045 -0.00015 -0.00004
H22 0.00244 0.00097 -0.00349
H23 -0.00013 0.00035 0.00094
H24 -0.00024 0.00031 -0.00101
H25 0.00269 -0.00032 0.00301
H26 -0.00011 0.00034 0.00096
H27 -0.00051 -0.00017 0.00110
Mg1 0.15776 0.00230 0.00307
Mg2 -0.03383 0.00034 0.00066
Mg3 -0.03433 0.00042 0.00058
Mg4 0.00065 0.00684 -0.01172
Mg5 -0.00508 0.00007 -0.00014
Mg6 0.00109 -0.00743 0.01047
Mg7 0.00227 0.00002 -0.00426
Mg8 0.00057 -0.00102 0.00490
Mg9 -0.00347 0.00025 -0.00008
K1 -0.00023 -0.00107 -0.00322
Rb1 0.00009 -0.00007 0.00071
Rb2 -0.00099 0.00118 0.00075
Rb3 -0.00094 -0.00016 -0.00058
Rb4 0.00075 0.00027 -0.00035
Au1 0.00017 0.00082 0.00142
Au2 -0.00065 -0.00050 0.00001
Au3 -0.00007 0.00208 -0.00205
Au4 0.00039 -0.00055 -0.00012

Mg1 moved by -0.00060 0.01499 -0.00002
H1 -0.00653 0.01697 -0.00003
H2 -0.00057 -0.00049 -0.00103
H3 0.01354 0.02090 0.00487
H4 0.00018 0.00155 0.00030
H5 0.00015 -0.00233 -0.00249
H6 0.00010 0.00119 -0.00006
H7 0.00648 0.01709 -0.00015
H8 0.00049 0.00085 -0.00023
H9 -0.01675 0.02028 0.00462
H10 0.00111 -0.00042 0.00128
H11 -0.00010 -0.00082 -0.00039
H12 0.00159 0.00229 0.00114
H13 -0.00110 -0.00044 0.00114
H14 -0.00009 0.00044 0.00034
H15 -0.00168 0.00263 0.00116
H16 0.00001 -0.00156 0.00180
H17 0.00006 -0.00139 -0.00049
H18 -0.00052 0.00827 0.00038
H19 -0.00062 0.00613 -0.00222
H20 0.00120 -0.00110 -0.00065
H21 -0.00051 -0.00014 0.00102
H22 0.00049 0.00281 -0.00031
H23 -0.00006 0.00085 0.00148
H24 -0.00055 -0.00034 0.00150
H25 -0.00020 0.00177 0.00039
H26 -0.00015 0.00090 0.00085
H27 0.00068 -0.00018 0.00154
Mg1 0.00339 -0.09220 0.00384
Mg2 -0.00179 -0.01383 -0.00026
Mg3 0.00020 -0.01312 0.00020
Mg4 -0.00722 0.00808 -0.01159
Mg5 -0.00024 0.00038 -0.00130
Mg6 0.00663 0.00687 -0.01043
Mg7 -0.00067 -0.00171 -0.00183
Mg8 0.00050 -0.00175 0.00112
Mg9 -0.00027 0.00011 -0.00140
K1 0.00013 -0.00176 0.00246
Rb1 0.00042 -0.00019 -0.00055
Rb2 -0.00044 0.00203 0.00094
Rb3 0.00085 0.00287 0.00164
Rb4 0.00140 0.00617 0.00139
Au1 0.00048 0.00126 0.00143
Au2 -0.00052 0.00087 0.00034
Au3 0.00061 0.00111 -0.00130
Au4 -0.00011 -0.00088 -0.00045

Mg1 moved by 0.00060 -0.01499 0.00002
H1 0.00727 -0.01756 0.00027
H2 -0.00036 -0.00025 -0.00060
H3 -0.01224 -0.02113 -0.00436
H4 0.00007 -0.00106 0.00007
H5 0.00044 -0.00068 -0.00178
H6 -0.00058 -0.00171 -0.00090
H7 -0.00722 -0.01754 0.00064
H8 0.00078 0.00144 0.00010
H9 0.01602 -0.02018 -0.00417
H10 -0.00070 0.00093 -0.00094
H11 0.00003 -0.00050 -0.00091
H12 -0.00136 -0.00270 -0.00162
H13 0.00098 0.00102 -0.00063
H14 -0.00031 0.00230 0.00230
H15 0.00156 -0.00229 -0.00137
H16 0.00001 0.00247 -0.00138
H17 -0.00033 0.00055 -0.00103
H18 0.00002 -0.00825 -0.00031
H19 0.00069 -0.00538 0.00237
H20 0.00096 -0.00068 -0.00060
H21 -0.00007 -0.00066 -0.00105
H22 -0.00034 -0.00148 -0.00027
H23 -0.00042 -0.00017 0.00050
H24 0.00040 0.00074 -0.00096
H25 -0.00020 -0.00203 -0.00004
H26 -0.00001 -0.00019 0.00015
H27 -0.00098 0.00031 -0.00187
Mg1 -0.00333 0.09235 -0.00524
Mg2 0.00142 0.01356 0.00171
Mg3 0.00024 0.01295 0.00034
Mg4 0.00781 -0.00859 0.01090
Mg5 -0.00023 -0.00029 0.00095
Mg6 -0.00684 -0.00803 0.00945
Mg7 0.00152 0.00151 0.00192
Mg8 -0.00171 0.00070 -0.00085
Mg9 0.00004 -0.00042 0.00149
K1 -0.00076 0.00058 -0.00181
Rb1 -0.00009 0.00039 0.00017
Rb2 0.00080 -0.00157 -0.00061
Rb3 -0.00110 -0.00132 -0.00121
Rb4 -0.00162 -0.00441 -0.00114
Au1 0.00017 -0.00047 0.00073
Au2 -0.00056 -0.00093 0.00020
Au3 -0.00007 -0.00084 0.00121
Au4 0.00020 -0.00049 0.00014

Mg1 moved by -0.00681 -0.00436 0.01264
H1 -0.00656 -0.00244 0.00857
H2 0.00007 0.00026 -0.00098
H3 -0.01243 -0.00792 0.00586
H4 0.00207 -0.00001 0.00086
H5 0.00045 -0.00214 -0.00291
H6 0.00201 -0.00053 -0.00014
H7 -0.00832 -0.00754 0.00705
H8 0.00047 -0.00092 -0.00048
H9 -0.01050 0.00073 0.00733
H10 -0.00001 0.00029 0.00014
H11 0.00005 -0.00085 -0.00088
H12 -0.00040 -0.00087 0.00097
H13 0.00158 0.00141 -0.00090
H14 -0.00025 0.00063 0.00072
H15 0.00337 0.00051 -0.00090
H16 -0.00133 0.00454 0.00076
H17 -0.00020 -0.00069 -0.00012
H18 -0.00502 -0.00197 0.00967
H19 -0.00477 -0.00356 0.02418
H20 0.00054 0.00004 -0.00045
H21 -0.00019 0.00029 -0.00510
H22 0.00402 0.00015 -0.00156
H23 -0.00028 0.00014 0.00005
H24 0.00151 0.00164 -0.00239
H25 -0.00090 -0.00060 0.00142
H26 -0.00087 0.00104 0.00024
H27 -0.00230 0.00144 -0.00227
Mg1 0.06951 0.03210 -0.07058
Mg2 -0.01597 0.00313 -0.00357
Mg3 -0.01524 0.00357 -0.00410
Mg4 0.01228 -0.00821 -0.00170
Mg5 -0.00251 -0.00124 0.00245
Mg6 -0.01100 -0.01502 0.00861
Mg7 0.00930 -0.00015 0.00640
Mg8 -0.00735 0.00196 0.00966
Mg9 -0.00192 -0.00082 0.00311
K1 0.00270 0.00137 0.00247
Rb1 -0.00111 -0.00021 0.00128
Rb2 -0.00068 0.00036 0.00046
Rb3 0.00010 0.00028 -0.00075
Rb4 0.00036 -0.00037 -0.00073
Au1 0.00041 0.00070 0.00184
Au2 -0.00077 -0.00187 -0.00213
Au3 -0.00019 0.00125 -0.00149
Au4 0.00028 0.00009 0.00001

Mg1 moved by 0.00681 0.00436 -0.01264
H1 0.00626 0.00264 -0.00833
H2 -0.00099 -0.00099 -0.00066
H3 0.01299 0.00739 -0.00543
H4 -0.00181 0.00050 -0.00049
H5 0.00014 -0.00084 -0.00135
H6 -0.00249 0.00001 -0.00083
H7 0.00802 0.00735 -0.00662
H8 0.00080 0.00321 0.00036
H9 0.01098 -0.00117 -0.00720
H10 0.00042 0.00024 0.00021
H11 -0.00011 -0.00047 -0.00042
H12 0.00063 0.00047 -0.00145
H13 -0.00171 -0.00082 0.00142
H14 -0.00014 0.00211 0.00194
H15 -0.00344 -0.00014 0.00068
H16 0.00135 -0.00363 -0.00028
H17 -0.00008 -0.00015 -0.00141
H18 0.00448 0.00146 -0.00840
H19 0.00485 0.00451 -0.02656
H20 0.00162 -0.00183 -0.00080
H21 -0.00038 -0.00109 0.00506
H22 -0.00396 0.00119 0.00102
H23 -0.00021 0.00053 0.00192
H24 -0.00167 -0.00122 0.00295
H25 0.00050 0.00034 -0.00107
H26 0.00072 -0.00035 0.00075
H27 0.00199 -0.00130 0.00194
Mg1 -0.06908 -0.03155 0.07117
Mg2 0.01582 -0.00345 0.00520
Mg3 0.01544 -0.00372 0.00448
Mg4 -0.01180 0.00772 0.00084
Mg5 0.00200 0.00130 -0.00279
Mg6 0.01077 0.01355 -0.00954
Mg7 -0.00846 -0.00004 -0.00636
Mg8 0.00613 -0.00305 -0.00955
Mg9 0.00173 0.00051 -0.00305
K1 -0.00330 -0.00252 -0.00180
Rb1 0.00143 0.00043 -0.00164
Rb2 0.00105 0.00011 -0.00014
Rb3 -0.00032 0.00128 0.00119
Rb4 -0.00063 0.00204 0.00095
Au1 0.00024 0.00008 0.00032
Au2 -0.00032 0.00183 0.00266
Au3 0.00072 -0.00099 0.00141
Au4 -0.00019 -0.00147 -0.00032

Mg2 moved by 0.01500 -0.00001 0.00000
H1 0.01578 0.00477 0.00121
H2 -0.00029 0.00002 -0.00112
H3 0.02517 -0.01056 -0.00287
H4 0.01409 -0.00366 -0.00098
H5 0.00066 -0.00139 -0.00173
H6 0.02887 0.01132 0.00220
H7 -0.00419 0.00010 0.00024
H8 0.00103 0.00027 -0.00049
H9 -0.00513 -0.00019 0.00002
H10 0.00283 0.00050 0.00030
H11 0.00032 -0.00129 -0.00020
H12 0.01140 -0.00034 -0.00008
H13 -0.00158 0.00159 -0.00116
H14 -0.00049 0.00172 0.00179
H15 -0.00305 0.00111 -0.00248
H16 -0.00177 -0.00090 0.00174
H17 -0.00042 -0.00040 -0.00087
H18 -0.00312 -0.00110 0.00244
H19 -0.00262 0.00046 -0.00343
H20 0.00085 -0.00075 -0.00039
H21 0.00009 -0.00033 -0.00112
H22 0.00924 0.00166 0.00142
H23 -0.00018 0.00031 0.00151
H24 -0.00061 0.00025 0.00012
H25 -0.00319 -0.00012 0.00309
H26 -0.00019 0.00023 0.00045
H27 0.00012 -0.00022 0.00109
Mg1 0.03369 -0.00047 -0.00062
Mg2 -0.15508 -0.00379 0.00452
Mg3 0.03319 0.00124 0.00075
Mg4 0.00006 0.00694 -0.01209
Mg5 -0.00109 -0.00689 0.01166
Mg6 0.00467 -0.00056 -0.00056
Mg7 0.00361 0.00036 -0.00010
Mg8 -0.00161 -0.00067 0.00479
Mg9 -0.00192 -0.00008 -0.00520
K1 -0.00018 -0.00096 -0.00298
Rb1 0.00004 -0.00010 0.00084
Rb2 0.00087 0.00118 0.00070
Rb3 0.00147 -0.00026 -0.00067
Rb4 -0.00087 0.00015 -0.00030
Au1 0.00011 -0.00021 0.00094
Au2 -0.00058 -0.00018 -0.00043
Au3 -0.00012 0.00022 0.00012
Au4 0.00011 0.00102 -0.00207

Mg2 moved by -0.01500 0.00001 0.00000
H1 -0.01697 -0.00547 -0.00101
H2 -0.00065 -0.00075 -0.00052
H3 -0.02603 0.01107 0.00354
H4 -0.01291 0.00343 0.00136
H5 -0.00006 -0.00160 -0.00254
H6 -0.02788 -0.01063 -0.00299
H7 0.00423 0.00006 0.00022
H8 0.00024 0.00203 0.00037
H9 0.00556 -0.00030 0.00022
H10 -0.00241 0.00002 0.00003
H11 -0.00038 -0.00003 -0.00110
H12 -0.01118 0.00002 -0.00062
H13 0.00145 -0.00099 0.00167
H14 0.00009 0.00103 0.00088
H15 0.00291 -0.00075 0.00224
H16 0.00180 0.00182 -0.00127
H17 0.00013 -0.00044 -0.00066
H18 0.00264 0.00121 -0.00246
H19 0.00274 0.00036 0.00338
H20 0.00132 -0.00104 -0.00085
H21 -0.00066 -0.00047 0.00112
H22 -0.00908 -0.00034 -0.00171
H23 -0.00031 0.00037 0.00046
H24 0.00046 0.00017 0.00041
H25 0.00276 -0.00014 -0.00269
H26 0.00004 0.00045 0.00055
H27 -0.00043 0.00035 -0.00140
Mg1 -0.03471 0.00001 0.00046
Mg2 0.15476 0.00279 -0.00386
Mg3 -0.03191 -0.00138 -0.00019
Mg4 0.00034 -0.00748 0.01127
Mg5 0.00060 0.00687 -0.01195
Mg6 -0.00472 -0.00059 -0.00055
Mg7 -0.00278 -0.00054 0.00012
Mg8 0.00045 -0.00042 -0.00458
Mg9 0.00164 -0.00023 0.00523
K1 -0.00045 -0.00019 0.00365
Rb1 0.00029 0.00031 -0.00120
Rb2 -0.00050 -0.00071 -0.00038
Rb3 -0.00169 0.00180 0.00111
Rb4 0.00061 0.00152 0.00052
Au1 0.00055 0.00099 0.00121
Au2 -0.00051 0.00014 0.00096
Au3 0.00065 0.00007 -0.00022
Au4 -0.00001 -0.00240 0.00177

Mg2 moved by -0.00060 0.01499 -0.00002
H1 0.00606 0.01760 -0.00054
H2 -0.00059 -0.00053 -0.00104
H3 -0.01458 0.02177 0.00464
H4 -0.00502 0.01570 -0.00040
H5 -0.00001 -0.00163 -0.00236
H6 0.01558 0.02047 0.00275
H7 0.00010 0.00136 0.00034
H8 0.00038 0.00009 -0.00157
H9 0.00031 0.00113 0.00043
H10 0.00002 -0.00142 0.00198
H11 -0.00021 -0.00162 -0.00040
H12 -0.00047 0.00900 -0.00121
H13 0.00113 -0.00062 0.00123
H14 -0.00014 0.00090 0.00105
H15 0.00161 0.00227 0.00154
H16 -0.00076 -0.00017 0.00119
H17 -0.00008 -0.00058 -0.00055
H18 -0.00139 0.00245 0.00123
H19 0.00019 0.00227 0.00056
H20 0.00113 -0.00122 -0.00058
H21 0.00026 -0.00094 0.00146
H22 0.00082 0.00658 0.00001
H23 -0.00019 0.00087 0.00135
H24 0.00010 0.00020 0.00129
H25 -0.00020 0.00191 0.00030
H26 -0.00026 0.00084 0.00088
H27 -0.00083 -0.00007 0.00133
Mg1 -0.00180 -0.01396 -0.00118
Mg2 0.00276 -0.09109 0.00699
Mg3 -0.00203 -0.01307 0.00021
Mg4 0.00801 0.00753 -0.01123
Mg5 -0.00708 0.00760 -0.01159
Mg6 -0.00045 -0.00028 -0.00164
Mg7 0.00001 0.00010 -0.00150
Mg8 -0.00066 -0.00140 0.00067
Mg9 0.00068 -0.00230 -0.00175
K1 -0.00079 -0.00161 0.00261
Rb1 -0.00016 -0.00019 -0.00054
Rb2 0.00100 0.00204 0.00093
Rb3 -0.00082 0.00276 0.00164
Rb4 -0.00144 0.00548 0.00122
Au1 0.00042 0.00097 0.00120
Au2 -0.00053 0.00091 0.00049
Au3 0.00029 -0.00004 -0.00034
Au4 -0.00038 -0.00001 -0.00112

Mg2 moved by 0.00060 -0.01499 0.00002
H1 -0.00698 -0.01802 0.00078
H2 -0.00034 -0.00021 -0.00059
H3 0.01398 -0.02177 -0.00404
H4 0.00610 -0.01585 0.00081
H5 0.00061 -0.00136 -0.00191
H6 -0.01509 -0.02054 -0.00359
H7 -0.00005 -0.00121 0.00011
H8 0.00088 0.00219 0.00142
H9 0.00011 -0.00160 -0.00019
H10 0.00040 0.00196 -0.00170
H11 0.00014 0.00030 -0.00089
H12 0.00070 -0.00943 0.00078
H13 -0.00127 0.00119 -0.00072
H14 -0.00025 0.00185 0.00161
H15 -0.00173 -0.00193 -0.00175
H16 0.00079 0.00107 -0.00072
H17 -0.00021 -0.00026 -0.00097
H18 0.00088 -0.00236 -0.00122
H19 -0.00013 -0.00145 -0.00068
H20 0.00103 -0.00056 -0.00067
H21 -0.00084 0.00013 -0.00148
H22 -0.00069 -0.00527 -0.00033
H23 -0.00030 -0.00018 0.00063
H24 -0.00025 0.00022 -0.00076
H25 -0.00018 -0.00218 0.00005
H26 0.00010 -0.00014 0.00011
H27 0.00053 0.00021 -0.00166
Mg1 0.00189 0.01346 0.00096
Mg2 -0.00291 0.09113 -0.00673
Mg3 0.00220 0.01290 0.00032
Mg4 -0.00782 -0.00801 0.01054
Mg5 0.00679 -0.00756 0.01142
Mg6 0.00040 -0.00083 0.00052
Mg7 0.00082 -0.00028 0.00158
Mg8 -0.00052 0.00035 -0.00039
Mg9 -0.00094 0.00197 0.00187
K1 0.00015 0.00043 -0.00196
Rb1 0.00048 0.00040 0.00016
Rb2 -0.00061 -0.00157 -0.00060
Rb3 0.00061 -0.00119 -0.00119
Rb4 0.00113 -0.00376 -0.00098
Au1 0.00023 -0.00019 0.00096
Au2 -0.00056 -0.00095 0.00003
Au3 0.00023 0.00034 0.00024
Au4 0.00047 -0.00138 0.00082

Mg2 moved by -0.00681 -0.00436 0.01264
H1 -0.00788 -0.00697 0.00784
H2 -0.00095 -0.00093 -0.00097
H3 -0.01143 0.00224 0.00877
H4 -0.00615 -0.00229 0.00851
H5 0.00047 -0.00317 -0.00354
H6 -0.01591 -0.00958 0.00449
H7 0.00200 -0.00023 0.00094
H8 0.00010 0.00014 -0.00048
H9 0.00295 -0.00064 0.00050
H10 -0.00101 0.00432 0.00038
H11 -0.00022 -0.00025 -0.00043
H12 -0.00493 -0.00402 0.01338
H13 -0.00043 0.00022 0.00031
H14 -0.00029 0.00046 0.00032
H15 -0.00062 -0.00026 0.00103
H16 0.00184 0.00163 -0.00114
H17 0.00003 -0.00061 -0.00084
H18 0.00288 0.00054 -0.00103
H19 -0.00174 -0.00013 0.00155
H20 0.00112 -0.00096 -0.00122
H21 -0.00260 0.00093 -0.00207
H22 -0.00429 -0.00197 0.01923
H23 0.00041 0.00103 0.00014
H24 0.00059 0.00124 -0.00549
H25 0.00289 -0.00060 -0.00105
H26 0.00009 0.00030 -0.00021
H27 0.00179 0.00150 -0.00323
Mg1 -0.01535 0.00305 -0.00425
Mg2 0.07485 0.03420 -0.07645
Mg3 -0.01439 0.00291 -0.00386
Mg4 -0.01215 -0.01547 0.00956
Mg5 0.01223 -0.00826 -0.00052
Mg6 -0.00216 -0.00204 0.00211
Mg7 -0.00079 -0.00124 0.00316
Mg8 0.00806 0.00152 0.00525
Mg9 -0.00845 -0.00084 0.01116
K1 -0.00330 0.00162 0.00541
Rb1 0.00166 0.00029 0.00051
Rb2 0.00009 -0.00038 -0.00018
Rb3 -0.00111 0.00073 -0.00003
Rb4 0.00023 0.00029 -0.00025
Au1 0.00139 0.00122 0.00198
Au2 -0.00039 0.00066 0.00050
Au3 0.00057 0.00067 -0.00005
Au4 0.00031 -0.00083 0.00027

Mg2 moved by 0.00681 0.00436 -0.01264
H1 0.00741 0.00680 -0.00766
H2 0.00002 0.00020 -0.00066
H3 0.01185 -0.00271 -0.00857
H4 0.00627 0.00286 -0.00810
H5 0.00012 0.00020 -0.00071
H6 0.01581 0.00935 -0.00523
H7 -0.00195 0.00038 -0.00049
H8 0.00117 0.00214 0.00036
H9 -0.00252 0.00016 -0.00026
H10 0.00142 -0.00378 -0.00005
H11 0.00015 -0.00107 -0.00087
H12 0.00510 0.00297 -0.01231
H13 0.00031 0.00036 0.00021
H14 -0.00011 0.00229 0.00235
H15 0.00051 0.00060 -0.00124
H16 -0.00181 -0.00072 0.00162
H17 -0.00031 -0.00023 -0.00069
H18 -0.00334 -0.00042 0.00102
H19 0.00180 0.00095 -0.00167
H20 0.00104 -0.00082 -0.00003
H21 0.00202 -0.00173 0.00204
H22 0.00428 0.00326 -0.02154
H23 -0.00090 -0.00035 0.00184
H24 -0.00074 -0.00082 0.00603
H25 -0.00335 0.00035 0.00143
H26 -0.00025 0.00039 0.00120
H27 -0.00209 -0.00136 0.00291
Mg1 0.01524 -0.00349 0.00390
Mg2 -0.07464 -0.03358 0.07779
Mg3 0.01478 -0.00310 0.00455
Mg4 0.01234 0.01464 -0.01020
Mg5 -0.01262 0.00829 0.00019
Mg6 0.00208 0.00091 -0.00323
Mg7 0.00166 0.00106 -0.00312
Mg8 -0.00925 -0.00260 -0.00500
Mg9 0.00822 0.00051 -0.01132
K1 0.00264 -0.00275 -0.00468
Rb1 -0.00134 -0.00008 -0.00088
Rb2 0.00028 0.00084 0.00050
Rb3 0.00089 0.00082 0.00048
Rb4 -0.00050 0.00138 0.00047
Au1 -0.00074 -0.00045 0.00017
Au2 -0.00070 -0.00071 0.00002
Au3 -0.00005 -0.00038 -0.00005
Au4 -0.00021 -0.00058 -0.00057

Mg3 moved by 0.01500 -0.00001 0.00000
H1 -0.00408 0.00010 0.00005
H2 -0.00063 -0.00051 -0.00086
H3 -0.00471 -0.00029 0.00023
H4 0.01563 0.00528 0.00155
H5 0.00046 -0.00211 -0.00282
H6 0.03025 -0.01284 -0.00338
H7 0.01653 -0.00552 -0.00143
H8 0.00054 0.00199 0.00095
H9 0.03216 0.01383 0.00421
H10 -0.00109 -0.00111 0.00156
H11 -0.00004 0.00012 -0.00118
H12 -0.00285 -0.00111 0.00205
H13 0.00263 0.00032 0.00030
H14 -0.00029 0.00062 0.00052
H15 0.01076 0.00000 0.00012
H16 -0.00131 0.00181 -0.00112
H17 -0.00013 -0.00122 -0.00024
H18 -0.00276 0.00085 -0.00232
H19 -0.00305 0.00053 0.00282
H20 0.00124 -0.00114 -0.00053
H21 0.00015 -0.00021 0.00095
H22 -0.00281 0.00038 -0.00285
H23 -0.00014 0.00044 0.00035
H24 0.00027 0.00027 -0.00087
H25 0.00960 -0.00060 -0.00007
H26 0.00009 0.00041 0.00105
H27 -0.00070 0.00011 -0.00012
Mg1 0.03447 0.00111 0.00045
Mg2 0.03193 -0.00094 0.00066
Mg3 -0.16309 -0.00077 -0.00137
Mg4 0.00464 -0.00005 -0.00044
Mg5 -0.00059 0.00699 -0.01170
Mg6 -0.00053 -0.00732 0.01055
Mg7 -0.00083 -0.00074 -0.00390
Mg8 0.00208 -0.00076 0.00003
Mg9 -0.00132 0.00034 0.00474
K1 0.00019 -0.00064 0.00024
Rb1 0.00018 0.00012 -0.00043
Rb2 -0.00201 -0.00005 0.00012
Rb3 -0.00289 0.00048 0.00010
Rb4 0.00165 0.00105 0.00009
Au1 0.00050 0.00134 0.00150
Au2 -0.00067 -0.00019 0.00076
Au3 0.00031 0.00190 -0.00219
Au4 0.00029 -0.00224 0.00183

Mg3 moved by -0.01500 0.00001 0.00000
H1 0.00391 0.00004 0.00017
H2 -0.00030 -0.00022 -0.00077
H3 0.00519 -0.00032 0.00003
H4 -0.01632 -0.00558 -0.00119
H5 0.00013 -0.00087 -0.00145
H6 -0.03233 0.01365 0.00258
H7 -0.01549 0.00485 0.00188
H8 0.00073 0.00031 -0.00107
H9 -0.03024 -0.01299 -0.00369
H10 0.00150 0.00165 -0.00122
H11 -0.00003 -0.00144 -0.00012
H12 0.00311 0.00073 -0.00256
H13 -0.00276 0.00026 0.00021
H14 -0.00010 0.00213 0.00214
H15 -0.01088 0.00042 -0.00056
H16 0.00134 -0.00089 0.00160
H17 -0.00015 0.00039 -0.00129
H18 0.00223 -0.00073 0.00230
H19 0.00308 0.00028 -0.00289
H20 0.00092 -0.00064 -0.00073
H21 -0.00072 -0.00058 -0.00096
H22 0.00298 0.00095 0.00231
H23 -0.00034 0.00023 0.00162
H24 -0.00043 0.00014 0.00144
H25 -0.01000 0.00034 0.00068
H26 -0.00024 0.00028 -0.00005
H27 0.00040 0.00004 -0.00023
Mg1 -0.03347 -0.00156 -0.00064
Mg2 -0.03317 0.00069 0.00080
Mg3 0.16340 -0.00044 0.00133
Mg4 -0.00424 -0.00041 -0.00042
Mg5 0.00013 -0.00700 0.01140
Mg6 0.00047 0.00611 -0.01163
Mg7 0.00163 0.00056 0.00391
Mg8 -0.00328 -0.00034 0.00019
Mg9 0.00111 -0.00065 -0.00471
K1 -0.00082 -0.00052 0.00043
Rb1 0.00014 0.00010 0.00007
Rb2 0.00239 0.00049 0.00019
Rb3 0.00266 0.00110 0.00036
Rb4 -0.00192 0.00061 0.00013
Au1 0.00015 -0.00057 0.00066
Au2 -0.00041 0.00014 -0.00022
Au3 0.00021 -0.00160 0.00209
Au4 -0.00019 0.00087 -0.00213

Mg3 moved by -0.00060 0.01499 -0.00002
H1 0.00015 0.00149 0.00016
H2 -0.00043 -0.00051 -0.00084
H3 0.00043 0.00137 0.00000
H4 0.00589 0.01786 -0.00007
H5 0.00025 -0.00201 -0.00256
H6 -0.01949 0.02379 0.00354
H7 -0.00700 0.01741 0.00019
H8 0.00079 0.00029 -0.00088
H9 0.01742 0.02315 0.00500
H10 -0.00075 -0.00028 0.00112
H11 0.00005 -0.00144 -0.00027
H12 -0.00140 0.00187 0.00117
H13 -0.00010 -0.00167 0.00197
H14 -0.00034 0.00069 0.00078
H15 -0.00037 0.00962 -0.00107
H16 0.00100 -0.00036 0.00119
H17 -0.00015 -0.00109 -0.00032
H18 0.00149 0.00195 0.00149
H19 -0.00036 0.00211 0.00053
H20 0.00116 -0.00092 -0.00061
H21 -0.00097 -0.00081 0.00158
H22 0.00060 0.00250 0.00045
H23 -0.00009 0.00072 0.00144
H24 0.00035 -0.00014 0.00177
H25 -0.00110 0.00618 0.00164
H26 -0.00019 0.00097 0.00096
H27 -0.00001 0.00029 0.00074
Mg1 -0.00193 -0.01335 -0.00058
Mg2 -0.00006 -0.01304 0.00053
Mg3 0.00647 -0.10880 -0.00067
Mg4 0.00017 0.00021 -0.00146
Mg5 0.00621 0.00717 -0.01059
Mg6 -0.00616 0.00689 -0.01098
Mg7 0.00060 -0.00148 -0.00140
Mg8 -0.00041 -0.00011 -0.00087
Mg9 -0.00038 -0.00185 -0.00209
K1 -0.00036 -0.00113 0.00026
Rb1 0.00024 -0.00068 0.00055
Rb2 -0.00021 0.00872 0.00377
Rb3 -0.00080 0.00911 0.00515
Rb4 -0.00004 0.00269 0.00072
Au1 0.00010 0.00112 0.00129
Au2 -0.00037 0.00042 0.00030
Au3 0.00023 0.00091 -0.00151
Au4 -0.00012 0.00018 -0.00151

Mg3 moved by 0.00060 -0.01499 0.00002
H1 -0.00032 -0.00136 0.00005
H2 -0.00050 -0.00022 -0.00079
H3 0.00005 -0.00196 0.00027
H4 -0.00643 -0.01798 0.00046
H5 0.00035 -0.00099 -0.00171
H6 0.01772 -0.02366 -0.00435
H7 0.00796 -0.01798 0.00030
H8 0.00048 0.00199 0.00074
H9 -0.01594 -0.02311 -0.00455
H10 0.00117 0.00080 -0.00078
H11 -0.00010 0.00013 -0.00102
H12 0.00162 -0.00228 -0.00165
H13 -0.00002 0.00227 -0.00151
H14 -0.00006 0.00206 0.00188
H15 0.00026 -0.00931 0.00090
H16 -0.00098 0.00125 -0.00071
H17 -0.00014 0.00026 -0.00120
H18 -0.00199 -0.00186 -0.00149
H19 0.00044 -0.00129 -0.00065
H20 0.00101 -0.00087 -0.00063
H21 0.00040 0.00001 -0.00160
H22 -0.00047 -0.00117 -0.00104
H23 -0.00039 -0.00003 0.00054
H24 -0.00051 0.00055 -0.00122
H25 0.00071 -0.00643 -0.00107
H26 0.00004 -0.00027 0.00004
H27 -0.00029 -0.00015 -0.00108
Mg1 0.00177 0.01287 0.00036
Mg2 -0.00007 0.01276 0.00092
Mg3 -0.00609 0.10893 0.00021
Mg4 0.00023 -0.00063 0.00059
Mg5 -0.00686 -0.00712 0.01039
Mg6 0.00628 -0.00806 0.01001
Mg7 0.00021 0.00127 0.00149
Mg8 -0.00079 -0.00096 0.00114
Mg9 0.00017 0.00152 0.00221
K1 -0.00028 -0.00004 0.00038
Rb1 0.00009 0.00088 -0.00091
Rb2 0.00057 -0.00809 -0.00335
Rb3 0.00059 -0.00770 -0.00481
Rb4 -0.00023 -0.00102 -0.00049
Au1 0.00055 -0.00034 0.00087
Au2 -0.00072 -0.00047 0.00022
Au3 0.00028 -0.00062 0.00141
Au4 0.00022 -0.00156 0.00121

Mg3 moved by -0.00681 -0.00436 0.01264
H1 0.00163 -0.00040 0.00084
H2 -0.00031 -0.00046 -0.00113
H3 0.00238 -0.00093 0.00048
H4 -0.00783 -0.00719 0.00747
H5 -0.00039 -0.00254 -0.00280
H6 -0.01077 0.00076 0.00705
H7 -0.00664 -0.00244 0.00884
H8 0.00098 0.00005 -0.00054
H9 -0.01620 -0.01033 0.00430
H10 0.00180 0.00141 -0.00110
H11 0.00011 -0.00104 -0.00001
H12 0.00346 0.00022 -0.00126
H13 -0.00126 0.00412 0.00084
H14 -0.00013 0.00113 0.00111
H15 -0.00537 -0.00333 0.01312
H16 -0.00032 0.00042 0.00033
H17 -0.00029 -0.00017 -0.00050
H18 -0.00131 -0.00028 0.00118
H19 0.00318 -0.00003 -0.00142
H20 0.00190 -0.00154 -0.00150
H21 0.00131 0.00126 -0.00327
H22 -0.00016 0.00028 0.00079
H23 -0.00076 0.00078 0.00095
H24 -0.00150 0.00162 -0.00143
H25 -0.00446 -0.00097 0.01648
H26 0.00037 0.00104 -0.00019
H27 0.00011 0.00140 -0.00540
Mg1 -0.01547 0.00286 -0.00458
Mg2 -0.01492 0.00397 -0.00326
Mg3 0.07322 0.03183 -0.06538
Mg4 -0.00184 -0.00154 0.00206
Mg5 -0.01197 -0.01496 0.00998
Mg6 0.01152 -0.00874 -0.00164
Mg7 -0.00770 -0.00065 0.00986
Mg8 -0.00182 -0.00123 0.00223
Mg9 0.00935 -0.00100 0.00612
K1 -0.00053 -0.00043 0.00089
Rb1 -0.00011 0.00140 0.00271
Rb2 0.00126 0.00089 -0.00105
Rb3 0.00107 0.00293 -0.00113
Rb4 -0.00103 0.00029 0.00007
Au1 -0.00039 0.00027 0.00181
Au2 -0.00031 0.00068 -0.00049
Au3 0.00075 -0.00001 0.00009
Au4 -0.00057 0.00061 -0.00152

Mg3 moved by 0.00681 0.00436 -0.01264
H1 -0.00179 0.00053 -0.00062
H2 -0.00062 -0.00027 -0.00051
H3 -0.00190 0.00034 -0.00021
H4 0.00775 0.00736 -0.00712
H5 0.00099 -0.00044 -0.00146
H6 0.01043 -0.00133 -0.00813
H7 0.00655 0.00268 -0.00835
H8 0.00029 0.00224 0.00041
H9 0.01691 0.01007 -0.00379
H10 -0.00138 -0.00087 0.00145
H11 -0.00017 -0.00028 -0.00129
H12 -0.00318 -0.00059 0.00077
H13 0.00112 -0.00352 -0.00033
H14 -0.00027 0.00162 0.00155
H15 0.00525 0.00302 -0.01186
H16 0.00035 0.00048 0.00015
H17 0.00000 -0.00066 -0.00103
H18 0.00081 0.00037 -0.00116
H19 -0.00318 0.00085 0.00134
H20 0.00026 -0.00024 0.00025
H21 -0.00190 -0.00206 0.00327
H22 0.00027 0.00105 -0.00138
H23 0.00027 -0.00010 0.00102
H24 0.00134 -0.00120 0.00198
H25 0.00404 0.00060 -0.01775
H26 -0.00053 -0.00035 0.00120
H27 -0.00040 -0.00125 0.00506
Mg1 0.01555 -0.00337 0.00454
Mg2 0.01458 -0.00423 0.00457
Mg3 -0.07270 -0.03072 0.06570
Mg4 0.00221 0.00109 -0.00292
Mg5 0.01129 0.01467 -0.01011
Mg6 -0.01149 0.00757 0.00053
Mg7 0.00853 0.00043 -0.00997
Mg8 0.00066 0.00015 -0.00200
Mg9 -0.00959 0.00067 -0.00606
K1 -0.00012 -0.00073 -0.00024
Rb1 0.00045 -0.00119 -0.00305
Rb2 -0.00088 -0.00045 0.00137
Rb3 -0.00131 -0.00135 0.00160
Rb4 0.00076 0.00138 0.00016
Au1 0.00104 0.00051 0.00034
Au2 -0.00077 -0.00072 0.00102
Au3 -0.00024 0.00027 -0.00019
Au4 0.00068 -0.00201 0.00122

Mg4 moved by 0.01500 -0.00001 0.00000
H1 0.01108 -0.00024 0.00038
H2 -0.00069 -0.00053 -0.00078
H3 0.00294 -0.00026 0.00017
H4 -0.00319 -0.00103 0.00247
H5 0.00034 -0.00142 -0.00158
H6 -0.00143 -0.00171 0.00085
H7 -0.00298 0.00126 -0.00208
H8 0.00060 0.00075 -0.00033
H9 -0.00101 0.00101 -0.00107
H10 0.03492 -0.01607 -0.00234
H11 -0.00026 -0.00010 0.00011
H12 0.01207 0.00158 0.00120
H13 -0.00560 0.00030 0.00041
H14 -0.00021 0.00138 0.00165
H15 -0.00436 0.00023 -0.00028
H16 0.02956 0.01275 0.00280
H17 -0.00034 -0.00101 -0.00150
H18 0.01304 -0.00248 -0.00192
H19 0.00057 0.00039 -0.00110
H20 0.00120 -0.00092 -0.00156
H21 -0.00324 -0.00003 -0.00266
H22 0.00048 0.00071 0.00074
H23 -0.00009 0.00067 0.00179
H24 -0.00276 -0.00032 0.00274
H25 -0.00082 -0.00019 0.00023
H26 0.00008 0.00000 -0.00020
H27 0.00961 0.00027 -0.00072
Mg1 -0.00046 -0.00772 0.01131
Mg2 -0.00028 0.00781 -0.01118
Mg3 0.00459 0.00007 0.00030
Mg4 -0.16068 0.00444 0.00026
Mg5 0.03305 -0.00014 0.00073
Mg6 0.03450 0.00003 -0.00141
Mg7 -0.00108 0.00004 0.00476
Mg8 0.00219 -0.00063 0.00013
Mg9 -0.00127 -0.00011 -0.00387
K1 -0.00336 -0.00071 0.00049
Rb1 0.00165 0.00028 0.00002
Rb2 0.00206 0.00056 0.00012
Rb3 0.00106 0.00060 0.00052
Rb4 -0.00262 0.00028 0.00000
Au1 0.00049 0.00042 0.00044
Au2 -0.00017 0.00037 0.00020
Au3 0.00064 0.00066 0.00058
Au4 0.00018 -0.00126 -0.00081

Mg4 moved by -0.01500 0.00001 0.00000
H1 -0.01125 0.00026 0.00008
H2 -0.00023 -0.00020 -0.00086
H3 -0.00246 -0.00032 0.00011
H4 0.00340 0.00150 -0.00208
H5 0.00026 -0.00157 -0.00269
H6 0.00095 0.00117 -0.00181
H7 0.00307 -0.00114 0.00255
H8 0.00067 0.00154 0.00021
H9 0.00143 -0.00150 0.00132
H10 -0.03269 0.01514 0.00248
H11 0.00020 -0.00122 -0.00141
H12 -0.01106 -0.00137 -0.00164
H13 0.00547 0.00031 0.00011
H14 -0.00019 0.00136 0.00102
H15 0.00424 0.00011 0.00005
H16 -0.03108 -0.01314 -0.00257
H17 0.00005 0.00017 -0.00003
H18 -0.01442 0.00328 0.00199
H19 -0.00049 0.00043 0.00099
H20 0.00096 -0.00087 0.00031
H21 0.00264 -0.00075 0.00262
H22 -0.00034 0.00062 -0.00132
H23 -0.00040 0.00000 0.00018
H24 0.00263 0.00075 -0.00222
H25 0.00043 -0.00008 0.00015
H26 -0.00024 0.00069 0.00119
H27 -0.00991 -0.00010 0.00013
Mg1 0.00045 0.00733 -0.01159
Mg2 0.00000 -0.00798 0.01257
Mg3 -0.00429 -0.00022 0.00023
Mg4 0.16098 -0.00348 -0.00080
Mg5 -0.03256 0.00017 -0.00106
Mg6 -0.03560 -0.00119 0.00031
Mg7 0.00190 -0.00024 -0.00465
Mg8 -0.00339 -0.00048 0.00016
Mg9 0.00106 -0.00021 0.00400
K1 0.00273 -0.00049 0.00016
Rb1 -0.00133 -0.00006 -0.00039
Rb2 -0.00169 -0.00008 0.00020
Rb3 -0.00128 0.00095 -0.00008
Rb4 0.00235 0.00143 0.00024
Au1 0.00016 0.00036 0.00171
Au2 -0.00092 -0.00041 0.00032
Au3 -0.00012 -0.00035 -0.00069
Au4 -0.00009 -0.00010 0.00049

Mg4 moved by -0.00060 0.01499 -0.00002
H1 -0.00051 0.01037 -0.00408
H2 -0.00033 -0.00056 -0.00101
H3 0.00021 -0.00239 0.00172
H4 -0.00138 0.00248 0.00149
H5 0.00014 -0.00137 -0.00196
H6 -0.00116 -0.00075 0.00060
H7 0.00175 0.00214 0.00157
H8 0.00053 0.00031 -0.00006
H9 0.00115 -0.00083 0.00110
H10 -0.01853 0.02451 0.00354
H11 0.00021 -0.00137 -0.00121
H12 0.00271 0.01491 0.00003
H13 0.00011 0.00207 0.00037
H14 -0.00014 0.00072 0.00138
H15 0.00035 0.00148 0.00022
H16 0.01437 0.02341 0.00375
H17 -0.00043 -0.00112 -0.00136
H18 -0.00590 0.01689 0.00055
H19 0.00075 0.00028 0.00185
H20 0.00126 -0.00127 -0.00028
H21 -0.00002 0.00142 0.00067
H22 -0.00070 0.00036 0.00165
H23 -0.00030 0.00016 0.00049
H24 -0.00080 0.00180 0.00154
H25 -0.00023 -0.00001 0.00179
H26 -0.00005 0.00016 0.00003
H27 -0.00043 0.00607 -0.00095
Mg1 -0.00721 0.00814 -0.01116
Mg2 0.00720 0.00762 -0.01009
Mg3 0.00015 0.00032 -0.00106
Mg4 0.01046 -0.11083 0.00663
Mg5 -0.00044 -0.01322 -0.00084
Mg6 -0.00180 -0.01415 -0.00162
Mg7 -0.00122 -0.00133 -0.00368
Mg8 -0.00066 -0.00103 -0.00253
Mg9 0.00150 -0.00118 -0.00284
K1 -0.00040 0.00733 0.00564
Rb1 0.00035 0.00106 0.00103
Rb2 0.00035 0.00208 0.00035
Rb3 0.00010 0.00037 0.00098
Rb4 -0.00093 0.01268 0.00303
Au1 0.00033 0.00015 0.00117
Au2 -0.00070 0.00104 0.00143
Au3 0.00020 0.00096 0.00013
Au4 0.00011 0.00011 0.00001

Mg4 moved by 0.00060 -0.01499 0.00002
H1 0.00034 -0.01020 0.00413
H2 -0.00060 -0.00017 -0.00062
H3 0.00027 0.00180 -0.00139
H4 0.00163 -0.00197 -0.00112
H5 0.00046 -0.00163 -0.00231
H6 0.00067 0.00024 -0.00156
H7 -0.00171 -0.00198 -0.00112
H8 0.00073 0.00197 -0.00007
H9 -0.00072 0.00037 -0.00085
H10 0.02021 -0.02455 -0.00335
H11 -0.00028 0.00005 -0.00008
H12 -0.00184 -0.01474 -0.00050
H13 -0.00024 -0.00148 0.00014
H14 -0.00025 0.00203 0.00127
H15 -0.00046 -0.00113 -0.00044
H16 -0.01533 -0.02300 -0.00344
H17 0.00015 0.00029 -0.00016
H18 0.00456 -0.01608 -0.00051
H19 -0.00068 0.00054 -0.00195
H20 0.00089 -0.00051 -0.00097
H21 -0.00055 -0.00222 -0.00068
H22 0.00084 0.00098 -0.00221
H23 -0.00019 0.00052 0.00149
H24 0.00063 -0.00139 -0.00097
H25 -0.00016 -0.00025 -0.00142
H26 -0.00011 0.00054 0.00096
H27 0.00013 -0.00589 0.00043
Mg1 0.00698 -0.00856 0.01075
Mg2 -0.00726 -0.00786 0.01137
Mg3 0.00015 -0.00052 0.00158
Mg4 -0.01014 0.11002 -0.00657
Mg5 -0.00015 0.01328 0.00049
Mg6 0.00188 0.01301 0.00048
Mg7 0.00204 0.00117 0.00372
Mg8 -0.00053 -0.00003 0.00278
Mg9 -0.00172 0.00088 0.00290
K1 -0.00024 -0.00836 -0.00485
Rb1 -0.00003 -0.00086 -0.00140
Rb2 0.00002 -0.00160 -0.00002
Rb3 -0.00032 0.00119 -0.00053
Rb4 0.00068 -0.01124 -0.00289
Au1 0.00033 0.00064 0.00098
Au2 -0.00039 -0.00109 -0.00092
Au3 0.00033 -0.00066 -0.00024
Au4 -0.00002 -0.00148 -0.00033

Mg4 moved by -0.00681 -0.00436 0.01264
H1 -0.00541 -0.00626 0.01802
H2 -0.00076 0.00020 -0.00086
H3 -0.00101 0.00371 0.00107
H4 0.00360 0.00085 -0.00076
H5 0.00068 -0.00091 -0.00271
H6 0.00120 0.00092 -0.00166
H7 -0.00069 -0.00037 0.00146
H8 0.00044 0.00155 0.00052
H9 -0.00007 -0.00027 0.00023
H10 -0.01175 0.00279 0.00758
H11 0.00006 -0.00127 -0.00176
H12 -0.00448 -0.00424 0.00732
H13 0.00250 -0.00026 0.00048
H14 -0.00034 0.00145 0.00148
H15 0.00178 -0.00008 0.00055
H16 -0.01613 -0.00979 0.00544
H17 -0.00015 -0.00065 -0.00130
H18 -0.00679 -0.00270 0.00897
H19 -0.00213 0.00158 -0.00232
H20 -0.00019 0.00024 -0.00016
H21 -0.00019 -0.00081 0.00103
H22 0.00193 0.00214 -0.00371
H23 0.00024 -0.00091 -0.00041
H24 0.00298 0.00042 -0.00122
H25 -0.00010 0.00087 -0.00526
H26 -0.00055 -0.00077 -0.00050
H27 -0.00457 -0.00271 0.01883
Mg1 0.01175 -0.00825 -0.00154
Mg2 -0.01191 -0.01544 0.01053
Mg3 -0.00191 -0.00114 0.00282
Mg4 0.07250 0.03503 -0.07309
Mg5 -0.01460 0.00332 -0.00422
Mg6 -0.01695 0.00246 -0.00448
Mg7 0.01029 -0.00130 0.00609
Mg8 -0.00175 -0.00113 0.00463
Mg9 -0.00849 -0.00129 0.00997
K1 0.00113 0.00198 -0.00098
Rb1 -0.00062 -0.00018 -0.00050
Rb2 -0.00077 -0.00029 0.00018
Rb3 -0.00046 0.00108 0.00040
Rb4 0.00112 0.00044 -0.00199
Au1 0.00059 0.00087 0.00087
Au2 -0.00031 -0.00065 -0.00118
Au3 -0.00024 0.00012 0.00092
Au4 0.00052 -0.00036 0.00120

Mg4 moved by 0.00681 0.00436 -0.01264
H1 0.00521 0.00730 -0.01962
H2 -0.00017 -0.00093 -0.00077
H3 0.00150 -0.00432 -0.00079
H4 -0.00341 -0.00038 0.00113
H5 -0.00009 -0.00207 -0.00156
H6 -0.00168 -0.00146 0.00069
H7 0.00072 0.00053 -0.00102
H8 0.00082 0.00074 -0.00065
H9 0.00050 -0.00020 0.00001
H10 0.01203 -0.00226 -0.00711
H11 -0.00013 -0.00005 0.00046
H12 0.00491 0.00406 -0.00783
H13 -0.00263 0.00086 0.00004
H14 -0.00006 0.00130 0.00119
H15 -0.00191 0.00042 -0.00079
H16 0.01586 0.01047 -0.00520
H17 -0.00013 -0.00019 -0.00023
H18 0.00638 0.00274 -0.00902
H19 0.00220 -0.00076 0.00222
H20 0.00234 -0.00201 -0.00109
H21 -0.00037 0.00002 -0.00104
H22 -0.00179 -0.00081 0.00312
H23 -0.00072 0.00157 0.00237
H24 -0.00308 0.00000 0.00176
H25 -0.00029 -0.00113 0.00564
H26 0.00039 0.00144 0.00148
H27 0.00424 0.00268 -0.01732
Mg1 -0.01185 0.00780 0.00130
Mg2 0.01184 0.01555 -0.00932
Mg3 0.00224 0.00097 -0.00229
Mg4 -0.07199 -0.03660 0.07250
Mg5 0.01419 -0.00327 0.00402
Mg6 0.01676 -0.00355 0.00317
Mg7 -0.00944 0.00111 -0.00599
Mg8 0.00053 0.00005 -0.00435
Mg9 0.00825 0.00097 -0.00971
K1 -0.00175 -0.00316 0.00161
Rb1 0.00094 0.00039 0.00013
Rb2 0.00114 0.00076 0.00014
Rb3 0.00024 0.00047 0.00004
Rb4 -0.00140 0.00127 0.00222
Au1 0.00006 -0.00008 0.00128
Au2 -0.00077 0.00060 0.00170
Au3 0.00076 0.00018 -0.00102
Au4 -0.00042 -0.00101 -0.00151

Mg5 moved by 0.01500 -0.00001 0.00000
H1 -0.00313 0.00122 -0.00225
H2 -0.00022 -0.00005 -0.00156
H3 -0.00136 0.00091 -0.00129
H4 0.01143 0.00007 0.00029
H5 0.00027 -0.00155 -0.00223
H6 0.00202 -0.00010 -0.00030
H7 -0.00287 -0.00110 0.00254
H8 0.00112 0.00151 0.00050
H9 -0.00144 -0.00158 0.00173
H10 0.03155 0.01430 0.00343
H11 0.00035 -0.00077 -0.00079
H12 0.01300 -0.00264 -0.00126
H13 0.02870 -0.01226 -0.00365
H14 -0.00044 0.00128 0.00130
H15 0.01324 0.00222 0.00118
H16 -0.00541 0.00041 0.00020
H17 -0.00037 -0.00018 -0.00040
H18 -0.00453 0.00009 0.00011
H19 -0.00071 0.00052 -0.00017
H20 0.00134 -0.00139 0.00024
H21 0.00912 -0.00050 0.00209
H22 0.00041 0.00085 -0.00165
H23 -0.00061 0.00024 0.00088
H24 -0.00228 0.00062 -0.00288
H25 0.00022 -0.00031 0.00139
H26 0.00024 0.00042 0.00097
H27 -0.00343 -0.00043 0.00276
Mg1 0.00483 -0.00005 -0.00012
Mg2 -0.00096 -0.00705 0.01260
Mg3 -0.00022 0.00646 -0.01151
Mg4 0.03253 0.00092 0.00052
Mg5 -0.15629 -0.00148 0.00173
Mg6 0.03385 -0.00139 -0.00103
Mg7 -0.00098 0.00026 -0.00604
Mg8 -0.00194 -0.00127 0.00443
Mg9 0.00316 0.00015 -0.00014
K1 0.00099 -0.00166 -0.00097
Rb1 -0.00074 0.00118 0.00110
Rb2 -0.00043 -0.00017 -0.00021
Rb3 -0.00001 0.00031 -0.00241
Rb4 0.00054 0.00183 0.00037
Au1 -0.00007 0.00048 0.00121
Au2 -0.00061 0.00024 -0.00008
Au3 0.00010 -0.00005 -0.00053
Au4 0.00008 -0.00051 -0.00010

Mg5 moved by -0.01500 0.00001 0.00000
H1 0.00300 -0.00110 0.00247
H2 -0.00070 -0.00068 -0.00007
H3 0.00184 -0.00151 0.00156
H4 -0.01118 0.00034 0.00032
H5 0.00033 -0.00143 -0.00204
H6 -0.00250 -0.00041 -0.00066
H7 0.00288 0.00123 -0.00207
H8 0.00015 0.00078 -0.00063
H9 0.00187 0.00109 -0.00149
H10 -0.03272 -0.01513 -0.00339
H11 -0.00041 -0.00056 -0.00051
H12 -0.01366 0.00293 0.00078
H13 -0.02738 0.01165 0.00376
H14 0.00005 0.00147 0.00137
H15 -0.01250 -0.00121 -0.00137
H16 0.00544 0.00051 0.00028
H17 0.00008 -0.00066 -0.00113
H18 0.00403 0.00000 -0.00012
H19 0.00078 0.00029 0.00009
H20 0.00082 -0.00039 -0.00148
H21 -0.00973 -0.00029 -0.00237
H22 -0.00027 0.00048 0.00107
H23 0.00012 0.00042 0.00108
H24 0.00208 -0.00019 0.00338
H25 -0.00062 0.00005 -0.00105
H26 -0.00040 0.00027 0.00002
H27 0.00318 0.00058 -0.00312
Mg1 -0.00486 -0.00042 -0.00012
Mg2 0.00072 0.00686 -0.01121
Mg3 0.00050 -0.00655 0.01199
Mg4 -0.03309 -0.00142 -0.00144
Mg5 0.15604 0.00277 -0.00118
Mg6 -0.03293 0.00021 -0.00015
Mg7 0.00185 -0.00046 0.00616
Mg8 0.00070 0.00019 -0.00415
Mg9 -0.00339 -0.00048 0.00027
K1 -0.00163 0.00050 0.00163
Rb1 0.00105 -0.00096 -0.00147
Rb2 0.00080 0.00065 0.00054
Rb3 -0.00022 0.00123 0.00284
Rb4 -0.00081 -0.00016 -0.00014
Au1 0.00072 0.00030 0.00094
Au2 -0.00047 -0.00029 0.00059
Au3 0.00042 0.00035 0.00043
Au4 0.00002 -0.00086 -0.00021

Mg5 moved by -0.00060 0.01499 -0.00002
H1 0.00148 0.00210 0.00169
H2 -0.00040 -0.00053 -0.00051
H3 0.00139 -0.00108 0.00121
H4 -0.00052 0.00983 -0.00252
H5 0.00031 -0.00124 -0.00190
H6 -0.00034 -0.00177 0.00133
H7 -0.00118 0.00241 0.00138
H8 0.00068 0.00016 -0.00027
H9 -0.00065 -0.00072 0.00123
H10 0.01725 0.02364 0.00393
H11 0.00011 -0.00177 -0.00162
H12 -0.00531 0.01606 -0.00047
H13 -0.01531 0.02232 0.00472
H14 -0.00014 0.00114 0.00145
H15 0.00343 0.01536 -0.00025
H16 0.00024 0.00193 0.00055
H17 -0.00014 -0.00092 -0.00117
H18 -0.00029 0.00144 0.00035
H19 0.00009 0.00083 0.00189
H20 0.00103 -0.00099 -0.00035
H21 -0.00076 0.00553 0.00053
H22 0.00064 0.00052 0.00147
H23 -0.00007 -0.00014 0.00058
H24 0.00079 0.00200 0.00172
H25 -0.00094 -0.00017 0.00188
H26 -0.00030 0.00025 0.00016
H27 -0.00050 0.00190 0.00057
Mg1 -0.00025 0.00007 -0.00153
Mg2 -0.00707 0.00747 -0.01084
Mg3 0.00725 0.00709 -0.01060
Mg4 -0.00121 -0.01353 -0.00122
Mg5 0.00383 -0.09509 0.00656
Mg6 -0.00153 -0.01421 -0.00182
Mg7 0.00174 -0.00194 -0.00351
Mg8 -0.00169 -0.00152 -0.00441
Mg9 -0.00043 0.00017 -0.00187
K1 -0.00128 0.00099 0.00164
Rb1 0.00140 0.00289 0.00304
Rb2 -0.00118 0.00459 0.00070
Rb3 -0.00069 0.00007 0.00264
Rb4 0.00092 0.00316 0.00065
Au1 0.00023 0.00008 0.00111
Au2 -0.00074 0.00076 0.00171
Au3 0.00047 0.00067 0.00003
Au4 -0.00035 0.00019 0.00014

Mg5 moved by 0.00060 -0.01499 0.00002
H1 -0.00165 -0.00195 -0.00149
H2 -0.00053 -0.00021 -0.00113
H3 -0.00090 0.00050 -0.00095
H4 0.00077 -0.00931 0.00281
H5 0.00029 -0.00176 -0.00237
H6 -0.00015 0.00125 -0.00224
H7 0.00123 -0.00225 -0.00093
H8 0.00059 0.00212 0.00013
H9 0.00107 0.00025 -0.00099
H10 -0.01788 -0.02357 -0.00379
H11 -0.00017 0.00046 0.00034
H12 0.00472 -0.01580 -0.00004
H13 0.01631 -0.02231 -0.00451
H14 -0.00026 0.00161 0.00121
H15 -0.00291 -0.01447 0.00002
H16 -0.00021 -0.00103 -0.00007
H17 -0.00015 0.00008 -0.00036
H18 -0.00022 -0.00134 -0.00035
H19 -0.00002 -0.00003 -0.00199
H20 0.00114 -0.00080 -0.00091
H21 0.00018 -0.00631 -0.00079
H22 -0.00049 0.00081 -0.00204
H23 -0.00042 0.00083 0.00140
H24 -0.00094 -0.00159 -0.00116
H25 0.00055 -0.00009 -0.00152
H26 0.00014 0.00045 0.00083
H27 0.00019 -0.00177 -0.00088
Mg1 0.00022 -0.00058 0.00131
Mg2 0.00664 -0.00770 0.01211
Mg3 -0.00679 -0.00723 0.01097
Mg4 0.00172 0.01307 0.00035
Mg5 -0.00426 0.09480 -0.00572
Mg6 0.00136 0.01308 0.00069
Mg7 -0.00089 0.00180 0.00355
Mg8 0.00050 0.00050 0.00468
Mg9 0.00019 -0.00049 0.00194
K1 0.00063 -0.00216 -0.00098
Rb1 -0.00104 -0.00266 -0.00336
Rb2 0.00161 -0.00418 -0.00038
Rb3 0.00047 0.00150 -0.00219
Rb4 -0.00122 -0.00149 -0.00044
Au1 0.00042 0.00070 0.00105
Au2 -0.00033 -0.00079 -0.00122
Au3 0.00006 -0.00037 -0.00014
Au4 0.00045 -0.00156 -0.00046

Mg5 moved by -0.00681 -0.00436 0.01264
H1 -0.00063 -0.00037 0.00100
H2 -0.00116 -0.00071 -0.00123
H3 0.00017 -0.00036 0.00040
H4 -0.00493 -0.00428 0.01594
H5 0.00009 -0.00158 -0.00277
H6 -0.00122 0.00405 -0.00047
H7 0.00317 0.00062 -0.00078
H8 0.00039 0.00185 0.00153
H9 0.00185 0.00093 -0.00129
H10 -0.01663 -0.01051 0.00437
H11 -0.00019 -0.00073 -0.00094
H12 -0.00609 -0.00270 0.00820
H13 -0.01254 0.00307 0.00872
H14 -0.00013 0.00117 0.00125
H15 -0.00528 -0.00417 0.00745
H16 0.00261 0.00007 0.00074
H17 -0.00029 -0.00085 -0.00148
H18 0.00181 -0.00031 0.00045
H19 0.00079 0.00131 -0.00515
H20 0.00165 -0.00105 -0.00195
H21 -0.00434 -0.00041 0.02182
H22 -0.00200 0.00129 -0.00217
H23 0.00005 0.00025 0.00051
H24 -0.00207 0.00002 0.00172
H25 0.00172 0.00099 -0.00321
H26 0.00037 -0.00073 -0.00088
H27 0.00309 -0.00003 -0.00157
Mg1 -0.00221 -0.00137 0.00257
Mg2 0.01216 -0.00839 0.00030
Mg3 -0.01136 -0.01425 0.01037
Mg4 -0.01392 0.00258 -0.00464
Mg5 0.07220 0.03330 -0.08015
Mg6 -0.01485 0.00302 -0.00465
Mg7 -0.00773 -0.00203 0.01232
Mg8 0.00703 -0.00456 0.00584
Mg9 -0.00117 -0.00101 0.00347
K1 -0.00137 -0.00039 0.00039
Rb1 0.00182 0.00133 -0.00062
Rb2 0.00066 -0.00046 -0.00039
Rb3 -0.00304 0.00296 0.00442
Rb4 -0.00037 0.00017 -0.00040
Au1 0.00059 0.00103 0.00101
Au2 0.00010 0.00205 -0.00137
Au3 0.00130 0.00036 0.00083
Au4 -0.00008 -0.00119 0.00050

Mg5 moved by 0.00681 0.00436 -0.01264
H1 0.00045 0.00051 -0.00081
H2 0.00023 -0.00003 -0.00040
H3 0.00031 -0.00022 -0.00013
H4 0.00521 0.00555 -0.01732
H5 0.00051 -0.00140 -0.00150
H6 0.00074 -0.00459 -0.00049
H7 -0.00318 -0.00049 0.00123
H8 0.00088 0.00044 -0.00164
H9 -0.00142 -0.00141 0.00152
H10 0.01678 0.01083 -0.00430
H11 0.00013 -0.00060 -0.00037
H12 0.00644 0.00223 -0.00872
H13 0.01246 -0.00260 -0.00812
H14 -0.00027 0.00157 0.00142
H15 0.00541 0.00477 -0.00768
H16 -0.00258 0.00084 -0.00026
H17 0.00001 0.00000 -0.00005
H18 -0.00233 0.00040 -0.00046
H19 -0.00072 -0.00051 0.00506
H20 0.00052 -0.00074 0.00069
H21 0.00393 -0.00039 -0.02005
H22 0.00214 0.00004 0.00160
H23 -0.00053 0.00042 0.00146
H24 0.00192 0.00039 -0.00115
H25 -0.00211 -0.00125 0.00355
H26 -0.00052 0.00141 0.00187
H27 -0.00332 0.00017 0.00122
Mg1 0.00221 0.00089 -0.00280
Mg2 -0.01249 0.00815 0.00112
Mg3 0.01185 0.01443 -0.01008
Mg4 0.01425 -0.00301 0.00361
Mg5 -0.07315 -0.03422 0.08011
Mg6 0.01487 -0.00420 0.00365
Mg7 0.00855 0.00184 -0.01197
Mg8 -0.00822 0.00351 -0.00555
Mg9 0.00090 0.00069 -0.00336
K1 0.00074 -0.00078 0.00027
Rb1 -0.00150 -0.00112 0.00025
Rb2 -0.00029 0.00093 0.00072
Rb3 0.00283 -0.00144 -0.00403
Rb4 0.00010 0.00151 0.00062
Au1 0.00007 -0.00025 0.00115
Au2 -0.00119 -0.00207 0.00186
Au3 -0.00077 -0.00005 -0.00092
Au4 0.00018 -0.00017 -0.00080

Mg6 moved by 0.01500 -0.00001 0.00000
H1 -0.00294 -0.00112 0.00248
H2 -0.00045 -0.00051 -0.00013
H3 -0.00134 -0.00151 0.00150
H4 -0.00277 0.00146 -0.00206
H5 0.00036 -0.00161 -0.00250
H6 -0.00169 0.00097 -0.00204
H7 0.01085 0.00027 0.00030
H8 0.00018 0.00118 -0.00035
H9 0.00267 -0.00014 -0.00024
H10 -0.00529 0.00037 0.00008
H11 -0.00020 -0.00114 -0.00130
H12 -0.00408 -0.00033 -0.00020
H13 0.02919 0.01266 0.00429
H14 0.00005 0.00146 0.00103
H15 0.01159 -0.00095 -0.00155
H16 0.02887 -0.01108 -0.00336
H17 0.00026 -0.00005 -0.00038
H18 0.01572 0.00506 0.00152
H19 0.00030 0.00024 0.00117
H20 0.00081 -0.00043 -0.00058
H21 -0.00272 -0.00102 0.00317
H22 -0.00057 0.00052 -0.00004
H23 0.00009 0.00003 0.00017
H24 0.00886 0.00132 -0.00143
H25 0.00012 0.00012 -0.00112
H26 -0.00041 0.00063 0.00071
H27 -0.00335 0.00057 -0.00335
Mg1 -0.00113 0.00648 -0.01133
Mg2 0.00457 -0.00037 0.00065
Mg3 -0.00034 -0.00628 0.01148
Mg4 0.03577 -0.00068 -0.00175
Mg5 0.03267 -0.00009 0.00010
Mg6 -0.15598 -0.00581 -0.00275
Mg7 0.00397 -0.00044 0.00033
Mg8 -0.00175 0.00048 -0.00381
Mg9 -0.00200 -0.00098 0.00537
K1 0.00096 0.00056 0.00141
Rb1 -0.00021 -0.00104 -0.00156
Rb2 -0.00088 0.00049 0.00060
Rb3 -0.00083 0.00162 0.00303
Rb4 0.00113 -0.00011 -0.00012
Au1 0.00057 0.00024 0.00160
Au2 -0.00070 -0.00064 0.00066
Au3 0.00014 -0.00019 -0.00024
Au4 -0.00006 -0.00022 0.00053

Mg6 moved by -0.01500 0.00001 0.00000
H1 0.00274 0.00123 -0.00225
H2 -0.00049 -0.00023 -0.00150
H3 0.00182 0.00091 -0.00123
H4 0.00305 -0.00099 0.00244
H5 0.00023 -0.00138 -0.00176
H6 0.00121 -0.00150 0.00108
H7 -0.01080 -0.00020 0.00037
H8 0.00109 0.00111 0.00023
H9 -0.00225 -0.00032 0.00048
H10 0.00570 0.00018 0.00027
H11 0.00014 -0.00018 0.00000
H12 0.00431 -0.00008 -0.00030
H13 -0.03090 -0.01334 -0.00420
H14 -0.00045 0.00128 0.00163
H15 -0.01249 0.00194 0.00133
H16 -0.02743 0.01079 0.00351
H17 -0.00055 -0.00079 -0.00115
H18 -0.01530 -0.00417 -0.00150
H19 -0.00023 0.00058 -0.00129
H20 0.00135 -0.00135 -0.00067
H21 0.00219 0.00023 -0.00324
H22 0.00071 0.00081 -0.00050
H23 -0.00057 0.00065 0.00180
H24 -0.00900 -0.00087 0.00172
H25 -0.00052 -0.00038 0.00146
H26 0.00025 0.00005 0.00027
H27 0.00299 -0.00042 0.00297
Mg1 0.00108 -0.00688 0.01107
Mg2 -0.00482 0.00011 0.00079
Mg3 0.00066 0.00619 -0.01100
Mg4 -0.03433 0.00021 0.00082
Mg5 -0.03411 0.00014 -0.00050
Mg6 0.15584 0.00565 0.00258
Mg7 -0.00314 0.00024 -0.00022
Mg8 0.00059 -0.00158 0.00409
Mg9 0.00172 0.00065 -0.00523
K1 -0.00160 -0.00171 -0.00075
Rb1 0.00054 0.00126 0.00120
Rb2 0.00126 -0.00002 -0.00028
Rb3 0.00062 -0.00008 -0.00258
Rb4 -0.00139 0.00179 0.00034
Au1 0.00009 0.00054 0.00055
Au2 -0.00038 0.00060 -0.00014
Au3 0.00039 0.00049 0.00014
Au4 0.00016 -0.00115 -0.00084

Mg6 moved by -0.00060 0.01499 -0.00002
H1 -0.00168 0.00223 0.00150
H2 -0.00078 -0.00068 -0.00057
H3 -0.00081 -0.00088 0.00110
H4 0.00175 0.00257 0.00169
H5 0.00036 -0.00157 -0.00201
H6 0.00080 -0.00084 0.00080
H7 -0.00025 0.00927 -0.00230
H8 0.00054 0.00072 0.00004
H9 0.00014 -0.00204 0.00184
H10 0.00038 0.00190 0.00043
H11 -0.00004 -0.00124 -0.00103
H12 0.00023 0.00120 -0.00002
H13 0.01370 0.02163 0.00506
H14 -0.00020 0.00048 0.00124
H15 -0.00451 0.01506 0.00078
H16 -0.01608 0.02252 0.00441
H17 -0.00024 -0.00150 -0.00167
H18 0.00647 0.01752 0.00026
H19 -0.00065 0.00029 0.00168
H20 0.00102 -0.00109 -0.00082
H21 -0.00066 0.00176 0.00004
H22 0.00024 0.00075 0.00247
H23 -0.00004 0.00045 0.00056
H24 0.00008 0.00708 -0.00293
H25 0.00061 -0.00032 0.00198
H26 -0.00022 -0.00021 0.00008
H27 0.00064 0.00214 0.00069
Mg1 0.00695 0.00724 -0.01036
Mg2 -0.00030 0.00013 -0.00092
Mg3 -0.00663 0.00740 -0.01107
Mg4 -0.00065 -0.01376 -0.00116
Mg5 -0.00232 -0.01365 -0.00105
Mg6 0.00033 -0.09639 0.00726
Mg7 0.00017 0.00015 -0.00188
Mg8 0.00203 -0.00072 -0.00418
Mg9 -0.00267 -0.00169 -0.00368
K1 0.00053 0.00094 0.00153
Rb1 -0.00098 0.00229 0.00235
Rb2 0.00180 0.00583 0.00090
Rb3 0.00109 0.00009 0.00379
Rb4 -0.00074 0.00295 0.00059
Au1 0.00053 0.00032 0.00134
Au2 -0.00050 0.00059 0.00119
Au3 0.00071 0.00104 0.00018
Au4 -0.00017 0.00003 -0.00010

Mg6 moved by 0.00060 -0.01499 0.00002
H1 0.00152 -0.00209 -0.00129
H2 -0.00015 -0.00006 -0.00106
H3 0.00129 0.00030 -0.00083
H4 -0.00150 -0.00207 -0.00133
H5 0.00023 -0.00143 -0.00226
H6 -0.00128 0.00033 -0.00176
H7 0.00029 -0.00907 0.00262
H8 0.00073 0.00157 -0.00017
H9 0.00029 0.00157 -0.00155
H10 0.00004 -0.00137 -0.00009
H11 -0.00002 -0.00009 -0.00026
H12 0.00000 -0.00159 -0.00047
H13 -0.01468 -0.02141 -0.00478
H14 -0.00020 0.00226 0.00141
H15 0.00359 -0.01400 -0.00100
H16 0.01730 -0.02226 -0.00419
H17 -0.00005 0.00067 0.00016
H18 -0.00621 -0.01684 -0.00027
H19 0.00072 0.00053 -0.00178
H20 0.00114 -0.00069 -0.00042
H21 0.00007 -0.00256 -0.00005
H22 -0.00009 0.00058 -0.00302
H23 -0.00045 0.00024 0.00141
H24 -0.00025 -0.00660 0.00338
H25 -0.00100 0.00006 -0.00162
H26 0.00007 0.00091 0.00093
H27 -0.00094 -0.00201 -0.00101
Mg1 -0.00682 -0.00768 0.00997
Mg2 0.00004 -0.00044 0.00237
Mg3 0.00677 -0.00752 0.01143
Mg4 0.00092 0.01331 0.00029
Mg5 0.00195 0.01370 0.00070
Mg6 -0.00056 0.09471 -0.00737
Mg7 0.00066 -0.00033 0.00194
Mg8 -0.00322 -0.00033 0.00444
Mg9 0.00242 0.00139 0.00374
K1 -0.00114 -0.00211 -0.00087
Rb1 0.00127 -0.00207 -0.00268
Rb2 -0.00148 -0.00545 -0.00059
Rb3 -0.00133 0.00149 -0.00335
Rb4 0.00048 -0.00127 -0.00037
Au1 0.00011 0.00048 0.00081
Au2 -0.00059 -0.00065 -0.00067
Au3 -0.00020 -0.00075 -0.00029
Au4 0.00027 -0.00139 -0.00021

Mg6 moved by -0.00681 -0.00436 0.01264
H1 0.00332 0.00071 -0.00104
H2 0.00021 0.00035 -0.00134
H3 0.00179 0.00068 -0.00083
H4 -0.00051 -0.00027 0.00124
H5 -0.00039 -0.00018 -0.00265
H6 -0.00058 -0.00026 -0.00050
H7 -0.00493 -0.00366 0.01400
H8 0.00102 0.00134 0.00052
H9 -0.00108 0.00395 0.00063
H10 0.00254 -0.00002 0.00073
H11 0.00020 -0.00088 -0.00110
H12 0.00210 -0.00040 0.00047
H13 -0.01398 -0.00802 0.00523
H14 -0.00018 0.00152 0.00202
H15 -0.00531 -0.00270 0.00826
H16 -0.01174 0.00193 0.00821
H17 -0.00032 -0.00067 -0.00124
H18 -0.00773 -0.00616 0.00686
H19 0.00177 0.00130 -0.00318
H20 0.00137 -0.00072 -0.00073
H21 0.00400 -0.00051 -0.00118
H22 -0.00013 0.00125 -0.00663
H23 -0.00085 -0.00086 0.00000
H24 -0.00409 -0.00486 0.02335
H25 -0.00254 0.00092 -0.00205
H26 -0.00005 0.00001 -0.00025
H27 -0.00104 -0.00055 0.00126
Mg1 -0.01070 -0.01410 0.00902
Mg2 -0.00225 -0.00101 0.00358
Mg3 0.01164 -0.00781 -0.00067
Mg4 -0.01654 0.00299 -0.00408
Mg5 -0.01557 0.00301 -0.00486
Mg6 0.06996 0.03557 -0.07564
Mg7 -0.00157 -0.00070 0.00337
Mg8 -0.00853 -0.00440 0.00956
Mg9 0.01032 -0.00067 0.00723
K1 -0.00055 -0.00128 -0.00062
Rb1 -0.00083 0.00198 0.00053
Rb2 0.00054 -0.00117 -0.00101
Rb3 0.00286 0.00306 0.00353
Rb4 -0.00087 0.00096 -0.00001
Au1 -0.00032 0.00090 -0.00004
Au2 -0.00027 0.00036 -0.00116
Au3 0.00050 -0.00014 0.00070
Au4 -0.00069 -0.00077 0.00052

Mg6 moved by 0.00681 0.00436 -0.01264
H1 -0.00354 -0.00061 0.00125
H2 -0.00114 -0.00108 -0.00030
H3 -0.00131 -0.00128 0.00110
H4 0.00075 0.00076 -0.00089
H5 0.00098 -0.00281 -0.00161
H6 0.00010 -0.00026 -0.00046
H7 0.00497 0.00458 -0.01515
H8 0.00025 0.00095 -0.00064
H9 0.00152 -0.00443 -0.00039
H10 -0.00213 0.00056 -0.00039
H11 -0.00027 -0.00044 -0.00020
H12 -0.00189 0.00000 -0.00096
H13 0.01375 0.00854 -0.00489
H14 -0.00022 0.00122 0.00065
H15 0.00530 0.00298 -0.00853
H16 0.01174 -0.00108 -0.00762
H17 0.00003 -0.00017 -0.00029
H18 0.00751 0.00654 -0.00685
H19 -0.00170 -0.00048 0.00306
H20 0.00079 -0.00107 -0.00052
H21 -0.00449 -0.00028 0.00113
H22 0.00027 0.00008 0.00608
H23 0.00035 0.00152 0.00196
H24 0.00385 0.00478 -0.02064
H25 0.00216 -0.00118 0.00241
H26 -0.00010 0.00068 0.00123
H27 0.00075 0.00070 -0.00157
Mg1 0.01083 0.01395 -0.00944
Mg2 0.00203 0.00075 -0.00214
Mg3 -0.01141 0.00767 0.00119
Mg4 0.01706 -0.00347 0.00337
Mg5 0.01500 -0.00290 0.00434
Mg6 -0.07032 -0.03739 0.07415
Mg7 0.00237 0.00050 -0.00328
Mg8 0.00735 0.00330 -0.00917
Mg9 -0.01054 0.00034 -0.00709
K1 -0.00008 0.00011 0.00127
Rb1 0.00115 -0.00175 -0.00089
Rb2 -0.00017 0.00164 0.00133
Rb3 -0.00312 -0.00152 -0.00310
Rb4 0.00060 0.00072 0.00023
Au1 0.00097 -0.00010 0.00219
Au2 -0.00082 -0.00041 0.00168
Au3 0.00003 0.00044 -0.00080
Au4 0.00079 -0.00060 -0.00083

Mg7 moved by 0.01500 -0.00001 0.00000
H1 -0.00107 0.00113 -0.00172
H2 -0.00073 -0.00289 -0.00247
H3 -0.00066 -0.00054 -0.00153
H4 -0.00104 -0.00060 0.00219
H5 -0.00074 -0.00298 -0.00280
H6 -0.00154 0.00026 0.00142
H7 0.00193 -0.00004 0.00059
H8 0.00154 0.00335 0.00230
H9 0.00247 -0.00018 0.00008
H10 0.00311 0.00017 0.00006
H11 0.00014 -0.00030 0.00025
H12 0.00203 0.00018 -0.00033
H13 -0.00129 0.00064 0.00205
H14 -0.00001 0.00088 0.00065
H15 -0.00122 -0.00095 0.00192
H16 -0.00138 0.00009 -0.00157
H17 -0.00108 0.00029 0.00070
H18 -0.00136 0.00132 -0.00191
H19 0.01823 0.00112 0.00619
H20 0.00699 -0.00358 -0.00259
H21 0.01756 0.00425 -0.00488
H22 -0.00403 0.00055 -0.00040
H23 -0.00076 0.00170 0.00165
H24 -0.00449 0.00009 0.00048
H25 0.01641 0.00112 -0.00448
H26 0.00128 -0.00206 0.00124
H27 0.01682 -0.00119 0.00389
Mg1 -0.00184 -0.00140 0.00904
Mg2 0.00306 -0.00042 0.00089
Mg3 -0.00108 0.00004 -0.00998
Mg4 -0.00130 -0.00189 0.00989
Mg5 -0.00165 0.00129 -0.01016
Mg6 0.00353 -0.00067 -0.00102
Mg7 -0.13164 0.00386 0.00102
Mg8 0.03422 -0.01014 -0.00015
Mg9 0.02800 -0.00026 -0.00055
K1 -0.00096 -0.00260 0.00091
Rb1 0.00163 0.00169 -0.00008
Rb2 0.00074 0.00017 -0.00063
Rb3 -0.00097 0.00295 -0.00014
Rb4 -0.00056 0.00143 0.00028
Au1 -0.00020 0.00066 0.00206
Au2 -0.00090 0.00417 0.00146
Au3 0.00335 0.00009 -0.00247
Au4 -0.00056 -0.00078 -0.00133

Mg7 moved by -0.01500 0.00001 0.00000
H1 0.00091 -0.00100 0.00194
H2 -0.00019 0.00213 0.00082
H3 0.00115 -0.00005 0.00181
H4 0.00129 0.00109 -0.00181
H5 0.00135 0.00000 -0.00146
H6 0.00106 -0.00078 -0.00237
H7 -0.00189 0.00019 -0.00015
H8 -0.00029 -0.00102 -0.00239
H9 -0.00205 -0.00029 0.00016
H10 -0.00270 0.00035 0.00028
H11 -0.00020 -0.00102 -0.00155
H12 -0.00181 -0.00058 -0.00016
H13 0.00116 -0.00005 -0.00153
H14 -0.00039 0.00187 0.00201
H15 0.00110 0.00130 -0.00215
H16 0.00141 0.00081 0.00204
H17 0.00080 -0.00111 -0.00220
H18 0.00086 -0.00122 0.00190
H19 -0.01714 -0.00028 -0.00543
H20 -0.00484 0.00186 0.00135
H21 -0.01699 -0.00468 0.00407
H22 0.00418 0.00077 -0.00018
H23 0.00028 -0.00103 0.00032
H24 0.00435 0.00033 0.00008
H25 -0.01789 -0.00152 0.00569
H26 -0.00137 0.00254 -0.00026
H27 -0.01832 0.00157 -0.00504
Mg1 0.00182 0.00091 -0.00927
Mg2 -0.00332 0.00013 0.00055
Mg3 0.00138 -0.00023 0.01052
Mg4 0.00168 0.00146 -0.01076
Mg5 0.00118 -0.00121 0.00982
Mg6 -0.00358 -0.00046 -0.00010
Mg7 0.13208 -0.00420 -0.00108
Mg8 -0.03436 0.00885 0.00042
Mg9 -0.02899 -0.00004 0.00066
K1 0.00033 0.00144 -0.00025
Rb1 -0.00130 -0.00147 -0.00028
Rb2 -0.00036 0.00030 0.00095
Rb3 0.00075 -0.00140 0.00058
Rb4 0.00029 0.00024 -0.00006
Au1 0.00086 0.00012 0.00009
Au2 -0.00010 -0.00420 -0.00095
Au3 -0.00284 0.00017 0.00233
Au4 0.00066 -0.00059 0.00102

Mg7 moved by -0.00060 0.01499 -0.00002
H1 0.00001 0.00037 0.00053
H2 0.00297 0.00000 -0.00074
H3 0.00005 -0.00013 0.00038
H4 -0.00022 0.00041 0.00078
H5 0.00024 -0.00098 -0.00204
H6 -0.00026 -0.00010 -0.00039
H7 0.00004 0.00051 0.00181
H8 0.00082 -0.00230 -0.00052
H9 0.00025 0.00080 -0.00048
H10 -0.00008 0.00180 -0.00063
H11 0.00008 -0.00104 -0.00094
H12 -0.00004 -0.00015 0.00162
H13 -0.00002 0.00072 0.00060
H14 -0.00007 0.00093 0.00105
H15 -0.00035 0.00031 0.00033
H16 0.00007 0.00037 0.00039
H17 -0.00146 -0.00420 -0.00711
H18 0.00012 0.00004 0.00052
H19 0.00034 0.00653 0.00058
H20 0.00620 0.01108 0.00258
H21 0.00265 0.00815 -0.00343
H22 0.00013 0.00141 -0.00010
H23 0.00047 0.00060 0.00096
H24 0.00005 0.00132 0.00007
H25 0.00029 0.00660 -0.00110
H26 -0.00362 0.02227 -0.00258
H27 -0.00329 0.00665 -0.00315
Mg1 -0.00006 -0.00182 -0.00119
Mg2 0.00019 0.00008 -0.00034
Mg3 -0.00045 -0.00150 -0.00084
Mg4 0.00039 -0.00140 -0.00262
Mg5 0.00018 -0.00187 -0.00251
Mg6 -0.00050 -0.00033 -0.00136
Mg7 0.00967 -0.06872 0.00516
Mg8 -0.01027 -0.00813 0.00022
Mg9 -0.00142 -0.00580 0.00166
K1 -0.00135 0.00253 -0.00117
Rb1 0.00173 0.00266 -0.00120
Rb2 -0.00140 0.00067 0.00279
Rb3 0.00107 0.00570 -0.00273
Rb4 0.00145 0.00124 0.00252
Au1 0.00032 0.00043 0.00104
Au2 -0.00721 0.01118 0.00180
Au3 0.00251 0.00356 0.00958
Au4 -0.00020 -0.00043 0.00015

Mg7 moved by 0.00060 -0.01499 0.00002
H1 -0.00017 -0.00024 -0.00031
H2 -0.00398 -0.00075 -0.00091
H3 0.00044 -0.00045 -0.00010
H4 0.00046 0.00008 -0.00040
H5 0.00035 -0.00203 -0.00223
H6 -0.00023 -0.00042 -0.00056
H7 0.00001 -0.00037 -0.00137
H8 0.00044 0.00447 0.00030
H9 0.00017 -0.00126 0.00072
H10 0.00049 -0.00129 0.00095
H11 -0.00014 -0.00027 -0.00035
H12 0.00027 -0.00025 -0.00209
H13 -0.00010 -0.00014 -0.00010
H14 -0.00033 0.00182 0.00161
H15 0.00024 0.00004 -0.00056
H16 -0.00005 0.00053 0.00007
H17 0.00118 0.00332 0.00562
H18 -0.00063 0.00006 -0.00054
H19 -0.00046 -0.00572 -0.00083
H20 -0.00426 -0.01380 -0.00416
H21 -0.00328 -0.00903 0.00343
H22 0.00002 -0.00009 -0.00048
H23 -0.00095 0.00008 0.00102
H24 -0.00020 -0.00092 0.00048
H25 -0.00052 -0.00680 0.00136
H26 0.00323 -0.01952 0.00380
H27 0.00308 -0.00657 0.00286
Mg1 0.00003 0.00133 0.00093
Mg2 -0.00045 -0.00037 0.00177
Mg3 0.00074 0.00131 0.00132
Mg4 0.00001 0.00095 0.00179
Mg5 -0.00066 0.00194 0.00221
Mg6 0.00046 -0.00079 0.00025
Mg7 -0.00881 0.06822 -0.00451
Mg8 0.00901 0.00721 0.00005
Mg9 0.00129 0.00547 -0.00158
K1 0.00069 -0.00368 0.00180
Rb1 -0.00137 -0.00244 0.00082
Rb2 0.00177 -0.00021 -0.00247
Rb3 -0.00134 -0.00420 0.00322
Rb4 -0.00172 0.00044 -0.00230
Au1 0.00034 0.00035 0.00113
Au2 0.00661 -0.01204 -0.00145
Au3 -0.00201 -0.00300 -0.00973
Au4 0.00030 -0.00094 -0.00047

Mg7 moved by -0.00681 -0.00436 0.01264
H1 -0.00084 0.00083 -0.00097
H2 -0.00032 0.00047 0.00002
H3 -0.00025 -0.00002 -0.00062
H4 0.00203 0.00177 -0.00293
H5 0.00109 -0.00027 -0.00078
H6 0.00134 -0.00065 -0.00273
H7 -0.00082 0.00180 -0.00385
H8 0.00062 0.00273 -0.00229
H9 -0.00074 -0.00116 -0.00206
H10 -0.00109 -0.00047 -0.00346
H11 -0.00006 -0.00060 -0.00083
H12 -0.00070 0.00158 -0.00334
H13 0.00148 0.00026 -0.00183
H14 -0.00035 0.00194 0.00191
H15 0.00160 0.00176 -0.00308
H16 -0.00053 0.00075 -0.00038
H17 0.00089 0.00130 0.00058
H18 -0.00091 0.00066 -0.00106
H19 -0.00190 -0.00111 0.01154
H20 -0.00176 -0.00127 0.00254
H21 -0.01259 -0.00811 0.01484
H22 0.00101 0.00089 0.00028
H23 -0.00021 0.00004 0.00172
H24 0.00268 -0.00033 0.00076
H25 -0.01524 -0.00454 0.01681
H26 0.00048 -0.00406 0.00335
H27 -0.00168 -0.00310 0.01133
Mg1 0.00449 -0.00066 0.00377
Mg2 -0.00180 -0.00137 0.00356
Mg3 -0.00246 -0.00108 0.01306
Mg4 0.00475 -0.00205 0.00255
Mg5 -0.00474 -0.00313 0.01335
Mg6 -0.00131 -0.00219 0.00281
Mg7 0.06001 0.02183 -0.06193
Mg8 -0.01363 0.00611 -0.00975
Mg9 -0.01392 0.00247 -0.01015
K1 0.00057 -0.00163 0.00039
Rb1 -0.00110 -0.00162 -0.00048
Rb2 0.00005 0.00096 0.00038
Rb3 -0.00083 -0.00396 0.00174
Rb4 0.00009 0.00173 0.00022
Au1 0.00074 -0.00028 0.00035
Au2 -0.00191 -0.00313 0.00591
Au3 -0.00252 -0.00204 -0.00127
Au4 0.00028 -0.00105 0.00004

Mg7 moved by 0.00681 0.00436 -0.01264
H1 0.00069 -0.00071 0.00120
H2 -0.00058 -0.00120 -0.00166
H3 0.00073 -0.00057 0.00090
H4 -0.00180 -0.00129 0.00333
H5 -0.00049 -0.00272 -0.00348
H6 -0.00182 0.00012 0.00178
H7 0.00085 -0.00162 0.00422
H8 0.00064 -0.00045 0.00217
H9 0.00115 0.00066 0.00227
H10 0.00154 0.00102 0.00387
H11 -0.00001 -0.00072 -0.00046
H12 0.00094 -0.00201 0.00291
H13 -0.00161 0.00033 0.00233
H14 -0.00005 0.00081 0.00075
H15 -0.00170 -0.00141 0.00283
H16 0.00056 0.00015 0.00084
H17 -0.00117 -0.00212 -0.00207
H18 0.00039 -0.00056 0.00103
H19 0.00192 0.00197 -0.01175
H20 0.00396 -0.00043 -0.00376
H21 0.01369 0.00783 -0.01602
H22 -0.00086 0.00043 -0.00084
H23 -0.00028 0.00064 0.00026
H24 -0.00283 0.00074 -0.00021
H25 0.01308 0.00408 -0.01509
H26 -0.00064 0.00460 -0.00230
H27 0.00144 0.00320 -0.01153
Mg1 -0.00442 0.00020 -0.00396
Mg2 0.00155 0.00111 -0.00217
Mg3 0.00263 0.00091 -0.01245
Mg4 -0.00445 0.00162 -0.00343
Mg5 0.00447 0.00326 -0.01386
Mg6 0.00126 0.00104 -0.00387
Mg7 -0.05912 -0.02235 0.06167
Mg8 0.01245 -0.00723 0.01008
Mg9 0.01360 -0.00275 0.01020
K1 -0.00122 0.00047 0.00029
Rb1 0.00143 0.00184 0.00012
Rb2 0.00032 -0.00049 -0.00006
Rb3 0.00058 0.00544 -0.00129
Rb4 -0.00036 -0.00006 0.00000
Au1 -0.00009 0.00106 0.00181
Au2 0.00078 0.00317 -0.00538
Au3 0.00305 0.00231 0.00111
Au4 -0.00019 -0.00032 -0.00036

Mg8 moved by 0.01500 -0.00001 0.00000
H1 0.00234 0.00009 -0.00027
H2 0.00417 0.00327 0.00086
H3 0.00202 -0.00047 0.00012
H4 -0.00086 0.00075 -0.00134
H5 -0.00162 0.00152 -0.00101
H6 -0.00168 -0.00077 -0.00250
H7 -0.00075 -0.00071 0.00155
H8 0.00161 -0.00029 -0.00116
H9 -0.00103 0.00001 0.00191
H10 -0.00095 0.00032 -0.00134
H11 0.00012 -0.00095 -0.00140
H12 -0.00079 0.00039 -0.00178
H13 0.00242 0.00036 0.00080
H14 0.00078 0.00238 0.00281
H15 0.00181 0.00007 -0.00043
H16 -0.00147 0.00062 0.00209
H17 0.00007 -0.00018 -0.00027
H18 -0.00117 -0.00084 0.00128
H19 0.01564 -0.00435 -0.00538
H20 -0.00024 0.00323 0.00181
H21 0.00953 -0.00381 -0.00059
H22 0.01989 0.00493 0.00824
H23 -0.00114 -0.00116 0.00053
H24 0.01608 0.00438 -0.00394
H25 -0.00395 -0.00007 0.00026
H26 -0.00099 0.00127 0.00079
H27 -0.00383 0.00026 -0.00020
Mg1 -0.00120 0.00081 -0.00840
Mg2 -0.00115 -0.00024 0.01040
Mg3 0.00283 0.00021 0.00034
Mg4 0.00299 -0.00017 -0.00027
Mg5 -0.00156 -0.00109 0.00778
Mg6 -0.00119 0.00201 -0.00972
Mg7 0.03419 -0.00819 0.00017
Mg8 -0.12550 -0.01857 -0.00496
Mg9 0.02792 0.00673 0.00094
K1 0.00134 -0.00050 0.00033
Rb1 -0.00240 0.00031 -0.00022
Rb2 -0.00068 -0.00001 0.00030
Rb3 0.00177 0.00087 -0.00017
Rb4 0.00048 0.00076 0.00036
Au1 -0.00247 -0.00008 -0.00094
Au2 0.00950 0.00775 0.00252
Au3 -0.00036 -0.00025 -0.00051
Au4 -0.00053 -0.00061 0.00059

Mg8 moved by -0.01500 0.00001 0.00000
H1 -0.00250 0.00004 0.00048
H2 -0.00505 -0.00387 -0.00245
H3 -0.00154 -0.00012 0.00016
H4 0.00111 -0.00026 0.00171
H5 0.00216 -0.00443 -0.00322
H6 0.00120 0.00025 0.00155
H7 0.00079 0.00085 -0.00110
H8 -0.00032 0.00257 0.00101
H9 0.00145 -0.00048 -0.00166
H10 0.00137 0.00020 0.00168
H11 -0.00019 -0.00037 0.00010
H12 0.00101 -0.00079 0.00128
H13 -0.00254 0.00022 -0.00030
H14 -0.00116 0.00038 -0.00012
H15 -0.00193 0.00028 0.00021
H16 0.00150 0.00028 -0.00162
H17 -0.00035 -0.00065 -0.00125
H18 0.00066 0.00093 -0.00128
H19 -0.01628 0.00554 0.00597
H20 0.00236 -0.00504 -0.00307
H21 -0.01054 0.00334 0.00026
H22 -0.01876 -0.00318 -0.00787
H23 0.00065 0.00184 0.00144
H24 -0.01538 -0.00347 0.00380
H25 0.00356 -0.00020 0.00009
H26 0.00083 -0.00058 0.00020
H27 0.00353 -0.00013 -0.00012
Mg1 0.00117 -0.00129 0.00816
Mg2 0.00090 -0.00004 -0.00897
Mg3 -0.00253 -0.00039 0.00019
Mg4 -0.00259 -0.00026 -0.00060
Mg5 0.00109 0.00118 -0.00812
Mg6 0.00114 -0.00313 0.00862
Mg7 -0.03440 0.00838 -0.00009
Mg8 0.12449 0.01557 0.00472
Mg9 -0.02747 -0.00676 -0.00083
K1 -0.00197 -0.00068 0.00034
Rb1 0.00272 -0.00011 -0.00013
Rb2 0.00104 0.00048 0.00002
Rb3 -0.00199 0.00067 0.00062
Rb4 -0.00075 0.00091 -0.00015
Au1 0.00306 0.00087 0.00305
Au2 -0.01105 -0.00834 -0.00220
Au3 0.00088 0.00055 0.00040
Au4 0.00063 -0.00075 -0.00091

Mg8 moved by -0.00060 0.01499 -0.00002
H1 -0.00007 0.00156 0.00164
H2 -0.00386 0.01527 0.00213
H3 0.00008 -0.00013 -0.00079
H4 0.00004 0.00055 0.00058
H5 0.00135 0.00041 -0.00196
H6 -0.00054 -0.00071 -0.00094
H7 0.00022 0.00054 0.00028
H8 0.00011 0.00168 0.00191
H9 0.00079 -0.00084 -0.00055
H10 0.00108 0.00143 0.00096
H11 0.00007 -0.00111 -0.00108
H12 0.00126 -0.00047 0.00086
H13 -0.00015 0.00199 0.00141
H14 -0.00038 0.00094 0.00135
H15 -0.00034 -0.00021 0.00088
H16 -0.00078 0.00110 0.00107
H17 -0.00036 -0.00096 -0.00131
H18 -0.00096 0.00003 0.00045
H19 -0.00479 0.00980 0.00422
H20 -0.00224 0.00002 -0.00125
H21 -0.00231 0.01164 -0.00154
H22 0.00348 0.00760 0.00256
H23 -0.00032 -0.00013 0.00069
H24 0.00391 0.00876 -0.00319
H25 0.00006 0.00092 0.00074
H26 0.00011 -0.00067 -0.00014
H27 -0.00051 0.00124 -0.00023
Mg1 0.00052 -0.00149 0.00300
Mg2 -0.00022 -0.00102 0.00237
Mg3 -0.00017 0.00031 -0.00053
Mg4 0.00001 -0.00072 -0.00135
Mg5 -0.00092 -0.00096 -0.00603
Mg6 0.00106 -0.00083 -0.00426
Mg7 -0.01038 -0.00784 0.00008
Mg8 -0.01198 -0.07450 -0.01326
Mg9 0.00613 -0.00528 0.00071
K1 -0.00036 0.00116 0.00057
Rb1 -0.00030 0.00714 -0.00086
Rb2 -0.00039 0.00117 0.00291
Rb3 0.00043 0.00127 -0.00171
Rb4 0.00015 0.00118 0.00151
Au1 0.00024 0.00030 0.00072
Au2 0.02098 0.02021 0.00679
Au3 0.00074 0.00030 0.00048
Au4 -0.00049 -0.00065 0.00013

Mg8 moved by 0.00060 -0.01499 0.00002
H1 -0.00010 -0.00145 -0.00142
H2 0.00289 -0.01720 -0.00416
H3 0.00040 -0.00045 0.00107
H4 0.00022 -0.00006 -0.00020
H5 -0.00077 -0.00343 -0.00231
H6 0.00007 0.00019 -0.00002
H7 -0.00019 -0.00039 0.00018
H8 0.00116 0.00051 -0.00211
H9 -0.00037 0.00037 0.00081
H10 -0.00067 -0.00092 -0.00062
H11 -0.00013 -0.00021 -0.00021
H12 -0.00104 0.00006 -0.00136
H13 0.00001 -0.00141 -0.00092
H14 -0.00001 0.00180 0.00131
H15 0.00022 0.00056 -0.00110
H16 0.00082 -0.00021 -0.00060
H17 0.00007 0.00012 -0.00021
H18 0.00046 0.00007 -0.00046
H19 0.00471 -0.00902 -0.00420
H20 0.00446 -0.00182 0.00000
H21 0.00132 -0.01215 0.00116
H22 -0.00340 -0.00637 -0.00318
H23 -0.00017 0.00082 0.00128
H24 -0.00397 -0.00837 0.00363
H25 -0.00046 -0.00118 -0.00039
H26 -0.00027 0.00137 0.00114
H27 0.00021 -0.00111 -0.00010
Mg1 -0.00054 0.00099 -0.00327
Mg2 -0.00003 0.00073 -0.00098
Mg3 0.00047 -0.00050 0.00106
Mg4 0.00038 0.00029 0.00049
Mg5 0.00045 0.00103 0.00570
Mg6 -0.00110 -0.00031 0.00317
Mg7 0.01131 0.00759 0.00000
Mg8 0.01225 0.07535 0.01479
Mg9 -0.00647 0.00492 -0.00063
K1 -0.00027 -0.00234 0.00009
Rb1 0.00061 -0.00684 0.00046
Rb2 0.00076 -0.00070 -0.00260
Rb3 -0.00066 0.00029 0.00217
Rb4 -0.00041 0.00049 -0.00129
Au1 0.00040 0.00050 0.00146
Au2 -0.02297 -0.02089 -0.00660
Au3 -0.00021 0.00000 -0.00059
Au4 0.00057 -0.00072 -0.00045

Mg8 moved by -0.00681 -0.00436 0.01264
H1 -0.00139 0.00118 -0.00580
H2 -0.00251 -0.00412 0.00113
H3 -0.00056 -0.00115 -0.00168
H4 -0.00074 0.00095 -0.00078
H5 0.00107 -0.00262 -0.00100
H6 -0.00056 -0.00023 -0.00066
H7 0.00165 0.00143 -0.00205
H8 0.00054 0.00426 -0.00157
H9 0.00178 -0.00038 -0.00174
H10 -0.00073 0.00023 -0.00060
H11 -0.00025 -0.00028 -0.00004
H12 -0.00128 0.00042 -0.00196
H13 -0.00112 0.00057 -0.00408
H14 -0.00034 0.00153 0.00096
H15 -0.00089 0.00207 -0.00222
H16 0.00241 0.00060 -0.00230
H17 -0.00004 -0.00026 -0.00074
H18 0.00174 0.00140 -0.00262
H19 -0.01210 0.00510 0.01625
H20 0.00171 -0.00318 -0.00130
H21 -0.00352 -0.00592 0.00932
H22 -0.00163 -0.00035 0.01022
H23 0.00012 0.00139 0.00263
H24 -0.01338 -0.00698 0.01449
H25 0.00147 -0.00016 0.00060
H26 0.00035 0.00034 0.00181
H27 0.00197 0.00001 0.00020
Mg1 -0.00371 0.00037 0.01053
Mg2 0.00436 0.00080 0.00318
Mg3 -0.00107 -0.00119 0.00223
Mg4 -0.00106 -0.00234 0.00351
Mg5 0.00415 -0.00280 0.00420
Mg6 -0.00307 -0.00541 0.01105
Mg7 -0.01263 0.00608 -0.01010
Mg8 0.05675 0.01617 -0.04891
Mg9 -0.01415 -0.00139 -0.01019
K1 -0.00095 -0.00086 0.00066
Rb1 0.00137 -0.00233 -0.00078
Rb2 0.00076 0.00175 0.00063
Rb3 -0.00102 0.00035 0.00103
Rb4 -0.00041 0.00145 0.00024
Au1 0.00104 -0.00044 0.00185
Au2 -0.00480 -0.00480 0.00533
Au3 0.00009 -0.00002 -0.00014
Au4 0.00059 -0.00122 -0.00083

Mg8 moved by 0.00681 0.00436 -0.01264
H1 0.00119 -0.00104 0.00587
H2 0.00158 0.00351 -0.00276
H3 0.00104 0.00054 0.00196
H4 0.00099 -0.00047 0.00116
H5 -0.00047 -0.00037 -0.00329
H6 0.00008 -0.00030 -0.00029
H7 -0.00160 -0.00130 0.00251
H8 0.00074 -0.00195 0.00142
H9 -0.00136 -0.00010 0.00200
H10 0.00114 0.00030 0.00092
H11 0.00018 -0.00104 -0.00125
H12 0.00148 -0.00082 0.00145
H13 0.00100 0.00001 0.00468
H14 -0.00006 0.00121 0.00170
H15 0.00078 -0.00174 0.00200
H16 -0.00238 0.00031 0.00276
H17 -0.00024 -0.00058 -0.00079
H18 -0.00223 -0.00131 0.00259
H19 0.01111 -0.00368 -0.01540
H20 0.00043 0.00139 0.00005
H21 0.00289 0.00519 -0.00940
H22 0.00162 0.00167 -0.01102
H23 -0.00061 -0.00071 -0.00066
H24 0.01494 0.00826 -0.01523
H25 -0.00186 -0.00010 -0.00024
H26 -0.00051 0.00036 -0.00081
H27 -0.00228 0.00013 -0.00054
Mg1 0.00356 -0.00074 -0.01068
Mg2 -0.00453 -0.00102 -0.00174
Mg3 0.00137 0.00102 -0.00173
Mg4 0.00145 0.00188 -0.00430
Mg5 -0.00470 0.00293 -0.00456
Mg6 0.00313 0.00435 -0.01220
Mg7 0.01344 -0.00621 0.01010
Mg8 -0.05848 -0.01923 0.04983
Mg9 0.01401 0.00109 0.01032
K1 0.00032 -0.00031 0.00001
Rb1 -0.00105 0.00255 0.00043
Rb2 -0.00039 -0.00131 -0.00031
Rb3 0.00079 0.00120 -0.00061
Rb4 0.00014 0.00022 -0.00002
Au1 -0.00039 0.00125 0.00031
Au2 0.00379 0.00480 -0.00478
Au3 0.00043 0.00032 0.00003
Au4 -0.00049 -0.00013 0.00051

Mg9 moved by 0.01500 -0.00001 0.00000
H1 -0.00146 -0.00110 0.00242
H2 -0.00145 -0.00055 -0.00054
H3 -0.00080 0.00008 0.00173
H4 0.00224 0.00044 -0.00021
H5 0.00152 0.00040 -0.00235
H6 0.00257 -0.00036 -0.00049
H7 -0.00118 0.00118 -0.00176
H8 0.00003 0.00125 -0.00009
H9 -0.00090 -0.00064 -0.00143
H10 -0.00128 0.00063 0.00206
H11 -0.00131 -0.00068 -0.00057
H12 -0.00087 -0.00119 0.00140
H13 -0.00148 0.00002 -0.00214
H14 -0.00155 0.00098 0.00065
H15 -0.00101 0.00123 -0.00163
H16 0.00292 0.00054 0.00019
H17 0.00004 -0.00095 -0.00199
H18 0.00163 -0.00027 0.00041
H19 -0.00464 0.00038 0.00003
H20 -0.00085 0.00053 -0.00017
H21 -0.00458 -0.00032 -0.00024
H22 0.01925 0.00288 -0.00594
H23 0.00085 -0.00138 0.00112
H24 0.02007 0.00095 0.00717
H25 0.02012 -0.00236 0.00739
H26 -0.00067 -0.00150 -0.00033
H27 0.02102 0.00152 -0.00882
Mg1 0.00334 -0.00027 -0.00048
Mg2 -0.00191 0.00058 -0.00988
Mg3 -0.00106 -0.00040 0.01075
Mg4 -0.00096 0.00134 -0.01045
Mg5 0.00304 -0.00014 0.00030
Mg6 -0.00189 -0.00317 0.00992
Mg7 0.02929 -0.00032 -0.00105
Mg8 0.02675 0.00679 0.00088
Mg9 -0.13318 -0.00518 -0.00033
K1 -0.00095 0.00148 -0.00013
Rb1 0.00158 -0.00136 -0.00016
Rb2 0.00012 0.00060 0.00063
Rb3 -0.00037 -0.00161 0.00080
Rb4 -0.00003 0.00038 -0.00025
Au1 0.00438 0.00078 0.00181
Au2 -0.00003 -0.00081 0.00023
Au3 -0.00022 0.00039 0.00179
Au4 0.00388 -0.00080 -0.00025

Mg9 moved by -0.01500 0.00001 0.00000
H1 0.00129 0.00123 -0.00221
H2 0.00052 -0.00017 -0.00109
H3 0.00128 -0.00067 -0.00146
H4 -0.00199 0.00005 0.00057
H5 -0.00088 -0.00315 -0.00193
H6 -0.00305 -0.00016 -0.00047
H7 0.00123 -0.00103 0.00222
H8 0.00123 0.00106 -0.00002
H9 0.00132 0.00016 0.00167
H10 0.00169 -0.00010 -0.00172
H11 0.00125 -0.00062 -0.00070
H12 0.00110 0.00080 -0.00189
H13 0.00135 0.00056 0.00265
H14 0.00116 0.00174 0.00199
H15 0.00089 -0.00089 0.00141
H16 -0.00289 0.00036 0.00029
H17 -0.00032 0.00011 0.00045
H18 -0.00214 0.00036 -0.00042
H19 0.00470 0.00043 -0.00014
H20 0.00297 -0.00228 -0.00107
H21 0.00399 -0.00048 0.00023
H22 -0.02037 -0.00175 0.00629
H23 -0.00130 0.00179 0.00086
H24 -0.02150 -0.00053 -0.00761
H25 -0.01927 0.00186 -0.00608
H26 0.00049 0.00216 0.00131
H27 -0.02015 -0.00114 0.00749
Mg1 -0.00337 -0.00023 0.00025
Mg2 0.00165 -0.00088 0.01133
Mg3 0.00137 0.00021 -0.01022
Mg4 0.00137 -0.00177 0.00960
Mg5 -0.00351 0.00022 -0.00064
Mg6 0.00183 0.00204 -0.01105
Mg7 -0.02771 0.00013 0.00109
Mg8 -0.02864 -0.00803 -0.00063
Mg9 0.13306 0.00529 0.00055
K1 0.00031 -0.00264 0.00078
Rb1 -0.00125 0.00158 -0.00021
Rb2 0.00025 -0.00013 -0.00030
Rb3 0.00013 0.00316 -0.00035
Rb4 -0.00024 0.00129 0.00047
Au1 -0.00375 0.00005 0.00038
Au2 -0.00103 0.00074 0.00028
Au3 0.00073 -0.00010 -0.00187
Au4 -0.00379 -0.00063 -0.00011

Mg9 moved by -0.00060 0.01499 -0.00002
H1 -0.00029 0.00037 0.00037
H2 -0.00095 -0.00073 -0.00122
H3 0.00052 -0.00005 0.00023
H4 0.00004 0.00074 0.00195
H5 0.00160 0.01950 -0.00773
H6 -0.00052 0.00102 -0.00127
H7 0.00050 0.00009 0.00086
H8 0.00050 0.00038 -0.00030
H9 0.00014 -0.00020 -0.00009
H10 0.00018 0.00035 0.00015
H11 0.00053 -0.00446 -0.00652
H12 -0.00029 -0.00007 0.00023
H13 -0.00016 0.00029 0.00057
H14 -0.00033 -0.00342 -0.00416
H15 0.00017 0.00037 0.00034
H16 0.00016 0.00150 -0.00024
H17 -0.00017 -0.00084 -0.00114
H18 -0.00033 0.00018 0.00187
H19 -0.00008 0.00115 0.00004
H20 0.00123 -0.00126 -0.00117
H21 -0.00048 0.00049 -0.00001
H22 0.00122 0.00722 -0.00047
H23 -0.00180 0.02833 -0.00361
H24 -0.00056 0.00739 -0.00197
H25 -0.00406 0.00630 -0.00234
H26 -0.00076 0.00082 0.00037
H27 0.00163 0.00605 -0.00278
Mg1 -0.00055 0.00000 -0.00103
Mg2 0.00002 -0.00230 -0.00038
Mg3 0.00068 -0.00175 -0.00149
Mg4 0.00030 -0.00131 -0.00169
Mg5 -0.00006 0.00039 -0.00091
Mg6 -0.00077 -0.00204 -0.00255
Mg7 -0.00089 -0.00571 0.00118
Mg8 0.00506 -0.00562 0.00060
Mg9 0.00014 -0.07528 0.01410
K1 0.00029 0.00279 -0.00149
Rb1 -0.00068 0.00224 -0.00136
Rb2 0.00186 0.00032 0.00248
Rb3 -0.00114 0.00443 -0.00177
Rb4 -0.00178 0.00092 0.00231
Au1 0.00049 0.00470 0.00964
Au2 -0.00017 0.00220 0.00090
Au3 0.00014 0.00041 0.00042
Au4 -0.00060 0.00413 0.00907

Mg9 moved by 0.00060 -0.01499 0.00002
H1 0.00011 -0.00024 -0.00014
H2 0.00002 0.00000 -0.00041
H3 -0.00004 -0.00053 0.00005
H4 0.00020 -0.00025 -0.00159
H5 -0.00125 -0.02466 0.00354
H6 0.00004 -0.00152 0.00032
H7 -0.00045 0.00006 -0.00040
H8 0.00077 0.00190 0.00017
H9 0.00029 -0.00027 0.00034
H10 0.00025 0.00017 0.00017
H11 -0.00059 0.00309 0.00529
H12 0.00052 -0.00032 -0.00073
H13 0.00002 0.00029 -0.00006
H14 -0.00007 0.00620 0.00677
H15 -0.00030 -0.00002 -0.00057
H16 -0.00013 -0.00061 0.00070
H17 -0.00012 0.00000 -0.00038
H18 -0.00018 -0.00007 -0.00185
H19 0.00014 -0.00034 -0.00015
H20 0.00091 -0.00052 -0.00007
H21 -0.00011 -0.00129 -0.00001
H22 -0.00088 -0.00585 -0.00024
H23 0.00113 -0.02524 0.00562
H24 0.00061 -0.00700 0.00266
H25 0.00355 -0.00650 0.00264
H26 0.00060 -0.00011 0.00062
H27 -0.00210 -0.00596 0.00257
Mg1 0.00052 -0.00050 0.00079
Mg2 -0.00027 0.00201 0.00179
Mg3 -0.00039 0.00156 0.00197
Mg4 0.00010 0.00086 0.00087
Mg5 -0.00042 -0.00031 0.00057
Mg6 0.00072 0.00089 0.00147
Mg7 0.00160 0.00554 -0.00112
Mg8 -0.00620 0.00464 -0.00034
Mg9 0.00009 0.07449 -0.01422
K1 -0.00090 -0.00394 0.00212
Rb1 0.00099 -0.00203 0.00098
Rb2 -0.00149 0.00015 -0.00216
Rb3 0.00094 -0.00290 0.00224
Rb4 0.00151 0.00076 -0.00209
Au1 0.00014 -0.00416 -0.00736
Au2 -0.00091 -0.00227 -0.00038
Au3 0.00037 -0.00011 -0.00053
Au4 0.00067 -0.00510 -0.00948

Mg9 moved by -0.00681 -0.00436 0.01264
H1 0.00175 0.00174 -0.00309
H2 0.00015 -0.00043 -0.00064
H3 0.00157 -0.00034 -0.00189
H4 -0.00088 0.00188 -0.00334
H5 -0.00051 -0.01021 0.00232
H6 -0.00152 -0.00141 -0.00344
H7 -0.00073 0.00073 -0.00107
H8 0.00105 0.00138 -0.00031
H9 -0.00018 -0.00006 -0.00014
H10 0.00205 0.00010 -0.00211
H11 0.00010 0.00182 0.00221
H12 0.00187 0.00142 -0.00308
H13 -0.00052 0.00072 -0.00030
H14 0.00061 0.00463 0.00403
H15 -0.00080 0.00076 -0.00124
H16 -0.00135 -0.00014 -0.00287
H17 -0.00020 0.00016 0.00008
H18 -0.00108 0.00229 -0.00356
H19 0.00317 0.00046 0.00047
H20 0.00203 -0.00191 -0.00017
H21 0.00058 -0.00070 0.00056
H22 -0.01734 -0.00331 0.01835
H23 -0.00046 -0.00737 0.00535
H24 -0.00198 -0.00367 0.01303
H25 -0.00058 -0.00258 0.01183
H26 0.00029 0.00136 0.00220
H27 -0.01816 -0.00416 0.01881
Mg1 -0.00133 -0.00151 0.00301
Mg2 -0.00382 -0.00154 0.01433
Mg3 0.00459 -0.00111 0.00356
Mg4 -0.00253 -0.00316 0.01174
Mg5 -0.00199 -0.00160 0.00262
Mg6 0.00546 -0.00186 0.00367
Mg7 -0.01295 0.00297 -0.00977
Mg8 -0.01443 -0.00191 -0.01003
Mg9 0.06142 0.03591 -0.06755
K1 -0.00048 -0.00384 0.00112
Rb1 -0.00003 -0.00016 -0.00018
Rb2 0.00012 0.00112 -0.00006
Rb3 0.00096 -0.00066 0.00091
Rb4 -0.00010 0.00213 0.00032
Au1 -0.00192 -0.00380 -0.00204
Au2 -0.00126 -0.00022 0.00147
Au3 0.00047 -0.00049 -0.00119
Au4 -0.00108 -0.00343 -0.00389

Mg9 moved by 0.00681 0.00436 -0.01264
H1 -0.00194 -0.00161 0.00332
H2 -0.00108 -0.00030 -0.00099
H3 -0.00109 -0.00025 0.00218
H4 0.00111 -0.00136 0.00363
H5 0.00114 0.00708 -0.00669
H6 0.00102 0.00086 0.00243
H7 0.00079 -0.00059 0.00155
H8 0.00022 0.00091 0.00018
H9 0.00060 -0.00042 0.00039
H10 -0.00163 0.00043 0.00243
H11 -0.00017 -0.00313 -0.00348
H12 -0.00163 -0.00182 0.00256
H13 0.00039 -0.00013 0.00080
H14 -0.00100 -0.00189 -0.00139
H15 0.00067 -0.00041 0.00100
H16 0.00139 0.00106 0.00341
H17 -0.00008 -0.00100 -0.00160
H18 0.00057 -0.00223 0.00362
H19 -0.00310 0.00035 -0.00057
H20 0.00013 0.00013 -0.00108
H21 -0.00116 -0.00010 -0.00058
H22 0.01563 0.00445 -0.01759
H23 -0.00008 0.00800 -0.00328
H24 0.00192 0.00407 -0.01230
H25 0.00012 0.00237 -0.01162
H26 -0.00045 -0.00067 -0.00121
H27 0.01989 0.00463 -0.02069
Mg1 0.00130 0.00104 -0.00328
Mg2 0.00340 0.00126 -0.01274
Mg3 -0.00419 0.00094 -0.00302
Mg4 0.00308 0.00273 -0.01267
Mg5 0.00151 0.00166 -0.00291
Mg6 -0.00563 0.00074 -0.00485
Mg7 0.01386 -0.00318 0.00987
Mg8 0.01312 0.00084 0.01024
Mg9 -0.06174 -0.03620 0.06786
K1 -0.00014 0.00271 -0.00045
Rb1 0.00037 0.00036 -0.00018
Rb2 0.00025 -0.00065 0.00039
Rb3 -0.00118 0.00221 -0.00049
Rb4 -0.00017 -0.00046 -0.00010
Au1 0.00256 0.00458 0.00425
Au2 0.00019 0.00017 -0.00095
Au3 0.00005 0.00080 0.00109
Au4 0.00118 0.00204 0.00353

K1 moved by 0.01500 -0.00001 0.00000
H1 0.00056 0.00009 0.00012
H2 -0.00054 -0.00044 -0.00081
H3 0.00222 -0.00030 0.00013
H4 -0.00022 0.00031 0.00062
H5 0.00024 -0.00034 -0.00123
H6 -0.00070 -0.00062 0.00084
H7 -0.00026 0.00006 -0.00015
H8 0.00652 0.00434 -0.00132
H9 -0.00040 0.00015 -0.00128
H10 0.00039 0.00087 0.00042
H11 -0.00019 -0.00018 0.00023
H12 0.00273 -0.00173 -0.00180
H13 -0.00033 0.00029 0.00030
H14 0.00370 -0.00118 0.00268
H15 -0.00108 0.00017 -0.00012
H16 0.00019 0.00002 -0.00010
H17 -0.00038 -0.00082 -0.00162
H18 0.00235 0.00181 0.00152
H19 -0.00016 0.00035 -0.00050
H20 0.00118 -0.00152 -0.00097
H21 -0.00098 -0.00013 -0.00008
H22 -0.00034 0.00061 0.00007
H23 0.00192 0.00269 -0.00045
H24 -0.00071 0.00008 0.00030
H25 0.00037 0.00001 0.00022
H26 0.00198 -0.00243 0.00276
H27 0.00157 0.00007 -0.00017
Mg1 -0.00009 0.00020 0.00355
Mg2 0.00000 -0.00062 -0.00290
Mg3 0.00066 -0.00012 0.00028
Mg4 -0.00285 -0.00040 -0.00043
Mg5 0.00106 -0.00087 -0.00104
Mg6 0.00127 0.00032 0.00015
Mg7 -0.00023 -0.00114 0.00039
Mg8 0.00106 -0.00052 0.00027
Mg9 -0.00075 0.00042 -0.00030
K1 -0.03051 -0.00006 -0.00085
Rb1 0.00572 0.00010 0.00014
Rb2 0.00078 0.00038 0.00020
Rb3 -0.00145 0.00081 0.00024
Rb4 -0.00110 0.00082 0.00016
Au1 0.00263 -0.00276 -0.00035
Au2 0.00009 0.00198 0.00114
Au3 0.00222 -0.00029 0.00355
Au4 0.00185 -0.00046 -0.00383

K1 moved by -0.01500 0.00001 0.00000
H1 -0.00073 0.00004 0.00009
H2 -0.00038 -0.00028 -0.00082
H3 -0.00174 -0.00029 0.00013
H4 0.00048 0.00018 -0.00025
H5 0.00036 -0.00266 -0.00303
H6 0.00021 0.00010 -0.00178
H7 0.00029 0.00010 0.00060
H8 -0.00502 -0.00179 0.00118
H9 0.00083 -0.00062 0.00154
H10 0.00003 -0.00035 -0.00009
H11 0.00013 -0.00114 -0.00154
H12 -0.00244 0.00123 0.00122
H13 0.00020 0.00030 0.00022
H14 -0.00427 0.00410 -0.00005
H15 0.00096 0.00019 -0.00010
H16 -0.00016 0.00088 0.00058
H17 0.00009 -0.00001 0.00009
H18 -0.00291 -0.00182 -0.00161
H19 0.00023 0.00046 0.00039
H20 0.00099 -0.00026 -0.00028
H21 0.00041 -0.00065 0.00006
H22 0.00048 0.00071 -0.00065
H23 -0.00245 -0.00209 0.00251
H24 0.00055 0.00034 0.00025
H25 -0.00076 -0.00027 0.00015
H26 -0.00212 0.00306 -0.00168
H27 -0.00188 0.00006 -0.00015
Mg1 0.00008 -0.00070 -0.00379
Mg2 -0.00028 0.00032 0.00434
Mg3 -0.00036 -0.00008 0.00023
Mg4 0.00324 0.00001 -0.00041
Mg5 -0.00156 0.00094 0.00068
Mg6 -0.00130 -0.00145 -0.00129
Mg7 0.00106 0.00095 -0.00032
Mg8 -0.00226 -0.00056 -0.00001
Mg9 0.00052 -0.00072 0.00039
K1 0.02989 -0.00122 0.00140
Rb1 -0.00538 0.00011 -0.00047
Rb2 -0.00040 0.00010 0.00012
Rb3 0.00122 0.00074 0.00019
Rb4 0.00083 0.00084 0.00008
Au1 -0.00206 0.00364 0.00250
Au2 -0.00116 -0.00202 -0.00063
Au3 -0.00167 0.00055 -0.00359
Au4 -0.00179 -0.00094 0.00359

K1 moved by -0.00060 0.01499 -0.00002
H1 -0.00010 0.00033 -0.00060
H2 -0.00025 -0.00007 -0.00068
H3 0.00016 0.00136 -0.00018
H4 0.00064 0.00016 -0.00049
H5 0.00034 -0.00286 -0.00254
H6 -0.00027 0.00021 -0.00054
H7 -0.00049 0.00000 -0.00042
H8 0.00513 0.00426 -0.00116
H9 0.00030 0.00030 0.00016
H10 0.00039 -0.00085 -0.00003
H11 -0.00010 0.00008 0.00023
H12 -0.00058 0.00281 0.00115
H13 -0.00004 -0.00008 0.00016
H14 -0.00311 0.00371 0.00040
H15 -0.00009 0.00012 -0.00025
H16 -0.00015 -0.00062 0.00005
H17 0.00005 0.00038 0.00027
H18 0.00054 0.00323 0.00150
H19 0.00011 -0.00003 -0.00023
H20 0.00143 -0.00172 -0.00055
H21 0.00019 -0.00144 0.00030
H22 0.00012 0.00023 -0.00047
H23 0.00136 0.00297 -0.00002
H24 -0.00039 -0.00070 0.00050
H25 -0.00019 -0.00069 0.00059
H26 -0.00244 0.00410 -0.00191
H27 -0.00019 -0.00377 0.00109
Mg1 0.00048 -0.00140 0.00192
Mg2 -0.00051 -0.00115 0.00290
Mg3 0.00007 -0.00063 0.00022
Mg4 0.00022 0.00757 0.00520
Mg5 -0.00137 0.00162 0.00003
Mg6 0.00106 0.00098 -0.00026
Mg7 -0.00156 0.00297 -0.00125
Mg8 -0.00057 0.00122 0.00046
Mg9 0.00195 0.00326 -0.00151
K1 0.00147 -0.03297 0.00070
Rb1 -0.00015 -0.00121 -0.00033
Rb2 0.00017 0.00026 -0.00067
Rb3 -0.00011 0.00188 0.00338
Rb4 -0.00024 0.00399 -0.00346
Au1 -0.00246 0.00407 0.00189
Au2 -0.00082 -0.00020 0.00001
Au3 -0.00077 -0.00034 -0.00306
Au4 0.00077 -0.00132 -0.00250

K1 moved by 0.00060 -0.01499 0.00002
H1 -0.00006 -0.00020 0.00082
H2 -0.00068 -0.00065 -0.00094
H3 0.00033 -0.00195 0.00045
H4 -0.00039 0.00033 0.00086
H5 0.00027 -0.00013 -0.00173
H6 -0.00021 -0.00074 -0.00042
H7 0.00054 0.00014 0.00087
H8 -0.00370 -0.00187 0.00102
H9 0.00012 -0.00078 0.00008
H10 0.00002 0.00136 0.00037
H11 0.00003 -0.00140 -0.00153
H12 0.00091 -0.00335 -0.00176
H13 -0.00009 0.00066 0.00035
H14 0.00260 -0.00090 0.00225
H15 -0.00003 0.00022 0.00003
H16 0.00019 0.00151 0.00042
H17 -0.00034 -0.00122 -0.00180
H18 -0.00115 -0.00326 -0.00161
H19 -0.00004 0.00084 0.00013
H20 0.00072 -0.00007 -0.00070
H21 -0.00078 0.00065 -0.00032
H22 0.00002 0.00109 -0.00011
H23 -0.00190 -0.00235 0.00206
H24 0.00024 0.00111 0.00005
H25 -0.00020 0.00043 -0.00024
H26 0.00238 -0.00349 0.00302
H27 -0.00010 0.00395 -0.00143
Mg1 -0.00051 0.00093 -0.00213
Mg2 0.00026 0.00088 -0.00144
Mg3 0.00023 0.00045 0.00031
Mg4 0.00018 -0.00813 -0.00621
Mg5 0.00089 -0.00152 -0.00039
Mg6 -0.00110 -0.00209 -0.00087
Mg7 0.00243 -0.00316 0.00135
Mg8 -0.00062 -0.00229 -0.00019
Mg9 -0.00222 -0.00359 0.00164
K1 -0.00207 0.03198 0.00017
Rb1 0.00047 0.00142 -0.00004
Rb2 0.00020 0.00020 0.00099
Rb3 -0.00012 -0.00033 -0.00291
Rb4 -0.00003 -0.00229 0.00363
Au1 0.00295 -0.00314 0.00027
Au2 -0.00023 0.00016 0.00050
Au3 0.00131 0.00064 0.00296
Au4 -0.00067 -0.00004 0.00219

K1 moved by -0.00681 -0.00436 0.01264
H1 -0.00042 -0.00061 -0.00012
H2 -0.00040 -0.00020 -0.00092
H3 -0.00058 -0.00061 -0.00107
H4 0.00064 0.00006 -0.00029
H5 0.00049 -0.00134 -0.00212
H6 0.00077 0.00019 -0.00206
H7 -0.00017 -0.00012 0.00013
H8 -0.00353 -0.00127 0.00172
H9 -0.00049 -0.00010 -0.00032
H10 0.00033 -0.00034 0.00026
H11 0.00040 -0.00117 -0.00203
H12 -0.00124 0.00038 0.00234
H13 0.00010 0.00013 0.00014
H14 -0.00040 0.00148 0.00154
H15 0.00040 0.00006 -0.00003
H16 -0.00030 0.00020 0.00055
H17 -0.00041 -0.00061 -0.00148
H18 -0.00120 -0.00066 0.00138
H19 -0.00042 0.00072 -0.00049
H20 0.00090 -0.00039 -0.00029
H21 -0.00015 -0.00017 0.00032
H22 0.00064 0.00102 -0.00102
H23 -0.00333 -0.00318 0.00377
H24 0.00041 0.00051 0.00040
H25 -0.00041 0.00014 -0.00017
H26 0.00176 -0.00198 0.00287
H27 -0.00095 0.00141 0.00060
Mg1 0.00287 0.00181 0.00200
Mg2 -0.00286 0.00216 0.00590
Mg3 -0.00014 0.00001 0.00077
Mg4 0.00175 0.00204 -0.00177
Mg5 -0.00161 0.00107 0.00000
Mg6 -0.00003 -0.00037 -0.00108
Mg7 0.00179 -0.00173 0.00013
Mg8 -0.00138 -0.00086 0.00036
Mg9 -0.00082 -0.00297 0.00071
K1 0.01229 0.00892 -0.02752
Rb1 -0.00209 0.00040 -0.00114
Rb2 -0.00025 -0.00010 0.00087
Rb3 0.00043 0.00289 0.00140
Rb4 0.00045 -0.00288 0.00293
Au1 -0.00058 0.00074 0.00135
Au2 -0.00085 -0.00163 -0.00005
Au3 0.00220 -0.00106 0.00453
Au4 -0.00363 -0.00198 0.00701

K1 moved by 0.00681 0.00436 -0.01264
H1 0.00025 0.00074 0.00034
H2 -0.00052 -0.00053 -0.00071
H3 0.00109 0.00002 0.00118
H4 -0.00039 0.00044 0.00066
H5 0.00010 -0.00164 -0.00214
H6 -0.00128 -0.00070 0.00112
H7 0.00021 0.00026 0.00033
H8 0.00494 0.00368 -0.00181
H9 0.00091 -0.00038 0.00056
H10 0.00009 0.00086 0.00007
H11 -0.00045 -0.00014 0.00071
H12 0.00153 -0.00086 -0.00290
H13 -0.00023 0.00046 0.00037
H14 0.00003 0.00124 0.00113
H15 -0.00052 0.00029 -0.00020
H16 0.00033 0.00070 -0.00008
H17 0.00013 -0.00022 -0.00004
H18 0.00071 0.00078 -0.00136
H19 0.00050 0.00010 0.00039
H20 0.00126 -0.00139 -0.00096
H21 -0.00043 -0.00063 -0.00034
H22 -0.00050 0.00031 0.00045
H23 0.00267 0.00365 -0.00161
H24 -0.00057 -0.00009 0.00015
H25 0.00001 -0.00040 0.00054
H26 -0.00185 0.00263 -0.00184
H27 0.00064 -0.00127 -0.00091
Mg1 -0.00292 -0.00231 -0.00223
Mg2 0.00262 -0.00251 -0.00454
Mg3 0.00045 -0.00021 -0.00024
Mg4 -0.00136 -0.00244 0.00093
Mg5 0.00113 -0.00098 -0.00035
Mg6 -0.00002 -0.00075 -0.00005
Mg7 -0.00095 0.00154 -0.00007
Mg8 0.00018 -0.00023 -0.00011
Mg9 0.00057 0.00263 -0.00062
K1 -0.01289 -0.00975 0.02776
Rb1 0.00239 -0.00019 0.00078
Rb2 0.00064 0.00057 -0.00053
Rb3 -0.00064 -0.00131 -0.00097
Rb4 -0.00075 0.00460 -0.00272
Au1 0.00124 0.00004 0.00078
Au2 -0.00023 0.00159 0.00056
Au3 -0.00158 0.00131 -0.00454
Au4 0.00348 0.00049 -0.00698

Rb1 moved by 0.01500 -0.00001 0.00000
H1 -0.00035 0.00007 0.00005
H2 0.00009 0.00021 -0.00058
H3 0.00015 -0.00023 0.00010
H4 0.00034 0.00028 -0.00001
H5 0.00022 -0.00212 -0.00267
H6 -0.00029 0.00012 -0.00160
H7 0.00006 0.00000 0.00046
H8 0.00282 0.00089 0.00114
H9 0.00012 -0.00067 0.00140
H10 0.00003 -0.00004 -0.00022
H11 -0.00008 -0.00097 -0.00116
H12 -0.00088 -0.00102 -0.00147
H13 0.00019 0.00037 0.00023
H14 0.00039 0.00131 0.00074
H15 0.00116 -0.00007 -0.00046
H16 -0.00013 0.00051 0.00072
H17 -0.00006 -0.00013 -0.00029
H18 -0.00125 0.00056 0.00091
H19 0.00030 0.00020 0.00057
H20 0.00123 -0.00069 -0.00053
H21 0.00078 -0.00105 -0.00019
H22 0.00047 0.00096 -0.00076
H23 0.00010 0.00003 0.00042
H24 0.00045 0.00128 0.00041
H25 -0.00095 -0.00029 0.00018
H26 0.00005 0.00059 0.00123
H27 -0.00115 -0.00003 -0.00016
Mg1 0.00005 0.00001 -0.00150
Mg2 -0.00025 -0.00047 0.00232
Mg3 0.00017 -0.00002 -0.00002
Mg4 0.00169 0.00002 -0.00047
Mg5 -0.00112 0.00123 0.00173
Mg6 -0.00042 -0.00170 -0.00233
Mg7 0.00189 0.00151 -0.00012
Mg8 -0.00317 -0.00109 -0.00001
Mg9 0.00130 -0.00094 0.00030
K1 0.00523 -0.00067 0.00062
Rb1 -0.02211 0.00175 -0.00018
Rb2 -0.00055 0.00027 0.00005
Rb3 0.00120 0.00068 0.00023
Rb4 -0.00028 0.00081 0.00007
Au1 0.00132 0.00221 0.00169
Au2 -0.00035 -0.00314 -0.00034
Au3 0.00575 0.00109 -0.00573
Au4 0.00584 -0.00161 0.00523

Rb1 moved by -0.01500 0.00001 0.00000
H1 0.00018 0.00007 0.00017
H2 -0.00103 -0.00095 -0.00106
H3 0.00033 -0.00036 0.00018
H4 -0.00010 0.00021 0.00038
H5 0.00037 -0.00087 -0.00160
H6 -0.00020 -0.00064 0.00063
H7 -0.00001 0.00015 0.00000
H8 -0.00165 0.00150 -0.00132
H9 0.00032 0.00019 -0.00116
H10 0.00038 0.00057 0.00055
H11 0.00002 -0.00035 -0.00014
H12 0.00110 0.00063 0.00099
H13 -0.00032 0.00021 0.00028
H14 -0.00074 0.00146 0.00190
H15 -0.00129 0.00042 0.00025
H16 0.00016 0.00040 -0.00024
H17 -0.00023 -0.00071 -0.00124
H18 0.00074 -0.00045 -0.00090
H19 -0.00023 0.00062 -0.00067
H20 0.00093 -0.00109 -0.00071
H21 -0.00138 0.00024 0.00017
H22 -0.00032 0.00037 0.00018
H23 -0.00054 0.00060 0.00156
H24 -0.00059 -0.00086 0.00015
H25 0.00056 0.00003 0.00018
H26 -0.00025 0.00006 -0.00024
H27 0.00084 0.00017 -0.00017
Mg1 -0.00008 -0.00050 0.00126
Mg2 0.00000 0.00018 -0.00088
Mg3 0.00013 -0.00017 0.00057
Mg4 -0.00129 -0.00047 -0.00039
Mg5 0.00067 -0.00114 -0.00207
Mg6 0.00034 0.00058 0.00121
Mg7 -0.00105 -0.00171 0.00018
Mg8 0.00196 0.00003 0.00026
Mg9 -0.00153 0.00062 -0.00021
K1 -0.00588 -0.00049 0.00002
Rb1 0.02249 -0.00158 -0.00060
Rb2 0.00092 0.00017 0.00029
Rb3 -0.00143 0.00089 0.00021
Rb4 0.00002 0.00086 0.00015
Au1 -0.00061 -0.00136 0.00045
Au2 -0.00075 0.00314 0.00086
Au3 -0.00546 -0.00084 0.00588
Au4 -0.00550 0.00019 -0.00531

Rb1 moved by -0.00060 0.01499 -0.00002
H1 -0.00009 -0.00030 -0.00011
H2 -0.00051 -0.00027 -0.00089
H3 0.00022 -0.00019 0.00044
H4 -0.00008 0.00022 -0.00031
H5 0.00027 -0.00263 -0.00235
H6 -0.00018 0.00027 -0.00038
H7 0.00023 0.00006 -0.00021
H8 -0.00084 0.00225 -0.00181
H9 0.00015 0.00041 0.00009
H10 -0.00003 -0.00036 -0.00002
H11 -0.00025 -0.00015 -0.00025
H12 -0.00067 -0.00032 -0.00092
H13 -0.00004 -0.00050 -0.00007
H14 -0.00007 0.00186 0.00088
H15 -0.00020 0.00261 0.00167
H16 0.00023 -0.00016 0.00009
H17 0.00017 0.00007 -0.00043
H18 0.00039 -0.00012 -0.00051
H19 -0.00064 -0.00100 0.00045
H20 0.00119 -0.00060 -0.00009
H21 -0.00152 -0.00289 0.00006
H22 0.00058 -0.00024 0.00005
H23 -0.00039 0.00090 0.00146
H24 0.00111 -0.00229 0.00027
H25 -0.00028 -0.00045 0.00001
H26 -0.00014 0.00109 0.00114
H27 -0.00009 -0.00040 -0.00009
Mg1 0.00016 -0.00053 -0.00043
Mg2 -0.00032 -0.00043 0.00067
Mg3 0.00016 -0.00087 0.00155
Mg4 0.00031 0.00074 -0.00034
Mg5 0.00086 0.00280 0.00273
Mg6 -0.00116 0.00162 0.00182
Mg7 0.00192 0.00246 -0.00025
Mg8 -0.00029 0.00645 -0.00023
Mg9 -0.00162 0.00196 -0.00034
K1 -0.00054 -0.00189 0.00022
Rb1 0.00276 -0.01439 0.00162
Rb2 0.00023 0.00174 -0.00316
Rb3 -0.00025 0.00079 0.00103
Rb4 -0.00007 0.00049 -0.00032
Au1 0.00186 0.00235 0.00118
Au2 -0.00251 0.00130 -0.00023
Au3 0.00135 -0.00036 -0.00174
Au4 -0.00137 -0.00105 -0.00195

Rb1 moved by 0.00060 -0.01499 0.00002
H1 -0.00008 0.00043 0.00031
H2 -0.00044 -0.00039 -0.00076
H3 0.00026 -0.00040 -0.00018
H4 0.00033 0.00027 0.00068
H5 0.00031 -0.00036 -0.00191
H6 -0.00031 -0.00080 -0.00058
H7 -0.00018 0.00009 0.00066
H8 0.00204 0.00011 0.00164
H9 0.00028 -0.00089 0.00015
H10 0.00045 0.00088 0.00037
H11 0.00018 -0.00117 -0.00105
H12 0.00089 -0.00009 0.00043
H13 -0.00008 0.00108 0.00059
H14 -0.00031 0.00090 0.00177
H15 0.00008 -0.00234 -0.00200
H16 -0.00021 0.00107 0.00039
H17 -0.00045 -0.00091 -0.00110
H18 -0.00090 0.00021 0.00050
H19 0.00073 0.00183 -0.00057
H20 0.00096 -0.00118 -0.00114
H21 0.00093 0.00202 -0.00010
H22 -0.00046 0.00158 -0.00063
H23 -0.00008 -0.00024 0.00051
H24 -0.00129 0.00272 0.00029
H25 -0.00011 0.00019 0.00034
H26 -0.00001 -0.00041 -0.00015
H27 -0.00021 0.00054 -0.00023
Mg1 -0.00020 0.00005 0.00022
Mg2 0.00008 0.00015 0.00079
Mg3 0.00014 0.00070 -0.00101
Mg4 0.00008 -0.00117 -0.00052
Mg5 -0.00135 -0.00273 -0.00312
Mg6 0.00111 -0.00274 -0.00299
Mg7 -0.00112 -0.00264 0.00032
Mg8 -0.00092 -0.00759 0.00050
Mg9 0.00142 -0.00226 0.00044
K1 -0.00009 0.00072 0.00045
Rb1 -0.00233 0.01443 -0.00163
Rb2 0.00015 -0.00127 0.00344
Rb3 0.00002 0.00075 -0.00058
Rb4 -0.00020 0.00118 0.00053
Au1 -0.00112 -0.00149 0.00095
Au2 0.00135 -0.00121 0.00072
Au3 -0.00080 0.00069 0.00162
Au4 0.00147 -0.00029 0.00163

Rb1 moved by -0.00681 -0.00436 0.01264
H1 -0.00003 0.00012 -0.00035
H2 -0.00065 -0.00060 -0.00052
H3 0.00023 0.00012 -0.00047
H4 -0.00016 0.00006 -0.00008
H5 0.00026 -0.00058 -0.00141
H6 -0.00089 -0.00039 -0.00170
H7 0.00027 -0.00003 -0.00028
H8 0.00077 0.00089 0.00109
H9 0.00103 0.00002 -0.00197
H10 0.00017 0.00006 0.00020
H11 -0.00026 -0.00054 -0.00070
H12 -0.00025 -0.00049 -0.00006
H13 -0.00021 0.00002 0.00028
H14 -0.00066 0.00141 0.00238
H15 -0.00071 0.00171 0.00308
H16 0.00021 0.00017 -0.00014
H17 0.00009 -0.00054 -0.00123
H18 0.00076 -0.00059 -0.00066
H19 0.00039 0.00159 -0.00059
H20 0.00101 -0.00098 -0.00085
H21 -0.00082 0.00008 0.00126
H22 -0.00053 0.00122 -0.00024
H23 -0.00007 0.00044 0.00140
H24 -0.00036 0.00004 0.00080
H25 0.00024 0.00021 -0.00004
H26 -0.00051 0.00016 0.00035
H27 0.00029 0.00032 0.00010
Mg1 -0.00085 -0.00062 0.00156
Mg2 0.00085 -0.00017 0.00107
Mg3 -0.00008 0.00069 0.00299
Mg4 -0.00035 0.00041 -0.00030
Mg5 0.00095 0.00143 -0.00081
Mg6 -0.00069 0.00141 0.00037
Mg7 -0.00063 -0.00244 -0.00037
Mg8 0.00047 -0.00288 -0.00053
Mg9 -0.00031 -0.00139 -0.00029
K1 -0.00257 -0.00027 -0.00064
Rb1 0.01015 0.00491 -0.01704
Rb2 0.00047 -0.00299 0.00378
Rb3 -0.00078 0.00152 0.00007
Rb4 -0.00004 0.00087 0.00239
Au1 -0.00044 -0.00161 0.00035
Au2 -0.00021 -0.00006 0.00083
Au3 -0.00663 -0.00148 0.00642
Au4 0.00106 -0.00123 0.00049

Rb1 moved by 0.00681 0.00436 -0.01264
H1 -0.00015 0.00001 0.00056
H2 -0.00028 -0.00013 -0.00111
H3 0.00025 -0.00070 0.00074
H4 0.00041 0.00044 0.00044
H5 0.00033 -0.00242 -0.00285
H6 0.00042 -0.00013 0.00075
H7 -0.00022 0.00018 0.00073
H8 0.00050 0.00140 -0.00121
H9 -0.00061 -0.00049 0.00225
H10 0.00025 0.00046 0.00014
H11 0.00019 -0.00078 -0.00059
H12 0.00047 0.00009 -0.00044
H13 0.00008 0.00055 0.00023
H14 0.00033 0.00139 0.00025
H15 0.00059 -0.00146 -0.00342
H16 -0.00018 0.00073 0.00061
H17 -0.00038 -0.00030 -0.00028
H18 -0.00128 0.00070 0.00065
H19 -0.00031 -0.00075 0.00049
H20 0.00115 -0.00081 -0.00039
H21 0.00023 -0.00088 -0.00127
H22 0.00066 0.00011 -0.00033
H23 -0.00042 0.00024 0.00058
H24 0.00021 0.00036 -0.00025
H25 -0.00063 -0.00047 0.00041
H26 0.00032 0.00050 0.00064
H27 -0.00060 -0.00017 -0.00043
Mg1 0.00082 0.00011 -0.00179
Mg2 -0.00110 -0.00013 0.00038
Mg3 0.00036 -0.00092 -0.00249
Mg4 0.00076 -0.00085 -0.00056
Mg5 -0.00141 -0.00133 0.00047
Mg6 0.00062 -0.00254 -0.00148
Mg7 0.00145 0.00223 0.00041
Mg8 -0.00166 0.00180 0.00077
Mg9 0.00007 0.00109 0.00037
K1 0.00195 -0.00089 0.00130
Rb1 -0.00948 -0.00464 0.01658
Rb2 -0.00012 0.00350 -0.00349
Rb3 0.00054 0.00004 0.00037
Rb4 -0.00022 0.00082 -0.00215
Au1 0.00115 0.00245 0.00180
Au2 -0.00088 0.00000 -0.00030
Au3 0.00677 0.00171 -0.00626
Au4 -0.00098 -0.00013 -0.00084

Rb2 moved by 0.01500 -0.00001 0.00000
H1 -0.00036 -0.00003 0.00019
H2 0.00002 0.00027 -0.00077
H3 -0.00072 -0.00047 0.00014
H4 0.00031 -0.00005 0.00011
H5 -0.00002 -0.00229 -0.00302
H6 0.00192 0.00167 0.00002
H7 0.00018 0.00050 0.00028
H8 0.00312 0.00330 -0.00130
H9 0.00185 -0.00114 0.00017
H10 -0.00097 0.00119 0.00042
H11 0.00301 -0.00163 0.00238
H12 -0.00012 -0.00018 -0.00016
H13 0.00128 -0.00025 0.00020
H14 0.00423 -0.00055 0.00399
H15 0.00044 0.00038 -0.00016
H16 -0.00124 -0.00105 -0.00004
H17 0.00320 0.00059 -0.00392
H18 -0.00046 -0.00022 -0.00008
H19 -0.00024 0.00102 0.00052
H20 0.00126 -0.00097 -0.00015
H21 -0.00024 -0.00001 0.00012
H22 0.00008 0.00029 -0.00067
H23 -0.00033 -0.00023 0.00021
H24 0.00018 -0.00009 0.00000
H25 0.00005 -0.00016 0.00014
H26 -0.00024 0.00098 0.00134
H27 -0.00043 0.00008 -0.00017
Mg1 0.00115 -0.00083 -0.00071
Mg2 0.00057 0.00068 0.00126
Mg3 -0.00205 -0.00056 0.00019
Mg4 0.00207 0.00003 -0.00046
Mg5 -0.00084 -0.00138 -0.00043
Mg6 -0.00111 0.00104 -0.00016
Mg7 0.00097 -0.00166 -0.00038
Mg8 -0.00146 -0.00115 0.00012
Mg9 -0.00018 0.00152 0.00052
K1 0.00027 -0.00057 0.00014
Rb1 -0.00058 0.00012 -0.00023
Rb2 -0.02976 0.00204 0.00031
Rb3 -0.00063 0.00087 0.00021
Rb4 0.00587 0.00078 0.00015
Au1 0.00458 0.00108 0.00614
Au2 0.00165 -0.00238 -0.00548
Au3 0.00213 -0.00038 -0.00429
Au4 0.00159 -0.00020 0.00333

Rb2 moved by -0.01500 0.00001 0.00000
H1 0.00019 0.00017 0.00003
H2 -0.00095 -0.00101 -0.00087
H3 0.00121 -0.00011 0.00014
H4 -0.00006 0.00054 0.00026
H5 0.00060 -0.00069 -0.00126
H6 -0.00243 -0.00226 -0.00101
H7 -0.00013 -0.00035 0.00018
H8 -0.00197 -0.00107 0.00131
H9 -0.00138 0.00060 0.00005
H10 0.00138 -0.00068 -0.00008
H11 -0.00316 0.00033 -0.00383
H12 0.00034 -0.00022 -0.00033
H13 -0.00140 0.00080 0.00031
H14 -0.00445 0.00322 -0.00117
H15 -0.00055 -0.00003 -0.00007
H16 0.00128 0.00193 0.00051
H17 -0.00340 -0.00140 0.00224
H18 -0.00004 0.00032 0.00007
H19 0.00031 -0.00020 -0.00062
H20 0.00090 -0.00081 -0.00111
H21 -0.00034 -0.00078 -0.00013
H22 0.00006 0.00103 0.00010
H23 -0.00014 0.00089 0.00177
H24 -0.00033 0.00051 0.00056
H25 -0.00044 -0.00010 0.00022
H26 0.00007 -0.00030 -0.00034
H27 0.00013 0.00005 -0.00016
Mg1 -0.00120 0.00033 0.00047
Mg2 -0.00080 -0.00098 0.00017
Mg3 0.00235 0.00041 0.00036
Mg4 -0.00168 -0.00045 -0.00039
Mg5 0.00039 0.00147 0.00009
Mg6 0.00103 -0.00216 -0.00096
Mg7 -0.00013 0.00147 0.00044
Mg8 0.00026 0.00007 0.00011
Mg9 -0.00006 -0.00183 -0.00043
K1 -0.00091 -0.00060 0.00054
Rb1 0.00090 0.00010 -0.00015
Rb2 0.02993 -0.00137 -0.00003
Rb3 0.00041 0.00066 0.00025
Rb4 -0.00614 0.00091 0.00006
Au1 -0.00379 -0.00032 -0.00382
Au2 -0.00277 0.00235 0.00614
Au3 -0.00156 0.00070 0.00410
Au4 -0.00153 -0.00114 -0.00370

Rb2 moved by -0.00060 0.01499 -0.00002
H1 -0.00012 -0.00062 0.00022
H2 -0.00044 0.00009 -0.00035
H3 0.00015 -0.00066 0.00005
H4 0.00018 -0.00123 0.00031
H5 0.00029 -0.00106 -0.00171
H6 -0.00023 0.00316 0.00011
H7 0.00006 -0.00155 0.00035
H8 0.00143 0.00265 -0.00017
H9 0.00095 0.00133 -0.00011
H10 0.00141 -0.00092 -0.00006
H11 -0.00151 0.00030 -0.00198
H12 -0.00015 -0.00127 -0.00015
H13 -0.00043 0.00840 0.00042
H14 -0.00202 0.00244 0.00044
H15 0.00010 -0.00301 0.00002
H16 -0.00176 -0.00095 -0.00007
H17 0.00105 0.00033 -0.00177
H18 -0.00009 -0.00105 0.00012
H19 0.00030 0.00006 -0.00076
H20 0.00109 -0.00079 -0.00055
H21 -0.00017 -0.00081 -0.00046
H22 -0.00025 0.00038 -0.00105
H23 -0.00038 0.00063 0.00134
H24 -0.00042 -0.00049 -0.00068
H25 -0.00010 -0.00056 -0.00044
H26 0.00003 0.00056 0.00079
H27 -0.00023 -0.00021 -0.00072
Mg1 -0.00101 0.00155 0.00015
Mg2 0.00080 0.00167 0.00112
Mg3 -0.00003 0.00825 0.00377
Mg4 0.00045 0.00163 -0.00024
Mg5 -0.00062 0.00449 0.00030
Mg6 0.00027 0.00506 -0.00015
Mg7 0.00033 0.00040 0.00102
Mg8 -0.00081 0.00041 0.00214
Mg9 0.00025 -0.00013 0.00131
K1 -0.00020 -0.00055 0.00003
Rb1 0.00024 0.00162 -0.00346
Rb2 0.00310 -0.02791 0.00108
Rb3 -0.00013 0.00253 -0.00254
Rb4 -0.00050 -0.00068 -0.00023
Au1 0.00074 -0.00028 0.00074
Au2 -0.00178 -0.00096 0.00106
Au3 -0.00055 -0.00066 0.00067
Au4 0.00074 -0.00156 0.00009

Rb2 moved by 0.00060 -0.01499 0.00002
H1 -0.00005 0.00074 0.00000
H2 -0.00049 -0.00082 -0.00129
H3 0.00033 0.00007 0.00023
H4 0.00007 0.00171 0.00006
H5 0.00031 -0.00192 -0.00256
H6 -0.00035 -0.00390 -0.00119
H7 -0.00002 0.00169 0.00011
H8 -0.00017 -0.00034 0.00005
H9 -0.00045 -0.00196 0.00028
H10 -0.00097 0.00144 0.00039
H11 0.00145 -0.00165 0.00069
H12 0.00038 0.00087 -0.00034
H13 0.00027 -0.00722 0.00014
H14 0.00164 0.00032 0.00223
H15 -0.00022 0.00341 -0.00025
H16 0.00176 0.00185 0.00054
H17 -0.00135 -0.00119 0.00026
H18 -0.00042 0.00115 -0.00013
H19 -0.00022 0.00076 0.00066
H20 0.00107 -0.00099 -0.00069
H21 -0.00040 0.00002 0.00043
H22 0.00039 0.00095 0.00047
H23 -0.00010 0.00004 0.00063
H24 0.00026 0.00090 0.00122
H25 -0.00029 0.00029 0.00080
H26 -0.00018 0.00012 0.00020
H27 -0.00008 0.00035 0.00038
Mg1 0.00097 -0.00203 -0.00039
Mg2 -0.00104 -0.00195 0.00032
Mg3 0.00033 -0.00858 -0.00334
Mg4 -0.00005 -0.00205 -0.00062
Mg5 0.00015 -0.00436 -0.00065
Mg6 -0.00033 -0.00611 -0.00097
Mg7 0.00051 -0.00059 -0.00096
Mg8 -0.00039 -0.00149 -0.00186
Mg9 -0.00048 -0.00019 -0.00121
K1 -0.00043 -0.00062 0.00064
Rb1 0.00008 -0.00140 0.00315
Rb2 -0.00266 0.02821 -0.00055
Rb3 -0.00009 -0.00097 0.00294
Rb4 0.00023 0.00235 0.00046
Au1 -0.00011 0.00105 0.00139
Au2 0.00071 0.00090 -0.00056
Au3 0.00105 0.00097 -0.00075
Au4 -0.00063 0.00020 -0.00038

Rb2 moved by -0.00681 -0.00436 0.01264
H1 0.00005 0.00013 -0.00002
H2 -0.00115 -0.00094 0.00121
H3 0.00067 -0.00032 0.00022
H4 -0.00001 0.00047 0.00032
H5 0.00005 -0.00149 -0.00243
H6 -0.00110 -0.00091 0.00024
H7 -0.00002 0.00003 0.00032
H8 -0.00208 -0.00160 0.00254
H9 -0.00046 0.00000 0.00099
H10 0.00049 0.00007 0.00046
H11 0.00177 -0.00107 0.00135
H12 0.00032 0.00001 -0.00020
H13 -0.00057 -0.00196 0.00100
H14 0.00054 0.00125 0.00191
H15 -0.00035 0.00094 0.00030
H16 0.00104 0.00144 0.00096
H17 -0.00471 -0.00168 0.00350
H18 -0.00020 0.00034 0.00009
H19 0.00033 -0.00065 -0.00073
H20 0.00124 -0.00048 -0.00130
H21 -0.00007 -0.00096 0.00004
H22 -0.00008 0.00028 -0.00041
H23 -0.00047 0.00023 0.00062
H24 -0.00048 -0.00021 0.00057
H25 -0.00033 -0.00052 -0.00002
H26 0.00032 -0.00043 -0.00066
H27 -0.00001 -0.00037 -0.00023
Mg1 -0.00077 0.00014 0.00034
Mg2 -0.00026 -0.00039 0.00048
Mg3 0.00120 0.00070 -0.00091
Mg4 -0.00078 -0.00071 -0.00042
Mg5 -0.00015 -0.00015 -0.00077
Mg6 0.00075 -0.00229 -0.00161
Mg7 -0.00048 0.00268 0.00055
Mg8 -0.00001 0.00180 0.00088
Mg9 0.00020 0.00102 0.00012
K1 -0.00060 -0.00130 0.00099
Rb1 0.00039 -0.00315 0.00344
Rb2 0.01342 0.00820 -0.03612
Rb3 0.00003 -0.00234 0.00329
Rb4 -0.00282 0.00110 -0.00109
Au1 0.00229 0.00038 0.00259
Au2 -0.00564 0.00257 0.00867
Au3 -0.00298 0.00091 0.00640
Au4 0.00147 -0.00078 0.00251

Rb2 moved by 0.00681 0.00436 -0.01264
H1 -0.00022 0.00000 0.00023
H2 0.00019 0.00021 -0.00272
H3 -0.00019 -0.00027 0.00005
H4 0.00026 0.00002 0.00005
H5 0.00054 -0.00149 -0.00183
H6 0.00061 0.00041 -0.00119
H7 0.00007 0.00012 0.00013
H8 0.00314 0.00380 -0.00246
H9 0.00091 -0.00049 -0.00076
H10 -0.00008 0.00046 -0.00012
H11 -0.00187 -0.00025 -0.00266
H12 -0.00009 -0.00040 -0.00029
H13 0.00043 0.00253 -0.00046
H14 -0.00095 0.00151 0.00074
H15 0.00023 -0.00059 -0.00052
H16 -0.00101 -0.00053 -0.00050
H17 0.00470 0.00089 -0.00531
H18 -0.00031 -0.00025 -0.00010
H19 -0.00026 0.00146 0.00062
H20 0.00091 -0.00129 0.00003
H21 -0.00051 0.00017 -0.00005
H22 0.00021 0.00105 -0.00016
H23 -0.00001 0.00044 0.00135
H24 0.00033 0.00062 -0.00001
H25 -0.00006 0.00026 0.00038
H26 -0.00051 0.00110 0.00167
H27 -0.00030 0.00051 -0.00009
Mg1 0.00074 -0.00062 -0.00056
Mg2 0.00001 0.00011 0.00096
Mg3 -0.00090 -0.00085 0.00146
Mg4 0.00118 0.00028 -0.00045
Mg5 -0.00032 0.00022 0.00042
Mg6 -0.00081 0.00116 0.00050
Mg7 0.00131 -0.00287 -0.00049
Mg8 -0.00118 -0.00287 -0.00063
Mg9 -0.00043 -0.00134 -0.00004
K1 -0.00004 0.00013 -0.00033
Rb1 -0.00005 0.00331 -0.00376
Rb2 -0.01297 -0.00784 0.03636
Rb3 -0.00027 0.00393 -0.00288
Rb4 0.00256 0.00058 0.00131
Au1 -0.00162 0.00040 -0.00045
Au2 0.00434 -0.00251 -0.00777
Au3 0.00374 -0.00060 -0.00679
Au4 -0.00144 -0.00059 -0.00286

Rb3 moved by 0.01500 -0.00001 0.00000
H1 -0.00113 -0.00018 -0.00006
H2 -0.00083 -0.00085 -0.00058
H3 -0.00003 -0.00040 0.00007
H4 0.00145 -0.00015 -0.00023
H5 0.00292 -0.00410 -0.00033
H6 -0.00007 0.00009 -0.00006
H7 0.00257 0.00323 0.00294
H8 0.00045 0.00164 0.00063
H9 0.00041 -0.00042 -0.00034
H10 -0.00048 0.00030 0.00121
H11 0.00232 0.00144 -0.00202
H12 -0.00029 -0.00004 0.00017
H13 0.00170 0.00021 0.00029
H14 -0.00042 0.00077 0.00049
H15 0.00045 0.00017 0.00003
H16 -0.00090 0.00040 -0.00153
H17 0.00219 -0.00271 0.00075
H18 -0.00030 -0.00018 -0.00029
H19 -0.00051 0.00010 0.00002
H20 0.00155 -0.00007 -0.00254
H21 -0.00045 -0.00070 0.00046
H22 -0.00066 0.00073 -0.00035
H23 -0.00016 -0.00043 0.00022
H24 -0.00033 0.00029 -0.00009
H25 0.00178 0.00020 0.00011
H26 0.00008 0.00118 0.00126
H27 0.00022 0.00006 -0.00030
Mg1 0.00080 0.00077 0.00093
Mg2 0.00146 -0.00079 0.00016
Mg3 -0.00262 -0.00093 -0.00011
Mg4 0.00137 0.00004 -0.00012
Mg5 -0.00012 -0.00054 -0.00380
Mg6 -0.00077 0.00063 0.00300
Mg7 -0.00045 0.00107 -0.00087
Mg8 0.00128 0.00009 0.00027
Mg9 -0.00036 -0.00121 0.00082
K1 -0.00165 -0.00062 0.00024
Rb1 0.00148 0.00002 -0.00029
Rb2 -0.00033 0.00020 0.00004
Rb3 -0.02254 -0.00075 -0.00439
Rb4 0.00047 0.00079 0.00016
Au1 0.00451 0.00026 0.00736
Au2 0.00230 0.00136 -0.00306
Au3 0.00201 -0.00397 -0.00104
Au4 0.00162 0.00298 0.00078

Rb3 moved by -0.01500 0.00001 0.00000
H1 0.00095 0.00030 0.00026
H2 -0.00010 0.00012 -0.00104
H3 0.00051 -0.00019 0.00020
H4 -0.00126 0.00071 0.00066
H5 -0.00242 0.00121 -0.00404
H6 -0.00041 -0.00061 -0.00090
H7 -0.00251 -0.00300 -0.00243
H8 0.00082 0.00065 -0.00075
H9 0.00001 -0.00006 0.00058
H10 0.00090 0.00022 -0.00089
H11 -0.00245 -0.00288 0.00076
H12 0.00051 -0.00037 -0.00066
H13 -0.00183 0.00038 0.00023
H14 0.00003 0.00198 0.00219
H15 -0.00057 0.00018 -0.00025
H16 0.00093 0.00050 0.00198
H17 -0.00242 0.00177 -0.00224
H18 -0.00019 0.00027 0.00028
H19 0.00058 0.00071 -0.00012
H20 0.00059 -0.00170 0.00128
H21 -0.00013 -0.00009 -0.00048
H22 0.00080 0.00059 -0.00021
H23 -0.00032 0.00111 0.00176
H24 0.00017 0.00012 0.00065
H25 -0.00218 -0.00045 0.00025
H26 -0.00024 -0.00048 -0.00026
H27 -0.00053 0.00008 -0.00003
Mg1 -0.00085 -0.00125 -0.00115
Mg2 -0.00170 0.00052 0.00129
Mg3 0.00293 0.00070 0.00062
Mg4 -0.00097 -0.00047 -0.00073
Mg5 -0.00033 0.00063 0.00346
Mg6 0.00068 -0.00174 -0.00413
Mg7 0.00127 -0.00126 0.00093
Mg8 -0.00248 -0.00115 -0.00003
Mg9 0.00014 0.00089 -0.00074
K1 0.00102 -0.00053 0.00044
Rb1 -0.00115 0.00018 -0.00008
Rb2 0.00071 0.00028 0.00027
Rb3 0.02251 0.00232 0.00508
Rb4 -0.00073 0.00087 0.00007
Au1 -0.00394 0.00056 -0.00539
Au2 -0.00330 -0.00137 0.00347
Au3 -0.00146 0.00418 0.00094
Au4 -0.00156 -0.00443 -0.00109

Rb3 moved by -0.00060 0.01499 -0.00002
H1 -0.00015 -0.00014 -0.00010
H2 -0.00093 -0.00037 -0.00058
H3 0.00025 -0.00079 0.00011
H4 0.00065 0.00141 0.00012
H5 -0.00129 0.00093 -0.00311
H6 0.00000 -0.00159 -0.00047
H7 0.00186 0.00552 0.00382
H8 0.00078 0.00223 -0.00014
H9 0.00007 -0.00136 0.00029
H10 0.00030 0.00062 0.00021
H11 0.00200 0.00150 -0.00191
H12 0.00066 -0.00038 -0.00097
H13 -0.00004 0.00181 -0.00013
H14 -0.00019 0.00210 0.00198
H15 -0.00011 0.00022 -0.00080
H16 0.00002 0.00113 0.00029
H17 -0.00255 0.00208 -0.00240
H18 -0.00066 -0.00002 -0.00063
H19 -0.00030 -0.00039 0.00024
H20 0.00165 0.00093 -0.00315
H21 -0.00007 -0.00078 -0.00013
H22 0.00016 -0.00004 -0.00014
H23 -0.00024 -0.00096 0.00040
H24 -0.00021 -0.00014 0.00027
H25 0.00033 -0.00324 0.00135
H26 -0.00008 -0.00129 -0.00023
H27 -0.00022 -0.00050 0.00021
Mg1 0.00088 0.00184 0.00050
Mg2 -0.00122 0.00181 0.00081
Mg3 -0.00005 0.00841 0.00561
Mg4 -0.00003 -0.00065 -0.00033
Mg5 -0.00070 -0.00068 0.00207
Mg6 0.00085 -0.00128 0.00223
Mg7 0.00265 0.00492 -0.00263
Mg8 -0.00057 -0.00007 -0.00016
Mg9 -0.00251 0.00346 -0.00176
K1 -0.00023 0.00053 0.00321
Rb1 0.00001 0.00013 0.00064
Rb2 0.00031 0.00199 -0.00287
Rb3 -0.00082 -0.04101 -0.00056
Rb4 -0.00018 0.00073 -0.00070
Au1 -0.00070 -0.00063 -0.00117
Au2 0.00072 -0.00040 -0.00083
Au3 -0.00299 0.00743 0.00093
Au4 0.00287 0.00501 0.00060

Rb3 moved by 0.00060 -0.01499 0.00002
H1 -0.00002 0.00028 0.00031
H2 0.00000 -0.00037 -0.00105
H3 0.00023 0.00020 0.00016
H4 -0.00046 -0.00082 0.00031
H5 0.00183 -0.00388 -0.00120
H6 -0.00048 0.00107 -0.00050
H7 -0.00168 -0.00516 -0.00318
H8 0.00049 0.00005 0.00002
H9 0.00035 0.00090 -0.00004
H10 0.00011 -0.00009 0.00014
H11 -0.00216 -0.00290 0.00065
H12 -0.00044 -0.00001 0.00048
H13 -0.00009 -0.00122 0.00063
H14 -0.00020 0.00064 0.00069
H15 -0.00001 0.00013 0.00057
H16 0.00001 -0.00022 0.00019
H17 0.00238 -0.00302 0.00092
H18 0.00016 0.00012 0.00063
H19 0.00036 0.00121 -0.00035
H20 0.00054 -0.00270 0.00184
H21 -0.00051 -0.00001 0.00012
H22 -0.00002 0.00137 -0.00042
H23 -0.00023 0.00165 0.00158
H24 0.00005 0.00056 0.00028
H25 -0.00072 0.00304 -0.00098
H26 -0.00008 0.00199 0.00123
H27 -0.00008 0.00065 -0.00052
Mg1 -0.00092 -0.00234 -0.00071
Mg2 0.00096 -0.00210 0.00064
Mg3 0.00034 -0.00845 -0.00496
Mg4 0.00042 0.00021 -0.00055
Mg5 0.00022 0.00074 -0.00243
Mg6 -0.00090 0.00015 -0.00337
Mg7 -0.00177 -0.00506 0.00263
Mg8 -0.00062 -0.00102 0.00040
Mg9 0.00224 -0.00376 0.00181
K1 -0.00041 -0.00169 -0.00258
Rb1 0.00032 0.00009 -0.00101
Rb2 0.00006 -0.00153 0.00324
Rb3 0.00048 0.04266 0.00071
Rb4 -0.00009 0.00095 0.00093
Au1 0.00137 0.00140 0.00334
Au2 -0.00181 0.00036 0.00136
Au3 0.00373 -0.00745 -0.00105
Au4 -0.00295 -0.00661 -0.00093

Rb3 moved by -0.00681 -0.00436 0.01264
H1 0.00032 -0.00015 0.00036
H2 0.00035 -0.00008 -0.00136
H3 0.00038 -0.00040 0.00009
H4 -0.00032 -0.00021 0.00182
H5 0.00125 -0.00235 -0.00128
H6 -0.00022 -0.00081 -0.00039
H7 -0.00038 -0.00038 0.00153
H8 0.00127 0.00040 -0.00125
H9 -0.00003 -0.00062 0.00051
H10 0.00126 0.00011 -0.00114
H11 -0.00255 -0.00296 0.00120
H12 0.00050 -0.00066 -0.00067
H13 -0.00067 0.00033 0.00127
H14 -0.00038 0.00122 0.00089
H15 -0.00027 -0.00044 -0.00033
H16 -0.00099 0.00023 -0.00032
H17 0.00034 -0.00089 -0.00024
H18 -0.00044 -0.00028 -0.00001
H19 0.00043 0.00099 0.00025
H20 -0.00054 -0.00459 0.00458
H21 0.00000 0.00021 -0.00094
H22 0.00032 0.00095 -0.00002
H23 -0.00043 0.00135 0.00191
H24 -0.00015 0.00061 -0.00039
H25 -0.00127 0.00100 0.00116
H26 -0.00001 0.00071 0.00075
H27 -0.00041 0.00040 -0.00061
Mg1 0.00001 -0.00010 -0.00095
Mg2 -0.00129 0.00075 0.00070
Mg3 0.00139 0.00201 -0.00109
Mg4 -0.00003 0.00044 -0.00007
Mg5 -0.00237 0.00249 0.00460
Mg6 0.00243 0.00221 0.00263
Mg7 -0.00013 -0.00458 0.00168
Mg8 -0.00181 -0.00260 0.00021
Mg9 0.00117 -0.00239 0.00059
K1 0.00029 0.00176 0.00165
Rb1 -0.00039 0.00081 -0.00028
Rb2 0.00038 -0.00258 0.00339
Rb3 0.00652 0.01279 -0.02982
Rb4 -0.00044 0.00027 0.00104
Au1 0.00323 -0.00007 0.00456
Au2 -0.00522 -0.00071 0.00576
Au3 0.00001 -0.00010 -0.00049
Au4 -0.00111 -0.00409 -0.00148

Rb3 moved by 0.00681 0.00436 -0.01264
H1 -0.00049 0.00028 -0.00014
H2 -0.00129 -0.00067 -0.00025
H3 0.00010 -0.00019 0.00018
H4 0.00053 0.00074 -0.00140
H5 -0.00066 -0.00064 -0.00298
H6 -0.00026 0.00029 -0.00057
H7 0.00041 0.00049 -0.00111
H8 -0.00001 0.00191 0.00113
H9 0.00046 0.00015 -0.00027
H10 -0.00082 0.00041 0.00145
H11 0.00238 0.00150 -0.00248
H12 -0.00028 0.00026 0.00018
H13 0.00051 0.00029 -0.00051
H14 -0.00002 0.00152 0.00177
H15 0.00015 0.00079 0.00010
H16 0.00102 0.00067 0.00080
H17 -0.00064 0.00006 -0.00130
H18 -0.00006 0.00038 0.00001
H19 -0.00036 -0.00019 -0.00036
H20 0.00283 0.00302 -0.00614
H21 -0.00057 -0.00101 0.00092
H22 -0.00019 0.00038 -0.00055
H23 -0.00005 -0.00066 0.00007
H24 0.00000 -0.00020 0.00095
H25 0.00089 -0.00126 -0.00082
H26 -0.00015 -0.00002 0.00024
H27 0.00010 -0.00026 0.00028
Mg1 -0.00004 -0.00039 0.00073
Mg2 0.00105 -0.00104 0.00075
Mg3 -0.00109 -0.00223 0.00160
Mg4 0.00042 -0.00086 -0.00079
Mg5 0.00188 -0.00236 -0.00488
Mg6 -0.00247 -0.00332 -0.00374
Mg7 0.00097 0.00446 -0.00164
Mg8 0.00062 0.00154 0.00004
Mg9 -0.00141 0.00207 -0.00050
K1 -0.00094 -0.00295 -0.00098
Rb1 0.00072 -0.00061 -0.00008
Rb2 0.00000 0.00302 -0.00305
Rb3 -0.00684 -0.01152 0.03060
Rb4 0.00016 0.00140 -0.00082
Au1 -0.00264 0.00086 -0.00242
Au2 0.00440 0.00080 -0.00556
Au3 0.00051 0.00043 0.00039
Au4 0.00117 0.00268 0.00116

Rb4 moved by 0.01500 -0.00001 0.00000
H1 0.00035 0.00018 0.00006
H2 -0.00055 -0.00040 -0.00082
H3 0.00149 -0.00076 -0.00002
H4 -0.00009 0.00033 0.00026
H5 0.00023 -0.00081 -0.00151
H6 -0.00136 0.00073 -0.00009
H7 -0.00020 -0.00017 0.00016
H8 0.00057 0.00063 -0.00127
H9 -0.00100 -0.00146 -0.00035
H10 0.00314 0.00458 0.00110
H11 0.00363 0.00013 -0.00256
H12 0.00031 -0.00041 -0.00031
H13 -0.00119 -0.00002 0.00020
H14 0.00089 0.00218 0.00089
H15 -0.00038 0.00002 -0.00008
H16 0.00197 -0.00108 0.00016
H17 0.00386 -0.00125 0.00124
H18 -0.00011 0.00044 0.00008
H19 0.00020 -0.00002 -0.00047
H20 0.00106 -0.00115 -0.00109
H21 -0.00033 -0.00084 -0.00024
H22 0.00011 0.00099 -0.00002
H23 -0.00060 0.00133 0.00200
H24 -0.00036 0.00048 0.00057
H25 -0.00041 -0.00015 0.00020
H26 -0.00042 -0.00070 -0.00053
H27 0.00014 0.00010 -0.00010
Mg1 -0.00088 0.00123 0.00051
Mg2 -0.00088 -0.00146 0.00030
Mg3 0.00194 0.00006 0.00022
Mg4 -0.00228 -0.00115 -0.00060
Mg5 0.00042 0.00115 0.00030
Mg6 0.00125 -0.00112 -0.00095
Mg7 0.00000 0.00148 0.00061
Mg8 0.00002 -0.00023 0.00023
Mg9 -0.00001 -0.00180 -0.00043
K1 -0.00128 -0.00071 0.00047
Rb1 0.00001 0.00017 -0.00013
Rb2 0.00619 0.00010 0.00016
Rb3 0.00048 0.00076 0.00017
Rb4 -0.02097 -0.00156 0.00252
Au1 0.00204 -0.00018 -0.00180
Au2 0.00016 0.00096 0.00109
Au3 0.00158 0.00124 0.00167
Au4 0.00127 -0.00178 -0.00183

Rb4 moved by -0.01500 0.00001 0.00000
H1 -0.00052 -0.00005 0.00015
H2 -0.00037 -0.00033 -0.00082
H3 -0.00101 0.00021 0.00029
H4 0.00034 0.00017 0.00010
H5 0.00037 -0.00218 -0.00276
H6 0.00088 -0.00123 -0.00087
H7 0.00024 0.00032 0.00029
H8 0.00072 0.00164 0.00117
H9 0.00142 0.00100 0.00060
H10 -0.00271 -0.00395 -0.00073
H11 -0.00352 -0.00145 0.00110
H12 -0.00008 0.00002 -0.00018
H13 0.00105 0.00059 0.00031
H14 -0.00134 0.00054 0.00183
H15 0.00027 0.00033 -0.00015
H16 -0.00202 0.00209 0.00034
H17 -0.00435 0.00042 -0.00294
H18 -0.00041 -0.00034 -0.00009
H19 -0.00014 0.00083 0.00036
H20 0.00110 -0.00064 -0.00016
H21 -0.00024 0.00004 0.00022
H22 0.00004 0.00034 -0.00055
H23 0.00011 -0.00066 -0.00002
H24 0.00020 -0.00007 -0.00002
H25 0.00002 -0.00011 0.00016
H26 0.00028 0.00138 0.00153
H27 -0.00045 0.00004 -0.00022
Mg1 0.00089 -0.00172 -0.00073
Mg2 0.00060 0.00117 0.00115
Mg3 -0.00164 -0.00026 0.00031
Mg4 0.00269 0.00067 -0.00028
Mg5 -0.00092 -0.00105 -0.00063
Mg6 -0.00128 0.00000 -0.00017
Mg7 0.00084 -0.00166 -0.00056
Mg8 -0.00122 -0.00084 0.00002
Mg9 -0.00022 0.00149 0.00051
K1 0.00065 -0.00043 0.00017
Rb1 0.00031 0.00004 -0.00022
Rb2 -0.00581 0.00035 0.00018
Rb3 -0.00071 0.00080 0.00026
Rb4 0.02084 0.00300 -0.00214
Au1 -0.00144 0.00095 0.00404
Au2 -0.00123 -0.00099 -0.00053
Au3 -0.00113 -0.00092 -0.00182
Au4 -0.00110 0.00044 0.00148

Rb4 moved by -0.00060 0.01499 -0.00002
H1 0.00005 -0.00290 0.00036
H2 -0.00052 -0.00025 -0.00053
H3 0.00007 0.00790 0.00143
H4 -0.00010 -0.00092 0.00037
H5 0.00047 -0.00096 -0.00186
H6 0.00098 -0.00133 -0.00098
H7 0.00020 -0.00105 0.00045
H8 0.00109 0.00238 0.00076
H9 -0.00133 -0.00141 -0.00042
H10 0.00201 0.00792 0.00176
H11 0.00029 -0.00013 -0.00050
H12 0.00019 -0.00202 -0.00015
H13 -0.00027 -0.00017 0.00017
H14 0.00028 0.00252 0.00118
H15 -0.00008 -0.00055 -0.00003
H16 0.00064 0.00276 0.00024
H17 -0.00082 0.00013 -0.00077
H18 -0.00032 -0.00187 0.00009
H19 -0.00012 -0.00016 -0.00070
H20 0.00095 -0.00043 -0.00088
H21 -0.00051 -0.00057 -0.00067
H22 0.00008 0.00014 -0.00082
H23 -0.00028 0.00035 0.00124
H24 0.00023 0.00008 -0.00048
H25 -0.00017 -0.00041 -0.00041
H26 0.00002 0.00043 0.00087
H27 -0.00011 -0.00060 -0.00129
Mg1 0.00059 0.00498 0.00057
Mg2 -0.00079 0.00448 0.00131
Mg3 0.00030 0.00176 0.00039
Mg4 -0.00027 0.01187 0.00294
Mg5 0.00072 0.00236 0.00037
Mg6 -0.00102 0.00153 -0.00020
Mg7 0.00103 0.00027 0.00154
Mg8 -0.00070 -0.00021 0.00092
Mg9 -0.00058 -0.00003 0.00137
K1 -0.00029 0.00255 -0.00301
Rb1 0.00014 -0.00024 -0.00029
Rb2 -0.00012 -0.00128 -0.00009
Rb3 -0.00018 0.00066 -0.00051
Rb4 -0.00165 -0.03542 -0.00318
Au1 -0.00003 -0.00024 0.00059
Au2 -0.00034 -0.00117 -0.00052
Au3 0.00046 -0.00002 -0.00028
Au4 -0.00018 -0.00075 -0.00036

Rb4 moved by 0.00060 -0.01499 0.00002
H1 -0.00022 0.00298 -0.00014
H2 -0.00041 -0.00048 -0.00110
H3 0.00043 -0.00909 -0.00129
H4 0.00035 0.00142 0.00000
H5 0.00013 -0.00203 -0.00241
H6 -0.00148 0.00081 0.00002
H7 -0.00015 0.00120 0.00000
H8 0.00019 -0.00010 -0.00088
H9 0.00178 0.00094 0.00067
H10 -0.00139 -0.00697 -0.00128
H11 -0.00038 -0.00120 -0.00079
H12 0.00003 0.00165 -0.00035
H13 0.00014 0.00076 0.00035
H14 -0.00069 0.00022 0.00149
H15 -0.00003 0.00090 -0.00020
H16 -0.00072 -0.00166 0.00029
H17 0.00056 -0.00098 -0.00074
H18 -0.00018 0.00198 -0.00010
H19 0.00020 0.00098 0.00060
H20 0.00121 -0.00135 -0.00037
H21 -0.00006 -0.00022 0.00065
H22 0.00006 0.00119 0.00026
H23 -0.00021 0.00031 0.00073
H24 -0.00039 0.00034 0.00104
H25 -0.00022 0.00015 0.00077
H26 -0.00017 0.00026 0.00012
H27 -0.00019 0.00073 0.00095
Mg1 -0.00061 -0.00553 -0.00081
Mg2 0.00052 -0.00481 0.00013
Mg3 0.00000 -0.00195 0.00014
Mg4 0.00067 -0.01207 -0.00372
Mg5 -0.00122 -0.00229 -0.00070
Mg6 0.00098 -0.00266 -0.00092
Mg7 -0.00019 -0.00045 -0.00148
Mg8 -0.00050 -0.00087 -0.00068
Mg9 0.00034 -0.00029 -0.00129
K1 -0.00035 -0.00374 0.00373
Rb1 0.00018 0.00046 -0.00007
Rb2 0.00049 0.00175 0.00041
Rb3 -0.00005 0.00089 0.00095
Rb4 0.00128 0.03698 0.00317
Au1 0.00069 0.00102 0.00155
Au2 -0.00074 0.00112 0.00104
Au3 0.00006 0.00033 0.00018
Au4 0.00028 -0.00061 0.00005

Rb4 moved by -0.00681 -0.00436 0.01264
H1 -0.00034 0.00091 0.00027
H2 -0.00049 -0.00010 -0.00082
H3 -0.00033 -0.00145 0.00052
H4 0.00031 0.00037 0.00016
H5 0.00038 -0.00239 -0.00310
H6 0.00017 -0.00079 -0.00027
H7 0.00007 0.00030 0.00027
H8 0.00009 0.00069 0.00007
H9 0.00097 0.00026 0.00084
H10 -0.00116 -0.00209 0.00024
H11 -0.00386 -0.00131 0.00132
H12 -0.00002 0.00023 -0.00001
H13 0.00047 0.00041 0.00048
H14 -0.00165 0.00016 0.00236
H15 0.00010 0.00022 -0.00010
H16 -0.00105 0.00098 0.00122
H17 0.00046 -0.00035 -0.00048
H18 -0.00027 0.00024 0.00014
H19 -0.00013 0.00006 -0.00017
H20 0.00102 -0.00096 -0.00053
H21 -0.00023 -0.00070 0.00014
H22 0.00016 0.00016 -0.00062
H23 -0.00001 -0.00062 -0.00020
H24 -0.00003 -0.00032 0.00023
H25 -0.00009 -0.00056 -0.00014
H26 0.00004 0.00029 0.00020
H27 -0.00023 -0.00050 -0.00028
Mg1 0.00061 -0.00137 -0.00086
Mg2 0.00006 0.00004 0.00053
Mg3 -0.00074 -0.00020 0.00037
Mg4 0.00139 -0.00082 -0.00263
Mg5 -0.00062 -0.00068 -0.00077
Mg6 -0.00051 -0.00051 -0.00057
Mg7 0.00058 0.00112 0.00021
Mg8 -0.00065 0.00041 0.00050
Mg9 -0.00034 0.00242 0.00056
K1 0.00016 -0.00444 0.00306
Rb1 0.00020 -0.00018 0.00195
Rb2 -0.00249 0.00044 -0.00104
Rb3 -0.00033 0.00013 0.00117
Rb4 0.01196 0.00990 -0.01235
Au1 -0.00266 0.00081 0.00595
Au2 -0.00025 -0.00046 0.00039
Au3 -0.00005 0.00007 0.00021
Au4 -0.00066 0.00019 0.00160

Rb4 moved by 0.00681 0.00436 -0.01264
H1 0.00018 -0.00079 -0.00006
H2 -0.00043 -0.00062 -0.00081
H3 0.00082 0.00090 -0.00025
H4 -0.00007 0.00012 0.00021
H5 0.00022 -0.00060 -0.00119
H6 -0.00065 0.00027 -0.00070
H7 -0.00002 -0.00014 0.00019
H8 0.00119 0.00159 -0.00018
H9 -0.00055 -0.00073 -0.00059
H10 0.00157 0.00260 0.00012
H11 0.00402 -0.00003 -0.00276
H12 0.00024 -0.00062 -0.00048
H13 -0.00060 0.00017 0.00004
H14 0.00113 0.00252 0.00041
H15 -0.00021 0.00013 -0.00013
H16 0.00107 -0.00007 -0.00075
H17 -0.00072 -0.00050 -0.00103
H18 -0.00023 -0.00014 -0.00014
H19 0.00020 0.00076 0.00007
H20 0.00114 -0.00082 -0.00071
H21 -0.00034 -0.00010 -0.00016
H22 -0.00002 0.00116 0.00005
H23 -0.00049 0.00129 0.00218
H24 -0.00012 0.00073 0.00032
H25 -0.00031 0.00030 0.00050
H26 -0.00020 0.00040 0.00078
H27 -0.00007 0.00063 -0.00004
Mg1 -0.00064 0.00089 0.00063
Mg2 -0.00032 -0.00031 0.00093
Mg3 0.00105 0.00002 0.00016
Mg4 -0.00100 0.00032 0.00176
Mg5 0.00014 0.00076 0.00043
Mg6 0.00047 -0.00061 -0.00055
Mg7 0.00026 -0.00130 -0.00015
Mg8 -0.00056 -0.00148 -0.00025
Mg9 0.00010 -0.00272 -0.00047
K1 -0.00078 0.00323 -0.00238
Rb1 0.00011 0.00038 -0.00233
Rb2 0.00285 0.00003 0.00136
Rb3 0.00011 0.00142 -0.00072
Rb4 -0.01227 -0.00807 0.01234
Au1 0.00313 -0.00006 -0.00354
Au2 -0.00083 0.00041 0.00015
Au3 0.00058 0.00023 -0.00031
Au4 0.00085 -0.00153 -0.00196

Au1 moved by 0.01500 -0.00001 0.00000
H1 0.00002 -0.00001 -0.00003
H2 -0.00379 0.00102 -0.00013
H3 0.00049 -0.00061 -0.00034
H4 0.00001 0.00026 0.00011
H5 0.02431 0.00222 0.00235
H6 -0.00026 -0.00026 -0.00049
H7 0.00004 0.00015 0.00041
H8 0.00085 0.00124 -0.00013
H9 -0.00002 -0.00010 0.00047
H10 0.00028 0.00033 0.00015
H11 0.00013 -0.00066 -0.00057
H12 0.00032 -0.00029 -0.00040
H13 -0.00003 0.00027 0.00037
H14 0.03071 0.00651 0.00629
H15 0.00001 0.00032 0.00003
H16 -0.00017 0.00019 0.00040
H17 -0.00021 -0.00045 -0.00067
H18 -0.00044 -0.00019 -0.00005
H19 0.00059 0.00049 -0.00005
H20 0.00010 -0.00162 -0.00102
H21 0.00013 -0.00022 0.00002
H22 0.00084 -0.00144 -0.00137
H23 -0.00051 0.00022 0.00103
H24 0.00037 -0.00105 0.00080
H25 0.00047 0.00076 0.00076
H26 0.00010 0.00044 0.00064
H27 0.00021 0.00050 -0.00027
Mg1 0.00014 -0.00008 0.00013
Mg2 -0.00034 -0.00006 0.00188
Mg3 0.00033 -0.00031 -0.00057
Mg4 0.00036 -0.00020 -0.00003
Mg5 -0.00063 -0.00006 -0.00013
Mg6 0.00021 -0.00033 -0.00112
Mg7 -0.00013 -0.00009 0.00025
Mg8 -0.00332 -0.00068 -0.00055
Mg9 0.00394 0.00017 -0.00027
K1 0.00208 -0.00328 -0.00040
Rb1 0.00111 0.00158 -0.00008
Rb2 0.00431 0.00082 0.00482
Rb3 0.00415 -0.00010 0.00579
Rb4 0.00163 0.00054 -0.00255
Au1 -0.07156 -0.00546 -0.01576
Au2 0.00264 0.00020 0.00061
Au3 0.00042 0.00011 -0.00016
Au4 0.00014 -0.00080 -0.00017

Au1 moved by -0.01500 0.00001 0.00000
H1 -0.00019 0.00013 0.00024
H2 0.00307 -0.00179 -0.00150
H3 0.00000 0.00002 0.00061
H4 0.00024 0.00023 0.00027
H5 -0.02379 -0.00588 -0.00739
H6 -0.00022 -0.00026 -0.00046
H7 0.00001 -0.00001 0.00005
H8 0.00044 0.00105 0.00000
H9 0.00044 -0.00038 -0.00024
H10 0.00014 0.00019 0.00020
H11 -0.00020 -0.00066 -0.00073
H12 -0.00009 -0.00012 -0.00009
H13 -0.00011 0.00031 0.00015
H14 -0.03078 -0.00282 -0.00265
H15 -0.00013 0.00002 -0.00026
H16 0.00020 0.00070 0.00008
H17 -0.00008 -0.00039 -0.00086
H18 -0.00006 0.00027 0.00004
H19 -0.00053 0.00032 -0.00007
H20 0.00201 -0.00013 -0.00020
H21 -0.00071 -0.00060 -0.00004
H22 -0.00075 0.00284 0.00084
H23 0.00003 0.00046 0.00095
H24 -0.00054 0.00147 -0.00027
H25 -0.00081 -0.00099 -0.00038
H26 -0.00025 0.00026 0.00036
H27 -0.00048 -0.00036 -0.00007
Mg1 -0.00017 -0.00040 -0.00034
Mg2 0.00009 -0.00023 -0.00047
Mg3 -0.00003 0.00012 0.00108
Mg4 0.00003 -0.00022 -0.00084
Mg5 0.00016 0.00016 -0.00024
Mg6 -0.00027 -0.00077 0.00001
Mg7 0.00093 -0.00003 -0.00014
Mg8 0.00221 -0.00030 0.00087
Mg9 -0.00418 -0.00050 0.00043
K1 -0.00262 0.00195 0.00104
Rb1 -0.00083 -0.00148 -0.00028
Rb2 -0.00407 -0.00037 -0.00473
Rb3 -0.00430 0.00162 -0.00514
Rb4 -0.00185 0.00113 0.00265
Au1 0.07183 0.00620 0.01779
Au2 -0.00386 -0.00039 -0.00018
Au3 0.00011 0.00019 0.00005
Au4 -0.00004 -0.00057 -0.00014

Au1 moved by -0.00060 0.01499 -0.00002
H1 0.00011 -0.00004 -0.00005
H2 -0.00029 -0.00037 -0.00099
H3 0.00068 -0.00064 -0.00020
H4 -0.00003 0.00000 -0.00069
H5 0.00361 0.08096 0.06649
H6 -0.00047 -0.00050 -0.00093
H7 -0.00014 -0.00024 0.00008
H8 0.00051 0.00111 0.00013
H9 -0.00020 -0.00096 -0.00094
H10 0.00025 0.00042 0.00005
H11 -0.00006 -0.00056 -0.00098
H12 0.00022 -0.00012 -0.00040
H13 -0.00011 0.00042 0.00009
H14 0.00293 0.10814 0.07119
H15 -0.00033 0.00013 -0.00033
H16 -0.00008 0.00021 0.00010
H17 -0.00023 -0.00038 -0.00096
H18 -0.00012 -0.00020 -0.00003
H19 0.00021 0.00044 -0.00008
H20 0.00070 -0.00082 -0.00068
H21 -0.00039 -0.00029 -0.00006
H22 0.00101 -0.00023 -0.00069
H23 -0.00026 0.00060 0.00112
H24 -0.00152 0.00251 0.00019
H25 -0.00112 -0.00085 -0.00010
H26 -0.00008 0.00027 0.00049
H27 0.00053 0.00094 -0.00006
Mg1 -0.00045 0.00060 0.00031
Mg2 -0.00072 0.00041 0.00152
Mg3 0.00110 0.00069 0.00092
Mg4 0.00023 -0.00044 0.00007
Mg5 -0.00013 -0.00025 0.00054
Mg6 -0.00020 -0.00063 -0.00003
Mg7 0.00069 -0.00003 -0.00060
Mg8 -0.00091 -0.00064 -0.00113
Mg9 0.00009 0.00429 -0.00317
K1 -0.00353 0.00290 0.00023
Rb1 0.00187 0.00197 -0.00095
Rb2 0.00068 -0.00044 0.00009
Rb3 -0.00042 -0.00019 -0.00097
Rb4 -0.00074 0.00019 0.00017
Au1 -0.00279 -0.19672 -0.12991
Au2 -0.00066 -0.00012 0.00060
Au3 0.00027 0.00034 -0.00004
Au4 0.00031 -0.00187 0.00059

Au1 moved by 0.00060 -0.01499 0.00002
H1 -0.00029 0.00016 0.00026
H2 -0.00066 -0.00036 -0.00064
H3 -0.00019 0.00005 0.00047
H4 0.00029 0.00048 0.00107
H5 -0.00260 -0.08139 -0.06613
H6 -0.00001 -0.00001 -0.00003
H7 0.00018 0.00037 0.00037
H8 0.00076 0.00118 -0.00026
H9 0.00063 0.00049 0.00118
H10 0.00016 0.00010 0.00028
H11 -0.00001 -0.00075 -0.00031
H12 0.00001 -0.00028 -0.00010
H13 -0.00001 0.00015 0.00041
H14 -0.00370 -0.10958 -0.07417
H15 0.00021 0.00020 0.00009
H16 0.00010 0.00063 0.00038
H17 -0.00005 -0.00045 -0.00055
H18 -0.00038 0.00026 0.00001
H19 -0.00015 0.00037 -0.00002
H20 0.00147 -0.00097 -0.00057
H21 -0.00020 -0.00052 0.00003
H22 -0.00092 0.00161 0.00016
H23 -0.00022 0.00008 0.00087
H24 0.00129 -0.00200 0.00031
H25 0.00078 0.00061 0.00049
H26 -0.00007 0.00044 0.00052
H27 -0.00077 -0.00076 -0.00029
Mg1 0.00042 -0.00108 -0.00053
Mg2 0.00046 -0.00070 -0.00011
Mg3 -0.00080 -0.00087 -0.00041
Mg4 0.00019 0.00005 -0.00089
Mg5 -0.00035 0.00035 -0.00087
Mg6 0.00012 -0.00044 -0.00104
Mg7 0.00011 -0.00014 0.00067
Mg8 -0.00020 -0.00041 0.00140
Mg9 -0.00032 -0.00456 0.00328
K1 0.00305 -0.00427 0.00039
Rb1 -0.00162 -0.00188 0.00058
Rb2 -0.00037 0.00088 0.00019
Rb3 0.00024 0.00177 0.00145
Rb4 0.00052 0.00146 0.00000
Au1 0.00332 0.19921 0.13315
Au2 -0.00044 0.00003 -0.00009
Au3 0.00026 -0.00005 -0.00008
Au4 -0.00021 0.00054 -0.00093

Au1 moved by -0.00681 -0.00436 0.01264
H1 -0.00001 0.00017 -0.00003
H2 0.00150 -0.00128 -0.00084
H3 0.00027 -0.00008 0.00011
H4 0.00018 0.00040 0.00018
H5 -0.00775 0.02315 0.06133
H6 -0.00023 -0.00035 -0.00049
H7 -0.00006 0.00016 -0.00004
H8 0.00055 0.00142 -0.00010
H9 0.00021 -0.00028 -0.00047
H10 0.00017 0.00016 0.00027
H11 -0.00008 -0.00078 -0.00047
H12 0.00003 -0.00031 -0.00017
H13 -0.00012 0.00029 0.00048
H14 -0.01208 0.02714 0.06023
H15 -0.00012 -0.00014 -0.00018
H16 0.00017 0.00101 0.00003
H17 -0.00005 -0.00044 -0.00090
H18 -0.00005 -0.00015 -0.00010
H19 -0.00006 0.00037 -0.00014
H20 0.00158 -0.00046 -0.00029
H21 -0.00029 -0.00050 0.00006
H22 0.00072 0.00094 -0.00041
H23 -0.00013 -0.00016 0.00090
H24 0.00123 -0.00092 0.00086
H25 -0.00174 -0.00121 -0.00082
H26 -0.00024 0.00005 0.00036
H27 -0.00120 -0.00101 0.00034
Mg1 -0.00025 -0.00027 0.00036
Mg2 0.00003 -0.00025 0.00081
Mg3 0.00015 -0.00002 0.00144
Mg4 -0.00041 -0.00007 -0.00124
Mg5 0.00003 0.00022 -0.00041
Mg6 0.00034 -0.00038 -0.00124
Mg7 0.00141 -0.00008 -0.00015
Mg8 -0.00086 -0.00079 0.00058
Mg9 -0.00147 0.00563 0.00086
K1 -0.00165 0.00022 0.00054
Rb1 -0.00031 -0.00110 -0.00041
Rb2 0.00227 0.00004 0.00169
Rb3 0.00342 -0.00021 0.00386
Rb4 -0.00313 0.00066 0.00441
Au1 0.02028 -0.05098 -0.13043
Au2 -0.00214 -0.00002 -0.00030
Au3 0.00013 -0.00013 0.00031
Au4 -0.00024 0.00035 -0.00041

Au1 moved by 0.00681 0.00436 -0.01264
H1 -0.00017 -0.00005 0.00025
H2 -0.00240 0.00053 -0.00077
H3 0.00022 -0.00052 0.00016
H4 0.00008 0.00010 0.00021
H5 0.00886 -0.02491 -0.06531
H6 -0.00025 -0.00016 -0.00048
H7 0.00011 -0.00002 0.00050
H8 0.00072 0.00086 -0.00002
H9 0.00020 -0.00021 0.00069
H10 0.00024 0.00036 0.00007
H11 0.00002 -0.00054 -0.00084
H12 0.00019 -0.00010 -0.00031
H13 0.00000 0.00030 0.00004
H14 0.01120 -0.02529 -0.05728
H15 0.00000 0.00048 -0.00004
H16 -0.00015 -0.00018 0.00049
H17 -0.00024 -0.00040 -0.00062
H18 -0.00045 0.00021 0.00010
H19 0.00013 0.00044 0.00003
H20 0.00056 -0.00131 -0.00096
H21 -0.00029 -0.00031 -0.00008
H22 -0.00062 0.00043 -0.00015
H23 -0.00036 0.00084 0.00107
H24 -0.00139 0.00133 -0.00033
H25 0.00138 0.00097 0.00118
H26 0.00009 0.00064 0.00064
H27 0.00092 0.00115 -0.00068
Mg1 0.00022 -0.00020 -0.00058
Mg2 -0.00029 -0.00005 0.00061
Mg3 0.00015 -0.00016 -0.00092
Mg4 0.00084 -0.00032 0.00037
Mg5 -0.00051 -0.00012 0.00005
Mg6 -0.00043 -0.00070 0.00012
Mg7 -0.00058 -0.00007 0.00024
Mg8 -0.00029 -0.00027 -0.00028
Mg9 0.00122 -0.00586 -0.00067
K1 0.00103 -0.00140 0.00011
Rb1 0.00056 0.00121 0.00005
Rb2 -0.00192 0.00041 -0.00139
Rb3 -0.00358 0.00177 -0.00336
Rb4 0.00304 0.00100 -0.00445
Au1 -0.01983 0.05145 0.13209
Au2 0.00103 -0.00009 0.00078
Au3 0.00040 0.00043 -0.00042
Au4 0.00033 -0.00168 0.00009

Au2 moved by 0.01500 -0.00001 0.00000
H1 -0.00008 0.00011 0.00021
H2 0.12782 -0.01744 0.00900
H3 0.00016 -0.00012 0.00025
H4 0.00024 0.00016 0.00003
H5 -0.00128 -0.00211 -0.00221
H6 -0.00024 -0.00029 -0.00073
H7 0.00003 -0.00001 -0.00001
H8 0.00173 0.00744 0.00235
H9 0.00026 -0.00024 0.00014
H10 0.00039 0.00021 0.00006
H11 -0.00003 -0.00056 -0.00065
H12 0.00003 -0.00006 -0.00046
H13 0.00027 0.00038 -0.00025
H14 -0.00035 0.00151 0.00140
H15 0.00005 0.00024 -0.00028
H16 -0.00002 0.00030 0.00020
H17 0.00000 -0.00033 -0.00066
H18 -0.00034 0.00014 -0.00006
H19 -0.00290 0.00093 0.00038
H20 0.12851 -0.03842 -0.00706
H21 -0.00322 0.00106 -0.00030
H22 0.00034 0.00090 -0.00007
H23 -0.00028 0.00046 0.00105
H24 0.00033 0.00032 0.00013
H25 0.00027 -0.00026 0.00030
H26 -0.00030 0.00070 0.00076
H27 -0.00045 0.00110 -0.00021
Mg1 0.00009 -0.00024 -0.00026
Mg2 -0.00015 -0.00014 0.00088
Mg3 0.00001 0.00007 0.00050
Mg4 0.00056 -0.00037 0.00002
Mg5 -0.00031 -0.00016 0.00043
Mg6 -0.00017 -0.00054 -0.00029
Mg7 -0.00022 -0.00696 -0.00418
Mg8 0.01011 0.02214 0.00840
Mg9 0.00039 0.00020 -0.00043
K1 0.00030 -0.00085 0.00021
Rb1 0.00039 -0.00183 -0.00034
Rb2 0.00243 -0.00095 -0.00504
Rb3 0.00260 0.00213 -0.00343
Rb4 0.00054 0.00107 0.00090
Au1 0.00357 0.00040 0.00095
Au2 -0.27127 0.03028 -0.00121
Au3 0.00011 0.00022 -0.00021
Au4 0.00007 -0.00063 -0.00022

Au2 moved by -0.01500 0.00001 0.00000
H1 -0.00010 0.00003 0.00000
H2 -0.11737 0.01658 -0.00897
H3 0.00031 -0.00047 -0.00001
H4 0.00001 0.00033 0.00036
H5 0.00189 -0.00085 -0.00204
H6 -0.00025 -0.00023 -0.00021
H7 0.00003 0.00017 0.00046
H8 -0.00020 -0.00496 -0.00234
H9 0.00018 -0.00024 0.00008
H10 0.00005 0.00031 0.00028
H11 -0.00004 -0.00076 -0.00064
H12 0.00021 -0.00034 -0.00002
H13 -0.00042 0.00022 0.00076
H14 -0.00005 0.00122 0.00126
H15 -0.00018 0.00011 0.00007
H16 0.00006 0.00061 0.00025
H17 -0.00029 -0.00051 -0.00087
H18 -0.00017 -0.00003 0.00004
H19 0.00292 -0.00032 -0.00065
H20 -0.13610 0.04162 0.00697
H21 0.00257 -0.00207 0.00035
H22 -0.00021 0.00047 -0.00047
H23 -0.00020 0.00023 0.00093
H24 -0.00047 0.00016 0.00040
H25 -0.00067 0.00005 0.00010
H26 0.00017 -0.00001 0.00023
H27 0.00013 -0.00089 -0.00013
Mg1 -0.00013 -0.00029 0.00014
Mg2 -0.00008 -0.00017 0.00053
Mg3 0.00026 -0.00026 -0.00002
Mg4 -0.00019 -0.00009 -0.00083
Mg5 -0.00017 0.00025 -0.00088
Mg6 0.00015 -0.00062 -0.00079
Mg7 0.00059 0.00692 0.00424
Mg8 -0.01045 -0.02267 -0.00794
Mg9 -0.00060 -0.00058 0.00049
K1 -0.00096 -0.00031 0.00046
Rb1 -0.00001 0.00203 -0.00002
Rb2 -0.00199 0.00138 0.00524
Rb3 -0.00299 -0.00061 0.00402
Rb4 -0.00085 0.00061 -0.00069
Au1 -0.00292 0.00036 0.00120
Au2 0.26804 -0.03571 -0.00136
Au3 0.00044 0.00008 0.00011
Au4 0.00002 -0.00074 -0.00011

Au2 moved by -0.00060 0.01499 -0.00002
H1 -0.00006 -0.00053 -0.00021
H2 -0.01558 0.00966 -0.01174
H3 0.00010 -0.00052 0.00013
H4 0.00024 -0.00020 -0.00029
H5 0.00058 -0.00238 -0.00254
H6 0.00011 -0.00057 -0.00152
H7 -0.00009 -0.00027 0.00000
H8 0.00635 0.05452 0.02106
H9 0.00001 -0.00014 0.00036
H10 -0.00020 -0.00034 -0.00031
H11 0.00000 -0.00047 -0.00074
H12 -0.00039 -0.00092 -0.00075
H13 0.00025 0.00007 -0.00052
H14 -0.00025 0.00179 0.00164
H15 0.00053 0.00033 -0.00072
H16 0.00012 0.00007 0.00032
H17 0.00002 -0.00016 -0.00066
H18 -0.00029 -0.00026 0.00003
H19 0.00123 0.00373 0.00394
H20 -0.04777 0.01952 -0.00824
H21 0.00185 0.00836 -0.00275
H22 0.00078 -0.00004 -0.00059
H23 -0.00035 0.00031 0.00104
H24 0.00096 -0.00024 0.00025
H25 -0.00057 -0.00100 -0.00043
H26 -0.00055 0.00071 0.00089
H27 -0.00084 -0.00069 -0.00002
Mg1 0.00045 0.00067 -0.00168
Mg2 -0.00027 0.00079 0.00177
Mg3 -0.00002 0.00035 0.00113
Mg4 0.00056 0.00087 -0.00058
Mg5 0.00003 0.00087 0.00262
Mg6 -0.00063 0.00004 -0.00023
Mg7 0.00428 0.01239 0.00289
Mg8 0.00761 0.01982 0.00583
Mg9 -0.00089 0.00203 0.00017
K1 0.00165 -0.00070 -0.00053
Rb1 -0.00294 0.00124 -0.00151
Rb2 -0.00225 -0.00075 0.00174
Rb3 0.00113 0.00039 0.00009
Rb4 0.00081 -0.00028 -0.00030
Au1 0.00049 0.00033 0.00127
Au2 0.04394 -0.12716 -0.01027
Au3 -0.00028 -0.00056 0.00004
Au4 0.00013 -0.00066 -0.00009

Au2 moved by 0.00060 -0.01499 0.00002
H1 -0.00011 0.00066 0.00041
H2 0.01377 -0.00898 0.01031
H3 0.00038 -0.00008 0.00011
H4 0.00001 0.00068 0.00067
H5 0.00002 -0.00060 -0.00172
H6 -0.00060 0.00003 0.00056
H7 0.00015 0.00041 0.00045
H8 -0.00586 -0.05635 -0.02389
H9 0.00043 -0.00035 -0.00012
H10 0.00063 0.00085 0.00065
H11 -0.00006 -0.00085 -0.00055
H12 0.00062 0.00050 0.00026
H13 -0.00039 0.00051 0.00104
H14 -0.00014 0.00096 0.00102
H15 -0.00066 -0.00001 0.00050
H16 -0.00009 0.00083 0.00014
H17 -0.00031 -0.00067 -0.00086
H18 -0.00022 0.00035 -0.00005
H19 -0.00114 -0.00303 -0.00410
H20 0.04910 -0.02084 0.00730
H21 -0.00238 -0.00920 0.00271
H22 -0.00066 0.00137 0.00003
H23 -0.00013 0.00038 0.00094
H24 -0.00111 0.00067 0.00029
H25 0.00016 0.00075 0.00082
H26 0.00041 -0.00004 0.00010
H27 0.00049 0.00089 -0.00032
Mg1 -0.00049 -0.00116 0.00154
Mg2 0.00004 -0.00106 -0.00032
Mg3 0.00030 -0.00052 -0.00063
Mg4 -0.00018 -0.00130 -0.00024
Mg5 -0.00051 -0.00073 -0.00304
Mg6 0.00060 -0.00115 -0.00087
Mg7 -0.00411 -0.01172 -0.00259
Mg8 -0.00767 -0.02014 -0.00519
Mg9 0.00069 -0.00234 -0.00010
K1 -0.00230 -0.00051 0.00120
Rb1 0.00334 -0.00116 0.00116
Rb2 0.00264 0.00120 -0.00143
Rb3 -0.00138 0.00115 0.00035
Rb4 -0.00108 0.00195 0.00051
Au1 0.00015 0.00046 0.00089
Au2 -0.04314 0.12801 0.01246
Au3 0.00082 0.00087 -0.00016
Au4 -0.00004 -0.00070 -0.00023

Au2 moved by -0.00681 -0.00436 0.01264
H1 0.00021 0.00012 0.00075
H2 -0.04393 -0.00454 0.01657
H3 0.00051 -0.00008 0.00062
H4 0.00003 0.00025 0.00056
H5 0.00081 -0.00117 -0.00245
H6 -0.00018 -0.00013 -0.00018
H7 -0.00028 0.00006 0.00099
H8 0.00006 0.00223 0.01749
H9 -0.00016 -0.00007 0.00074
H10 0.00019 -0.00006 0.00129
H11 -0.00008 -0.00077 -0.00063
H12 0.00040 -0.00076 0.00032
H13 -0.00053 -0.00016 0.00152
H14 -0.00027 0.00146 0.00123
H15 -0.00043 -0.00047 0.00064
H16 0.00001 0.00036 0.00056
H17 -0.00033 -0.00058 -0.00069
H18 -0.00029 -0.00019 0.00037
H19 0.00185 0.00424 0.00123
H20 -0.05320 0.00494 0.02035
H21 -0.00017 -0.00746 0.00047
H22 0.00027 0.00070 -0.00065
H23 -0.00023 0.00019 0.00081
H24 -0.00097 -0.00041 0.00022
H25 -0.00113 0.00058 0.00015
H26 0.00005 -0.00010 -0.00009
H27 0.00077 -0.00139 -0.00019
Mg1 0.00000 -0.00047 -0.00176
Mg2 -0.00064 -0.00024 0.00032
Mg3 0.00066 -0.00024 -0.00064
Mg4 -0.00015 0.00052 -0.00169
Mg5 -0.00055 0.00114 -0.00268
Mg6 0.00057 0.00003 -0.00173
Mg7 0.00024 0.00107 0.00789
Mg8 -0.00544 -0.01104 0.00282
Mg9 -0.00013 -0.00045 0.00160
K1 -0.00044 -0.00061 0.00068
Rb1 0.00049 0.00023 0.00042
Rb2 -0.00491 0.00150 0.00769
Rb3 -0.00468 -0.00083 0.00595
Rb4 -0.00006 0.00041 0.00012
Au1 -0.00092 0.00071 0.00083
Au2 0.11230 0.01165 -0.08191
Au3 0.00064 0.00064 0.00010
Au4 0.00004 -0.00081 0.00000

Au2 moved by 0.00681 0.00436 -0.01264
H1 -0.00039 0.00000 -0.00055
H2 0.04361 0.00397 -0.01737
H3 -0.00005 -0.00052 -0.00038
H4 0.00021 0.00024 -0.00018
H5 -0.00021 -0.00179 -0.00180
H6 -0.00030 -0.00040 -0.00078
H7 0.00033 0.00009 -0.00054
H8 0.00116 0.00026 -0.01744
H9 0.00061 -0.00041 -0.00052
H10 0.00026 0.00055 -0.00093
H11 0.00001 -0.00056 -0.00066
H12 -0.00017 0.00034 -0.00080
H13 0.00039 0.00076 -0.00101
H14 -0.00012 0.00128 0.00143
H15 0.00030 0.00080 -0.00085
H16 0.00003 0.00055 -0.00010
H17 0.00004 -0.00026 -0.00085
H18 -0.00022 0.00029 -0.00038
H19 -0.00177 -0.00357 -0.00150
H20 0.05463 -0.00576 -0.02197
H21 -0.00047 0.00657 -0.00041
H22 -0.00016 0.00063 0.00009
H23 -0.00026 0.00049 0.00117
H24 0.00082 0.00087 0.00033
H25 0.00072 -0.00080 0.00024
H26 -0.00019 0.00078 0.00108
H27 -0.00106 0.00156 -0.00015
Mg1 -0.00005 -0.00004 0.00162
Mg2 0.00041 -0.00003 0.00112
Mg3 -0.00038 0.00006 0.00114
Mg4 0.00051 -0.00095 0.00086
Mg5 0.00010 -0.00103 0.00227
Mg6 -0.00061 -0.00117 0.00063
Mg7 0.00028 -0.00121 -0.00779
Mg8 0.00458 0.00997 -0.00257
Mg9 -0.00008 0.00010 -0.00152
K1 -0.00020 -0.00056 -0.00002
Rb1 -0.00014 -0.00002 -0.00080
Rb2 0.00551 -0.00114 -0.00767
Rb3 0.00416 0.00229 -0.00523
Rb4 -0.00024 0.00124 0.00008
Au1 0.00153 0.00008 0.00133
Au2 -0.11313 -0.01266 0.08190
Au3 -0.00010 -0.00031 -0.00021
Au4 0.00005 -0.00056 -0.00032

Au3 moved by 0.01500 -0.00001 0.00000
H1 -0.00011 0.00009 0.00012
H2 -0.00029 -0.00019 -0.00089
H3 0.00037 -0.00045 0.00031
H4 0.00031 0.00019 -0.00006
H5 0.00047 -0.00149 -0.00198
H6 -0.00004 -0.00007 -0.00063
H7 -0.00003 -0.00016 0.00010
H8 0.00069 0.00121 -0.00047
H9 0.00039 -0.00045 0.00022
H10 0.00020 0.00030 0.00007
H11 0.00093 -0.00080 -0.00099
H12 -0.00004 -0.00020 -0.00041
H13 0.00027 -0.00018 -0.00023
H14 -0.00021 0.00150 0.00132
H15 0.00007 -0.00007 -0.00051
H16 -0.00037 0.00037 0.00019
H17 0.03664 0.01630 0.01840
H18 -0.00024 0.00000 0.00011
H19 0.00083 -0.00025 0.00054
H20 0.00093 -0.00089 -0.00032
H21 0.00122 -0.00223 -0.00113
H22 0.00033 0.00077 -0.00029
H23 0.00116 0.00100 0.00160
H24 0.00046 0.00029 0.00025
H25 0.00028 0.00082 0.00022
H26 0.02864 0.01140 0.01851
H27 -0.00017 0.00048 0.00001
Mg1 0.00031 0.00010 -0.00034
Mg2 -0.00051 -0.00014 0.00090
Mg3 0.00021 -0.00012 0.00087
Mg4 0.00058 -0.00027 -0.00083
Mg5 -0.00040 0.00024 0.00105
Mg6 -0.00015 -0.00012 -0.00020
Mg7 0.00350 0.00229 -0.00082
Mg8 -0.00122 -0.00008 -0.00027
Mg9 -0.00058 -0.00031 -0.00003
K1 0.00162 -0.00153 0.00323
Rb1 0.00586 0.00143 -0.00478
Rb2 0.00201 -0.00050 -0.00301
Rb3 0.00161 -0.00246 -0.00028
Rb4 0.00125 0.00110 0.00060
Au1 0.00048 0.00040 0.00101
Au2 -0.00071 -0.00058 0.00043
Au3 -0.08435 -0.02583 -0.03124
Au4 -0.00217 -0.00091 -0.00035

Au3 moved by -0.01500 0.00001 0.00000
H1 -0.00006 0.00005 0.00008
H2 -0.00064 -0.00055 -0.00074
H3 0.00012 -0.00013 -0.00005
H4 -0.00006 0.00031 0.00043
H5 0.00012 -0.00150 -0.00228
H6 -0.00045 -0.00044 -0.00034
H7 0.00008 0.00031 0.00034
H8 0.00057 0.00107 0.00036
H9 0.00002 -0.00003 0.00003
H10 0.00022 0.00023 0.00027
H11 -0.00098 -0.00053 -0.00030
H12 0.00027 -0.00020 -0.00009
H13 -0.00040 0.00077 0.00074
H14 -0.00019 0.00124 0.00135
H15 -0.00018 0.00042 0.00028
H16 0.00040 0.00055 0.00030
H17 -0.03732 -0.01757 -0.02056
H18 -0.00027 0.00010 -0.00012
H19 -0.00075 0.00109 -0.00063
H20 0.00123 -0.00090 -0.00092
H21 -0.00174 0.00140 0.00109
H22 -0.00019 0.00057 -0.00028
H23 -0.00166 -0.00033 0.00037
H24 -0.00062 0.00012 0.00031
H25 -0.00068 -0.00109 0.00015
H26 -0.02820 -0.01029 -0.01700
H27 -0.00018 -0.00037 -0.00035
Mg1 -0.00035 -0.00060 0.00014
Mg2 0.00025 -0.00017 0.00057
Mg3 0.00011 -0.00008 -0.00034
Mg4 -0.00018 -0.00017 -0.00001
Mg5 -0.00008 -0.00016 -0.00137
Mg6 0.00011 -0.00102 -0.00092
Mg7 -0.00269 -0.00247 0.00081
Mg8 0.00002 -0.00099 0.00049
Mg9 0.00037 -0.00003 0.00008
K1 -0.00227 0.00038 -0.00269
Rb1 -0.00535 -0.00116 0.00420
Rb2 -0.00168 0.00096 0.00348
Rb3 -0.00186 0.00414 0.00072
Rb4 -0.00146 0.00060 -0.00030
Au1 0.00017 0.00038 0.00115
Au2 -0.00038 0.00053 0.00011
Au3 0.08475 0.02602 0.03142
Au4 0.00204 -0.00047 0.00002

Au3 moved by -0.00060 0.01499 -0.00002
H1 -0.00013 -0.00002 -0.00009
H2 -0.00042 -0.00030 -0.00082
H3 0.00044 0.00000 -0.00008
H4 0.00012 0.00034 0.00000
H5 0.00034 -0.00141 -0.00206
H6 -0.00055 -0.00001 -0.00066
H7 0.00006 -0.00093 0.00050
H8 0.00077 0.00149 -0.00045
H9 0.00023 -0.00234 0.00160
H10 0.00005 -0.00012 -0.00012
H11 -0.00015 -0.00054 -0.00035
H12 0.00011 -0.00041 -0.00092
H13 0.00012 -0.00012 0.00019
H14 -0.00027 0.00157 0.00127
H15 -0.00012 -0.00010 -0.00001
H16 -0.00019 -0.00056 -0.00031
H17 0.01685 0.09436 0.07281
H18 -0.00025 -0.00040 0.00003
H19 -0.00185 0.00210 -0.00039
H20 0.00109 -0.00085 -0.00063
H21 0.00002 -0.00074 -0.00004
H22 0.00004 0.00068 -0.00037
H23 0.00002 0.00053 0.00146
H24 -0.00002 0.00017 0.00027
H25 0.00130 0.00179 0.00016
H26 0.01061 0.06554 0.05996
H27 -0.00080 -0.00068 -0.00061
Mg1 -0.00193 0.00059 0.00048
Mg2 -0.00004 -0.00035 0.00131
Mg3 0.00186 0.00071 0.00127
Mg4 0.00069 0.00061 0.00012
Mg5 -0.00044 0.00054 0.00010
Mg6 -0.00035 0.00028 -0.00080
Mg7 0.00024 0.00304 -0.00144
Mg8 -0.00097 -0.00042 -0.00024
Mg9 0.00017 0.00011 -0.00050
K1 -0.00085 -0.00105 -0.00165
Rb1 0.00091 -0.00044 -0.00154
Rb2 -0.00044 -0.00056 0.00061
Rb3 -0.00435 0.00836 0.00027
Rb4 0.00090 0.00072 0.00055
Au1 0.00027 0.00059 0.00080
Au2 -0.00047 -0.00073 0.00063
Au3 -0.02256 -0.17089 -0.13001
Au4 -0.00006 -0.00014 -0.00032

Au3 moved by 0.00060 -0.01499 0.00002
H1 -0.00004 0.00016 0.00030
H2 -0.00050 -0.00044 -0.00082
H3 0.00003 -0.00058 0.00035
H4 0.00013 0.00016 0.00038
H5 0.00025 -0.00159 -0.00222
H6 0.00008 -0.00050 -0.00029
H7 -0.00001 0.00114 -0.00005
H8 0.00049 0.00076 0.00034
H9 0.00021 0.00202 -0.00144
H10 0.00036 0.00064 0.00045
H11 0.00009 -0.00079 -0.00095
H12 0.00011 0.00002 0.00041
H13 -0.00025 0.00072 0.00033
H14 -0.00013 0.00117 0.00138
H15 0.00001 0.00048 -0.00022
H16 0.00022 0.00149 0.00080
H17 -0.01582 -0.09245 -0.06973
H18 -0.00027 0.00052 -0.00004
H19 0.00202 -0.00132 0.00031
H20 0.00108 -0.00094 -0.00062
H21 -0.00055 -0.00008 0.00000
H22 0.00010 0.00066 -0.00020
H23 -0.00051 0.00016 0.00052
H24 -0.00014 0.00025 0.00029
H25 -0.00178 -0.00213 0.00022
H26 -0.01137 -0.06542 -0.06234
H27 0.00045 0.00080 0.00027
Mg1 0.00198 -0.00118 -0.00073
Mg2 -0.00021 0.00003 0.00013
Mg3 -0.00164 -0.00097 -0.00081
Mg4 -0.00029 -0.00106 -0.00096
Mg5 -0.00005 -0.00046 -0.00043
Mg6 0.00031 -0.00144 -0.00031
Mg7 0.00056 -0.00330 0.00144
Mg8 -0.00022 -0.00066 0.00048
Mg9 -0.00036 -0.00044 0.00058
K1 0.00015 -0.00012 0.00222
Rb1 -0.00059 0.00063 0.00119
Rb2 0.00079 0.00106 -0.00025
Rb3 0.00393 -0.00646 0.00021
Rb4 -0.00114 0.00100 -0.00029
Au1 0.00037 0.00020 0.00137
Au2 -0.00063 0.00066 -0.00007
Au3 0.02265 0.16883 0.12882
Au4 0.00012 -0.00123 0.00000

Au3 moved by -0.00681 -0.00436 0.01264
H1 -0.00021 0.00004 0.00016
H2 -0.00052 -0.00052 -0.00072
H3 -0.00016 -0.00025 0.00037
H4 0.00008 0.00018 0.00050
H5 0.00008 -0.00203 -0.00240
H6 0.00005 -0.00038 -0.00011
H7 0.00015 0.00101 0.00020
H8 0.00052 0.00038 0.00007
H9 0.00005 0.00259 -0.00166
H10 0.00024 0.00021 0.00004
H11 -0.00058 -0.00044 -0.00033
H12 0.00019 0.00000 -0.00041
H13 0.00003 0.00060 0.00019
H14 -0.00017 0.00103 0.00105
H15 0.00016 0.00071 -0.00015
H16 -0.00015 0.00032 -0.00052
H17 -0.00399 0.02643 0.05960
H18 -0.00052 0.00036 -0.00038
H19 0.00122 0.00002 0.00058
H20 0.00133 -0.00107 -0.00071
H21 0.00046 -0.00002 0.00002
H22 0.00003 0.00062 -0.00016
H23 -0.00085 0.00039 0.00085
H24 -0.00029 0.00011 0.00010
H25 -0.00211 -0.00239 0.00105
H26 -0.00138 0.02237 0.07052
H27 -0.00190 -0.00122 -0.00134
Mg1 0.00212 -0.00170 -0.00107
Mg2 0.00017 -0.00035 0.00048
Mg3 -0.00222 -0.00167 -0.00160
Mg4 0.00042 -0.00027 0.00092
Mg5 -0.00052 -0.00014 -0.00012
Mg6 -0.00003 -0.00085 0.00008
Mg7 -0.00298 0.00592 0.00128
Mg8 -0.00059 -0.00034 0.00026
Mg9 0.00157 0.00028 0.00006
K1 0.00189 -0.00241 0.00478
Rb1 -0.00738 -0.00192 0.00533
Rb2 -0.00412 0.00130 0.00656
Rb3 -0.00056 0.00095 -0.00016
Rb4 0.00041 0.00063 0.00080
Au1 0.00018 0.00034 0.00152
Au2 -0.00063 0.00051 0.00020
Au3 0.01969 -0.04849 -0.14609
Au4 0.00085 -0.00086 0.00038

Au3 moved by 0.00681 0.00436 -0.01264
H1 0.00003 0.00010 0.00004
H2 -0.00041 -0.00021 -0.00090
H3 0.00063 -0.00034 -0.00010
H4 0.00017 0.00031 -0.00013
H5 0.00051 -0.00097 -0.00187
H6 -0.00052 -0.00015 -0.00085
H7 -0.00010 -0.00081 0.00024
H8 0.00075 0.00190 -0.00018
H9 0.00035 -0.00293 0.00179
H10 0.00018 0.00031 0.00029
H11 0.00052 -0.00089 -0.00097
H12 0.00003 -0.00040 -0.00011
H13 -0.00016 0.00000 0.00033
H14 -0.00022 0.00171 0.00162
H15 -0.00027 -0.00034 -0.00009
H16 0.00018 0.00060 0.00100
H17 0.00449 -0.02622 -0.06160
H18 0.00001 -0.00024 0.00036
H19 -0.00115 0.00080 -0.00067
H20 0.00083 -0.00071 -0.00054
H21 -0.00098 -0.00081 -0.00005
H22 0.00012 0.00072 -0.00041
H23 0.00037 0.00029 0.00114
H24 0.00014 0.00031 0.00046
H25 0.00170 0.00212 -0.00068
H26 0.00052 -0.02313 -0.07066
H27 0.00157 0.00135 0.00103
Mg1 -0.00207 0.00114 0.00083
Mg2 -0.00043 0.00004 0.00099
Mg3 0.00244 0.00140 0.00212
Mg4 -0.00001 -0.00018 -0.00177
Mg5 0.00003 0.00022 -0.00020
Mg6 -0.00001 -0.00031 -0.00119
Mg7 0.00384 -0.00613 -0.00132
Mg8 -0.00062 -0.00073 -0.00003
Mg9 -0.00180 -0.00061 0.00000
K1 -0.00261 0.00126 -0.00424
Rb1 0.00805 0.00218 -0.00594
Rb2 0.00430 -0.00077 -0.00592
Rb3 0.00032 0.00059 0.00061
Rb4 -0.00067 0.00106 -0.00055
Au1 0.00047 0.00044 0.00064
Au2 -0.00046 -0.00057 0.00034
Au3 -0.01924 0.04911 0.14781
Au4 -0.00082 -0.00051 -0.00069

Au4 moved by 0.01500 -0.00001 0.00000
H1 -0.00006 0.00005 0.00006
H2 -0.00037 -0.00043 -0.00075
H3 0.00036 -0.00015 -0.00003
H4 0.00004 0.00053 0.00023
H5 0.00011 -0.00140 -0.00220
H6 -0.00012 0.00021 -0.00069
H7 0.00018 0.00023 0.00048
H8 0.00078 0.00100 0.00013
H9 0.00033 -0.00027 0.00018
H10 0.00004 0.00020 0.00004
H11 0.03485 -0.01514 -0.01863
H12 0.00022 -0.00015 -0.00038
H13 0.00015 0.00082 0.00081
H14 -0.00011 0.00130 0.00140
H15 -0.00003 0.00051 0.00019
H16 0.00007 0.00040 0.00031
H17 0.00065 -0.00022 -0.00036
H18 -0.00046 0.00009 0.00004
H19 0.00019 0.00044 -0.00008
H20 0.00132 -0.00098 -0.00083
H21 0.00007 -0.00032 0.00006
H22 0.00030 0.00148 -0.00057
H23 0.02569 -0.00638 -0.01053
H24 0.00034 0.00174 0.00082
H25 0.00053 -0.00080 0.00027
H26 0.00133 -0.00016 0.00019
H27 0.00063 -0.00051 -0.00054
Mg1 -0.00036 -0.00043 -0.00007
Mg2 -0.00006 -0.00057 0.00092
Mg3 0.00038 -0.00026 -0.00040
Mg4 0.00033 -0.00015 0.00023
Mg5 -0.00021 -0.00036 -0.00045
Mg6 -0.00014 -0.00079 -0.00156
Mg7 -0.00020 -0.00039 -0.00013
Mg8 -0.00117 -0.00109 0.00024
Mg9 0.00371 -0.00064 0.00056
K1 0.00152 0.00022 -0.00269
Rb1 0.00574 -0.00105 0.00357
Rb2 0.00176 0.00098 0.00305
Rb3 0.00149 0.00381 0.00075
Rb4 0.00103 0.00067 -0.00017
Au1 0.00042 0.00066 0.00089
Au2 -0.00052 0.00006 0.00031
Au3 -0.00174 -0.00004 -0.00026
Au4 -0.07901 0.01731 0.02559

Au4 moved by -0.01500 0.00001 0.00000
H1 -0.00011 0.00009 0.00014
H2 -0.00056 -0.00030 -0.00088
H3 0.00012 -0.00044 0.00029
H4 0.00021 -0.00003 0.00014
H5 0.00049 -0.00159 -0.00207
H6 -0.00035 -0.00074 -0.00027
H7 -0.00014 -0.00008 -0.00004
H8 0.00049 0.00129 -0.00025
H9 0.00011 -0.00019 0.00006
H10 0.00038 0.00034 0.00031
H11 -0.03462 0.01328 0.01658
H12 0.00001 -0.00024 -0.00011
H13 -0.00028 -0.00023 -0.00030
H14 -0.00029 0.00144 0.00128
H15 -0.00009 -0.00015 -0.00042
H16 -0.00004 0.00050 0.00016
H17 -0.00094 -0.00061 -0.00116
H18 -0.00004 0.00001 -0.00008
H19 -0.00013 0.00039 -0.00003
H20 0.00084 -0.00081 -0.00042
H21 -0.00065 -0.00047 -0.00006
H22 -0.00017 -0.00014 0.00001
H23 -0.02670 0.00756 0.01319
H24 -0.00054 -0.00139 -0.00028
H25 -0.00091 0.00054 0.00010
H26 -0.00148 0.00086 0.00081
H27 -0.00088 0.00064 0.00021
Mg1 0.00033 -0.00009 -0.00013
Mg2 -0.00018 0.00027 0.00054
Mg3 -0.00010 0.00006 0.00093
Mg4 0.00007 -0.00029 -0.00108
Mg5 -0.00027 0.00043 0.00009
Mg6 0.00009 -0.00034 0.00048
Mg7 0.00102 0.00016 0.00016
Mg8 0.00000 0.00002 -0.00002
Mg9 -0.00396 0.00032 -0.00056
K1 -0.00213 -0.00136 0.00322
Rb1 -0.00560 0.00133 -0.00413
Rb2 -0.00136 -0.00051 -0.00260
Rb3 -0.00169 -0.00213 -0.00031
Rb4 -0.00134 0.00103 0.00047
Au1 0.00024 0.00012 0.00127
Au2 -0.00057 -0.00011 0.00023
Au3 0.00248 0.00031 0.00016
Au4 0.07926 -0.01876 -0.02565

Au4 moved by -0.00060 0.01499 -0.00002
H1 0.00006 0.00001 -0.00022
H2 -0.00040 -0.00031 -0.00076
H3 0.00011 -0.00003 -0.00007
H4 0.00012 -0.00078 0.00038
H5 0.00031 -0.00119 -0.00201
H6 -0.00002 -0.00263 0.00079
H7 -0.00004 0.00015 0.00002
H8 0.00073 0.00149 -0.00026
H9 0.00051 -0.00004 -0.00004
H10 0.00045 -0.00046 -0.00017
H11 -0.01662 0.09430 0.07485
H12 0.00010 -0.00059 -0.00021
H13 -0.00033 -0.00027 0.00008
H14 -0.00026 0.00165 0.00101
H15 -0.00008 -0.00014 -0.00008
H16 0.00014 0.00013 -0.00001
H17 0.00001 -0.00028 -0.00051
H18 -0.00006 -0.00021 -0.00095
H19 0.00009 0.00041 -0.00018
H20 0.00102 -0.00082 -0.00061
H21 -0.00037 -0.00050 0.00006
H22 0.00202 0.00310 -0.00037
H23 -0.00770 0.06088 0.05893
H24 -0.00053 -0.00032 0.00011
H25 -0.00161 0.00125 0.00008
H26 -0.00052 0.00055 0.00095
H27 0.00026 -0.00040 -0.00024
Mg1 -0.00014 -0.00046 0.00067
Mg2 0.00155 0.00058 0.00173
Mg3 -0.00138 0.00069 0.00126
Mg4 -0.00039 0.00055 -0.00011
Mg5 -0.00007 0.00092 -0.00037
Mg6 0.00045 0.00018 -0.00010
Mg7 0.00033 0.00015 -0.00037
Mg8 -0.00049 -0.00048 -0.00048
Mg9 -0.00034 0.00437 -0.00173
K1 -0.00012 -0.00125 -0.00115
Rb1 -0.00097 -0.00027 -0.00161
Rb2 0.00060 -0.00063 -0.00009
Rb3 0.00361 0.00675 0.00025
Rb4 -0.00130 0.00075 0.00052
Au1 0.00021 -0.00085 0.00184
Au2 -0.00049 0.00000 0.00015
Au3 0.00014 0.00069 -0.00019
Au4 0.02141 -0.16661 -0.13078

Au4 moved by 0.00060 -0.01499 0.00002
H1 -0.00023 0.00014 0.00044
H2 -0.00053 -0.00043 -0.00087
H3 0.00039 -0.00055 0.00034
H4 0.00012 0.00134 -0.00002
H5 0.00028 -0.00181 -0.00227
H6 -0.00050 0.00228 -0.00184
H7 0.00009 0.00001 0.00044
H8 0.00054 0.00078 0.00013
H9 -0.00011 -0.00042 0.00029
H10 -0.00004 0.00101 0.00052
H11 0.01552 -0.09280 -0.07131
H12 0.00014 0.00022 -0.00029
H13 0.00021 0.00087 0.00044
H14 -0.00014 0.00109 0.00165
H15 -0.00005 0.00051 -0.00015
H16 -0.00011 0.00077 0.00048
H17 -0.00030 -0.00056 -0.00102
H18 -0.00044 0.00032 0.00092
H19 -0.00003 0.00042 0.00008
H20 0.00115 -0.00097 -0.00064
H21 -0.00021 -0.00029 -0.00007
H22 -0.00198 -0.00185 -0.00017
H23 0.00746 -0.06068 -0.06026
H24 0.00033 0.00070 0.00043
H25 0.00130 -0.00157 0.00030
H26 0.00037 0.00016 0.00005
H27 -0.00052 0.00052 -0.00011
Mg1 0.00010 -0.00007 -0.00089
Mg2 -0.00188 -0.00096 -0.00033
Mg3 0.00176 -0.00095 -0.00079
Mg4 0.00078 -0.00100 -0.00073
Mg5 -0.00041 -0.00087 0.00003
Mg6 -0.00049 -0.00131 -0.00099
Mg7 0.00047 -0.00036 0.00043
Mg8 -0.00068 -0.00060 0.00073
Mg9 0.00014 -0.00486 0.00171
K1 -0.00046 0.00007 0.00174
Rb1 0.00129 0.00047 0.00126
Rb2 -0.00020 0.00115 0.00046
Rb3 -0.00367 -0.00493 0.00023
Rb4 0.00101 0.00096 -0.00027
Au1 0.00045 0.00159 0.00036
Au2 -0.00060 -0.00004 0.00037
Au3 0.00042 -0.00039 0.00008
Au4 -0.02073 0.16292 0.12910

Au4 moved by -0.00681 -0.00436 0.01264
H1 0.00000 0.00008 0.00024
H2 -0.00057 -0.00049 -0.00090
H3 0.00046 -0.00041 0.00047
H4 0.00010 0.00087 0.00002
H5 0.00039 -0.00206 -0.00221
H6 -0.00053 0.00218 -0.00201
H7 -0.00015 -0.00007 0.00022
H8 0.00058 0.00073 -0.00038
H9 -0.00028 -0.00025 0.00030
H10 0.00065 0.00021 -0.00035
H11 -0.02727 0.04190 0.07875
H12 0.00036 0.00005 -0.00048
H13 -0.00049 0.00005 -0.00045
H14 -0.00021 0.00110 0.00142
H15 -0.00033 0.00030 -0.00047
H16 -0.00005 0.00044 0.00000
H17 -0.00038 -0.00034 -0.00075
H18 -0.00019 0.00030 -0.00031
H19 -0.00015 0.00039 0.00008
H20 0.00117 -0.00115 -0.00058
H21 -0.00057 -0.00042 -0.00022
H22 -0.00140 -0.00082 0.00058
H23 -0.01935 0.02898 0.08712
H24 -0.00160 -0.00150 -0.00040
H25 0.00067 -0.00084 0.00085
H26 -0.00082 0.00093 0.00083
H27 0.00128 -0.00058 -0.00092
Mg1 0.00015 -0.00036 -0.00028
Mg2 -0.00230 -0.00109 -0.00040
Mg3 0.00220 -0.00137 -0.00057
Mg4 -0.00024 -0.00036 0.00028
Mg5 -0.00026 0.00021 0.00078
Mg6 0.00048 -0.00060 0.00080
Mg7 -0.00027 0.00018 -0.00006
Mg8 0.00027 -0.00004 -0.00001
Mg9 -0.00186 0.00650 -0.00083
K1 -0.00423 -0.00282 0.00653
Rb1 0.00229 -0.00056 0.00105
Rb2 0.00233 0.00048 0.00335
Rb3 -0.00110 -0.00158 -0.00068
Rb4 -0.00177 0.00074 0.00113
Au1 0.00031 0.00125 0.00092
Au2 -0.00061 -0.00001 0.00043
Au3 0.00116 -0.00007 0.00048
Au4 0.05214 -0.07008 -0.17339

Au4 moved by 0.00681 0.00436 -0.01264
H1 -0.00015 0.00007 -0.00004
H2 -0.00036 -0.00024 -0.00074
H3 0.00002 -0.00018 -0.00021
H4 0.00015 -0.00034 0.00034
H5 0.00021 -0.00092 -0.00205
H6 0.00001 -0.00261 0.00094
H7 0.00019 0.00022 0.00022
H8 0.00070 0.00156 0.00026
H9 0.00069 -0.00022 -0.00007
H10 -0.00024 0.00033 0.00070
H11 0.02727 -0.04046 -0.07891
H12 -0.00013 -0.00043 -0.00003
H13 0.00037 0.00055 0.00097
H14 -0.00019 0.00165 0.00125
H15 0.00020 0.00006 0.00023
H16 0.00007 0.00046 0.00047
H17 0.00008 -0.00050 -0.00078
H18 -0.00032 -0.00020 0.00027
H19 0.00022 0.00043 -0.00018
H20 0.00100 -0.00064 -0.00066
H21 -0.00001 -0.00037 0.00021
H22 0.00154 0.00220 -0.00114
H23 0.01866 -0.03103 -0.08775
H24 0.00142 0.00189 0.00097
H25 -0.00106 0.00058 -0.00047
H26 0.00068 -0.00024 0.00017
H27 -0.00154 0.00070 0.00059
Mg1 -0.00018 -0.00014 0.00008
Mg2 0.00198 0.00073 0.00189
Mg3 -0.00183 0.00112 0.00109
Mg4 0.00064 -0.00009 -0.00113
Mg5 -0.00022 -0.00015 -0.00112
Mg6 -0.00051 -0.00052 -0.00191
Mg7 0.00109 -0.00037 0.00009
Mg8 -0.00148 -0.00106 0.00023
Mg9 0.00168 -0.00690 0.00077
K1 0.00381 0.00172 -0.00624
Rb1 -0.00196 0.00077 -0.00140
Rb2 -0.00191 0.00002 -0.00296
Rb3 0.00092 0.00323 0.00115
Rb4 0.00145 0.00096 -0.00084
Au1 0.00035 -0.00050 0.00124
Au2 -0.00047 -0.00004 0.00010
Au3 -0.00057 0.00037 -0.00060
Au4 -0.05226 0.06854 0.17495
```

### The modes' shifts

Each relaxed mode's eigenvector was applied to the two cells' dynamical matrices, which gives its frequency in each to first order and keeps the modes paired. The bulk modulus from the two cells is 0.5442/0.02400 = 22.7 GPa. For the highest mode the slope is (2105.47 − 2099.09)/0.5442 = 11.73 cm⁻¹ per GPa, and its Grüneisen parameter, the modulus times the slope over the frequency, is 22.7 × 11.73/2102.4 = 0.13. An error bar is half the difference between the slopes from squeezing and from stretching, so it holds both the noise and the curvature.

| cm⁻¹ | Symmetry | Squeezed | Stretched | Slope (cm⁻¹ per GPa) | Grüneisen parameter | Kinetic energy and motion |
| --- | --- | --- | --- | --- | --- | --- |
| 29.69 | A | 29.94 | 29.46 | 0.89 ± 0.04 | 0.68 | Au 60%, Rb 35% |
| 32.12 | A | 32.57 | 31.86 | 1.31 ± 0.35 | 0.93 | Au 63%, Rb 24% |
| 33.83 | A | 33.81 | 33.89 | -0.14 ± 0.10 | -0.09 | Au 85%; shifts AuH₂ groups |
| 39.39 | A | 39.43 | 39.37 | 0.11 ± 0.04 | 0.06 | Au 72%, Rb 27%; shifts AuH₂ groups |
| 40.40 | A | 40.88 | 39.99 | 1.63 ± 0.08 | 0.91 | Au 58%, Rb 33% |
| 42.96 | A | 43.34 | 42.61 | 1.35 ± 0.01 | 0.71 | Au 86%; shifts AuH₂ groups |
| 45.31 | A | 45.80 | 44.88 | 1.69 ± 0.09 | 0.85 | Au 70%, Rb 21%; shifts AuH₂ groups |
| 46.43 | A | 47.02 | 45.88 | 2.09 ± 0.04 | 1.02 | Au 54%, Rb 38% |
| 50.30 | A | 51.18 | 49.47 | 3.15 ± 0.03 | 1.42 | Au 49%, Rb 34%, Mg 15% |
| 52.06 | A | 53.38 | 50.80 | 4.73 ± 0.01 | 2.06 | Au 51%, Rb 45% |
| 54.13 | A | 54.88 | 53.42 | 2.68 ± 0.02 | 1.12 | Au 54%, Rb 30% |
| 56.35 | A | 57.06 | 55.69 | 2.51 ± 0.02 | 1.01 | Rb 50%, Au 33% |
| 57.56 | A | 58.29 | 56.89 | 2.57 ± 0.03 | 1.01 | Au 43%, Rb 40% |
| 59.15 | A | 60.25 | 58.11 | 3.92 ± 0.02 | 1.50 | Rb 43%, Au 30%, Mg 23% |
| 65.48 | A | 66.95 | 64.05 | 5.33 ± 0.02 | 1.85 | Rb 69% |
| 66.43 | A | 67.76 | 65.17 | 4.76 ± 0.03 | 1.62 | Rb 51%, Au 25%, Mg 17% |
| 68.42 | A | 69.67 | 67.22 | 4.49 ± 0.03 | 1.49 | Rb 49%, Au 29%, Mg 17% |
| 72.63 | A | 74.17 | 71.13 | 5.58 ± 0.05 | 1.74 | Rb 71%, Au 23% |
| 73.81 | A | 75.77 | 71.92 | 7.07 ± 0.06 | 2.17 | Rb 69%, Au 27% |
| 82.81 | A | 84.35 | 81.33 | 5.55 ± 0.03 | 1.52 | Rb 75% |
| 90.39 | A | 92.11 | 88.72 | 6.22 ± 0.08 | 1.56 | Rb 70%, Au 19% |
| 92.07 | A | 94.34 | 89.86 | 8.22 ± 0.07 | 2.03 | Rb 81% |
| 96.41 | A | 97.96 | 94.89 | 5.65 ± 0.07 | 1.33 | Rb 72%, Au 23% |
| 107.45 | A | 109.45 | 105.58 | 7.12 ± 0.07 | 1.50 | K 70%, Rb 17% |
| 114.39 | A | 116.46 | 112.37 | 7.51 ± 0.07 | 1.49 | K 67%, Rb 21% |
| 117.20 | A | 119.04 | 115.43 | 6.63 ± 0.02 | 1.28 | K 74% |
| 140.22 | A | 140.60 | 139.90 | 1.29 ± 0.07 | 0.21 | Mg 93% |
| 141.49 | A | 142.10 | 140.98 | 2.06 ± 0.14 | 0.33 | Mg 89% |
| 144.18 | A | 146.03 | 142.48 | 6.53 ± 0.12 | 1.03 | Mg 78% |
| 153.15 | A | 155.21 | 151.19 | 7.39 ± 0.03 | 1.09 | Mg 86% |
| 161.22 | A | 162.70 | 159.92 | 5.11 ± 0.20 | 0.72 | Mg 81% |
| 162.94 | A | 164.40 | 161.55 | 5.23 ± 0.02 | 0.73 | Mg 92% |
| 165.01 | A | 166.36 | 163.70 | 4.87 ± 0.03 | 0.67 | Mg 93% |
| 168.62 | A | 170.29 | 167.03 | 5.99 ± 0.04 | 0.81 | Mg 87% |
| 169.92 | A | 171.12 | 168.74 | 4.38 ± 0.05 | 0.58 | Mg 95% |
| 181.01 | A | 182.54 | 179.52 | 5.54 ± 0.08 | 0.69 | Mg 92% |
| 183.31 | A | 184.75 | 181.94 | 5.16 ± 0.01 | 0.64 | Mg 93% |
| 188.63 | A | 190.30 | 187.02 | 6.02 ± 0.02 | 0.72 | Mg 86% |
| 195.71 | A | 196.83 | 194.62 | 4.05 ± 0.02 | 0.47 | Mg 96% |
| 198.61 | A | 199.82 | 197.45 | 4.37 ± 0.01 | 0.50 | Mg 92% |
| 209.83 | A | 211.15 | 208.58 | 4.72 ± 0.03 | 0.51 | Mg 90% |
| 242.83 | A | 244.96 | 240.75 | 7.73 ± 0.10 | 0.72 | Mg 93% |
| 251.41 | A | 253.56 | 249.28 | 7.88 ± 0.15 | 0.71 | Mg 97% |
| 255.01 | A | 257.54 | 252.52 | 9.22 ± 0.15 | 0.82 | Mg 97% |
| 287.17 | A | 289.92 | 284.45 | 10.06 ± 0.19 | 0.79 | Mg 95% |
| 314.06 | A | 315.38 | 313.21 | 3.98 ± 0.80 | 0.29 | H 88%; turns AuH₂ groups |
| 322.94 | A | 325.49 | 320.81 | 8.60 ± 0.57 | 0.60 | Mg 75%, H 25% |
| 327.60 | A | 329.49 | 325.81 | 6.76 ± 0.03 | 0.47 | Mg 90% |
| 338.26 | A | 340.24 | 336.31 | 7.22 ± 0.11 | 0.48 | Mg 94% |
| 341.17 | A | 343.12 | 339.23 | 7.15 ± 0.12 | 0.48 | Mg 95% |
| 352.89 | A | 355.65 | 350.34 | 9.76 ± 0.17 | 0.63 | Mg 89% |
| 353.44 | A | 355.40 | 351.52 | 7.13 ± 0.10 | 0.46 | Mg 97% |
| 358.16 | A | 364.25 | 353.35 | 20.04 ± 1.91 | 1.27 | H 73%, Mg 27%; turns AuH₂ groups |
| 376.82 | A | 381.12 | 373.27 | 14.42 ± 1.04 | 0.87 | H 92%; turns AuH₃ groups |
| 381.83 | A | 386.16 | 378.11 | 14.80 ± 0.80 | 0.88 | H 91%; turns AuH₂ groups |
| 432.47 | A | 436.27 | 429.11 | 13.16 ± 0.50 | 0.69 | H 96%; turns AuH₃ groups |
| 469.89 | A | 470.38 | 469.67 | 1.29 ± 0.48 | 0.06 | H 95% |
| 493.44 | A | 494.40 | 492.69 | 3.13 ± 0.34 | 0.14 | H 95% |
| 495.14 | A | 495.71 | 494.77 | 1.72 ± 0.34 | 0.08 | H 95% |
| 510.32 | A | 512.79 | 508.35 | 8.16 ± 0.73 | 0.36 | H 96% |
| 526.68 | A | 528.77 | 524.88 | 7.14 ± 0.37 | 0.31 | H 97% |
| 534.67 | A | 538.37 | 531.48 | 12.67 ± 0.65 | 0.54 | H 97% |
| 547.80 | A | 549.63 | 546.15 | 6.39 ± 0.19 | 0.26 | H 98% |
| 552.72 | A | 559.82 | 545.89 | 25.60 ± 0.10 | 1.05 | H 98%; turns AuH₂ groups |
| 565.37 | A | 569.95 | 561.05 | 16.35 ± 0.09 | 0.66 | H 98% |
| 574.67 | A | 580.05 | 569.54 | 19.32 ± 0.02 | 0.76 | H 98% |
| 588.14 | A | 591.06 | 585.38 | 10.43 ± 0.06 | 0.40 | H 98% |
| 602.85 | A | 606.40 | 599.78 | 12.17 ± 0.62 | 0.46 | H 97%; bends AuH₃ groups |
| 637.45 | A | 638.47 | 636.49 | 3.63 ± 0.01 | 0.13 | H 98% |
| 663.29 | A | 665.67 | 661.09 | 8.42 ± 0.14 | 0.29 | H 98% |
| 679.47 | A | 680.37 | 678.60 | 3.25 ± 0.01 | 0.11 | H 98% |
| 685.22 | A | 688.85 | 681.86 | 12.84 ± 0.21 | 0.42 | H 97% |
| 744.01 | A | 748.82 | 739.48 | 17.15 ± 0.14 | 0.52 | H 98% |
| 755.88 | A | 765.23 | 746.86 | 33.76 ± 0.17 | 1.01 | H 98%; bends AuH₃ groups |
| 775.49 | A | 779.74 | 771.24 | 15.62 ± 0.35 | 0.46 | H 97%; stretches Mg–H |
| 787.64 | A | 793.05 | 782.30 | 19.76 ± 0.33 | 0.57 | H 97%; stretches Mg–H |
| 796.54 | A | 801.15 | 792.08 | 16.67 ± 0.09 | 0.47 | H 99%; bends AuH₃ groups |
| 799.87 | A | 802.62 | 797.26 | 9.86 ± 0.03 | 0.28 | H 99% |
| 815.18 | A | 818.17 | 812.34 | 10.71 ± 0.06 | 0.30 | H 99%; turns AuH₂ groups |
| 821.04 | A | 828.15 | 814.40 | 25.26 ± 0.30 | 0.70 | H 99%; turns AuH₂ groups |
| 825.33 | A | 833.65 | 817.25 | 30.14 ± 0.25 | 0.83 | H 99%; stretches Mg–H |
| 851.41 | A | 857.26 | 845.56 | 21.50 ± 0.47 | 0.57 | H 99%; stretches Mg–H |
| 871.51 | A | 878.89 | 864.21 | 26.98 ± 0.45 | 0.70 | H 97%; stretches Mg–H |
| 897.18 | A | 904.51 | 889.87 | 26.89 ± 0.55 | 0.68 | H 98%; stretches Mg–H |
| 900.53 | A | 908.60 | 892.51 | 29.56 ± 0.59 | 0.74 | H 98%; stretches Mg–H |
| 911.71 | A | 918.75 | 904.72 | 25.78 ± 0.50 | 0.64 | H 99%; stretches Mg–H |
| 915.88 | A | 922.46 | 909.32 | 24.14 ± 0.51 | 0.60 | H 98%; stretches Mg–H |
| 931.15 | A | 937.97 | 924.46 | 24.83 ± 0.33 | 0.60 | H 99%; stretches Mg–H |
| 932.40 | A | 939.98 | 924.92 | 27.67 ± 0.41 | 0.67 | H 99%; stretches Mg–H |
| 937.98 | A | 945.97 | 930.06 | 29.23 ± 0.53 | 0.71 | H 98%; stretches Mg–H |
| 949.72 | A | 957.74 | 941.73 | 29.42 ± 0.61 | 0.70 | H 98%; stretches Mg–H |
| 967.27 | A | 973.56 | 961.04 | 23.01 ± 0.39 | 0.54 | H 98%; stretches Mg–H |
| 975.45 | A | 983.45 | 967.57 | 29.19 ± 0.43 | 0.68 | H 98%; stretches Mg–H |
| 982.40 | A | 989.09 | 975.78 | 24.46 ± 0.41 | 0.56 | H 98%; stretches Mg–H |
| 988.29 | A | 994.58 | 982.01 | 23.10 ± 0.49 | 0.53 | H 99%; stretches Mg–H |
| 1010.30 | A | 1017.18 | 1003.50 | 25.14 ± 0.41 | 0.56 | H 95%; stretches Mg–H |
| 1022.26 | A | 1029.78 | 1014.74 | 27.63 ± 0.61 | 0.61 | H 98%; stretches Mg–H |
| 1059.13 | A | 1066.95 | 1051.32 | 28.72 ± 0.62 | 0.61 | H 97%; stretches Mg–H |
| 1061.14 | A | 1069.20 | 1053.09 | 29.61 ± 0.63 | 0.63 | H 98%; stretches Mg–H |
| 1084.22 | A | 1091.37 | 1077.09 | 26.24 ± 0.57 | 0.55 | H 98%; stretches Mg–H |
| 1094.30 | A | 1101.10 | 1087.56 | 24.87 ± 0.47 | 0.52 | H 99%; stretches Mg–H |
| 1096.61 | A | 1103.72 | 1089.54 | 26.05 ± 0.49 | 0.54 | H 100%; stretches Mg–H |
| 1106.80 | A | 1114.19 | 1099.49 | 27.01 ± 0.49 | 0.55 | H 99%; stretches Mg–H |
| 1111.90 | A | 1119.63 | 1104.24 | 28.28 ± 0.52 | 0.58 | H 99%; stretches Mg–H |
| 1113.51 | A | 1119.97 | 1107.09 | 23.67 ± 0.47 | 0.48 | H 99%; stretches Mg–H |
| 1117.73 | A | 1126.28 | 1109.23 | 31.32 ± 0.59 | 0.64 | H 99%; stretches Mg–H |
| 1119.37 | A | 1129.19 | 1109.64 | 35.93 ± 0.66 | 0.73 | H 99%; stretches Mg–H |
| 1137.40 | A | 1146.51 | 1128.33 | 33.40 ± 0.69 | 0.67 | H 99%; stretches Mg–H |
| 1154.10 | A | 1164.25 | 1144.11 | 37.00 ± 0.56 | 0.73 | H 99%; stretches Mg–H |
| 1165.34 | A | 1175.01 | 1155.78 | 35.34 ± 0.60 | 0.69 | H 99%; stretches Mg–H |
| 1186.27 | A | 1193.04 | 1179.53 | 24.82 ± 0.49 | 0.47 | H 99%; stretches Mg–H |
| 1199.78 | A | 1207.95 | 1191.75 | 29.77 ± 0.42 | 0.56 | H 99%; stretches Mg–H |
| 1201.52 | A | 1209.77 | 1193.33 | 30.19 ± 0.55 | 0.57 | H 99%; stretches Mg–H |
| 1207.89 | A | 1216.53 | 1199.33 | 31.60 ± 0.54 | 0.59 | H 99%; stretches Mg–H |
| 1218.79 | A | 1227.89 | 1209.83 | 33.19 ± 0.48 | 0.62 | H 99%; stretches Mg–H |
| 1250.71 | A | 1259.40 | 1242.04 | 31.90 ± 0.70 | 0.58 | H 99%; stretches Mg–H |
| 1263.00 | A | 1269.44 | 1256.56 | 23.68 ± 0.53 | 0.43 | H 99%; stretches Mg–H |
| 1282.84 | A | 1291.34 | 1274.37 | 31.19 ± 0.64 | 0.55 | H 99%; stretches Mg–H |
| 1302.82 | A | 1311.11 | 1294.56 | 30.42 ± 0.63 | 0.53 | H 99%; stretches Mg–H |
| 1329.82 | A | 1338.86 | 1320.82 | 33.15 ± 0.64 | 0.57 | H 99%; stretches Mg–H |
| 1360.08 | A | 1370.16 | 1349.47 | 38.03 ± 1.82 | 0.63 | H 100%; stretches Mg–H |
| 1375.35 | A | 1387.24 | 1363.46 | 43.70 ± 0.98 | 0.72 | H 100%; stretches Mg–H |
| 1399.78 | A | 1410.58 | 1388.52 | 40.54 ± 1.74 | 0.66 | H 100%; stretches Mg–H |
| 1428.72 | A | 1441.99 | 1415.41 | 48.85 ± 1.19 | 0.78 | H 99%; stretches Mg–H |
| 1644.75 | A | 1645.75 | 1643.21 | 4.67 ± 1.09 | 0.06 | H 99%; stretches Au–H out of phase |
| 1798.13 | A | 1801.36 | 1794.68 | 12.27 ± 0.72 | 0.15 | H 99%; stretches Au–H out of phase |
| 1805.71 | A | 1808.65 | 1801.66 | 12.85 ± 2.32 | 0.16 | H 99%; stretches Au–H out of phase |
| 1817.17 | A | 1821.14 | 1812.88 | 15.17 ± 0.95 | 0.19 | H 99%; stretches Au–H out of phase |
| 1907.13 | A | 1910.13 | 1903.35 | 12.47 ± 1.73 | 0.15 | H 100%; stretches Au–H |
| 2089.11 | A | 2090.69 | 2087.32 | 6.20 ± 0.54 | 0.07 | H 100%; stretches Au–H symmetrically |
| 2091.25 | A | 2091.48 | 2089.59 | 3.47 ± 2.72 | 0.04 | H 100%; stretches Au–H symmetrically |
| 2102.40 | A | 2105.47 | 2099.09 | 11.73 ± 0.69 | 0.13 | H 100%; stretches Au–H symmetrically |

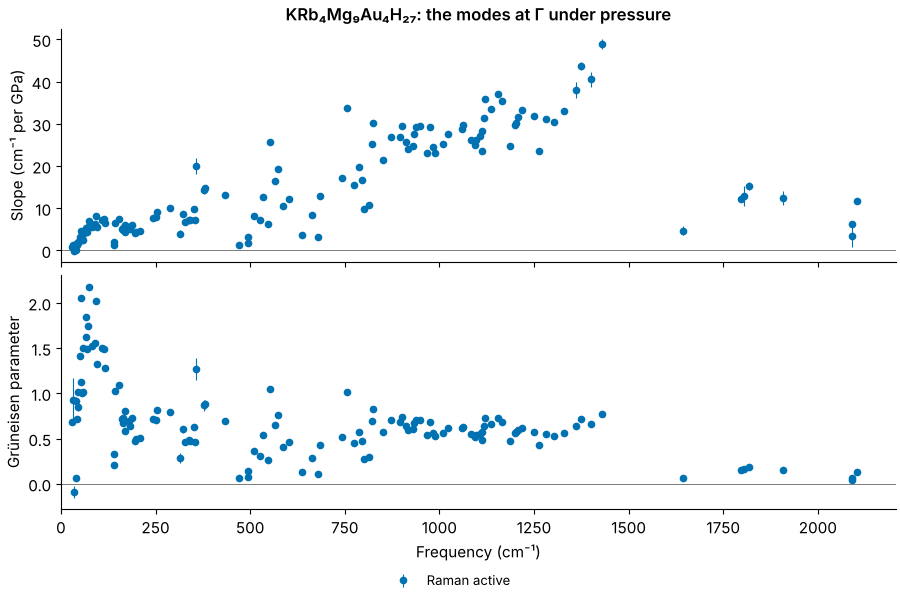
The slope with pressure (top) and the Grüneisen parameter (bottom) of each mode at Γ of ordering F1-1 (P1). An error bar is half the difference between the slopes from squeezing and from stretching.

The error bars are numerical, and rounded up. They leave out the functional's own error, which is usually the larger, and all effects of temperature.


```
Our DFT code, r²SCAN+rVV10, the forces in the squeezed cell: 45 atoms (P1 at rest), 3×3×3 k-points, 500 eV, 4 s (median of 271 runs) on one NVIDIA H100 GPU
Our DFT code, r²SCAN+rVV10, the forces in the stretched cell: 45 atoms (P1 at rest), 3×3×3 k-points, 500 eV, 4 s (median of 271 runs) on one NVIDIA H100 GPU
```

## Thermal expansion and heat capacity of polymorph F1

The phonons here are calculated in the learned interatomic potential that was used for the structure search.

A harmonic crystal doesn't expand. A real one does because its frequencies change with strain, so that straining it can lower the phonons' free energy at the cost of some elastic energy. Two routes are taken. The first expands to first order about the static structure, which gives every direction. The second finds the least of the free energy over several volumes, which also gives the bulk modulus against temperature, but it keeps the static shape of the cell at each volume. Neither includes the change of frequency that the phonons' own amplitudes bring.

Polymorph F1 is an ensemble of orderings. The values are for ordering F1-1 (P1, 45 atoms), ordering F1-2 (P1, 45 atoms) and ordering F1-3 (P1, 45 atoms), which stand for 59%, 33% and 7% of its weight at 300 K, each for itself and for any uncalculated orderings that are assigned to it. Its values are their averages with those weights, scaled to add up to one, at every temperature, and a spread is their weighted standard deviation. Each is a periodic ordering, so disorder within a crystal isn't included.

### Ordering F1-1

The ordering (P1, 45 atoms) was taken from DFT and relaxed again in the learned potential, since phonons need a structure at rest in the forces that are used. Its volume went from 14.771 to 14.770 Å³ per atom, a change of 0.0%, and the furthest that an atom moved within the cell was 0.069 Å. The conventional cell is then a = 8.710, b = 9.451 and c = 9.599 Å, with α = 106.0°, β = 117.0° and γ = 92.2°.

The force constants come from moving each of the 45 atoms of the primitive cell by ±0.02 Å along three axes, in a supercell of 2745 atoms whose shortest repeat is 36.9 Å. On a mesh of 8×6×8 wave vectors, which avoids Γ, the frequencies reach 63.90 THz and average 19.86 THz. The lowest is 0.22 THz, so none is imaginary.

The mesh's modes are spread as follows, per atom of the crystal. Each mode is divided among the elements by their shares of its kinetic energy.

| Frequency (THz) | All | H | Mg | K | Rb | Au |
| --- | --- | --- | --- | --- | --- | --- |
| 0.00 to 2.13 | 0.4064 | 0.0039 | 0.0153 | 0.0063 | 0.1495 | 0.2313 |
| 2.13 to 4.26 | 0.2645 | 0.0054 | 0.0684 | 0.0504 | 0.1102 | 0.0300 |
| 4.26 to 6.39 | 0.2836 | 0.0130 | 0.2528 | 0.0093 | 0.0058 | 0.0026 |
| 6.39 to 8.52 | 0.1067 | 0.0041 | 0.1018 | 0.0002 | 0.0003 | 0.0004 |
| 8.52 to 10.65 | 0.1278 | 0.0462 | 0.0809 | 0.0001 | 0.0004 | 0.0002 |
| 10.65 to 12.78 | 0.1041 | 0.0472 | 0.0565 | 0.0001 | 0.0002 | 0.0001 |
| 12.78 to 14.91 | 0.0404 | 0.0385 | 0.0018 | 0.0000 | 0.0000 | 0.0000 |
| 14.91 to 17.04 | 0.1778 | 0.1725 | 0.0047 | 0.0002 | 0.0001 | 0.0002 |
| 17.04 to 19.17 | 0.0667 | 0.0648 | 0.0017 | 0.0000 | 0.0000 | 0.0001 |
| 19.17 to 21.30 | 0.0843 | 0.0828 | 0.0014 | 0.0000 | 0.0000 | 0.0001 |
| 21.30 to 23.43 | 0.0506 | 0.0494 | 0.0011 | 0.0000 | 0.0000 | 0.0001 |
| 23.43 to 25.56 | 0.1507 | 0.1486 | 0.0016 | 0.0000 | 0.0000 | 0.0005 |
| 25.56 to 27.69 | 0.0993 | 0.0978 | 0.0014 | 0.0000 | 0.0000 | 0.0000 |
| 27.69 to 29.82 | 0.1881 | 0.1846 | 0.0032 | 0.0000 | 0.0000 | 0.0002 |
| 29.82 to 31.95 | 0.0816 | 0.0801 | 0.0014 | 0.0000 | 0.0000 | 0.0000 |
| 31.95 to 34.08 | 0.1604 | 0.1584 | 0.0020 | 0.0000 | 0.0000 | 0.0000 |
| 34.08 to 36.22 | 0.1464 | 0.1448 | 0.0016 | 0.0000 | 0.0000 | 0.0000 |
| 36.22 to 38.35 | 0.1053 | 0.1043 | 0.0010 | 0.0000 | 0.0000 | 0.0000 |
| 38.35 to 40.48 | 0.0852 | 0.0842 | 0.0010 | 0.0000 | 0.0000 | 0.0000 |
| 40.48 to 42.61 | 0.0686 | 0.0683 | 0.0003 | 0.0000 | 0.0000 | 0.0000 |
| 42.61 to 44.74 | 0.0240 | 0.0239 | 0.0001 | 0.0000 | 0.0000 | 0.0000 |
| 49.00 to 51.13 | 0.0222 | 0.0221 | 0.0000 | 0.0000 | 0.0000 | 0.0002 |
| 53.26 to 55.39 | 0.0444 | 0.0441 | 0.0000 | 0.0000 | 0.0000 | 0.0004 |
| 55.39 to 57.52 | 0.0444 | 0.0442 | 0.0000 | 0.0000 | 0.0000 | 0.0002 |
| 61.78 to 63.91 | 0.0667 | 0.0667 | 0.0000 | 0.0000 | 0.0000 | 0.0000 |

#### Heat capacity and entropy

With x = hν/kT, a mode adds k·x²eˣ/(eˣ − 1)² to the heat capacity, k[x/(eˣ − 1) − ln(1 − e⁻ˣ)] to the entropy, and hν/2 + kT ln(1 − e⁻ˣ) to the free energy. These are averaged over the mesh, and given per atom. The mean square frequency is 656.19 THz², which corresponds to a Debye temperature of (h/k)·√(5⟨ν²⟩/3) = 1587 K.

| T (K) | Free energy (meV) | Energy (meV) | Entropy (k) | Cv (k) | Cv (J/(g K)) |
| --- | --- | --- | --- | --- | --- |
| 0 | 123.20 | 123.20 | 0.0000 | 0.0000 | 0.0000 |
| 30 | 123.02 | 123.56 | 0.2073 | 0.3410 | 0.0902 |
| 40 | 122.80 | 123.90 | 0.3212 | 0.4530 | 0.1198 |
| 50 | 122.47 | 124.33 | 0.4327 | 0.5479 | 0.1449 |
| 75 | 121.25 | 125.73 | 0.6925 | 0.7365 | 0.1948 |
| 100 | 119.51 | 127.48 | 0.9249 | 0.8800 | 0.2327 |
| 125 | 117.28 | 129.50 | 1.1342 | 0.9976 | 0.2638 |
| 150 | 114.63 | 131.76 | 1.3254 | 1.1009 | 0.2911 |
| 200 | 108.17 | 136.92 | 1.6681 | 1.2879 | 0.3406 |
| 250 | 100.31 | 142.85 | 1.9745 | 1.4636 | 0.3871 |
| 300 | 91.19 | 149.51 | 2.2562 | 1.6295 | 0.4309 |
| 350 | 80.89 | 156.87 | 2.5191 | 1.7825 | 0.4714 |
| 400 | 69.50 | 164.85 | 2.7663 | 1.9201 | 0.5078 |
| 450 | 57.08 | 173.39 | 2.9996 | 2.0417 | 0.5399 |
| 500 | 43.67 | 182.42 | 3.2203 | 2.1480 | 0.5681 |
| 600 | 14.13 | 201.72 | 3.6280 | 2.3209 | 0.6138 |
| 700 | −18.74 | 222.30 | 3.9960 | 2.4514 | 0.6483 |
| 800 | −54.64 | 243.87 | 4.3301 | 2.5504 | 0.6745 |
| 900 | −93.29 | 266.19 | 4.6351 | 2.6266 | 0.6946 |
| 1000 | −134.45 | 289.09 | 4.9150 | 2.6859 | 0.7103 |

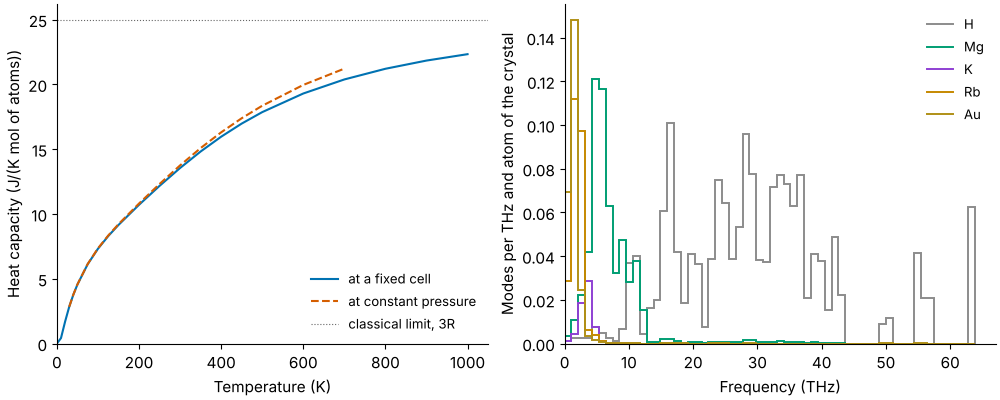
The lattice's heat capacity in ordering F1-1 (left), and the density of the phonons from which it comes, divided among the elements by their shares of each mode's kinetic energy (right). The curve at constant pressure ends before the strain from warming passes 1.7% in the mean or 3% in one direction.

#### Stiffness

The cell was strained by ±0.6% in each of the six Voigt directions, with shears as engineering strains, and its atoms were relaxed each time. x, y and z are the Cartesian axes in which the conventional cell's unit vectors are a = (1.000, 0.000, 0.000), b = (−0.039, 0.999, 0.000), c = (−0.453, −0.293, 0.842). Stresses are in GPa, and positive in tension.

| Strain | xx | yy | zz | yz | xz | xy | Energy (meV/atom) | Largest shift (Å) |
| --- | --- | --- | --- | --- | --- | --- | --- | --- |
| +xx | 0.456 | 0.060 | 0.079 | −0.006 | 0.001 | 0.001 | 0.126 | 0.017 |
| −xx | −0.470 | −0.061 | −0.080 | 0.005 | −0.001 | −0.002 | 0.129 | 0.016 |
| +yy | 0.058 | 0.185 | 0.096 | 0.027 | 0.003 | −0.004 | 0.051 | 0.021 |
| −yy | −0.062 | −0.192 | −0.100 | −0.029 | −0.003 | 0.005 | 0.053 | 0.022 |
| +zz | 0.077 | 0.097 | 0.244 | −0.026 | −0.002 | 0.005 | 0.068 | 0.018 |
| −zz | −0.080 | −0.099 | −0.253 | 0.027 | 0.002 | −0.005 | 0.070 | 0.018 |
| +yz | −0.006 | 0.027 | −0.027 | 0.066 | 0.001 | 0.000 | 0.018 | 0.012 |
| −yz | 0.005 | −0.028 | 0.026 | −0.066 | −0.001 | 0.000 | 0.018 | 0.012 |
| +xz | 0.001 | 0.002 | −0.003 | 0.001 | 0.088 | −0.024 | 0.025 | 0.014 |
| −xz | −0.001 | −0.003 | 0.001 | −0.001 | −0.088 | 0.024 | 0.024 | 0.015 |
| +xy | 0.003 | −0.004 | 0.004 | 0.000 | −0.024 | 0.035 | 0.010 | 0.016 |
| −xy | −0.002 | 0.004 | −0.005 | 0.000 | 0.024 | −0.035 | 0.010 | 0.016 |

Each column of the stiffness is the difference between two such stresses over 0.012. So C₁₁ = (0.456 − (−0.470))/0.012 = 77.2 GPa. Making the matrix symmetric and giving it the relaxed structure's symmetry changes no entry by more than 0.1 GPa.

| C (GPa) | xx | yy | zz | yz | xz | xy |
| --- | --- | --- | --- | --- | --- | --- |
| xx | 77.2 | 10.0 | 13.2 | −0.9 | 0.1 | 0.4 |
| yy | 10.0 | 31.4 | 16.3 | 4.6 | 0.4 | −0.7 |
| zz | 13.2 | 16.3 | 41.4 | −4.4 | −0.3 | 0.8 |
| yz | −0.9 | 4.6 | −4.4 | 11.0 | 0.2 | 0.0 |
| xz | 0.1 | 0.4 | −0.3 | 0.2 | 14.7 | −4.0 |
| xy | 0.4 | −0.7 | 0.8 | 0.0 | −4.0 | 5.8 |

Its least eigenvalue is 4.2 GPa, so it resists every strain. Its inverse is the compliance S, and one over the sum of S's upper left nine entries is the static bulk modulus under even pressure, 23.0 GPa.

#### Grüneisen parameters

The force constants were calculated again in each of the twelve strained cells. A mode with eigenvector e and angular frequency ω then has γᵢ = −⟨e|∂D/∂εᵢ|e⟩/(2ω²) = −∂ln ω/∂εᵢ, where D is the dynamical matrix, and its volume parameter is the mean of γ along x, y and z. The optical modes at Γ are these. Modes within 0.005 THz share their mean. No separate long-range electric term is added to the phonons, so the splitting of longitudinal from transverse optical modes is missing at Γ and rough near it.

| Mode | THz | Mostly | γ xx | γ yy | γ zz | γ volume |
| --- | --- | --- | --- | --- | --- | --- |
| 4 | 0.87 | Au 59% | 3.50 | 0.25 | 3.82 | 2.53 |
| 5 | 0.97 | Au 57% | 0.15 | 2.48 | −1.19 | 0.48 |
| 6 | 1.06 | Au 85% | −0.71 | −1.67 | 0.59 | −0.60 |
| 7 | 1.19 | Au 66% | 0.83 | 0.65 | −0.12 | 0.46 |
| 8 | 1.21 | Au 68% | 0.86 | 0.36 | −0.26 | 0.32 |
| 9 | 1.28 | Au 85% | 0.41 | 0.84 | 0.82 | 0.69 |
| 10 | 1.39 | Au 64% | 0.64 | 0.83 | −0.13 | 0.45 |
| 11 | 1.43 | Au 55% | 1.45 | 1.25 | 0.53 | 1.08 |
| 12 | 1.50 | Au 60% | 1.57 | 1.26 | 1.15 | 1.33 |
| 13 | 1.54 | Rb 49% | 1.54 | 1.88 | 1.09 | 1.51 |
| 14 | 1.64 | Au 63% | 0.86 | 1.23 | 0.87 | 0.99 |
| 15 | 1.72 | Rb 42% | 1.06 | 1.02 | 0.83 | 0.97 |
| 16 | 1.75 | Au 43% | 1.95 | 0.77 | 1.56 | 1.43 |
| 17 | 1.78 | Rb 49% | 0.77 | 1.94 | 0.75 | 1.15 |
| 18 | 1.96 | Rb 73% | 1.04 | 3.18 | 1.25 | 1.82 |
| 19 | 1.99 | Rb 46% | 1.25 | 1.45 | 1.41 | 1.37 |
| 20 | 2.06 | Rb 52% | 1.72 | 1.35 | 1.76 | 1.61 |
| 21 | 2.18 | Rb 71% | 1.57 | 2.55 | 1.18 | 1.77 |
| 22 | 2.20 | Rb 66% | 2.46 | 1.57 | 1.87 | 1.97 |
| 23 | 2.48 | Rb 77% | 1.40 | 1.36 | 2.19 | 1.65 |
| 24 | 2.70 | Rb 72% | 1.33 | 1.64 | 1.80 | 1.59 |
| 25 | 2.74 | Rb 79% | 1.11 | 3.13 | 1.04 | 1.76 |
| 26 | 2.88 | Rb 73% | 1.43 | 0.83 | 2.00 | 1.42 |
| 27 | 3.19 | K 71% | 1.61 | 1.50 | 1.28 | 1.46 |
| 28 | 3.43 | K 66% | 0.94 | 2.07 | 1.35 | 1.45 |
| 29 | 3.47 | K 72% | 1.11 | 0.97 | 2.16 | 1.41 |
| 30 | 4.24 | Mg 92% | −0.78 | 0.05 | 0.27 | −0.15 |
| 31 | 4.31 | Mg 89% | −0.06 | 0.70 | 0.30 | 0.31 |
| 32 | 4.35 | Mg 77% | 0.44 | 1.34 | 0.91 | 0.90 |
| 33 | 4.51 | Mg 88% | 0.00 | 1.61 | 1.15 | 0.92 |
| 34 | 4.84 | Mg 91% | 0.05 | 0.98 | 0.64 | 0.56 |
| 35 | 4.89 | Mg 77% | 0.55 | 1.28 | 0.61 | 0.82 |
| 36 | 4.97 | Mg 94% | 0.35 | 0.57 | 1.07 | 0.66 |
| 37 | 5.06 | Mg 92% | 0.30 | 0.75 | 0.77 | 0.60 |
| 38 | 5.13 | Mg 94% | 0.74 | 0.64 | 0.64 | 0.67 |
| 39 | 5.47 | Mg 92% | −0.02 | 0.26 | 2.17 | 0.80 |
| 40 | 5.53 | Mg 93% | −0.40 | 0.27 | 1.58 | 0.48 |
| 41 | 5.73 | Mg 87% | 0.11 | 1.41 | 0.44 | 0.65 |
| 42 | 5.93 | Mg 96% | 0.80 | 0.17 | 0.95 | 0.64 |
| 43 | 5.99 | Mg 92% | −0.05 | 0.56 | 0.82 | 0.45 |
| 44 | 6.31 | Mg 92% | 0.54 | 0.36 | 0.83 | 0.57 |
| 45 | 7.33 | Mg 93% | 1.16 | 0.35 | 1.33 | 0.95 |
| 46 | 7.60 | Mg 97% | 0.02 | 0.52 | 1.61 | 0.71 |
| 47 | 7.69 | Mg 97% | 0.03 | 0.58 | 1.84 | 0.81 |
| 48 | 8.68 | Mg 95% | 0.25 | 0.61 | 1.52 | 0.79 |
| 49 | 9.41 | H 69% | 2.16 | 0.28 | 0.12 | 0.85 |
| 50 | 9.68 | H 61% | 2.14 | 0.29 | 0.06 | 0.83 |
| 51 | 9.89 | Mg 86% | 1.89 | 0.07 | 0.33 | 0.76 |
| 52 | 10.25 | Mg 86% | 2.45 | 0.18 | 0.12 | 0.92 |
| 53 | 10.33 | Mg 90% | 2.52 | 0.22 | 0.04 | 0.92 |
| 54 | 10.40 | H 51% | 2.32 | 0.87 | 0.65 | 1.28 |
| 55 | 10.71 | Mg 94% | 2.37 | 0.21 | 0.10 | 0.90 |
| 56 | 10.73 | Mg 96% | 2.31 | 0.10 | 0.11 | 0.84 |
| 57 | 11.08 | H 89% | 0.23 | 1.03 | 1.16 | 0.81 |
| 58 | 11.19 | H 84% | 2.00 | 0.34 | 0.27 | 0.87 |
| 59 | 12.90 | H 96% | 0.86 | 0.48 | 1.00 | 0.78 |
| 60 | 14.49 | H 95% | −0.03 | 0.42 | 0.01 | 0.13 |
| 61 | 15.09 | H 95% | 0.06 | 0.61 | 0.02 | 0.23 |
| 62 | 15.12 | H 96% | 0.26 | 0.51 | 0.09 | 0.29 |
| 63 | 15.64 | H 96% | 0.52 | 1.57 | 0.21 | 0.77 |
| 64 | 15.93 | H 97% | 0.33 | 0.87 | 0.17 | 0.46 |
| 65 | 16.16 | H 98% | 0.69 | 1.21 | 0.25 | 0.72 |
| 66 | 16.38 | H 98% | 0.59 | 1.26 | 0.44 | 0.76 |
| 67 | 16.66 | H 98% | 0.37 | 0.92 | 0.84 | 0.71 |
| 68 | 16.83 | H 98% | 0.49 | 0.22 | 0.95 | 0.56 |
| 69 | 17.52 | H 98% | 0.10 | 0.06 | 0.24 | 0.13 |
| 70 | 17.86 | H 97% | 0.26 | −0.32 | 0.93 | 0.29 |
| 71 | 18.09 | H 97% | 0.14 | 0.09 | 1.00 | 0.41 |
| 72 | 19.48 | H 99% | 0.02 | 0.18 | 0.15 | 0.12 |
| 73 | 20.12 | H 99% | 0.38 | 0.23 | 0.04 | 0.22 |
| 74 | 20.59 | H 97% | 0.21 | 0.25 | 0.25 | 0.24 |
| 75 | 20.64 | H 97% | 0.02 | 0.20 | 0.42 | 0.22 |
| 76 | 22.41 | H 97% | 0.24 | 0.44 | 0.24 | 0.31 |
| 77 | 22.70 | H 98% | −0.08 | 1.53 | 0.30 | 0.58 |
| 78 | 23.37 | H 97% | 1.64 | 0.10 | 0.66 | 0.80 |
| 79 | 23.79 | H 97% | 1.19 | 0.44 | 0.69 | 0.77 |
| 80 | 23.95 | H 99% | 0.21 | 0.32 | 0.32 | 0.28 |
| 81 | 24.30 | H 99% | 0.46 | 0.17 | 0.32 | 0.31 |
| 82 | 24.48 | H 99% | 0.48 | 0.67 | 0.53 | 0.56 |
| 83 | 24.76 | H 99% | 0.52 | 0.25 | 0.33 | 0.36 |
| 84 | 24.85 | H 99% | 1.13 | 0.77 | 1.11 | 1.00 |
| 85 | 25.82 | H 99% | 1.33 | 0.35 | 0.86 | 0.85 |
| 86 | 26.36 | H 98% | 0.46 | 0.50 | 1.28 | 0.75 |
| 87 | 27.16 | H 98% | 1.47 | 0.36 | 0.98 | 0.94 |
| 88 | 27.23 | H 97% | 0.85 | 0.51 | 1.13 | 0.83 |
| 89 | 27.60 | H 98% | 1.67 | 0.58 | 0.45 | 0.90 |
| 90 | 27.73 | H 99% | 1.63 | 0.40 | 0.43 | 0.82 |
| 91 | 27.98 | H 99% | 0.16 | 0.94 | 0.42 | 0.51 |
| 92 | 28.16 | H 99% | 1.37 | 0.62 | 0.69 | 0.90 |
| 93 | 28.34 | H 98% | 1.56 | 0.51 | 0.69 | 0.92 |
| 94 | 28.61 | H 98% | 0.92 | 0.61 | 0.86 | 0.80 |
| 95 | 29.07 | H 99% | 0.57 | 0.78 | 0.53 | 0.62 |
| 96 | 29.24 | H 98% | 0.85 | 0.72 | 0.92 | 0.83 |
| 97 | 29.67 | H 97% | 1.35 | 0.44 | 0.38 | 0.73 |
| 98 | 29.93 | H 99% | 1.48 | 0.27 | 0.46 | 0.74 |
| 99 | 30.54 | H 95% | 1.56 | 0.39 | 0.37 | 0.77 |
| 100 | 31.08 | H 98% | 1.62 | 0.24 | 0.75 | 0.87 |
| 101 | 32.08 | H 97% | 1.35 | 0.57 | 0.44 | 0.79 |
| 102 | 32.12 | H 98% | 1.58 | 0.36 | 0.68 | 0.87 |
| 103 | 32.90 | H 98% | 1.23 | 0.38 | 0.49 | 0.70 |
| 104 | 33.23 | H 99% | 0.90 | 0.28 | 0.63 | 0.61 |
| 105 | 33.31 | H 99% | 0.90 | 0.33 | 1.02 | 0.75 |
| 106 | 33.53 | H 99% | 1.33 | 0.44 | 0.59 | 0.79 |
| 107 | 33.71 | H 99% | 1.04 | 0.32 | 0.95 | 0.77 |
| 108 | 33.75 | H 99% | 0.93 | 0.28 | 0.79 | 0.67 |
| 109 | 33.87 | H 99% | 1.07 | 0.39 | 0.71 | 0.72 |
| 110 | 33.92 | H 99% | 0.94 | 0.16 | 0.75 | 0.62 |
| 111 | 34.41 | H 99% | 1.28 | 0.32 | 0.80 | 0.80 |
| 112 | 34.89 | H 99% | 1.23 | 0.57 | 0.62 | 0.81 |
| 113 | 35.33 | H 99% | 1.17 | 0.52 | 0.72 | 0.80 |
| 114 | 36.08 | H 99% | 1.10 | 0.33 | 0.34 | 0.59 |
| 115 | 36.43 | H 99% | 1.11 | 0.56 | 0.40 | 0.69 |
| 116 | 36.57 | H 100% | 1.12 | 0.40 | 0.31 | 0.61 |
| 117 | 36.65 | H 99% | 1.01 | 0.46 | 0.46 | 0.64 |
| 118 | 36.93 | H 99% | 1.03 | 0.53 | 0.48 | 0.68 |
| 119 | 38.04 | H 99% | 1.16 | 0.40 | 0.43 | 0.67 |
| 120 | 38.52 | H 99% | 1.06 | 0.21 | 0.43 | 0.57 |
| 121 | 39.01 | H 99% | 0.84 | 0.24 | 0.91 | 0.66 |
| 122 | 39.58 | H 98% | 1.07 | 0.38 | 0.37 | 0.60 |
| 123 | 40.38 | H 99% | 1.05 | 0.35 | 0.50 | 0.63 |
| 124 | 41.42 | H 100% | 0.44 | 0.48 | 1.10 | 0.67 |
| 125 | 41.67 | H 100% | 0.65 | 0.27 | 1.52 | 0.81 |
| 126 | 42.46 | H 100% | 0.48 | 0.46 | 1.14 | 0.69 |
| 127 | 43.24 | H 100% | 0.67 | 0.37 | 1.47 | 0.84 |
| 128 | 49.86 | H 99% | 0.46 | −0.01 | 0.15 | 0.20 |
| 129 | 55.04 | H 99% | 0.12 | 0.21 | 0.22 | 0.18 |
| 130 | 55.20 | H 99% | 0.06 | 0.25 | 0.21 | 0.17 |
| 131 | 55.56 | H 99% | 0.15 | 0.24 | 0.25 | 0.21 |
| 132 | 57.23 | H 100% | 0.53 | 0.20 | 0.15 | 0.30 |
| 133 | 63.54 | H 100% | 0.09 | 0.10 | 0.15 | 0.11 |
| 134 | 63.59 | H 100% | −0.04 | 0.10 | 0.13 | 0.06 |
| 135 | 63.89 | H 100% | 0.12 | 0.17 | 0.19 | 0.16 |

Over the whole mesh, with the branches numbered by frequency at each wave vector:

| Branch | Range (THz) | Mean γ | Its standard deviation | Heat capacity at 300 K (k) | Mostly |
| --- | --- | --- | --- | --- | --- |
| 1 | 0.22 to 0.75 | 0.11 | 0.49 | 0.999 | Au 62% |
| 2 | 0.25 to 0.87 | 0.25 | 0.57 | 0.999 | Au 65% |
| 3 | 0.36 to 0.93 | 0.33 | 0.72 | 0.998 | Au 68% |
| 4 | 0.84 to 1.01 | 0.61 | 0.53 | 0.998 | Au 68% |
| 5 | 0.93 to 1.08 | 0.38 | 0.37 | 0.998 | Au 70% |
| 6 | 1.05 to 1.15 | 0.24 | 0.38 | 0.997 | Au 75% |
| 7 | 1.13 to 1.22 | 0.26 | 0.41 | 0.997 | Au 74% |
| 8 | 1.17 to 1.29 | 0.54 | 0.40 | 0.997 | Au 77% |
| 9 | 1.26 to 1.34 | 0.78 | 0.20 | 0.996 | Au 80% |
| 10 | 1.30 to 1.42 | 0.99 | 0.31 | 0.996 | Au 68% |
| 11 | 1.38 to 1.49 | 1.04 | 0.29 | 0.996 | Au 66% |
| 12 | 1.45 to 1.59 | 1.51 | 0.40 | 0.995 | Au 57% |
| 13 | 1.54 to 1.66 | 1.77 | 0.25 | 0.995 | Au 54% |
| 14 | 1.61 to 1.79 | 1.69 | 0.16 | 0.994 | Au 56% |
| 15 | 1.69 to 1.90 | 1.56 | 0.26 | 0.993 | Rb 60% |
| 16 | 1.76 to 1.99 | 1.69 | 0.21 | 0.992 | Rb 65% |
| 17 | 1.81 to 2.13 | 1.71 | 0.21 | 0.992 | Rb 70% |
| 18 | 1.96 to 2.17 | 1.79 | 0.13 | 0.991 | Rb 72% |
| 19 | 2.03 to 2.22 | 1.78 | 0.18 | 0.990 | Rb 70% |
| 20 | 2.08 to 2.32 | 1.96 | 0.18 | 0.989 | Rb 69% |
| 21 | 2.19 to 2.46 | 1.59 | 0.20 | 0.988 | Rb 67% |
| 22 | 2.22 to 2.62 | 1.54 | 0.15 | 0.987 | Rb 67% |
| 23 | 2.48 to 2.72 | 1.61 | 0.10 | 0.986 | Rb 69% |
| 24 | 2.52 to 3.01 | 1.40 | 0.22 | 0.984 | Rb 57% |
| 25 | 2.62 to 3.16 | 1.32 | 0.20 | 0.982 | Rb 47% |
| 26 | 2.88 to 3.27 | 1.36 | 0.13 | 0.980 | K 41% |
| 27 | 3.11 to 3.46 | 1.33 | 0.17 | 0.978 | K 51% |
| 28 | 3.25 to 3.61 | 1.29 | 0.18 | 0.975 | K 56% |
| 29 | 3.48 to 3.95 | 0.95 | 0.34 | 0.972 | Mg 49% |
| 30 | 3.76 to 4.29 | 0.43 | 0.34 | 0.965 | Mg 85% |
| 31 | 4.09 to 4.46 | 0.70 | 0.23 | 0.962 | Mg 78% |
| 32 | 4.32 to 4.56 | 0.46 | 0.27 | 0.959 | Mg 85% |
| 33 | 4.47 to 4.72 | 0.62 | 0.15 | 0.957 | Mg 88% |
| 34 | 4.62 to 4.94 | 0.75 | 0.19 | 0.953 | Mg 84% |
| 35 | 4.82 to 5.08 | 0.58 | 0.15 | 0.950 | Mg 87% |
| 36 | 4.93 to 5.28 | 0.73 | 0.13 | 0.947 | Mg 87% |
| 37 | 5.06 to 5.48 | 0.81 | 0.12 | 0.943 | Mg 88% |
| 38 | 5.16 to 5.64 | 0.67 | 0.07 | 0.940 | Mg 92% |
| 39 | 5.42 to 5.78 | 0.51 | 0.12 | 0.935 | Mg 94% |
| 40 | 5.51 to 5.94 | 0.50 | 0.06 | 0.933 | Mg 94% |
| 41 | 5.64 to 6.33 | 0.62 | 0.07 | 0.927 | Mg 93% |
| 42 | 5.85 to 6.41 | 0.60 | 0.07 | 0.924 | Mg 95% |
| 43 | 6.00 to 6.53 | 0.68 | 0.09 | 0.920 | Mg 94% |
| 44 | 6.24 to 6.80 | 0.72 | 0.08 | 0.915 | Mg 94% |
| 45 | 6.76 to 7.35 | 0.76 | 0.09 | 0.902 | Mg 96% |
| 46 | 6.88 to 7.54 | 0.81 | 0.07 | 0.897 | Mg 96% |
| 47 | 7.19 to 7.93 | 0.85 | 0.07 | 0.886 | Mg 96% |
| 48 | 7.49 to 9.00 | 0.84 | 0.05 | 0.866 | Mg 93% |
| 49 | 8.02 to 9.36 | 0.85 | 0.06 | 0.851 | Mg 86% |
| 50 | 8.54 to 9.63 | 0.73 | 0.09 | 0.841 | Mg 77% |
| 51 | 8.65 to 9.94 | 0.78 | 0.16 | 0.835 | Mg 67% |
| 52 | 9.59 to 10.13 | 0.67 | 0.18 | 0.819 | H 51% |
| 53 | 9.96 to 10.39 | 1.30 | 0.13 | 0.808 | H 71% |
| 54 | 10.37 to 10.86 | 1.04 | 0.07 | 0.790 | Mg 59% |
| 55 | 10.65 to 11.04 | 0.77 | 0.06 | 0.781 | H 70% |
| 56 | 10.97 to 11.47 | 0.91 | 0.05 | 0.769 | Mg 59% |
| 57 | 11.06 to 11.84 | 0.85 | 0.06 | 0.761 | Mg 67% |
| 58 | 11.21 to 11.95 | 0.88 | 0.05 | 0.756 | Mg 75% |
| 59 | 12.72 to 12.94 | 0.83 | 0.05 | 0.712 | H 95% |
| 60 | 14.43 to 14.70 | 0.07 | 0.05 | 0.650 | H 95% |
| 61 | 15.00 to 15.14 | 0.33 | 0.04 | 0.630 | H 96% |
| 62 | 15.13 to 15.55 | 0.37 | 0.12 | 0.622 | H 95% |
| 63 | 15.65 to 16.01 | 0.87 | 0.14 | 0.604 | H 97% |
| 64 | 15.94 to 16.15 | 0.55 | 0.11 | 0.593 | H 97% |
| 65 | 16.17 to 16.39 | 0.58 | 0.17 | 0.585 | H 97% |
| 66 | 16.34 to 16.47 | 0.68 | 0.16 | 0.581 | H 98% |
| 67 | 16.50 to 16.73 | 0.63 | 0.11 | 0.573 | H 98% |
| 68 | 16.84 to 17.04 | 0.55 | 0.05 | 0.560 | H 98% |
| 69 | 17.38 to 17.54 | 0.15 | 0.03 | 0.542 | H 98% |
| 70 | 17.79 to 17.98 | 0.41 | 0.04 | 0.527 | H 96% |
| 71 | 18.07 to 18.32 | 0.40 | 0.05 | 0.516 | H 97% |
| 72 | 19.36 to 19.60 | 0.08 | 0.03 | 0.471 | H 99% |
| 73 | 19.87 to 20.23 | 0.21 | 0.04 | 0.449 | H 98% |
| 74 | 20.31 to 20.78 | 0.18 | 0.03 | 0.439 | H 98% |
| 75 | 20.65 to 21.52 | 0.23 | 0.03 | 0.418 | H 98% |
| 76 | 22.25 to 22.73 | 0.43 | 0.11 | 0.374 | H 98% |
| 77 | 22.71 to 23.25 | 0.64 | 0.08 | 0.364 | H 98% |
| 78 | 23.38 to 23.80 | 0.54 | 0.15 | 0.340 | H 98% |
| 79 | 23.74 to 24.07 | 0.49 | 0.14 | 0.334 | H 98% |
| 80 | 23.93 to 24.43 | 0.41 | 0.12 | 0.324 | H 99% |
| 81 | 24.31 to 24.63 | 0.45 | 0.09 | 0.319 | H 99% |
| 82 | 24.47 to 24.77 | 0.45 | 0.08 | 0.314 | H 99% |
| 83 | 24.72 to 25.28 | 0.54 | 0.16 | 0.306 | H 99% |
| 84 | 24.81 to 25.66 | 0.84 | 0.12 | 0.297 | H 98% |
| 85 | 25.84 to 26.22 | 0.78 | 0.03 | 0.278 | H 99% |
| 86 | 26.16 to 27.11 | 0.80 | 0.04 | 0.267 | H 98% |
| 87 | 26.76 to 27.41 | 0.87 | 0.05 | 0.254 | H 99% |
| 88 | 27.11 to 27.64 | 0.88 | 0.05 | 0.246 | H 98% |
| 89 | 27.54 to 27.91 | 0.90 | 0.05 | 0.239 | H 98% |
| 90 | 27.74 to 28.05 | 0.66 | 0.13 | 0.234 | H 99% |
| 91 | 27.97 to 28.36 | 0.78 | 0.12 | 0.230 | H 99% |
| 92 | 28.19 to 28.63 | 0.84 | 0.04 | 0.224 | H 98% |
| 93 | 28.38 to 28.85 | 0.79 | 0.06 | 0.219 | H 98% |
| 94 | 28.62 to 29.07 | 0.71 | 0.05 | 0.214 | H 99% |
| 95 | 29.01 to 29.26 | 0.68 | 0.04 | 0.210 | H 98% |
| 96 | 29.21 to 29.60 | 0.78 | 0.04 | 0.205 | H 97% |
| 97 | 29.59 to 29.95 | 0.81 | 0.07 | 0.197 | H 97% |
| 98 | 29.94 to 30.62 | 0.85 | 0.11 | 0.189 | H 99% |
| 99 | 30.56 to 31.24 | 0.83 | 0.07 | 0.177 | H 98% |
| 100 | 30.98 to 32.06 | 0.74 | 0.08 | 0.167 | H 98% |
| 101 | 31.67 to 32.23 | 0.81 | 0.04 | 0.159 | H 99% |
| 102 | 31.96 to 32.65 | 0.79 | 0.10 | 0.155 | H 99% |
| 103 | 32.34 to 33.03 | 0.74 | 0.07 | 0.149 | H 99% |
| 104 | 32.55 to 33.26 | 0.81 | 0.07 | 0.145 | H 99% |
| 105 | 32.83 to 33.39 | 0.78 | 0.06 | 0.142 | H 99% |
| 106 | 33.20 to 33.78 | 0.71 | 0.07 | 0.137 | H 99% |
| 107 | 33.41 to 34.01 | 0.71 | 0.08 | 0.133 | H 99% |
| 108 | 33.69 to 34.40 | 0.71 | 0.05 | 0.129 | H 99% |
| 109 | 33.88 to 34.63 | 0.70 | 0.04 | 0.125 | H 99% |
| 110 | 34.02 to 34.99 | 0.73 | 0.07 | 0.122 | H 99% |
| 111 | 34.44 to 35.23 | 0.73 | 0.04 | 0.119 | H 99% |
| 112 | 34.89 to 35.45 | 0.75 | 0.03 | 0.114 | H 99% |
| 113 | 35.34 to 35.85 | 0.71 | 0.08 | 0.110 | H 99% |
| 114 | 35.79 to 36.16 | 0.60 | 0.03 | 0.106 | H 99% |
| 115 | 36.05 to 36.44 | 0.66 | 0.02 | 0.102 | H 99% |
| 116 | 36.24 to 36.57 | 0.62 | 0.02 | 0.100 | H 99% |
| 117 | 36.48 to 36.77 | 0.65 | 0.02 | 0.099 | H 99% |
| 118 | 36.69 to 37.33 | 0.64 | 0.04 | 0.095 | H 99% |
| 119 | 37.25 to 38.18 | 0.65 | 0.02 | 0.088 | H 99% |
| 120 | 38.47 to 38.75 | 0.65 | 0.05 | 0.079 | H 99% |
| 121 | 38.83 to 39.08 | 0.65 | 0.03 | 0.077 | H 99% |
| 122 | 39.41 to 39.58 | 0.65 | 0.03 | 0.072 | H 99% |
| 123 | 40.28 to 40.51 | 0.63 | 0.01 | 0.065 | H 99% |
| 124 | 41.41 to 41.64 | 0.67 | 0.03 | 0.058 | H 100% |
| 125 | 41.67 to 41.76 | 0.80 | 0.01 | 0.056 | H 100% |
| 126 | 42.46 to 42.64 | 0.66 | 0.03 | 0.051 | H 100% |
| 127 | 43.07 to 43.24 | 0.86 | 0.02 | 0.048 | H 100% |
| 128 | 49.87 to 50.40 | 0.23 | 0.01 | 0.021 | H 99% |
| 129 | 55.01 to 55.11 | 0.18 | 0.01 | 0.012 | H 99% |
| 130 | 55.20 to 55.38 | 0.17 | 0.01 | 0.011 | H 99% |
| 131 | 55.50 to 56.00 | 0.21 | 0.01 | 0.011 | H 99% |
| 132 | 57.19 to 57.23 | 0.29 | 0.00 | 0.009 | H 100% |
| 133 | 63.53 to 63.55 | 0.11 | 0.00 | 0.004 | H 100% |
| 134 | 63.57 to 63.61 | 0.06 | 0.00 | 0.004 | H 100% |
| 135 | 63.88 to 63.90 | 0.16 | 0.00 | 0.004 | H 100% |

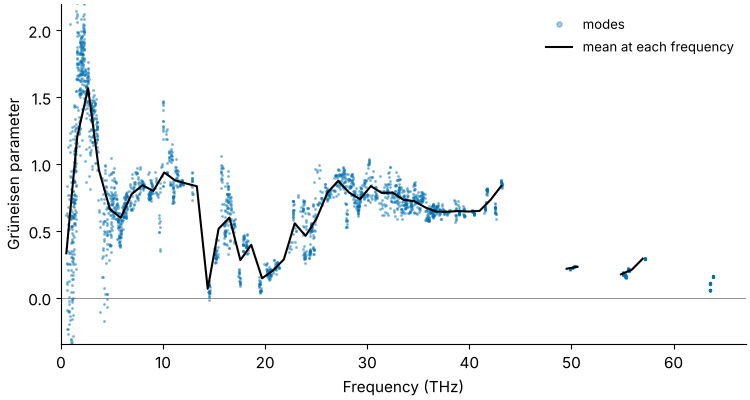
The volume Grüneisen parameters of 2,500 modes of ordering F1-1 picked at random from the mesh, of which 15 lie outside the plot. A positive one softens as the crystal swells. Modes with a negative one hold 3.0% of the heat capacity at 300 K.

#### Expansion to first order

Warming at a fixed cell builds up a thermal pressure, positive in compression, whose slope with temperature is Σ c·γᵢ/V over the modes, where c is a mode's heat capacity. Letting the cell yield turns that into α = S·Σ c·γ/V. At 300 K, Cv = 1.6295 k per atom and V = 14.770 Å³ per atom, so Cv/V = 1.5233 MPa/K.

| Direction | γ, weighted by heat capacity | Thermal pressure's slope (MPa/K) | α (10⁻⁶/K) |
| --- | --- | --- | --- |
| xx | 0.915 | 1.394 | 11.72 |
| yy | 0.824 | 1.255 | 28.41 |
| zz | 0.811 | 1.235 | 14.87 |
| yz | 0.073 | 0.111 | 4.91 |
| xz | 0.007 | 0.010 | 8.52 |
| xy | 0.094 | 0.144 | 31.29 |

The first three add up to a volume coefficient of 55.0×10⁻⁶/K, and the shears are engineering strains. The tensor's principal values are 1.9, 14.5, 38.6×10⁻⁶/K. Zero-point motion alone swells the static cell by 3.11% in volume. The heat capacity at constant pressure adds T·V·α·C·α, which is 0.0242 k per atom at 300 K.

| T (K) | γ = αBV/Cv | α along a (10⁻⁶/K) | along b | along c | α volume | Volume over the static one (%) | Cp (J/(K mol of atoms)) |
| --- | --- | --- | --- | --- | --- | --- | --- |
| 30 | 0.937 | 2.83 | 6.32 | 2.01 | 12.99 | 3.122 | 2.837 |
| 40 | 1.006 | 3.66 | 9.50 | 3.30 | 18.53 | 3.138 | 3.771 |
| 50 | 1.025 | 4.21 | 11.87 | 4.44 | 22.83 | 3.159 | 4.563 |
| 75 | 1.011 | 5.19 | 15.59 | 6.78 | 30.26 | 3.226 | 6.141 |
| 100 | 0.983 | 6.09 | 17.83 | 8.52 | 35.16 | 3.308 | 7.346 |
| 125 | 0.957 | 6.94 | 19.54 | 9.82 | 38.81 | 3.401 | 8.339 |
| 150 | 0.933 | 7.71 | 20.99 | 10.82 | 41.76 | 3.502 | 9.214 |
| 200 | 0.891 | 9.09 | 23.47 | 12.40 | 46.67 | 3.723 | 10.808 |
| 250 | 0.857 | 10.41 | 25.50 | 13.77 | 51.00 | 3.967 | 12.315 |
| 300 | 0.830 | 11.72 | 27.17 | 15.07 | 55.00 | 4.233 | 13.750 |
| 350 | 0.809 | 12.96 | 28.52 | 16.30 | 58.64 | 4.517 | 15.086 |
| 400 | 0.793 | 14.11 | 29.62 | 17.43 | 61.88 | 4.818 | 16.300 |
| 450 | 0.779 | 15.13 | 30.52 | 18.43 | 64.71 | 5.135 | 17.388 |
| 500 | 0.769 | 16.01 | 31.24 | 19.32 | 67.15 | 5.465 | 18.353 |
| 600 | 0.753 | 17.44 | 32.33 | 20.75 | 71.05 | 6.157 | 19.959 |
| 700 | 0.742 | 18.49 | 33.08 | 21.82 | 73.91 | 6.882 | 21.216 |

Under 30 K the mesh is too coarse for the few modes that count. By 800 K the strain from warming has passed 1.7% in the mean or 3% in one direction, and a theory of first order gives no value.

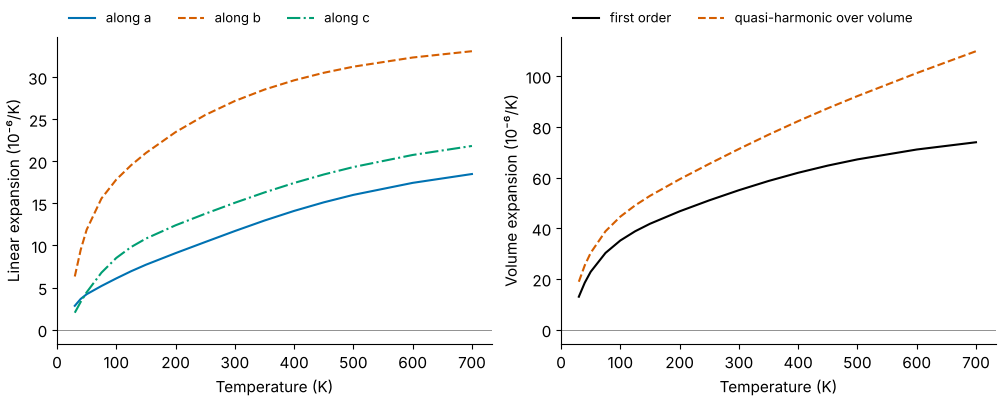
The coefficients of thermal expansion of ordering F1-1, along the conventional cell's axes to first order (left) and of its volume (right). The first-order curves end before the strain from warming passes 1.7% in the mean or 3% in one direction. The quasi-harmonic curve ends where its least free energy leaves the volumes in the fit, or at 1,000 K.

#### The quasi-harmonic approximation over volume

At each of these volumes the cell's shape and the atoms were relaxed in the static potential, and the phonons were calculated again. Energies are in meV per atom, the static one being measured from the static minimum.

| Change (%) | Volume (Å³/atom) | Static energy | Static pressure (GPa) | Lowest mode (THz) | Mean (THz) | Phonons' free energy at 0 K | 300 K | 600 K | 900 K | In the fit |
| --- | --- | --- | --- | --- | --- | --- | --- | --- | --- | --- |
| −3.5 | 14.253 | 1.38 | 0.884 | 0.21 | 20.247 | 125.60 | 94.48 | 18.94 | −86.72 | yes |
| −2.0 | 14.474 | 0.44 | 0.485 | 0.21 | 20.078 | 124.56 | 93.05 | 16.85 | −89.57 | yes |
| −1.0 | 14.622 | 0.11 | 0.236 | 0.20 | 19.968 | 123.87 | 92.10 | 15.47 | −91.46 | yes |
| 0.0 | 14.770 | 0.00 | 0.000 | 0.20 | 19.860 | 123.20 | 91.19 | 14.14 | −93.28 | yes |
| 1.0 | 14.917 | 0.10 | −0.224 | 0.20 | 19.755 | 122.55 | 90.32 | 12.88 | −95.00 | yes |
| 2.0 | 15.065 | 0.41 | −0.437 | 0.19 | 19.649 | 121.89 | 89.37 | 11.46 | −96.94 | yes |
| 3.5 | 15.287 | 1.22 | −0.735 | 0.20 | 19.496 | 120.94 | 88.00 | 9.41 | −99.78 | yes |
| 5.0 | 15.508 | 2.43 | −1.008 | 0.18 | 19.347 | 120.02 | 86.64 | 7.35 | −102.62 | yes |
| 7.0 | 15.803 | 4.60 | −1.337 | 0.17 | 19.157 | 118.84 | 84.89 | 4.70 | −106.30 | yes |
| 9.5 | 16.173 | 8.10 | −1.695 | 0.18 | 18.939 | 117.49 | 82.88 | 1.64 | −110.54 | yes |

The static energy is fitted by a third-order Birch–Murnaghan curve, which gives the calculated pressures within 0.01 GPa, and the phonons' free energy by a parabola, which misses it at 300 K by at most 0.057 meV per atom. Their sum F is least at the equilibrium volume. There B = V·∂²F/∂V², α = (∂s/∂V)/B with s the entropy, and Cp = Cv + T·V·B·α².

| T (K) | Volume (Å³/atom) | B (GPa) | α volume (10⁻⁶/K) | The same to first order | Cp (J/(K mol of atoms)) |
| --- | --- | --- | --- | --- | --- |
| 0 | 15.2420 | 21.4 | 0.0 | 0.0 | 0.000 |
| 50 | 15.2530 | 21.3 | 30.3 | 22.8 | 4.699 |
| 75 | 15.2665 | 21.2 | 38.8 | 30.3 | 6.271 |
| 100 | 15.2823 | 21.0 | 44.6 | 35.2 | 7.476 |
| 125 | 15.3001 | 20.9 | 49.0 | 38.8 | 8.474 |
| 150 | 15.3197 | 20.7 | 52.8 | 41.8 | 9.361 |
| 200 | 15.3625 | 20.4 | 59.3 | 46.7 | 10.993 |
| 250 | 15.4105 | 20.1 | 65.4 | 51.0 | 12.553 |
| 300 | 15.4633 | 19.7 | 71.3 | 55.0 | 14.047 |
| 350 | 15.5209 | 19.4 | 76.9 | 58.6 | 15.440 |
| 400 | 15.5828 | 19.0 | 82.2 | 61.9 | 16.710 |
| 450 | 15.6490 | 18.6 | 87.3 | 64.7 | 17.852 |
| 500 | 15.7191 | 18.2 | 92.1 | 67.2 | 18.871 |
| 600 | 15.8722 | 17.4 | 101.2 | 71.0 | 20.598 |
| 700 | 16.0402 | 16.5 | 109.8 | 73.9 | 22.001 |

By 800 K the least free energy has left the volumes in the fit, and no value is given.

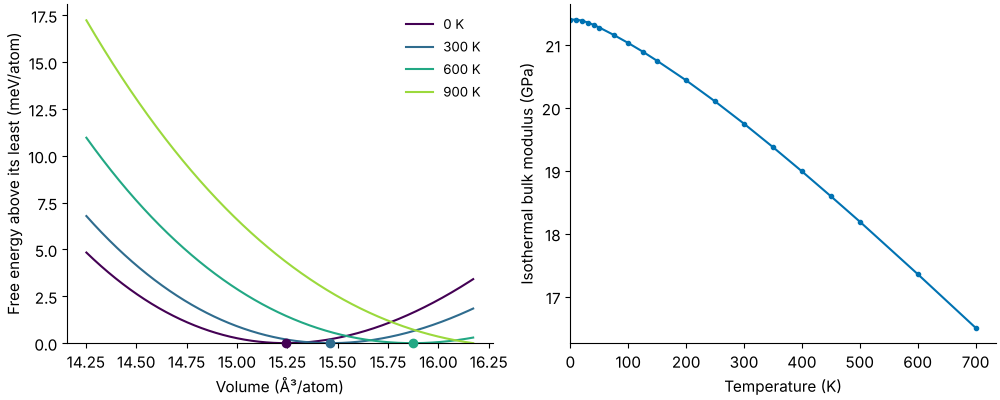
The fitted quasi-harmonic free energy of ordering F1-1 against volume, each curve measured from its own lowest value, with a dot on each minimum that lies inside the range (left). The bulk modulus is the curvature at the minimum (right).

#### Error bars

The first-order calculation was repeated with a supercell of 1350 atoms, a mesh of 6×4×6 and strains of ±1.0%. Its lowest mode is 0.28 THz. At 300 K the two runs give the following.

| Run | α along a (10⁻⁶/K) | along b | along c | α volume | γ = αBV/Cv | Static B (GPa) | Cp (J/(K mol of atoms)) | Entropy (J/(K mol of atoms)) |
| --- | --- | --- | --- | --- | --- | --- | --- | --- |
| Main | 11.72 | 27.17 | 15.07 | 55.00 | 0.83 | 22.99 | 13.75 | 18.76 |
| Repeated | 12.62 | 28.04 | 15.48 | 56.32 | 0.85 | 22.99 | 13.75 | 18.76 |

The fit over volume was repeated without an outer volume.

| Fit | B (GPa) | α volume (10⁻⁶/K) |
| --- | --- | --- |
| All volumes | 19.75 | 71.26 |
| Without the smallest | 19.82 | 71.00 |
| Without the largest | 19.27 | 75.39 |

The potential was tested against r²SCAN+rVV10 in a cell of 45 atoms of ordering F1-1, at rest and with every atom moved at random by about 0.06 Å along each axis, one way and then the opposite way. The part of the forces that changes sign is harmonic, and the part that keeps its sign is anharmonic.

| Part | DFT's rms force (eV/Å) | The potential's over DFT's, by least squares | Rms miss |
| --- | --- | --- | --- |
| Harmonic | 0.4549 | 1.01 | 2% |
| Anharmonic | 0.0982 | 0.99 | 2% |

Scaling each set of constants to match DFT gives a further row. The expansion goes as the cubic constants over the square of the harmonic ones, γ as their plain ratio, B as the harmonic ones, and the entropy as −1.5R times their logarithm.

| Value | Source | Arithmetic | Change |
| --- | --- | --- | --- |
| Volume expansion, first order (10⁻⁶/K) | supercell, mesh and strain | 56.32 − 55.00 | 1.32 |
| Volume expansion, first order (10⁻⁶/K) | the two theories | 71.26 − 55.00 | 16.26 |
| Volume expansion, first order (10⁻⁶/K) | the potential against DFT | 55.00 × (1.01²/0.99 − 1) | 1.67 |
| Volume expansion, quasi-harmonic over volume (10⁻⁶/K) | the two theories | 55.00 − 71.26 | −16.26 |
| Volume expansion, quasi-harmonic over volume (10⁻⁶/K) | the fit's range | 75.39 − 71.26 | 4.13 |
| Volume expansion, quasi-harmonic over volume (10⁻⁶/K) | the potential against DFT | 71.26 × (1.01²/0.99 − 1) | 2.17 |
| Grüneisen parameter, αBV/Cv | supercell, mesh and strain | 0.85 − 0.83 | 0.02 |
| Grüneisen parameter, αBV/Cv | the two theories | 16.26 × 0.0151, which is BV/Cv in 10⁶ K | 0.25 |
| Grüneisen parameter, αBV/Cv | the potential against DFT | 0.83 × (1.01/0.99 − 1) | 0.02 |
| Cp (J/(K mol of atoms)) | supercell, mesh and strain | 13.75 − 13.75 | 0.00 |
| Cp (J/(K mol of atoms)) | the expansion's bar | 2 × 16.40/55.00 × 0.20, which is Cp − Cv | 0.12 |
| Vibrational entropy (J/(K mol of atoms)) | supercell, mesh and strain | 18.76 − 18.76 | 0.00 |
| Vibrational entropy (J/(K mol of atoms)) | the potential against DFT | 1.5R × ln 1.01 | 0.12 |
| Static bulk modulus (GPa) | supercell, mesh and strain | 22.99 − 22.99 | 0.00 |
| Static bulk modulus (GPa) | the potential against DFT | 22.99 × (1/1.01 − 1) | −0.23 |
| Bulk modulus, quasi-harmonic over volume (GPa) | the fit's range | 19.27 − 19.75 | −0.48 |
| Bulk modulus, quasi-harmonic over volume (GPa) | the potential against DFT | 19.75 × (1/1.01 − 1) | −0.20 |

A value's bar is the root of the sum of the squares of its changes, and at least one in the last place that is printed.

### Ordering F1-2

The ordering (P1, 45 atoms) was taken from DFT and relaxed again in the learned potential, since phonons need a structure at rest in the forces that are used. Its volume went from 14.792 to 14.755 Å³ per atom, a change of −0.3%, and the furthest that an atom moved within the cell was 0.072 Å. The conventional cell is then a = 8.715, b = 9.428 and c = 9.598 Å, with α = 72.3°, β = 63.0° and γ = 88.0°.

The force constants come from moving each of the 45 atoms of the primitive cell by ±0.02 Å along three axes, in a supercell of 2745 atoms whose shortest repeat is 36.8 Å. On a mesh of 8×6×8 wave vectors, which avoids Γ, the frequencies reach 63.75 THz and average 19.85 THz. The lowest is 0.20 THz, so none is imaginary.

The mesh's modes are spread as follows, per atom of the crystal. Each mode is divided among the elements by their shares of its kinetic energy.

| Frequency (THz) | All | H | Mg | K | Rb | Au |
| --- | --- | --- | --- | --- | --- | --- |
| 0.00 to 2.13 | 0.4083 | 0.0039 | 0.0147 | 0.0063 | 0.1482 | 0.2352 |
| 2.13 to 4.25 | 0.2640 | 0.0060 | 0.0693 | 0.0522 | 0.1105 | 0.0261 |
| 4.25 to 6.38 | 0.2817 | 0.0131 | 0.2517 | 0.0073 | 0.0069 | 0.0026 |
| 6.38 to 8.50 | 0.1071 | 0.0041 | 0.1022 | 0.0001 | 0.0003 | 0.0004 |
| 8.50 to 10.63 | 0.1322 | 0.0494 | 0.0820 | 0.0004 | 0.0002 | 0.0002 |
| 10.63 to 12.75 | 0.1178 | 0.0608 | 0.0565 | 0.0002 | 0.0002 | 0.0001 |
| 12.75 to 14.88 | 0.0222 | 0.0213 | 0.0009 | 0.0000 | 0.0000 | 0.0000 |
| 14.88 to 17.00 | 0.1519 | 0.1469 | 0.0044 | 0.0001 | 0.0002 | 0.0002 |
| 17.00 to 19.13 | 0.0926 | 0.0902 | 0.0022 | 0.0000 | 0.0001 | 0.0001 |
| 19.13 to 21.25 | 0.0801 | 0.0787 | 0.0013 | 0.0000 | 0.0000 | 0.0001 |
| 21.25 to 23.38 | 0.0433 | 0.0423 | 0.0009 | 0.0000 | 0.0000 | 0.0001 |
| 23.38 to 25.50 | 0.1537 | 0.1514 | 0.0018 | 0.0000 | 0.0000 | 0.0005 |
| 25.50 to 27.63 | 0.1162 | 0.1144 | 0.0018 | 0.0000 | 0.0000 | 0.0000 |
| 27.63 to 29.75 | 0.1816 | 0.1782 | 0.0032 | 0.0000 | 0.0000 | 0.0002 |
| 29.75 to 31.88 | 0.0822 | 0.0807 | 0.0014 | 0.0000 | 0.0000 | 0.0000 |
| 31.88 to 34.00 | 0.1512 | 0.1492 | 0.0019 | 0.0000 | 0.0000 | 0.0000 |
| 34.00 to 36.13 | 0.1690 | 0.1673 | 0.0016 | 0.0000 | 0.0000 | 0.0000 |
| 36.13 to 38.26 | 0.0895 | 0.0886 | 0.0009 | 0.0000 | 0.0000 | 0.0000 |
| 38.26 to 40.38 | 0.0716 | 0.0708 | 0.0008 | 0.0000 | 0.0000 | 0.0000 |
| 40.38 to 42.51 | 0.0617 | 0.0613 | 0.0003 | 0.0000 | 0.0000 | 0.0000 |
| 42.51 to 44.63 | 0.0444 | 0.0443 | 0.0001 | 0.0000 | 0.0000 | 0.0000 |
| 48.88 to 51.01 | 0.0222 | 0.0221 | 0.0000 | 0.0000 | 0.0000 | 0.0001 |
| 53.13 to 55.26 | 0.0321 | 0.0318 | 0.0000 | 0.0000 | 0.0000 | 0.0003 |
| 55.26 to 57.38 | 0.0568 | 0.0565 | 0.0000 | 0.0000 | 0.0000 | 0.0003 |
| 61.63 to 63.76 | 0.0667 | 0.0667 | 0.0000 | 0.0000 | 0.0000 | 0.0000 |

#### Heat capacity and entropy

With x = hν/kT, a mode adds k·x²eˣ/(eˣ − 1)² to the heat capacity, k[x/(eˣ − 1) − ln(1 − e⁻ˣ)] to the entropy, and hν/2 + kT ln(1 − e⁻ˣ) to the free energy. These are averaged over the mesh, and given per atom. The mean square frequency is 654.98 THz², which corresponds to a Debye temperature of (h/k)·√(5⟨ν²⟩/3) = 1586 K.

| T (K) | Free energy (meV) | Energy (meV) | Entropy (k) | Cv (k) | Cv (J/(g K)) |
| --- | --- | --- | --- | --- | --- |
| 0 | 123.15 | 123.15 | 0.0000 | 0.0000 | 0.0000 |
| 30 | 122.97 | 123.50 | 0.2060 | 0.3424 | 0.0905 |
| 40 | 122.74 | 123.85 | 0.3204 | 0.4546 | 0.1202 |
| 50 | 122.42 | 124.28 | 0.4323 | 0.5495 | 0.1453 |
| 75 | 121.20 | 125.68 | 0.6927 | 0.7379 | 0.1952 |
| 100 | 119.46 | 127.43 | 0.9254 | 0.8810 | 0.2330 |
| 125 | 117.23 | 129.46 | 1.1349 | 0.9980 | 0.2639 |
| 150 | 114.58 | 131.72 | 1.3261 | 1.1008 | 0.2911 |
| 200 | 108.11 | 136.87 | 1.6687 | 1.2871 | 0.3404 |
| 250 | 100.25 | 142.80 | 1.9749 | 1.4626 | 0.3868 |
| 300 | 91.13 | 149.46 | 2.2564 | 1.6287 | 0.4307 |
| 350 | 80.83 | 156.81 | 2.5191 | 1.7819 | 0.4712 |
| 400 | 69.44 | 164.79 | 2.7663 | 1.9197 | 0.5077 |
| 450 | 57.02 | 173.33 | 2.9996 | 2.0415 | 0.5399 |
| 500 | 43.61 | 182.36 | 3.2203 | 2.1480 | 0.5681 |
| 600 | 14.07 | 201.66 | 3.6280 | 2.3212 | 0.6138 |
| 700 | −18.80 | 222.25 | 3.9961 | 2.4517 | 0.6484 |
| 800 | −54.70 | 243.82 | 4.3302 | 2.5508 | 0.6746 |
| 900 | −93.35 | 266.14 | 4.6352 | 2.6269 | 0.6947 |
| 1000 | −134.51 | 289.05 | 4.9152 | 2.6862 | 0.7104 |

#### Stiffness

The cell was strained by ±0.6% in each of the six Voigt directions, with shears as engineering strains, and its atoms were relaxed each time. x, y and z are the Cartesian axes in which the conventional cell's unit vectors are a = (−1.000, 0.000, 0.000), b = (−0.034, 0.999, 0.001), c = (−0.455, 0.290, −0.842). Stresses are in GPa, and positive in tension.

| Strain | xx | yy | zz | yz | xz | xy | Energy (meV/atom) | Largest shift (Å) |
| --- | --- | --- | --- | --- | --- | --- | --- | --- |
| +xx | 0.456 | 0.060 | 0.079 | −0.006 | −0.001 | 0.003 | 0.127 | 0.019 |
| −xx | −0.471 | −0.063 | −0.080 | 0.006 | 0.002 | −0.003 | 0.130 | 0.019 |
| +yy | 0.060 | 0.180 | 0.095 | 0.023 | 0.003 | −0.002 | 0.050 | 0.020 |
| −yy | −0.063 | −0.189 | −0.097 | −0.024 | −0.003 | 0.002 | 0.052 | 0.020 |
| +zz | 0.078 | 0.094 | 0.248 | −0.023 | −0.003 | 0.004 | 0.069 | 0.017 |
| −zz | −0.081 | −0.098 | −0.256 | 0.023 | 0.003 | −0.004 | 0.070 | 0.018 |
| +yz | −0.006 | 0.023 | −0.023 | 0.068 | 0.000 | 0.000 | 0.019 | 0.012 |
| −yz | 0.006 | −0.024 | 0.023 | −0.068 | 0.000 | 0.000 | 0.019 | 0.012 |
| +xz | −0.002 | 0.002 | −0.004 | 0.000 | 0.086 | −0.023 | 0.024 | 0.015 |
| −xz | 0.001 | −0.003 | 0.003 | 0.000 | −0.086 | 0.024 | 0.024 | 0.016 |
| +xy | 0.003 | −0.002 | 0.004 | 0.000 | −0.023 | 0.037 | 0.010 | 0.017 |
| −xy | −0.003 | 0.001 | −0.004 | 0.000 | 0.024 | −0.036 | 0.010 | 0.018 |

Each column of the stiffness is the difference between two such stresses over 0.012. So C₁₁ = (0.456 − (−0.471))/0.012 = 77.3 GPa. Making the matrix symmetric and giving it the relaxed structure's symmetry changes no entry by more than 0.1 GPa.

| C (GPa) | xx | yy | zz | yz | xz | xy |
| --- | --- | --- | --- | --- | --- | --- |
| xx | 77.3 | 10.3 | 13.2 | −1.0 | −0.3 | 0.5 |
| yy | 10.3 | 30.7 | 16.0 | 3.9 | 0.5 | −0.3 |
| zz | 13.2 | 16.0 | 42.0 | −3.8 | −0.5 | 0.7 |
| yz | −1.0 | 3.9 | −3.8 | 11.4 | 0.0 | 0.0 |
| xz | −0.3 | 0.5 | −0.5 | 0.0 | 14.4 | −3.9 |
| xy | 0.5 | −0.3 | 0.7 | 0.0 | −3.9 | 6.1 |

Its least eigenvalue is 4.5 GPa, so it resists every strain. Its inverse is the compliance S, and one over the sum of S's upper left nine entries is the static bulk modulus under even pressure, 22.8 GPa.

#### Grüneisen parameters

The force constants were calculated again in each of the twelve strained cells. A mode with eigenvector e and angular frequency ω then has γᵢ = −⟨e|∂D/∂εᵢ|e⟩/(2ω²) = −∂ln ω/∂εᵢ, where D is the dynamical matrix, and its volume parameter is the mean of γ along x, y and z. The optical modes at Γ are these. Modes within 0.005 THz share their mean. No separate long-range electric term is added to the phonons, so the splitting of longitudinal from transverse optical modes is missing at Γ and rough near it.

| Mode | THz | Mostly | γ xx | γ yy | γ zz | γ volume |
| --- | --- | --- | --- | --- | --- | --- |
| 4 | 0.87 | Au 61% | 4.59 | −1.01 | 4.14 | 2.58 |
| 5 | 1.03 | Au 65% | 1.00 | 2.00 | −0.37 | 0.87 |
| 6 | 1.05 | Au 79% | 0.94 | −0.67 | 0.88 | 0.39 |
| 7 | 1.20 | Au 67% | 0.41 | 0.56 | −0.03 | 0.31 |
| 8 | 1.22 | Au 72% | 0.69 | 0.81 | 0.39 | 0.63 |
| 9 | 1.28 | Au 79% | 0.46 | 0.80 | 0.52 | 0.59 |
| 10 | 1.43 | Au 53% | 1.29 | 2.10 | 1.06 | 1.48 |
| 11 | 1.45 | Au 53% | 1.74 | 1.85 | 0.66 | 1.42 |
| 12 | 1.52 | Au 60% | 1.61 | 2.81 | 1.24 | 1.89 |
| 13 | 1.60 | Au 72% | 1.32 | 1.94 | 1.33 | 1.53 |
| 14 | 1.63 | Au 61% | 1.59 | 1.40 | 1.29 | 1.43 |
| 15 | 1.68 | Rb 59% | 0.95 | 1.08 | 1.40 | 1.14 |
| 16 | 1.70 | Rb 50% | 1.14 | 1.81 | 1.38 | 1.44 |
| 17 | 1.78 | Rb 42% | 0.86 | 2.15 | 0.90 | 1.30 |
| 18 | 1.87 | Rb 49% | 1.49 | 1.72 | 1.33 | 1.51 |
| 19 | 2.01 | Rb 54% | 1.72 | 1.83 | 1.50 | 1.68 |
| 20 | 2.06 | Rb 47% | 1.45 | 2.29 | 1.30 | 1.68 |
| 21 | 2.14 | Rb 61% | 2.51 | 1.80 | 1.85 | 2.05 |
| 22 | 2.33 | Rb 59% | 0.78 | 3.20 | 1.47 | 1.82 |
| 23 | 2.47 | Rb 79% | 1.25 | 1.27 | 1.61 | 1.38 |
| 24 | 2.54 | Rb 81% | 1.17 | 1.84 | 1.69 | 1.57 |
| 25 | 2.71 | Rb 51% | 1.19 | 2.35 | 2.19 | 1.91 |
| 26 | 2.81 | Rb 81% | 1.18 | 1.73 | 1.79 | 1.57 |
| 27 | 2.99 | Rb 65% | 0.98 | 3.19 | 0.94 | 1.70 |
| 28 | 3.34 | K 72% | 1.54 | 1.32 | 1.68 | 1.51 |
| 29 | 3.75 | K 62% | 1.12 | 1.48 | 1.75 | 1.45 |
| 30 | 4.26 | Mg 89% | 0.06 | 0.82 | 0.42 | 0.43 |
| 31 | 4.30 | Mg 91% | 0.12 | 0.30 | 1.02 | 0.48 |
| 32 | 4.42 | Mg 68% | 0.55 | 1.95 | 0.97 | 1.16 |
| 33 | 4.48 | Mg 82% | 0.19 | 1.88 | 1.41 | 1.16 |
| 34 | 4.79 | Mg 88% | 0.43 | 0.96 | 0.69 | 0.69 |
| 35 | 4.91 | Mg 84% | −0.02 | 1.05 | 0.19 | 0.41 |
| 36 | 4.95 | Mg 94% | 0.31 | 0.65 | 1.35 | 0.77 |
| 37 | 5.02 | Mg 92% | 0.44 | 0.69 | 0.49 | 0.54 |
| 38 | 5.09 | Mg 95% | 0.61 | 0.67 | 0.65 | 0.64 |
| 39 | 5.46 | Mg 93% | −0.28 | 0.36 | 2.10 | 0.72 |
| 40 | 5.53 | Mg 93% | −0.20 | 0.56 | 1.60 | 0.65 |
| 41 | 5.68 | Mg 89% | 0.22 | 1.39 | 0.43 | 0.68 |
| 42 | 5.91 | Mg 95% | 0.73 | 0.39 | 0.89 | 0.67 |
| 43 | 5.95 | Mg 92% | 0.19 | 0.48 | 0.85 | 0.51 |
| 44 | 6.26 | Mg 92% | 0.57 | 0.58 | 0.97 | 0.71 |
| 45 | 7.34 | Mg 94% | 1.18 | 0.26 | 1.35 | 0.93 |
| 46 | 7.62 | Mg 97% | 0.04 | 0.54 | 1.57 | 0.72 |
| 47 | 7.70 | Mg 97% | −0.02 | 0.64 | 1.85 | 0.83 |
| 48 | 8.69 | Mg 96% | 0.23 | 0.67 | 1.50 | 0.80 |
| 49 | 9.27 | H 66% | 2.43 | 0.85 | 0.78 | 1.36 |
| 50 | 9.81 | Mg 88% | 1.96 | 0.15 | 0.47 | 0.86 |
| 51 | 10.11 | Mg 59% | 2.13 | 0.26 | 0.38 | 0.92 |
| 52 | 10.18 | H 69% | 1.63 | 0.83 | 0.66 | 1.04 |
| 53 | 10.24 | Mg 89% | 2.29 | 0.14 | 0.11 | 0.85 |
| 54 | 10.34 | Mg 78% | 2.12 | 0.15 | 0.17 | 0.81 |
| 55 | 10.66 | Mg 84% | 2.08 | 0.28 | 0.22 | 0.86 |
| 56 | 10.72 | Mg 96% | 2.28 | 0.11 | 0.09 | 0.82 |
| 57 | 10.81 | H 72% | 0.46 | 0.84 | 0.80 | 0.70 |
| 58 | 11.33 | H 89% | 2.05 | 0.61 | 0.56 | 1.07 |
| 59 | 12.63 | H 94% | 0.72 | 0.62 | 0.93 | 0.76 |
| 60 | 14.46 | H 95% | −0.08 | 0.30 | −0.03 | 0.06 |
| 61 | 15.02 | H 95% | 0.10 | 0.56 | −0.03 | 0.21 |
| 62 | 15.17 | H 96% | −0.15 | 0.14 | −0.03 | −0.01 |
| 63 | 15.82 | H 95% | −0.17 | 0.27 | −0.03 | 0.02 |
| 64 | 16.34 | H 96% | 0.30 | 0.69 | 0.55 | 0.52 |
| 65 | 16.48 | H 97% | 0.07 | 1.10 | 0.38 | 0.52 |
| 66 | 16.59 | H 99% | 0.78 | 1.21 | 0.59 | 0.86 |
| 67 | 16.94 | H 97% | 0.37 | 0.82 | 0.65 | 0.61 |
| 68 | 17.19 | H 97% | 1.09 | 1.65 | 0.55 | 1.10 |
| 69 | 17.30 | H 97% | −0.03 | −0.11 | 0.72 | 0.20 |
| 70 | 17.72 | H 98% | 0.22 | 0.31 | 0.70 | 0.41 |
| 71 | 18.18 | H 98% | 0.18 | −0.08 | 1.11 | 0.40 |
| 72 | 19.57 | H 99% | 0.04 | 0.43 | −0.10 | 0.12 |
| 73 | 20.30 | H 99% | 0.33 | 0.45 | 0.02 | 0.27 |
| 74 | 20.61 | H 98% | 0.33 | 0.26 | 0.03 | 0.21 |
| 75 | 20.75 | H 97% | −0.05 | 0.30 | 0.48 | 0.25 |
| 76 | 22.52 | H 97% | 0.35 | 0.57 | 0.40 | 0.44 |
| 77 | 23.28 | H 98% | 0.24 | 0.91 | 0.37 | 0.51 |
| 78 | 23.38 | H 97% | 1.44 | 0.23 | 0.47 | 0.72 |
| 79 | 23.76 | H 97% | 1.12 | 0.37 | 0.61 | 0.70 |
| 80 | 24.02 | H 99% | 0.36 | 0.67 | 0.39 | 0.47 |
| 81 | 24.27 | H 99% | 0.48 | 0.77 | 0.51 | 0.59 |
| 82 | 24.52 | H 99% | 0.61 | 0.33 | 0.35 | 0.43 |
| 83 | 24.98 | H 99% | 0.84 | 0.50 | 0.74 | 0.69 |
| 84 | 25.02 | H 99% | 0.92 | 0.53 | 0.74 | 0.73 |
| 85 | 25.77 | H 99% | 1.34 | 0.30 | 0.89 | 0.84 |
| 86 | 26.37 | H 98% | 0.62 | 0.54 | 1.21 | 0.79 |
| 87 | 26.89 | H 98% | 1.52 | 0.49 | 0.91 | 0.98 |
| 88 | 27.25 | H 98% | 0.90 | 0.46 | 1.04 | 0.80 |
| 89 | 27.42 | H 99% | 1.57 | 0.51 | 0.72 | 0.93 |
| 90 | 27.80 | H 98% | 1.65 | 0.43 | 0.37 | 0.82 |
| 91 | 27.95 | H 99% | 1.42 | 0.51 | 0.77 | 0.90 |
| 92 | 28.12 | H 98% | 1.28 | 0.60 | 0.69 | 0.86 |
| 93 | 28.31 | H 99% | 0.77 | 0.65 | 0.66 | 0.69 |
| 94 | 28.60 | H 99% | 0.25 | 0.84 | 0.49 | 0.53 |
| 95 | 29.00 | H 98% | 0.64 | 0.79 | 0.59 | 0.67 |
| 96 | 29.19 | H 98% | 0.99 | 0.59 | 0.91 | 0.83 |
| 97 | 29.58 | H 97% | 1.31 | 0.50 | 0.27 | 0.69 |
| 98 | 29.95 | H 99% | 1.49 | 0.31 | 0.41 | 0.74 |
| 99 | 30.44 | H 94% | 1.56 | 0.41 | 0.39 | 0.79 |
| 100 | 31.02 | H 98% | 1.63 | 0.20 | 0.66 | 0.83 |
| 101 | 31.91 | H 98% | 1.38 | 0.40 | 0.55 | 0.77 |
| 102 | 32.14 | H 98% | 1.58 | 0.32 | 0.69 | 0.86 |
| 103 | 32.85 | H 98% | 1.29 | 0.42 | 0.53 | 0.75 |
| 104 | 33.22 | H 99% | 0.92 | 0.31 | 0.73 | 0.65 |
| 105 | 33.34 | H 99% | 0.96 | 0.32 | 0.74 | 0.67 |
| 106 | 33.45 | H 99% | 1.28 | 0.37 | 0.70 | 0.78 |
| 107 | 33.59 | H 99% | 1.17 | 0.34 | 0.87 | 0.79 |
| 108 | 33.78 | H 99% | 0.81 | 0.30 | 0.84 | 0.65 |
| 109 | 33.95 | H 100% | 0.83 | 0.26 | 0.72 | 0.61 |
| 110 | 34.06 | H 99% | 1.07 | 0.28 | 0.72 | 0.69 |
| 111 | 34.32 | H 99% | 1.19 | 0.35 | 0.86 | 0.80 |
| 112 | 34.86 | H 99% | 1.22 | 0.53 | 0.66 | 0.81 |
| 113 | 35.18 | H 99% | 1.14 | 0.47 | 0.58 | 0.73 |
| 114 | 35.92 | H 99% | 1.08 | 0.42 | 0.37 | 0.62 |
| 115 | 36.05 | H 99% | 1.09 | 0.30 | 0.36 | 0.58 |
| 116 | 36.51 | H 99% | 1.01 | 0.39 | 0.56 | 0.66 |
| 117 | 36.58 | H 100% | 1.09 | 0.39 | 0.39 | 0.62 |
| 118 | 36.84 | H 99% | 1.02 | 0.48 | 0.45 | 0.65 |
| 119 | 37.86 | H 99% | 1.20 | 0.32 | 0.41 | 0.64 |
| 120 | 38.46 | H 99% | 1.01 | 0.16 | 0.46 | 0.54 |
| 121 | 38.96 | H 99% | 0.82 | 0.21 | 0.89 | 0.64 |
| 122 | 39.46 | H 99% | 1.06 | 0.35 | 0.40 | 0.60 |
| 123 | 40.40 | H 99% | 1.06 | 0.34 | 0.55 | 0.65 |
| 124 | 41.53 | H 100% | 0.69 | 0.21 | 1.50 | 0.80 |
| 125 | 41.74 | H 100% | 0.42 | 0.31 | 1.28 | 0.67 |
| 126 | 42.73 | H 100% | 0.48 | 0.32 | 1.24 | 0.68 |
| 127 | 43.41 | H 100% | 0.51 | 0.32 | 1.26 | 0.70 |
| 128 | 49.25 | H 99% | 0.50 | 0.10 | 0.16 | 0.25 |
| 129 | 54.98 | H 99% | 0.14 | 0.25 | 0.23 | 0.21 |
| 130 | 55.18 | H 99% | 0.10 | 0.26 | 0.23 | 0.20 |
| 131 | 55.49 | H 99% | 0.10 | 0.24 | 0.23 | 0.19 |
| 132 | 56.82 | H 100% | 0.57 | 0.24 | 0.15 | 0.32 |
| 133 | 63.53 | H 100% | 0.08 | 0.11 | 0.14 | 0.11 |
| 134 | 63.56 | H 100% | −0.03 | 0.11 | 0.13 | 0.07 |
| 135 | 63.73 | H 100% | 0.12 | 0.17 | 0.17 | 0.15 |

Over the whole mesh, with the branches numbered by frequency at each wave vector:

| Branch | Range (THz) | Mean γ | Its standard deviation | Heat capacity at 300 K (k) | Mostly |
| --- | --- | --- | --- | --- | --- |
| 1 | 0.20 to 0.77 | 0.58 | 0.54 | 0.999 | Au 63% |
| 2 | 0.25 to 0.88 | 0.67 | 0.38 | 0.999 | Au 68% |
| 3 | 0.37 to 0.94 | 0.80 | 0.60 | 0.998 | Au 70% |
| 4 | 0.87 to 1.03 | 0.97 | 0.50 | 0.998 | Au 70% |
| 5 | 0.96 to 1.10 | 0.67 | 0.31 | 0.998 | Au 71% |
| 6 | 1.04 to 1.16 | 0.59 | 0.23 | 0.997 | Au 75% |
| 7 | 1.14 to 1.23 | 0.67 | 0.23 | 0.997 | Au 73% |
| 8 | 1.18 to 1.29 | 0.87 | 0.27 | 0.997 | Au 75% |
| 9 | 1.26 to 1.34 | 0.91 | 0.23 | 0.996 | Au 75% |
| 10 | 1.31 to 1.44 | 1.27 | 0.25 | 0.996 | Au 65% |
| 11 | 1.39 to 1.49 | 1.31 | 0.18 | 0.996 | Au 63% |
| 12 | 1.47 to 1.58 | 1.68 | 0.33 | 0.995 | Au 56% |
| 13 | 1.53 to 1.63 | 1.70 | 0.25 | 0.995 | Au 57% |
| 14 | 1.59 to 1.78 | 1.65 | 0.16 | 0.994 | Au 56% |
| 15 | 1.65 to 1.89 | 1.75 | 0.18 | 0.993 | Rb 56% |
| 16 | 1.73 to 1.94 | 1.76 | 0.18 | 0.993 | Rb 65% |
| 17 | 1.81 to 2.05 | 1.89 | 0.16 | 0.992 | Rb 68% |
| 18 | 1.92 to 2.12 | 1.90 | 0.12 | 0.991 | Rb 67% |
| 19 | 2.00 to 2.22 | 1.99 | 0.21 | 0.990 | Rb 65% |
| 20 | 2.07 to 2.35 | 1.66 | 0.20 | 0.989 | Rb 65% |
| 21 | 2.15 to 2.43 | 1.61 | 0.15 | 0.988 | Rb 64% |
| 22 | 2.33 to 2.51 | 1.58 | 0.15 | 0.987 | Rb 72% |
| 23 | 2.41 to 2.68 | 1.55 | 0.10 | 0.986 | Rb 60% |
| 24 | 2.51 to 2.81 | 1.53 | 0.12 | 0.985 | Rb 59% |
| 25 | 2.60 to 2.96 | 1.52 | 0.18 | 0.983 | Rb 59% |
| 26 | 2.81 to 3.33 | 1.37 | 0.25 | 0.981 | Rb 40% |
| 27 | 2.91 to 3.59 | 1.39 | 0.22 | 0.978 | K 49% |
| 28 | 3.31 to 3.84 | 1.10 | 0.31 | 0.974 | Mg 49% |
| 29 | 3.76 to 3.93 | 1.08 | 0.20 | 0.969 | K 48% |
| 30 | 3.86 to 4.31 | 0.77 | 0.26 | 0.965 | Mg 79% |
| 31 | 4.12 to 4.40 | 0.95 | 0.25 | 0.962 | Mg 73% |
| 32 | 4.32 to 4.56 | 0.70 | 0.26 | 0.959 | Mg 83% |
| 33 | 4.46 to 4.73 | 0.77 | 0.18 | 0.957 | Mg 86% |
| 34 | 4.55 to 4.90 | 0.75 | 0.16 | 0.954 | Mg 84% |
| 35 | 4.82 to 5.07 | 0.58 | 0.13 | 0.950 | Mg 89% |
| 36 | 4.87 to 5.27 | 0.68 | 0.16 | 0.948 | Mg 89% |
| 37 | 5.02 to 5.45 | 0.77 | 0.09 | 0.944 | Mg 90% |
| 38 | 5.13 to 5.61 | 0.67 | 0.06 | 0.941 | Mg 93% |
| 39 | 5.41 to 5.76 | 0.52 | 0.11 | 0.936 | Mg 94% |
| 40 | 5.50 to 5.92 | 0.51 | 0.06 | 0.933 | Mg 94% |
| 41 | 5.62 to 6.33 | 0.65 | 0.08 | 0.928 | Mg 94% |
| 42 | 5.82 to 6.41 | 0.63 | 0.06 | 0.925 | Mg 95% |
| 43 | 5.96 to 6.53 | 0.70 | 0.07 | 0.921 | Mg 95% |
| 44 | 6.21 to 6.79 | 0.75 | 0.06 | 0.915 | Mg 94% |
| 45 | 6.74 to 7.35 | 0.79 | 0.10 | 0.902 | Mg 96% |
| 46 | 6.86 to 7.56 | 0.83 | 0.07 | 0.897 | Mg 96% |
| 47 | 7.18 to 7.95 | 0.85 | 0.06 | 0.886 | Mg 96% |
| 48 | 7.46 to 8.98 | 0.87 | 0.05 | 0.866 | Mg 92% |
| 49 | 8.01 to 9.23 | 0.92 | 0.17 | 0.853 | Mg 84% |
| 50 | 8.55 to 9.72 | 0.90 | 0.15 | 0.841 | Mg 83% |
| 51 | 8.66 to 10.06 | 0.94 | 0.20 | 0.834 | Mg 79% |
| 52 | 9.48 to 10.20 | 1.19 | 0.34 | 0.820 | H 56% |
| 53 | 10.20 to 10.35 | 0.82 | 0.11 | 0.802 | H 86% |
| 54 | 10.35 to 10.69 | 0.87 | 0.09 | 0.793 | H 53% |
| 55 | 10.59 to 10.95 | 0.86 | 0.13 | 0.785 | Mg 51% |
| 56 | 10.80 to 11.47 | 0.90 | 0.08 | 0.770 | H 53% |
| 57 | 10.97 to 11.83 | 0.88 | 0.03 | 0.762 | Mg 86% |
| 58 | 11.35 to 11.91 | 0.89 | 0.06 | 0.756 | Mg 66% |
| 59 | 12.44 to 12.67 | 0.83 | 0.06 | 0.722 | H 94% |
| 60 | 14.41 to 14.68 | −0.06 | 0.05 | 0.650 | H 96% |
| 61 | 15.01 to 15.28 | 0.18 | 0.10 | 0.627 | H 96% |
| 62 | 15.18 to 15.55 | 0.14 | 0.11 | 0.621 | H 95% |
| 63 | 15.82 to 16.23 | 0.08 | 0.04 | 0.596 | H 97% |
| 64 | 16.31 to 16.44 | 0.46 | 0.13 | 0.581 | H 97% |
| 65 | 16.42 to 16.55 | 0.54 | 0.10 | 0.577 | H 97% |
| 66 | 16.57 to 16.69 | 0.78 | 0.10 | 0.572 | H 98% |
| 67 | 16.84 to 17.08 | 0.65 | 0.07 | 0.561 | H 97% |
| 68 | 17.09 to 17.30 | 0.87 | 0.21 | 0.551 | H 96% |
| 69 | 17.27 to 17.42 | 0.55 | 0.19 | 0.546 | H 97% |
| 70 | 17.50 to 17.80 | 0.34 | 0.08 | 0.535 | H 98% |
| 71 | 18.18 to 18.49 | 0.42 | 0.04 | 0.511 | H 98% |
| 72 | 19.45 to 19.67 | 0.07 | 0.02 | 0.468 | H 99% |
| 73 | 20.00 to 20.39 | 0.21 | 0.03 | 0.445 | H 98% |
| 74 | 20.41 to 20.82 | 0.22 | 0.03 | 0.435 | H 98% |
| 75 | 20.74 to 21.64 | 0.26 | 0.03 | 0.415 | H 98% |
| 76 | 22.36 to 23.23 | 0.47 | 0.09 | 0.369 | H 97% |
| 77 | 23.26 to 23.44 | 0.46 | 0.04 | 0.349 | H 98% |
| 78 | 23.39 to 23.87 | 0.64 | 0.05 | 0.340 | H 97% |
| 79 | 23.73 to 24.06 | 0.57 | 0.07 | 0.333 | H 98% |
| 80 | 24.01 to 24.40 | 0.57 | 0.08 | 0.325 | H 99% |
| 81 | 24.26 to 24.69 | 0.53 | 0.07 | 0.318 | H 99% |
| 82 | 24.53 to 24.96 | 0.44 | 0.08 | 0.311 | H 99% |
| 83 | 24.89 to 25.34 | 0.58 | 0.20 | 0.303 | H 99% |
| 84 | 25.00 to 25.76 | 0.79 | 0.16 | 0.294 | H 98% |
| 85 | 25.79 to 26.17 | 0.78 | 0.03 | 0.279 | H 99% |
| 86 | 26.17 to 26.84 | 0.84 | 0.05 | 0.268 | H 98% |
| 87 | 26.74 to 27.31 | 0.90 | 0.04 | 0.256 | H 98% |
| 88 | 26.96 to 27.66 | 0.88 | 0.06 | 0.250 | H 98% |
| 89 | 27.29 to 27.82 | 0.85 | 0.05 | 0.243 | H 98% |
| 90 | 27.75 to 28.20 | 0.83 | 0.07 | 0.233 | H 98% |
| 91 | 27.96 to 28.36 | 0.78 | 0.08 | 0.228 | H 99% |
| 92 | 28.19 to 28.56 | 0.73 | 0.06 | 0.224 | H 98% |
| 93 | 28.32 to 28.74 | 0.68 | 0.08 | 0.221 | H 99% |
| 94 | 28.56 to 28.96 | 0.70 | 0.08 | 0.217 | H 98% |
| 95 | 28.97 to 29.24 | 0.67 | 0.04 | 0.210 | H 98% |
| 96 | 29.16 to 29.53 | 0.76 | 0.05 | 0.205 | H 97% |
| 97 | 29.36 to 29.89 | 0.81 | 0.07 | 0.200 | H 97% |
| 98 | 29.91 to 30.62 | 0.86 | 0.11 | 0.190 | H 99% |
| 99 | 30.58 to 31.21 | 0.82 | 0.06 | 0.177 | H 98% |
| 100 | 31.03 to 31.91 | 0.75 | 0.08 | 0.167 | H 98% |
| 101 | 31.58 to 32.22 | 0.78 | 0.04 | 0.161 | H 98% |
| 102 | 31.93 to 32.60 | 0.82 | 0.11 | 0.155 | H 99% |
| 103 | 32.31 to 33.02 | 0.75 | 0.06 | 0.149 | H 99% |
| 104 | 32.50 to 33.26 | 0.80 | 0.07 | 0.145 | H 99% |
| 105 | 32.91 to 33.33 | 0.77 | 0.05 | 0.142 | H 99% |
| 106 | 33.17 to 33.76 | 0.71 | 0.07 | 0.137 | H 99% |
| 107 | 33.42 to 34.05 | 0.68 | 0.08 | 0.133 | H 99% |
| 108 | 33.67 to 34.34 | 0.69 | 0.05 | 0.129 | H 99% |
| 109 | 33.98 to 34.61 | 0.67 | 0.04 | 0.125 | H 99% |
| 110 | 34.09 to 34.86 | 0.69 | 0.08 | 0.123 | H 99% |
| 111 | 34.35 to 35.06 | 0.73 | 0.04 | 0.120 | H 99% |
| 112 | 34.87 to 35.40 | 0.72 | 0.04 | 0.115 | H 99% |
| 113 | 35.19 to 35.62 | 0.70 | 0.05 | 0.112 | H 99% |
| 114 | 35.64 to 35.97 | 0.59 | 0.04 | 0.107 | H 99% |
| 115 | 35.80 to 36.16 | 0.61 | 0.04 | 0.105 | H 99% |
| 116 | 36.25 to 36.55 | 0.62 | 0.02 | 0.101 | H 99% |
| 117 | 36.40 to 36.70 | 0.64 | 0.03 | 0.100 | H 99% |
| 118 | 36.58 to 37.24 | 0.63 | 0.04 | 0.096 | H 99% |
| 119 | 37.18 to 38.03 | 0.64 | 0.02 | 0.089 | H 98% |
| 120 | 38.31 to 38.64 | 0.65 | 0.06 | 0.080 | H 99% |
| 121 | 38.77 to 38.99 | 0.59 | 0.04 | 0.077 | H 99% |
| 122 | 39.34 to 39.46 | 0.67 | 0.03 | 0.073 | H 99% |
| 123 | 40.34 to 40.50 | 0.65 | 0.01 | 0.065 | H 99% |
| 124 | 41.54 to 41.60 | 0.79 | 0.01 | 0.057 | H 100% |
| 125 | 41.75 to 41.95 | 0.70 | 0.03 | 0.056 | H 99% |
| 126 | 42.73 to 42.99 | 0.66 | 0.03 | 0.050 | H 100% |
| 127 | 43.20 to 43.40 | 0.70 | 0.01 | 0.047 | H 100% |
| 128 | 49.26 to 49.81 | 0.26 | 0.01 | 0.023 | H 99% |
| 129 | 54.95 to 55.05 | 0.21 | 0.00 | 0.012 | H 99% |
| 130 | 55.14 to 55.43 | 0.20 | 0.01 | 0.011 | H 99% |
| 131 | 55.38 to 55.91 | 0.19 | 0.01 | 0.011 | H 99% |
| 132 | 56.80 to 56.84 | 0.32 | 0.00 | 0.009 | H 100% |
| 133 | 63.52 to 63.54 | 0.11 | 0.00 | 0.004 | H 100% |
| 134 | 63.54 to 63.57 | 0.07 | 0.00 | 0.004 | H 100% |
| 135 | 63.71 to 63.75 | 0.15 | 0.00 | 0.004 | H 100% |

#### Expansion to first order

Warming at a fixed cell builds up a thermal pressure, positive in compression, whose slope with temperature is Σ c·γᵢ/V over the modes, where c is a mode's heat capacity. Letting the cell yield turns that into α = S·Σ c·γ/V. At 300 K, Cv = 1.6287 k per atom and V = 14.755 Å³ per atom, so Cv/V = 1.5240 MPa/K.

| Direction | γ, weighted by heat capacity | Thermal pressure's slope (MPa/K) | α (10⁻⁶/K) |
| --- | --- | --- | --- |
| xx | 0.956 | 1.457 | 11.62 |
| yy | 0.931 | 1.419 | 33.23 |
| zz | 0.897 | 1.366 | 16.51 |
| yz | 0.070 | 0.107 | 4.49 |
| xz | 0.001 | 0.001 | 2.64 |
| xy | 0.040 | 0.061 | 10.39 |

The first three add up to a volume coefficient of 61.4×10⁻⁶/K, and the shears are engineering strains. The tensor's principal values are 10.3, 16.3, 34.7×10⁻⁶/K. Zero-point motion alone swells the static cell by 3.10% in volume. The heat capacity at constant pressure adds T·V·α·C·α, which is 0.0281 k per atom at 300 K.

| T (K) | γ = αBV/Cv | α along a (10⁻⁶/K) | along b | along c | α volume | Volume over the static one (%) | Cp (J/(K mol of atoms)) |
| --- | --- | --- | --- | --- | --- | --- | --- |
| 30 | 1.184 | 3.31 | 9.42 | 2.25 | 16.62 | 3.121 | 2.849 |
| 40 | 1.227 | 4.07 | 13.48 | 3.37 | 22.87 | 3.141 | 3.785 |
| 50 | 1.228 | 4.56 | 16.52 | 4.42 | 27.68 | 3.167 | 4.578 |
| 75 | 1.186 | 5.43 | 21.23 | 6.69 | 35.88 | 3.247 | 6.157 |
| 100 | 1.140 | 6.26 | 23.88 | 8.44 | 41.17 | 3.344 | 7.361 |
| 125 | 1.100 | 7.05 | 25.70 | 9.78 | 45.01 | 3.452 | 8.352 |
| 150 | 1.065 | 7.76 | 27.13 | 10.85 | 48.05 | 3.568 | 9.225 |
| 200 | 1.005 | 9.06 | 29.45 | 12.55 | 53.02 | 3.821 | 10.819 |
| 250 | 0.957 | 10.34 | 31.33 | 14.04 | 57.37 | 4.097 | 12.332 |
| 300 | 0.919 | 11.62 | 32.85 | 15.45 | 61.36 | 4.394 | 13.776 |
| 350 | 0.889 | 12.85 | 34.09 | 16.77 | 64.98 | 4.710 | 15.121 |
| 400 | 0.867 | 13.99 | 35.08 | 17.98 | 68.20 | 5.043 | 16.346 |
| 450 | 0.848 | 15.00 | 35.87 | 19.05 | 71.01 | 5.392 | 17.443 |
| 500 | 0.834 | 15.89 | 36.51 | 19.98 | 73.43 | 5.753 | 18.418 |
| 600 | 0.812 | 17.31 | 37.46 | 21.49 | 77.28 | 6.507 | 20.042 |
| 700 | 0.797 | 18.36 | 38.11 | 22.61 | 80.11 | 7.295 | 21.318 |
| 800 | 0.786 | 19.14 | 38.58 | 23.45 | 82.20 | 8.107 | 22.333 |

Under 30 K the mesh is too coarse for the few modes that count. By 900 K the strain from warming has passed 1.7% in the mean or 3% in one direction, and a theory of first order gives no value.

#### The quasi-harmonic approximation over volume

At each of these volumes the cell's shape and the atoms were relaxed in the static potential, and the phonons were calculated again. Energies are in meV per atom, the static one being measured from the static minimum.

| Change (%) | Volume (Å³/atom) | Static energy | Static pressure (GPa) | Lowest mode (THz) | Mean (THz) | Phonons' free energy at 0 K | 300 K | 600 K | 900 K | In the fit |
| --- | --- | --- | --- | --- | --- | --- | --- | --- | --- | --- |
| −3.5 | 14.238 | 1.37 | 0.878 | 0.21 | 20.230 | 125.49 | 94.29 | 18.65 | −87.11 | yes |
| −2.0 | 14.460 | 0.44 | 0.483 | 0.21 | 20.067 | 124.48 | 93.01 | 16.85 | −89.53 | yes |
| −1.0 | 14.607 | 0.11 | 0.235 | 0.20 | 19.958 | 123.81 | 92.07 | 15.47 | −91.42 | yes |
| 0.0 | 14.755 | 0.00 | 0.000 | 0.21 | 19.851 | 123.15 | 91.13 | 14.08 | −93.34 | yes |
| 1.0 | 14.902 | 0.10 | −0.222 | 0.20 | 19.747 | 122.50 | 90.21 | 12.72 | −95.21 | yes |
| 2.0 | 15.050 | 0.41 | −0.432 | 0.20 | 19.645 | 121.87 | 89.31 | 11.37 | −97.06 | yes |
| 3.5 | 15.271 | 1.21 | −0.726 | 0.19 | 19.494 | 120.93 | 87.96 | 9.35 | −99.86 | yes |
| 5.0 | 15.493 | 2.40 | −0.994 | 0.18 | 19.349 | 120.03 | 86.60 | 7.29 | −102.72 | yes |
| 7.0 | 15.788 | 4.53 | −1.317 | 0.18 | 19.167 | 118.90 | 84.89 | 4.66 | −106.37 | yes |
| 9.5 | 16.157 | 7.98 | −1.666 | 0.16 | 18.953 | 117.58 | 82.89 | 1.60 | −110.62 | yes |

The static energy is fitted by a third-order Birch–Murnaghan curve, which gives the calculated pressures within 0.01 GPa, and the phonons' free energy by a parabola, which misses it at 300 K by at most 0.077 meV per atom. Their sum F is least at the equilibrium volume. There B = V·∂²F/∂V², α = (∂s/∂V)/B with s the entropy, and Cp = Cv + T·V·B·α².

| T (K) | Volume (Å³/atom) | B (GPa) | α volume (10⁻⁶/K) | The same to first order | Cp (J/(K mol of atoms)) |
| --- | --- | --- | --- | --- | --- |
| 0 | 15.2215 | 21.2 | 0.0 | 0.0 | 0.000 |
| 50 | 15.2325 | 21.1 | 31.7 | 27.7 | 4.715 |
| 75 | 15.2464 | 20.9 | 40.5 | 35.9 | 6.285 |
| 100 | 15.2632 | 20.8 | 46.4 | 41.2 | 7.486 |
| 125 | 15.2819 | 20.6 | 51.0 | 45.0 | 8.480 |
| 150 | 15.3020 | 20.4 | 54.8 | 48.1 | 9.362 |
| 200 | 15.3466 | 20.1 | 61.7 | 53.0 | 10.991 |
| 250 | 15.3965 | 19.7 | 68.1 | 57.4 | 12.554 |
| 300 | 15.4517 | 19.3 | 74.4 | 61.4 | 14.054 |
| 350 | 15.5116 | 18.8 | 80.5 | 65.0 | 15.456 |
| 400 | 15.5763 | 18.4 | 86.4 | 68.2 | 16.736 |
| 450 | 15.6459 | 17.9 | 92.0 | 71.0 | 17.890 |
| 500 | 15.7202 | 17.5 | 97.6 | 73.4 | 18.925 |
| 600 | 15.8832 | 16.5 | 108.4 | 77.3 | 20.691 |
| 700 | 16.0650 | 15.5 | 119.3 | 80.1 | 22.151 |

By 800 K the least free energy has left the volumes in the fit, and no value is given.

#### Error bars

The first-order calculation was repeated with a supercell of 1350 atoms, a mesh of 6×4×6 and strains of ±1.0%. Its lowest mode is 0.28 THz. At 300 K the two runs give the following.

| Run | α along a (10⁻⁶/K) | along b | along c | α volume | γ = αBV/Cv | Static B (GPa) | Cp (J/(K mol of atoms)) | Entropy (J/(K mol of atoms)) |
| --- | --- | --- | --- | --- | --- | --- | --- | --- |
| Main | 11.62 | 32.85 | 15.45 | 61.36 | 0.92 | 22.82 | 13.78 | 18.76 |
| Repeated | 11.51 | 34.64 | 15.16 | 61.29 | 0.92 | 22.83 | 13.78 | 18.76 |

The fit over volume was repeated without an outer volume.

| Fit | B (GPa) | α volume (10⁻⁶/K) |
| --- | --- | --- |
| All volumes | 19.27 | 74.36 |
| Without the smallest | 19.76 | 72.43 |
| Without the largest | 18.66 | 80.42 |

The potential was tested against r²SCAN+rVV10 in a cell of 45 atoms of ordering F1-2, at rest and with every atom moved at random by about 0.06 Å along each axis, one way and then the opposite way. The part of the forces that changes sign is harmonic, and the part that keeps its sign is anharmonic.

| Part | DFT's rms force (eV/Å) | The potential's over DFT's, by least squares | Rms miss |
| --- | --- | --- | --- |
| Harmonic | 0.4482 | 1.00 | 2% |
| Anharmonic | 0.0930 | 0.99 | 2% |

Scaling each set of constants to match DFT gives a further row. The expansion goes as the cubic constants over the square of the harmonic ones, γ as their plain ratio, B as the harmonic ones, and the entropy as −1.5R times their logarithm.

| Value | Source | Arithmetic | Change |
| --- | --- | --- | --- |
| Volume expansion, first order (10⁻⁶/K) | supercell, mesh and strain | 61.29 − 61.36 | −0.07 |
| Volume expansion, first order (10⁻⁶/K) | the two theories | 74.36 − 61.36 | 13.00 |
| Volume expansion, first order (10⁻⁶/K) | the potential against DFT | 61.36 × (1.00²/0.99 − 1) | 0.62 |
| Volume expansion, quasi-harmonic over volume (10⁻⁶/K) | the two theories | 61.36 − 74.36 | −13.00 |
| Volume expansion, quasi-harmonic over volume (10⁻⁶/K) | the fit's range | 80.42 − 74.36 | 6.06 |
| Volume expansion, quasi-harmonic over volume (10⁻⁶/K) | the potential against DFT | 74.36 × (1.00²/0.99 − 1) | 0.75 |
| Grüneisen parameter, αBV/Cv | supercell, mesh and strain | 0.92 − 0.92 | 0.00 |
| Grüneisen parameter, αBV/Cv | the two theories | 13.00 × 0.0150, which is BV/Cv in 10⁶ K | 0.20 |
| Grüneisen parameter, αBV/Cv | the potential against DFT | 0.92 × (1.00/0.99 − 1) | 0.01 |
| Cp (J/(K mol of atoms)) | supercell, mesh and strain | 13.78 − 13.78 | 0.00 |
| Cp (J/(K mol of atoms)) | the expansion's bar | 2 × 13.01/61.36 × 0.23, which is Cp − Cv | 0.10 |
| Vibrational entropy (J/(K mol of atoms)) | supercell, mesh and strain | 18.76 − 18.76 | 0.00 |
| Vibrational entropy (J/(K mol of atoms)) | the potential against DFT | 1.5R × ln 1.00 | 0.00 |
| Static bulk modulus (GPa) | supercell, mesh and strain | 22.83 − 22.82 | 0.01 |
| Static bulk modulus (GPa) | the potential against DFT | 22.82 × (1/1.00 − 1) | 0.00 |
| Bulk modulus, quasi-harmonic over volume (GPa) | the fit's range | 18.66 − 19.27 | −0.61 |
| Bulk modulus, quasi-harmonic over volume (GPa) | the potential against DFT | 19.27 × (1/1.00 − 1) | 0.00 |

A value's bar is the root of the sum of the squares of its changes, and at least one in the last place that is printed.

### Ordering F1-3

The ordering (P1, 45 atoms) was taken from DFT and relaxed again in the learned potential, since phonons need a structure at rest in the forces that are used. Its volume went from 14.739 to 14.760 Å³ per atom, a change of 0.1%, and the furthest that an atom moved within the cell was 0.122 Å. The conventional cell is then a = 8.722, b = 9.382 and c = 9.599 Å, with α = 105.4°, β = 116.9° and γ = 92.1°.

The force constants come from moving each of the 45 atoms of the primitive cell by ±0.02 Å along three axes, in a supercell of 2745 atoms whose shortest repeat is 36.6 Å. On a mesh of 8×6×8 wave vectors, which avoids Γ, the frequencies reach 63.78 THz and average 19.85 THz. The lowest is 0.20 THz, so none is imaginary.

The mesh's modes are spread as follows, per atom of the crystal. Each mode is divided among the elements by their shares of its kinetic energy.

| Frequency (THz) | All | H | Mg | K | Rb | Au |
| --- | --- | --- | --- | --- | --- | --- |
| 0.00 to 2.13 | 0.4012 | 0.0040 | 0.0155 | 0.0071 | 0.1422 | 0.2324 |
| 2.13 to 4.25 | 0.2709 | 0.0055 | 0.0689 | 0.0505 | 0.1171 | 0.0289 |
| 4.25 to 6.38 | 0.2800 | 0.0133 | 0.2497 | 0.0083 | 0.0061 | 0.0025 |
| 6.38 to 8.50 | 0.1090 | 0.0042 | 0.1038 | 0.0003 | 0.0003 | 0.0004 |
| 8.50 to 10.63 | 0.1391 | 0.0547 | 0.0836 | 0.0002 | 0.0004 | 0.0003 |
| 10.63 to 12.76 | 0.1109 | 0.0554 | 0.0551 | 0.0001 | 0.0002 | 0.0001 |
| 12.76 to 14.88 | 0.0216 | 0.0207 | 0.0009 | 0.0000 | 0.0000 | 0.0000 |
| 14.88 to 17.01 | 0.1560 | 0.1510 | 0.0046 | 0.0001 | 0.0001 | 0.0003 |
| 17.01 to 19.14 | 0.0890 | 0.0869 | 0.0018 | 0.0000 | 0.0001 | 0.0001 |
| 19.14 to 21.26 | 0.0819 | 0.0806 | 0.0013 | 0.0000 | 0.0000 | 0.0001 |
| 21.26 to 23.39 | 0.0317 | 0.0309 | 0.0008 | 0.0000 | 0.0000 | 0.0000 |
| 23.39 to 25.51 | 0.1652 | 0.1627 | 0.0019 | 0.0000 | 0.0000 | 0.0005 |
| 25.51 to 27.64 | 0.1126 | 0.1109 | 0.0017 | 0.0000 | 0.0000 | 0.0000 |
| 27.64 to 29.77 | 0.1851 | 0.1817 | 0.0032 | 0.0000 | 0.0000 | 0.0002 |
| 29.77 to 31.89 | 0.0807 | 0.0792 | 0.0014 | 0.0000 | 0.0000 | 0.0000 |
| 31.89 to 34.02 | 0.1530 | 0.1511 | 0.0019 | 0.0000 | 0.0000 | 0.0000 |
| 34.02 to 36.15 | 0.1463 | 0.1448 | 0.0015 | 0.0000 | 0.0000 | 0.0000 |
| 36.15 to 38.27 | 0.1102 | 0.1091 | 0.0010 | 0.0000 | 0.0000 | 0.0000 |
| 38.27 to 40.40 | 0.0855 | 0.0845 | 0.0010 | 0.0000 | 0.0000 | 0.0000 |
| 40.40 to 42.52 | 0.0478 | 0.0476 | 0.0002 | 0.0000 | 0.0000 | 0.0000 |
| 42.52 to 44.65 | 0.0444 | 0.0443 | 0.0001 | 0.0000 | 0.0000 | 0.0000 |
| 48.90 to 51.03 | 0.0222 | 0.0221 | 0.0000 | 0.0000 | 0.0000 | 0.0001 |
| 53.16 to 55.28 | 0.0400 | 0.0397 | 0.0000 | 0.0000 | 0.0000 | 0.0003 |
| 55.28 to 57.41 | 0.0488 | 0.0486 | 0.0000 | 0.0000 | 0.0000 | 0.0002 |
| 61.66 to 63.79 | 0.0667 | 0.0667 | 0.0000 | 0.0000 | 0.0000 | 0.0000 |

#### Heat capacity and entropy

With x = hν/kT, a mode adds k·x²eˣ/(eˣ − 1)² to the heat capacity, k[x/(eˣ − 1) − ln(1 − e⁻ˣ)] to the entropy, and hν/2 + kT ln(1 − e⁻ˣ) to the free energy. These are averaged over the mesh, and given per atom. The mean square frequency is 655.02 THz², which corresponds to a Debye temperature of (h/k)·√(5⟨ν²⟩/3) = 1586 K.

| T (K) | Free energy (meV) | Energy (meV) | Entropy (k) | Cv (k) | Cv (J/(g K)) |
| --- | --- | --- | --- | --- | --- |
| 0 | 123.16 | 123.16 | 0.0000 | 0.0000 | 0.0000 |
| 30 | 122.97 | 123.52 | 0.2109 | 0.3433 | 0.0908 |
| 40 | 122.74 | 123.86 | 0.3255 | 0.4550 | 0.1203 |
| 50 | 122.41 | 124.30 | 0.4374 | 0.5497 | 0.1454 |
| 75 | 121.19 | 125.70 | 0.6979 | 0.7380 | 0.1952 |
| 100 | 119.43 | 127.45 | 0.9306 | 0.8810 | 0.2330 |
| 125 | 117.19 | 129.47 | 1.1401 | 0.9980 | 0.2639 |
| 150 | 114.53 | 131.74 | 1.3313 | 1.1006 | 0.2911 |
| 200 | 108.04 | 136.88 | 1.6738 | 1.2868 | 0.3403 |
| 250 | 100.16 | 142.81 | 1.9799 | 1.4622 | 0.3867 |
| 300 | 91.01 | 149.47 | 2.2614 | 1.6283 | 0.4306 |
| 350 | 80.70 | 156.82 | 2.5241 | 1.7816 | 0.4711 |
| 400 | 69.28 | 164.80 | 2.7711 | 1.9194 | 0.5076 |
| 450 | 56.84 | 173.34 | 3.0044 | 2.0413 | 0.5398 |
| 500 | 43.41 | 182.37 | 3.2251 | 2.1479 | 0.5680 |
| 600 | 13.83 | 201.66 | 3.6328 | 2.3210 | 0.6138 |
| 700 | −19.09 | 222.25 | 4.0008 | 2.4516 | 0.6483 |
| 800 | −55.02 | 243.82 | 4.3350 | 2.5507 | 0.6746 |
| 900 | −93.71 | 266.15 | 4.6400 | 2.6269 | 0.6947 |
| 1000 | −134.92 | 289.05 | 4.9200 | 2.6862 | 0.7104 |

#### Stiffness

The cell was strained by ±0.6% in each of the six Voigt directions, with shears as engineering strains, and its atoms were relaxed each time. x, y and z are the Cartesian axes in which the conventional cell's unit vectors are a = (1.000, −0.001, 0.000), b = (−0.036, 0.999, 0.001), c = (−0.452, −0.283, 0.846). Stresses are in GPa, and positive in tension.

| Strain | xx | yy | zz | yz | xz | xy | Energy (meV/atom) | Largest shift (Å) |
| --- | --- | --- | --- | --- | --- | --- | --- | --- |
| +xx | 0.456 | 0.062 | 0.079 | −0.005 | −0.001 | 0.003 | 0.127 | 0.018 |
| −xx | −0.470 | −0.065 | −0.079 | 0.006 | 0.002 | −0.003 | 0.129 | 0.018 |
| +yy | 0.062 | 0.179 | 0.097 | 0.028 | 0.005 | −0.003 | 0.050 | 0.019 |
| −yy | −0.065 | −0.187 | −0.100 | −0.030 | −0.006 | 0.003 | 0.051 | 0.019 |
| +zz | 0.077 | 0.097 | 0.250 | −0.022 | −0.004 | 0.003 | 0.069 | 0.017 |
| −zz | −0.080 | −0.100 | −0.258 | 0.023 | 0.003 | −0.003 | 0.071 | 0.017 |
| +yz | −0.005 | 0.029 | −0.022 | 0.065 | −0.001 | −0.001 | 0.018 | 0.012 |
| −yz | 0.005 | −0.029 | 0.023 | −0.065 | 0.000 | 0.001 | 0.018 | 0.013 |
| +xz | −0.007 | 0.006 | −0.007 | −0.001 | 0.077 | −0.017 | 0.022 | 0.036 |
| −xz | 0.002 | −0.006 | 0.003 | 0.001 | −0.084 | 0.020 | 0.023 | 0.020 |
| +xy | 0.003 | −0.003 | 0.003 | −0.001 | −0.020 | 0.037 | 0.010 | 0.015 |
| −xy | −0.003 | 0.003 | −0.003 | 0.001 | 0.019 | −0.036 | 0.010 | 0.016 |

Each column of the stiffness is the difference between two such stresses over 0.012. So C₁₁ = (0.456 − (−0.470))/0.012 = 77.2 GPa. Making the matrix symmetric and giving it the relaxed structure's symmetry changes no entry by more than 0.3 GPa.

| C (GPa) | xx | yy | zz | yz | xz | xy |
| --- | --- | --- | --- | --- | --- | --- |
| xx | 77.2 | 10.6 | 13.1 | −0.9 | −0.5 | 0.5 |
| yy | 10.6 | 30.5 | 16.4 | 4.9 | 0.9 | −0.5 |
| zz | 13.1 | 16.4 | 42.3 | −3.8 | −0.7 | 0.5 |
| yz | −0.9 | 4.9 | −3.8 | 10.8 | −0.1 | −0.1 |
| xz | −0.5 | 0.9 | −0.7 | −0.1 | 13.5 | −3.1 |
| xy | 0.5 | −0.5 | 0.5 | −0.1 | −3.1 | 6.1 |

Its least eigenvalue is 5.0 GPa, so it resists every strain. Its inverse is the compliance S, and one over the sum of S's upper left nine entries is the static bulk modulus under even pressure, 22.8 GPa.

#### Grüneisen parameters

The force constants were calculated again in each of the twelve strained cells. A mode with eigenvector e and angular frequency ω then has γᵢ = −⟨e|∂D/∂εᵢ|e⟩/(2ω²) = −∂ln ω/∂εᵢ, where D is the dynamical matrix, and its volume parameter is the mean of γ along x, y and z. The optical modes at Γ are these. Modes within 0.005 THz share their mean. No separate long-range electric term is added to the phonons, so the splitting of longitudinal from transverse optical modes is missing at Γ and rough near it.

| Mode | THz | Mostly | γ xx | γ yy | γ zz | γ volume |
| --- | --- | --- | --- | --- | --- | --- |
| 4 | 0.76 | Au 59% | 9.74 | −9.38 | 14.91 | 5.09 |
| 5 | 0.97 | Au 77% | 2.49 | −0.71 | 0.91 | 0.90 |
| 6 | 1.05 | Au 79% | −0.41 | 0.15 | −0.20 | −0.15 |
| 7 | 1.21 | Au 68% | 0.90 | 0.81 | −0.60 | 0.37 |
| 8 | 1.23 | Au 79% | 1.39 | 0.35 | 0.17 | 0.63 |
| 9 | 1.26 | Au 75% | 0.65 | 1.06 | 0.11 | 0.61 |
| 10 | 1.38 | Rb 51% | 1.87 | 2.36 | 0.91 | 1.71 |
| 11 | 1.41 | Au 56% | 1.14 | 0.33 | 0.35 | 0.60 |
| 12 | 1.50 | Au 74% | 1.15 | 1.42 | 1.02 | 1.20 |
| 13 | 1.54 | Au 56% | 1.03 | 1.40 | 1.60 | 1.34 |
| 14 | 1.64 | Rb 64% | 1.90 | 0.92 | 1.11 | 1.31 |
| 15 | 1.66 | Au 53% | 0.88 | 1.16 | 1.15 | 1.06 |
| 16 | 1.71 | Au 44% | 1.63 | 1.16 | 1.55 | 1.45 |
| 17 | 1.87 | Mg 35% | 1.33 | 1.54 | 1.21 | 1.36 |
| 18 | 1.89 | Rb 53% | 0.98 | 1.33 | 0.96 | 1.09 |
| 19 | 2.00 | Rb 75% | 1.55 | 2.25 | 1.68 | 1.83 |
| 20 | 2.11 | Rb 48% | 1.61 | 2.13 | 1.61 | 1.78 |
| 21 | 2.14 | Rb 69% | 2.18 | 1.48 | 1.81 | 1.83 |
| 22 | 2.24 | Rb 68% | 1.21 | 2.25 | 1.14 | 1.53 |
| 23 | 2.64 | Rb 81% | 1.53 | 1.56 | 1.46 | 1.52 |
| 24 | 2.69 | Rb 66% | 1.37 | 1.60 | 2.72 | 1.89 |
| 25 | 2.73 | Rb 69% | 1.64 | 1.85 | 1.72 | 1.74 |
| 26 | 2.77 | Rb 49% | 1.27 | 1.52 | 1.49 | 1.43 |
| 27 | 2.93 | Rb 72% | 1.09 | 1.12 | 1.73 | 1.31 |
| 28 | 3.45 | K 74% | 1.26 | 1.23 | 2.33 | 1.61 |
| 29 | 3.56 | K 66% | 1.07 | 3.30 | 0.46 | 1.61 |
| 30 | 4.24 | Mg 87% | −0.09 | 0.49 | 0.57 | 0.32 |
| 31 | 4.28 | Mg 89% | 0.24 | 0.49 | 0.31 | 0.35 |
| 32 | 4.37 | Mg 71% | 0.90 | 1.86 | 1.12 | 1.29 |
| 33 | 4.42 | Mg 90% | −0.18 | 1.75 | 1.21 | 0.93 |
| 34 | 4.80 | Mg 88% | 0.53 | 1.10 | 0.69 | 0.77 |
| 35 | 4.89 | Mg 86% | 0.01 | 1.21 | 0.35 | 0.53 |
| 36 | 4.99 | Mg 92% | 0.50 | 0.55 | 0.92 | 0.66 |
| 37 | 5.02 | Mg 94% | 0.27 | 0.74 | 1.01 | 0.67 |
| 38 | 5.14 | Mg 94% | 0.64 | 0.58 | 0.63 | 0.62 |
| 39 | 5.42 | Mg 92% | −0.03 | 0.36 | 2.35 | 0.89 |
| 40 | 5.54 | Mg 94% | −0.23 | 0.49 | 1.65 | 0.64 |
| 41 | 5.76 | Mg 88% | 0.14 | 1.36 | 0.52 | 0.67 |
| 42 | 5.93 | Mg 96% | 0.90 | 0.14 | 0.96 | 0.67 |
| 43 | 5.99 | Mg 88% | 0.12 | 0.85 | 0.76 | 0.58 |
| 44 | 6.33 | Mg 93% | 0.42 | 0.54 | 0.96 | 0.64 |
| 45 | 7.36 | Mg 93% | 1.17 | 0.38 | 1.37 | 0.97 |
| 46 | 7.60 | Mg 97% | 0.04 | 0.47 | 1.60 | 0.70 |
| 47 | 7.67 | Mg 97% | 0.01 | 0.54 | 1.84 | 0.80 |
| 48 | 8.66 | Mg 95% | 0.18 | 0.52 | 1.54 | 0.75 |
| 49 | 9.39 | H 57% | 1.90 | 0.37 | 0.39 | 0.89 |
| 50 | 9.75 | Mg 69% | 2.08 | 0.24 | 0.50 | 0.94 |
| 51 | 9.87 | H 63% | 1.24 | 0.21 | 0.48 | 0.64 |
| 52 | 10.20 | Mg 66% | 2.48 | 0.63 | 0.39 | 1.17 |
| 53 | 10.28 | Mg 78% | 2.42 | 0.33 | 0.30 | 1.02 |
| 54 | 10.31 | Mg 81% | 2.22 | 0.22 | 0.23 | 0.89 |
| 55 | 10.66 | Mg 89% | 2.26 | 0.26 | 0.16 | 0.89 |
| 56 | 10.69 | Mg 94% | 2.20 | 0.09 | 0.12 | 0.80 |
| 57 | 10.80 | H 75% | 0.21 | 0.59 | 0.97 | 0.59 |
| 58 | 11.13 | H 84% | 1.82 | 0.80 | 0.59 | 1.07 |
| 59 | 12.68 | H 94% | 2.01 | 0.19 | 3.06 | 1.75 |
| 60 | 14.64 | H 95% | −0.09 | 0.28 | −0.04 | 0.05 |
| 61 | 15.25 | H 96% | −0.02 | 0.57 | −0.04 | 0.17 |
| 62 | 15.28 | H 97% | 0.27 | 0.65 | 0.25 | 0.39 |
| 63 | 15.86 | H 95% | 0.00 | 0.32 | 0.02 | 0.12 |
| 64 | 16.26 | H 96% | 0.47 | 1.20 | 0.61 | 0.76 |
| 65 | 16.35 | H 98% | 0.15 | 0.58 | 0.45 | 0.39 |
| 66 | 16.61 | H 98% | 0.66 | 0.77 | 0.76 | 0.73 |
| 67 | 16.94 | H 97% | 0.20 | 0.21 | 0.72 | 0.38 |
| 68 | 17.12 | H 96% | −0.06 | −0.26 | 0.82 | 0.16 |
| 69 | 17.55 | H 98% | 0.43 | −0.11 | 1.18 | 0.50 |
| 70 | 17.81 | H 98% | 0.51 | 0.73 | 0.79 | 0.68 |
| 71 | 18.26 | H 98% | 0.73 | 1.43 | 0.59 | 0.91 |
| 72 | 19.52 | H 99% | 0.12 | 0.42 | −0.09 | 0.15 |
| 73 | 20.24 | H 99% | 0.37 | 0.41 | 0.01 | 0.26 |
| 74 | 20.48 | H 97% | 0.24 | 0.32 | 0.06 | 0.21 |
| 75 | 20.83 | H 97% | 0.18 | 0.13 | 0.63 | 0.31 |
| 76 | 22.44 | H 97% | 0.40 | 0.65 | 0.13 | 0.39 |
| 77 | 23.24 | H 97% | 1.58 | 0.00 | 0.63 | 0.74 |
| 78 | 23.71 | H 99% | 0.15 | 0.52 | 0.34 | 0.34 |
| 79 | 23.77 | H 98% | 1.06 | 0.37 | 0.71 | 0.71 |
| 80 | 24.23 | H 98% | 0.25 | 1.18 | 0.50 | 0.64 |
| 81 | 24.29 | H 99% | 0.53 | 0.32 | 0.36 | 0.40 |
| 82 | 24.70 | H 99% | 0.48 | 0.91 | 0.63 | 0.68 |
| 83 | 24.77 | H 99% | 0.41 | 0.32 | 0.29 | 0.34 |
| 84 | 24.90 | H 99% | 1.20 | 0.71 | 1.10 | 1.00 |
| 85 | 25.56 | H 99% | 1.33 | 0.36 | 0.91 | 0.87 |
| 86 | 26.38 | H 97% | 0.53 | 0.53 | 1.30 | 0.79 |
| 87 | 27.08 | H 98% | 1.47 | 0.36 | 0.87 | 0.90 |
| 88 | 27.21 | H 98% | 0.95 | 0.50 | 0.97 | 0.81 |
| 89 | 27.64 | H 99% | 1.54 | 0.47 | 0.68 | 0.90 |
| 90 | 27.78 | H 98% | 1.53 | 0.48 | 0.48 | 0.83 |
| 91 | 27.95 | H 99% | 1.32 | 0.58 | 0.76 | 0.89 |
| 92 | 28.06 | H 99% | 1.06 | 0.65 | 0.61 | 0.77 |
| 93 | 28.14 | H 99% | 1.27 | 0.50 | 0.73 | 0.83 |
| 94 | 28.59 | H 99% | 0.61 | 0.83 | 0.49 | 0.64 |
| 95 | 28.96 | H 98% | 0.46 | 0.88 | 0.64 | 0.66 |
| 96 | 29.17 | H 98% | 0.77 | 0.72 | 0.91 | 0.80 |
| 97 | 29.57 | H 97% | 1.40 | 0.34 | 0.33 | 0.69 |
| 98 | 29.87 | H 99% | 1.57 | 0.35 | 0.46 | 0.79 |
| 99 | 30.48 | H 94% | 1.51 | 0.36 | 0.41 | 0.76 |
| 100 | 30.93 | H 99% | 1.61 | 0.25 | 0.80 | 0.89 |
| 101 | 31.91 | H 97% | 1.33 | 0.46 | 0.48 | 0.76 |
| 102 | 32.01 | H 99% | 1.58 | 0.33 | 0.67 | 0.86 |
| 103 | 32.89 | H 98% | 1.27 | 0.33 | 0.58 | 0.73 |
| 104 | 33.25 | H 99% | 1.02 | 0.30 | 0.72 | 0.68 |
| 105 | 33.27 | H 99% | 0.70 | 0.33 | 1.02 | 0.68 |
| 106 | 33.54 | H 99% | 1.23 | 0.34 | 0.69 | 0.75 |
| 107 | 33.59 | H 99% | 1.27 | 0.35 | 0.68 | 0.77 |
| 108 | 33.72 | H 99% | 1.03 | 0.39 | 0.99 | 0.80 |
| 109 | 33.88 | H 100% | 0.90 | 0.30 | 0.81 | 0.67 |
| 110 | 33.91 | H 99% | 1.02 | 0.30 | 0.94 | 0.75 |
| 111 | 34.24 | H 99% | 1.24 | 0.32 | 0.63 | 0.73 |
| 112 | 34.89 | H 99% | 1.27 | 0.53 | 0.69 | 0.83 |
| 113 | 35.22 | H 99% | 1.21 | 0.49 | 0.73 | 0.81 |
| 114 | 35.95 | H 99% | 1.06 | 0.31 | 0.34 | 0.57 |
| 115 | 36.34 | H 99% | 1.10 | 0.42 | 0.34 | 0.62 |
| 116 | 36.58 | H 99% | 1.04 | 0.55 | 0.43 | 0.68 |
| 117 | 36.63 | H 100% | 1.10 | 0.51 | 0.47 | 0.69 |
| 118 | 36.81 | H 99% | 1.06 | 0.49 | 0.48 | 0.68 |
| 119 | 37.92 | H 99% | 1.16 | 0.30 | 0.49 | 0.65 |
| 120 | 38.43 | H 99% | 1.06 | 0.23 | 0.37 | 0.55 |
| 121 | 38.89 | H 99% | 0.84 | 0.26 | 0.89 | 0.66 |
| 122 | 39.70 | H 99% | 1.05 | 0.46 | 0.30 | 0.60 |
| 123 | 40.20 | H 99% | 1.07 | 0.31 | 0.48 | 0.62 |
| 124 | 41.60 | H 100% | 0.66 | 0.26 | 1.62 | 0.84 |
| 125 | 41.72 | H 100% | 0.52 | 0.31 | 1.41 | 0.75 |
| 126 | 42.68 | H 100% | 0.51 | 0.35 | 1.26 | 0.71 |
| 127 | 43.37 | H 100% | 0.47 | 0.34 | 1.08 | 0.63 |
| 128 | 49.22 | H 99% | 0.52 | 0.06 | 0.08 | 0.22 |
| 129 | 54.89 | H 99% | 0.12 | 0.24 | 0.21 | 0.19 |
| 130 | 55.12 | H 99% | 0.11 | 0.27 | 0.23 | 0.20 |
| 131 | 55.40 | H 99% | 0.12 | 0.23 | 0.22 | 0.19 |
| 132 | 57.03 | H 100% | 0.55 | 0.26 | 0.15 | 0.32 |
| 133 | 63.44 | H 100% | −0.02 | 0.12 | 0.14 | 0.08 |
| 134 | 63.55 | H 100% | 0.09 | 0.11 | 0.13 | 0.11 |
| 135 | 63.76 | H 100% | 0.11 | 0.17 | 0.18 | 0.15 |

Over the whole mesh, with the branches numbered by frequency at each wave vector:

| Branch | Range (THz) | Mean γ | Its standard deviation | Heat capacity at 300 K (k) | Mostly |
| --- | --- | --- | --- | --- | --- |
| 1 | 0.20 to 0.72 | 1.06 | 0.90 | 0.999 | Au 64% |
| 2 | 0.25 to 0.83 | 1.41 | 0.95 | 0.999 | Au 67% |
| 3 | 0.37 to 0.92 | 1.41 | 1.10 | 0.999 | Au 70% |
| 4 | 0.76 to 1.00 | 1.21 | 1.04 | 0.998 | Au 71% |
| 5 | 0.92 to 1.07 | 0.47 | 0.39 | 0.998 | Au 73% |
| 6 | 1.03 to 1.16 | 0.56 | 0.28 | 0.997 | Au 75% |
| 7 | 1.11 to 1.22 | 0.67 | 0.32 | 0.997 | Au 75% |
| 8 | 1.16 to 1.27 | 0.83 | 0.27 | 0.997 | Au 77% |
| 9 | 1.25 to 1.34 | 0.87 | 0.21 | 0.996 | Au 76% |
| 10 | 1.29 to 1.42 | 1.22 | 0.30 | 0.996 | Au 63% |
| 11 | 1.39 to 1.49 | 1.29 | 0.25 | 0.996 | Au 63% |
| 12 | 1.44 to 1.57 | 1.53 | 0.35 | 0.995 | Au 59% |
| 13 | 1.52 to 1.64 | 1.51 | 0.30 | 0.995 | Au 57% |
| 14 | 1.58 to 1.75 | 1.60 | 0.19 | 0.994 | Au 52% |
| 15 | 1.66 to 1.90 | 1.63 | 0.24 | 0.993 | Rb 57% |
| 16 | 1.75 to 1.95 | 1.62 | 0.23 | 0.993 | Rb 62% |
| 17 | 1.86 to 2.08 | 1.67 | 0.18 | 0.992 | Rb 69% |
| 18 | 1.94 to 2.16 | 1.69 | 0.24 | 0.991 | Rb 70% |
| 19 | 2.01 to 2.25 | 1.73 | 0.21 | 0.990 | Rb 69% |
| 20 | 2.12 to 2.34 | 1.77 | 0.17 | 0.989 | Rb 67% |
| 21 | 2.15 to 2.52 | 1.49 | 0.15 | 0.988 | Rb 61% |
| 22 | 2.25 to 2.58 | 1.52 | 0.11 | 0.987 | Rb 71% |
| 23 | 2.50 to 2.69 | 1.49 | 0.10 | 0.985 | Rb 69% |
| 24 | 2.59 to 2.86 | 1.53 | 0.11 | 0.984 | Rb 49% |
| 25 | 2.68 to 2.98 | 1.45 | 0.16 | 0.983 | Rb 53% |
| 26 | 2.77 to 3.37 | 1.26 | 0.24 | 0.981 | Rb 40% |
| 27 | 2.87 to 3.51 | 1.39 | 0.20 | 0.978 | K 34% |
| 28 | 3.30 to 3.62 | 1.44 | 0.22 | 0.974 | K 53% |
| 29 | 3.53 to 3.91 | 1.19 | 0.38 | 0.972 | Mg 43% |
| 30 | 3.79 to 4.27 | 0.67 | 0.21 | 0.965 | Mg 85% |
| 31 | 4.08 to 4.37 | 0.83 | 0.23 | 0.962 | Mg 77% |
| 32 | 4.29 to 4.52 | 0.69 | 0.25 | 0.960 | Mg 84% |
| 33 | 4.42 to 4.68 | 0.69 | 0.17 | 0.957 | Mg 87% |
| 34 | 4.53 to 4.93 | 0.74 | 0.17 | 0.954 | Mg 86% |
| 35 | 4.82 to 5.07 | 0.60 | 0.16 | 0.950 | Mg 88% |
| 36 | 4.90 to 5.29 | 0.76 | 0.13 | 0.947 | Mg 88% |
| 37 | 5.06 to 5.47 | 0.85 | 0.11 | 0.944 | Mg 89% |
| 38 | 5.17 to 5.63 | 0.72 | 0.09 | 0.940 | Mg 92% |
| 39 | 5.38 to 5.79 | 0.55 | 0.14 | 0.935 | Mg 94% |
| 40 | 5.52 to 5.97 | 0.54 | 0.06 | 0.933 | Mg 94% |
| 41 | 5.64 to 6.35 | 0.64 | 0.09 | 0.927 | Mg 93% |
| 42 | 5.87 to 6.41 | 0.64 | 0.05 | 0.924 | Mg 94% |
| 43 | 6.00 to 6.53 | 0.71 | 0.07 | 0.920 | Mg 94% |
| 44 | 6.27 to 6.77 | 0.75 | 0.07 | 0.915 | Mg 94% |
| 45 | 6.72 to 7.37 | 0.79 | 0.11 | 0.902 | Mg 96% |
| 46 | 6.88 to 7.54 | 0.84 | 0.08 | 0.897 | Mg 95% |
| 47 | 7.17 to 7.92 | 0.84 | 0.08 | 0.886 | Mg 96% |
| 48 | 7.47 to 8.98 | 0.86 | 0.06 | 0.866 | Mg 93% |
| 49 | 8.01 to 9.33 | 0.85 | 0.08 | 0.852 | Mg 87% |
| 50 | 8.54 to 9.74 | 0.81 | 0.07 | 0.841 | Mg 83% |
| 51 | 8.63 to 9.93 | 0.80 | 0.06 | 0.835 | Mg 77% |
| 52 | 9.70 to 10.07 | 0.95 | 0.11 | 0.817 | H 65% |
| 53 | 9.90 to 10.30 | 0.90 | 0.16 | 0.810 | H 80% |
| 54 | 10.34 to 10.65 | 0.85 | 0.15 | 0.794 | H 52% |
| 55 | 10.59 to 10.83 | 0.85 | 0.18 | 0.786 | H 63% |
| 56 | 10.78 to 11.35 | 0.88 | 0.12 | 0.773 | H 53% |
| 57 | 10.94 to 11.83 | 0.88 | 0.03 | 0.763 | Mg 88% |
| 58 | 11.15 to 11.90 | 0.90 | 0.08 | 0.758 | Mg 76% |
| 59 | 12.44 to 12.68 | 1.51 | 0.08 | 0.722 | H 93% |
| 60 | 14.64 to 14.93 | 0.02 | 0.04 | 0.641 | H 96% |
| 61 | 15.19 to 15.36 | 0.23 | 0.09 | 0.622 | H 97% |
| 62 | 15.30 to 15.60 | 0.37 | 0.12 | 0.616 | H 96% |
| 63 | 15.85 to 16.27 | 0.17 | 0.09 | 0.595 | H 97% |
| 64 | 16.20 to 16.31 | 0.75 | 0.08 | 0.586 | H 97% |
| 65 | 16.34 to 16.47 | 0.34 | 0.07 | 0.580 | H 98% |
| 66 | 16.60 to 16.83 | 0.60 | 0.07 | 0.569 | H 98% |
| 67 | 16.81 to 17.01 | 0.36 | 0.07 | 0.561 | H 96% |
| 68 | 17.07 to 17.18 | 0.35 | 0.07 | 0.554 | H 97% |
| 69 | 17.42 to 17.74 | 0.44 | 0.05 | 0.537 | H 98% |
| 70 | 17.72 to 18.03 | 0.80 | 0.09 | 0.528 | H 98% |
| 71 | 18.13 to 18.48 | 0.83 | 0.11 | 0.511 | H 98% |
| 72 | 19.41 to 19.62 | 0.10 | 0.02 | 0.470 | H 99% |
| 73 | 19.95 to 20.35 | 0.21 | 0.04 | 0.447 | H 98% |
| 74 | 20.37 to 20.80 | 0.25 | 0.04 | 0.435 | H 98% |
| 75 | 20.76 to 21.57 | 0.30 | 0.03 | 0.416 | H 98% |
| 76 | 22.26 to 23.19 | 0.46 | 0.10 | 0.371 | H 97% |
| 77 | 23.27 to 23.74 | 0.54 | 0.12 | 0.343 | H 98% |
| 78 | 23.68 to 23.92 | 0.46 | 0.10 | 0.338 | H 98% |
| 79 | 23.74 to 24.27 | 0.68 | 0.09 | 0.328 | H 98% |
| 80 | 24.21 to 24.43 | 0.52 | 0.11 | 0.323 | H 99% |
| 81 | 24.29 to 24.72 | 0.49 | 0.08 | 0.317 | H 99% |
| 82 | 24.67 to 24.80 | 0.52 | 0.11 | 0.312 | H 99% |
| 83 | 24.75 to 25.28 | 0.56 | 0.15 | 0.306 | H 99% |
| 84 | 24.83 to 25.74 | 0.87 | 0.13 | 0.295 | H 98% |
| 85 | 25.59 to 26.09 | 0.78 | 0.04 | 0.283 | H 99% |
| 86 | 26.11 to 27.02 | 0.82 | 0.04 | 0.268 | H 98% |
| 87 | 26.71 to 27.50 | 0.85 | 0.04 | 0.255 | H 99% |
| 88 | 27.10 to 27.64 | 0.89 | 0.07 | 0.247 | H 98% |
| 89 | 27.36 to 27.83 | 0.87 | 0.04 | 0.241 | H 99% |
| 90 | 27.80 to 28.10 | 0.77 | 0.07 | 0.234 | H 99% |
| 91 | 27.94 to 28.33 | 0.80 | 0.04 | 0.230 | H 99% |
| 92 | 28.10 to 28.56 | 0.76 | 0.08 | 0.225 | H 99% |
| 93 | 28.17 to 28.80 | 0.80 | 0.07 | 0.221 | H 98% |
| 94 | 28.55 to 29.05 | 0.76 | 0.07 | 0.216 | H 98% |
| 95 | 28.96 to 29.17 | 0.56 | 0.06 | 0.211 | H 98% |
| 96 | 29.12 to 29.52 | 0.76 | 0.06 | 0.206 | H 98% |
| 97 | 29.36 to 29.88 | 0.83 | 0.08 | 0.200 | H 97% |
| 98 | 29.84 to 30.57 | 0.87 | 0.11 | 0.191 | H 99% |
| 99 | 30.44 to 31.09 | 0.85 | 0.06 | 0.179 | H 98% |
| 100 | 30.92 to 31.90 | 0.74 | 0.07 | 0.168 | H 98% |
| 101 | 31.55 to 32.15 | 0.82 | 0.04 | 0.161 | H 98% |
| 102 | 31.94 to 32.57 | 0.81 | 0.10 | 0.155 | H 99% |
| 103 | 32.26 to 33.01 | 0.75 | 0.06 | 0.150 | H 99% |
| 104 | 32.48 to 33.20 | 0.83 | 0.06 | 0.146 | H 99% |
| 105 | 32.72 to 33.32 | 0.79 | 0.06 | 0.143 | H 99% |
| 106 | 33.17 to 33.71 | 0.72 | 0.08 | 0.137 | H 99% |
| 107 | 33.41 to 33.96 | 0.70 | 0.09 | 0.134 | H 99% |
| 108 | 33.69 to 34.40 | 0.72 | 0.04 | 0.129 | H 99% |
| 109 | 33.88 to 34.60 | 0.69 | 0.03 | 0.125 | H 99% |
| 110 | 34.03 to 34.86 | 0.70 | 0.08 | 0.123 | H 99% |
| 111 | 34.26 to 35.11 | 0.74 | 0.02 | 0.120 | H 99% |
| 112 | 34.90 to 35.37 | 0.75 | 0.03 | 0.114 | H 99% |
| 113 | 35.22 to 35.74 | 0.68 | 0.10 | 0.111 | H 99% |
| 114 | 35.73 to 36.03 | 0.59 | 0.03 | 0.107 | H 99% |
| 115 | 36.13 to 36.40 | 0.68 | 0.03 | 0.102 | H 99% |
| 116 | 36.29 to 36.57 | 0.65 | 0.02 | 0.101 | H 99% |
| 117 | 36.46 to 36.71 | 0.67 | 0.02 | 0.099 | H 99% |
| 118 | 36.66 to 37.18 | 0.66 | 0.04 | 0.096 | H 99% |
| 119 | 37.08 to 38.07 | 0.65 | 0.02 | 0.089 | H 98% |
| 120 | 38.34 to 38.64 | 0.66 | 0.05 | 0.080 | H 99% |
| 121 | 38.76 to 38.97 | 0.63 | 0.03 | 0.077 | H 99% |
| 122 | 39.29 to 39.66 | 0.66 | 0.03 | 0.073 | H 99% |
| 123 | 40.11 to 40.43 | 0.62 | 0.01 | 0.066 | H 99% |
| 124 | 41.59 to 41.68 | 0.83 | 0.01 | 0.057 | H 100% |
| 125 | 41.73 to 41.90 | 0.76 | 0.02 | 0.056 | H 99% |
| 126 | 42.68 to 42.98 | 0.75 | 0.02 | 0.050 | H 100% |
| 127 | 43.19 to 43.39 | 0.57 | 0.03 | 0.047 | H 100% |
| 128 | 49.23 to 49.78 | 0.24 | 0.01 | 0.023 | H 99% |
| 129 | 54.87 to 54.96 | 0.20 | 0.00 | 0.012 | H 99% |
| 130 | 55.08 to 55.34 | 0.20 | 0.01 | 0.011 | H 99% |
| 131 | 55.31 to 55.86 | 0.19 | 0.01 | 0.011 | H 99% |
| 132 | 56.99 to 57.03 | 0.32 | 0.00 | 0.009 | H 100% |
| 133 | 63.43 to 63.45 | 0.08 | 0.00 | 0.004 | H 100% |
| 134 | 63.55 to 63.57 | 0.11 | 0.00 | 0.004 | H 100% |
| 135 | 63.75 to 63.78 | 0.15 | 0.00 | 0.004 | H 100% |

#### Expansion to first order

Warming at a fixed cell builds up a thermal pressure, positive in compression, whose slope with temperature is Σ c·γᵢ/V over the modes, where c is a mode's heat capacity. Letting the cell yield turns that into α = S·Σ c·γ/V. At 300 K, Cv = 1.6283 k per atom and V = 14.760 Å³ per atom, so Cv/V = 1.5231 MPa/K.

| Direction | γ, weighted by heat capacity | Thermal pressure's slope (MPa/K) | α (10⁻⁶/K) |
| --- | --- | --- | --- |
| xx | 1.037 | 1.580 | 13.80 |
| yy | 0.713 | 1.085 | 11.60 |
| zz | 1.065 | 1.622 | 31.00 |
| yz | 0.056 | 0.085 | 14.77 |
| xz | 0.046 | 0.070 | 7.72 |
| xy | 0.013 | 0.020 | 4.73 |

The first three add up to a volume coefficient of 56.4×10⁻⁶/K, and the shears are engineering strains. The tensor's principal values are 8.9, 13.1, 34.4×10⁻⁶/K. Zero-point motion alone swells the static cell by 3.12% in volume. The heat capacity at constant pressure adds T·V·α·C·α, which is 0.0278 k per atom at 300 K.

| T (K) | γ = αBV/Cv | α along a (10⁻⁶/K) | along b | along c | α volume | Volume over the static one (%) | Cp (J/(K mol of atoms)) |
| --- | --- | --- | --- | --- | --- | --- | --- |
| 30 | 0.922 | 4.96 | −7.94 | 4.13 | 12.97 | 3.133 | 2.857 |
| 40 | 0.999 | 5.87 | −5.30 | 5.84 | 18.65 | 3.149 | 3.789 |
| 50 | 1.027 | 6.46 | −2.98 | 7.24 | 23.14 | 3.170 | 4.581 |
| 75 | 1.024 | 7.46 | 1.04 | 9.97 | 30.99 | 3.239 | 6.158 |
| 100 | 1.001 | 8.33 | 3.44 | 12.03 | 36.16 | 3.323 | 7.362 |
| 125 | 0.976 | 9.15 | 5.06 | 13.61 | 39.95 | 3.418 | 8.351 |
| 150 | 0.952 | 9.89 | 6.33 | 14.88 | 42.98 | 3.522 | 9.223 |
| 200 | 0.909 | 11.21 | 8.37 | 16.88 | 47.97 | 3.750 | 10.814 |
| 250 | 0.873 | 12.50 | 10.06 | 18.54 | 52.35 | 4.001 | 12.326 |
| 300 | 0.844 | 13.80 | 11.45 | 20.05 | 56.40 | 4.273 | 13.770 |
| 350 | 0.822 | 15.04 | 12.60 | 21.41 | 60.07 | 4.564 | 15.116 |
| 400 | 0.805 | 16.19 | 13.53 | 22.63 | 63.33 | 4.873 | 16.342 |
| 450 | 0.790 | 17.21 | 14.28 | 23.71 | 66.18 | 5.197 | 17.441 |
| 500 | 0.779 | 18.10 | 14.89 | 24.64 | 68.63 | 5.534 | 18.418 |
| 600 | 0.762 | 19.54 | 15.81 | 26.13 | 72.54 | 6.241 | 20.048 |
| 700 | 0.750 | 20.60 | 16.44 | 27.24 | 75.40 | 6.981 | 21.328 |
| 800 | 0.741 | 21.38 | 16.88 | 28.06 | 77.52 | 7.746 | 22.349 |

Under 30 K the mesh is too coarse for the few modes that count. By 900 K the strain from warming has passed 1.7% in the mean or 3% in one direction, and a theory of first order gives no value.

#### The quasi-harmonic approximation over volume

At each of these volumes the cell's shape and the atoms were relaxed in the static potential, and the phonons were calculated again. Energies are in meV per atom, the static one being measured from the static minimum.

| Change (%) | Volume (Å³/atom) | Static energy | Static pressure (GPa) | Lowest mode (THz) | Mean (THz) | Phonons' free energy at 0 K | 300 K | 600 K | 900 K | In the fit |
| --- | --- | --- | --- | --- | --- | --- | --- | --- | --- | --- |
| −3.5 | 14.244 | 1.37 | 0.873 | 0.20 | 20.233 | 125.51 | 94.18 | 18.42 | −87.46 | yes |
| −2.0 | 14.465 | 0.44 | 0.481 | 0.20 | 20.068 | 124.49 | 92.83 | 16.48 | −90.10 | yes |
| −1.0 | 14.613 | 0.11 | 0.234 | 0.20 | 19.960 | 123.82 | 91.93 | 15.17 | −91.88 | yes |
| 0.0 | 14.760 | 0.00 | 0.000 | 0.20 | 19.853 | 123.16 | 91.01 | 13.83 | −93.72 | yes |
| 1.0 | 14.908 | 0.10 | −0.222 | 0.20 | 19.748 | 122.51 | 90.12 | 12.53 | −95.49 | yes |
| 2.0 | 15.056 | 0.41 | −0.433 | 0.20 | 19.646 | 121.87 | 89.24 | 11.23 | −97.28 | yes |
| 3.5 | 15.277 | 1.21 | −0.729 | 0.27i | 19.479 | 120.84 | 87.79 | 9.33 | −99.62 | no |
| 5.0 | 15.498 | 2.41 | −1.000 | 0.18 | 19.341 | 119.98 | 86.38 | 6.87 | −103.32 | no |
| 7.0 | 15.794 | 4.56 | −1.327 | 0.18 | 19.158 | 118.85 | 84.81 | 4.56 | −106.50 | no |
| 9.5 | 16.163 | 8.04 | −1.684 | 0.17 | 18.939 | 117.49 | 82.73 | 1.36 | −110.96 | no |

Modes that are imaginary or under 0.1 THz are left out of the sums, and take their entropy with them. So the fit uses the longest run of volumes round the static one in which a real lowest mode keeps a third of its frequency, the share that is left out changes by under 0.05%, the cell relaxed, and the results lie on smooth curves.

Fewer than five volumes remain, or the least free energy lies outside them even at 0 K, so this route gives no value.

#### Error bars

The first-order calculation was repeated with a supercell of 1350 atoms, a mesh of 6×4×6 and strains of ±1.0%. Its lowest mode is 0.26 THz. At 300 K the two runs give the following.

| Run | α along a (10⁻⁶/K) | along b | along c | α volume | γ = αBV/Cv | Static B (GPa) | Cp (J/(K mol of atoms)) | Entropy (J/(K mol of atoms)) |
| --- | --- | --- | --- | --- | --- | --- | --- | --- |
| Main | 13.80 | 11.45 | 20.05 | 56.40 | 0.84 | 22.81 | 13.77 | 18.80 |
| Repeated | 12.10 | 12.30 | 20.93 | 55.10 | 0.83 | 22.81 | 13.76 | 18.80 |

The potential was tested against r²SCAN+rVV10 in a cell of 45 atoms of ordering F1-3, at rest and with every atom moved at random by about 0.06 Å along each axis, one way and then the opposite way. The part of the forces that changes sign is harmonic, and the part that keeps its sign is anharmonic.

| Part | DFT's rms force (eV/Å) | The potential's over DFT's, by least squares | Rms miss |
| --- | --- | --- | --- |
| Harmonic | 0.4488 | 1.01 | 2% |
| Anharmonic | 0.0933 | 0.99 | 2% |

Scaling each set of constants to match DFT gives a further row. The expansion goes as the cubic constants over the square of the harmonic ones, γ as their plain ratio, B as the harmonic ones, and the entropy as −1.5R times their logarithm.

| Value | Source | Arithmetic | Change |
| --- | --- | --- | --- |
| Volume expansion, first order (10⁻⁶/K) | supercell, mesh and strain | 55.10 − 56.40 | −1.30 |
| Volume expansion, first order (10⁻⁶/K) | the potential against DFT | 56.40 × (1.01²/0.99 − 1) | 1.71 |
| Grüneisen parameter, αBV/Cv | supercell, mesh and strain | 0.83 − 0.84 | −0.01 |
| Grüneisen parameter, αBV/Cv | the potential against DFT | 0.84 × (1.01/0.99 − 1) | 0.02 |
| Cp (J/(K mol of atoms)) | supercell, mesh and strain | 13.76 − 13.77 | −0.01 |
| Cp (J/(K mol of atoms)) | the expansion's bar | 2 × 2.15/56.40 × 0.23, which is Cp − Cv | 0.02 |
| Vibrational entropy (J/(K mol of atoms)) | supercell, mesh and strain | 18.80 − 18.80 | 0.00 |
| Vibrational entropy (J/(K mol of atoms)) | the potential against DFT | 1.5R × ln 1.01 | 0.12 |
| Static bulk modulus (GPa) | supercell, mesh and strain | 22.81 − 22.81 | 0.00 |
| Static bulk modulus (GPa) | the potential against DFT | 22.81 × (1/1.01 − 1) | −0.23 |

A value's bar is the root of the sum of the squares of its changes, and at least one in the last place that is printed.

### The polymorph's values

| At 300 K | Value | Error bar | The bar covers | Spread among orderings |
| --- | --- | --- | --- | --- |
| Volume expansion, first order (10⁻⁶/K) | 57.2 | ±14.2 | supercell, mesh and strain; the two theories (for some orderings); the potential against DFT | 2.9 |
| Grüneisen parameter, αBV/Cv | 0.86 | ±0.22 | supercell, mesh and strain; the two theories (for some orderings); the potential against DFT | 0.04 |
| Cp (J/(K mol of atoms)) | 13.76 | ±0.11 | supercell, mesh and strain; the expansion's bar | 0.01 |
| Vibrational entropy (J/(K mol of atoms)) | 18.76 | ±0.08 | supercell, mesh and strain; the potential against DFT | 0.01 |
| Static bulk modulus (GPa) | 22.9 | ±0.2 | supercell, mesh and strain; the potential against DFT | 0.1 |
| Cp (J/(g K)) | 0.438 | ±0.003 | supercell, mesh and strain; the expansion's bar | 0.000 |
| Debye temperature of the hot limit, from the mean square frequency (K) | 1587 | not calculated | nothing | 1 |

The linear expansion of ordering F1-1 at 300 K, to first order and in 10⁻⁶/K, is:

| Run | Along a | Along b | Along c | Least principal value | Middle | Greatest |
| --- | --- | --- | --- | --- | --- | --- |
| Main | 11.7 | 27.2 | 15.1 | 1.9 | 14.5 | 38.6 |
| Repeated with other settings | 12.6 | 28.0 | 15.5 | 8.1 | 16.3 | 31.9 |

As a test, six supercells were drawn from the harmonic phonons' own distribution of displacements, with zero-point motion. This is the rms force that the harmonic constants miss in them, as a share of the whole, at the first of 100, 300 and 600 K where it passes 40%. The test's supercell is smaller than the phonons', and has harmonic constants of its own. A large share need not shift an element's mean frequency much.

| T (K) | All atoms of ordering F1-1 | H | Mg | K | Rb | Au |
| --- | --- | --- | --- | --- | --- | --- |
| 100 | 37% | 35% | 44% | 34% | 46% | 36% |
| 300 | 41% | 40% | 45% | 41% | 44% | 41% |

| T (K) | All atoms of ordering F1-2 | H | Mg | K | Rb | Au |
| --- | --- | --- | --- | --- | --- | --- |
| 100 | 36% | 34% | 42% | 36% | 33% | 37% |
| 300 | 42% | 40% | 45% | 37% | 44% | 43% |

| T (K) | All atoms of ordering F1-3 | H | Mg | K | Rb | Au |
| --- | --- | --- | --- | --- | --- | --- |
| 100 | 39% | 36% | 45% | 36% | 39% | 42% |
| 300 | 43% | 42% | 45% | 40% | 50% | 44% |

Each error bar is the weighted mean of the orderings' own. No bar covers anharmonicity beyond the quasi-harmonic level or the functional's error. The test against DFT enters only as overall ratios of the forces in a fixed cell, and strains nothing, so the potential's error can be far over these bars, most of all in the bulk modulus. For ordering F1-3 the route over volume gave too little to compare with, so the expansion's bar lacks the two theories' difference, which may be its largest part. In ordering F1-1 41% of the rms force at 300 K isn't harmonic, so its values at that temperature and above are rough. For Rb in ordering F1-1 46% of the rms force isn't harmonic at 100 K, so that element's motion is rough from there. In ordering F1-2 42% of the rms force at 300 K isn't harmonic, so its values at that temperature and above are rough. For Mg in ordering F1-2 42% of the rms force isn't harmonic at 100 K, so that element's motion is rough from there. In ordering F1-3 43% of the rms force at 300 K isn't harmonic, so its values at that temperature and above are rough. For Mg in ordering F1-3 45% of the rms force isn't harmonic at 100 K, so that element's motion is rough from there. No separate long-range electric term is added to the phonons, so the splitting of longitudinal from transverse optical modes is missing at Γ and rough near it. Values above room temperature assume that the phase survives.

## Powder patterns and thermal motion of polymorph F1

DFT here is VASP in r²SCAN+rVV10.

The phonons here are calculated in the learned interatomic potential that was used for the structure search.

A powder pattern is how a laboratory would recognise the phase. The lines' places follow from the cell by Bragg's law, λ = 2d sin θ, and their strengths from the structure factor F = Σ f·exp(−2π² g·U·g)·exp(2πi g·r), summed over the atoms. Here g is the reciprocal vector of length 1/d, r an atom's place, U its tensor of mean square displacements, and f its scattering strength. For X-rays f starts at the atomic number and falls with sin θ/λ, and for neutrons it's a fixed length, which doesn't grow with the atomic number. Both come from standard tables for neutral, natural atoms. The wavelength is set to λ = 1.5406 Å (copper Kα₁) throughout.

Polymorph F1 is an ensemble of orderings. Patterns were simulated for ordering F1-1 (P1, 45 atoms), ordering F1-2 (P1, 45 atoms) and ordering F1-3 (P1, 45 atoms), which stand for 59%, 33% and 7% of its weight at 300 K, each for itself and for any uncalculated orderings that are assigned to it. The drawn pattern is their sum with those weights. Each is a periodic ordering, so disorder within a crystal isn't included.

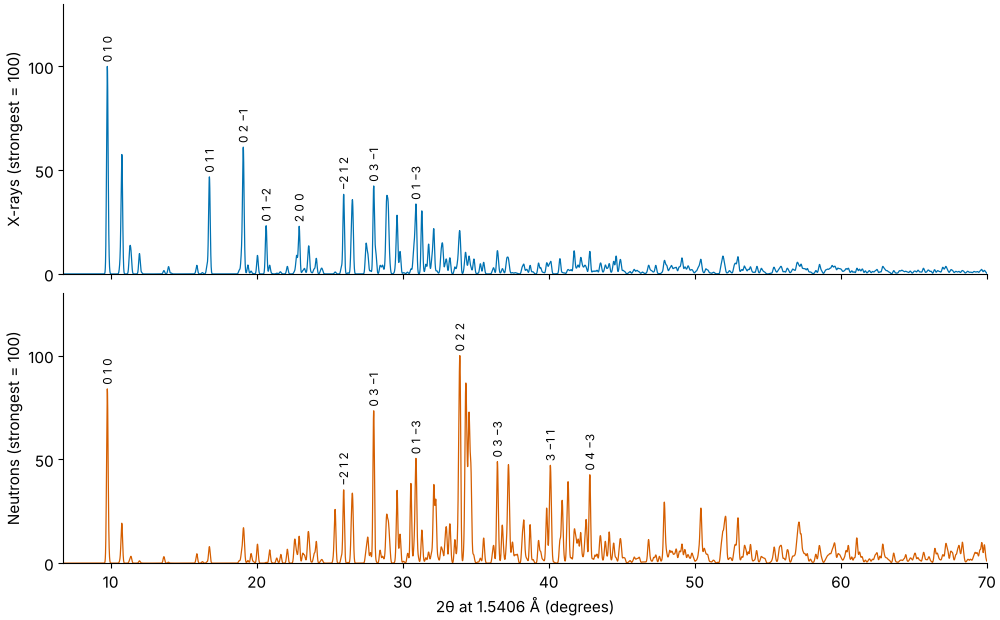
The calculated powder pattern of ordering F1-1, ordering F1-2 and ordering F1-3, added by their weights as separate crystallites, for X-rays (top) and neutrons (bottom). Lines are given a full width of 0.12°, and some strong peaks are labelled, in the conventional cell of ordering F1-1, by the reflection that adds the most at their top.

### Ordering F1-1

DFT's static cell, in P1, has a = 8.734, b = 9.422 and c = 9.596 Å, with α = 105.7°, β = 117.1° and γ = 92.3°. The thermal strain comes from the learned potential's phonons in twelve strained cells. To first order it is the elastic compliance times Σ E·γ/V, where E is a mode's energy with its zero-point part, γ its Grüneisen tensor and V the volume. At 300 K that gives 1.29%, 1.47% and 1.42% along a, b and c. The cell then has a = 8.847, b = 9.561 and c = 9.732 Å, with α = 106.1°, β = 117.0° and γ = 91.6°, which is 4.3% larger in volume. The fractional coordinates are left as DFT's.

#### Thermal motion

An atom of mass m has U = Σ E·e·e*/(m·ω²), averaged over the mesh's wave vectors and summed over the branches, where E is a mode's energy with its zero-point part and e the atom's part of its eigenvector. These come from the learned potential's harmonic phonons, on a mesh of 8×6×8. A finite mesh misses a little of the longest waves' motion. At 300 K the distinct sites have the following, in Å², with B = 8π²U for the mean.

| Element and Wyckoff letter | x | y | z | Least U | Middle | Greatest | Mean U | B |
| --- | --- | --- | --- | --- | --- | --- | --- | --- |
| H a | 0.6987 | 0.7384 | 0.0038 | 0.0239 | 0.0261 | 0.0309 | 0.0270 | 2.13 |
| H a | 0.4506 | 0.4825 | 0.5447 | 0.0282 | 0.0460 | 0.0740 | 0.0494 | 3.90 |
| H a | 0.7447 | 0.0222 | 0.0666 | 0.0225 | 0.0265 | 0.0429 | 0.0306 | 2.42 |
| H a | 0.0388 | 0.7383 | 0.0081 | 0.0232 | 0.0248 | 0.0295 | 0.0258 | 2.04 |
| H a | 0.8211 | 0.5872 | 0.6469 | 0.0305 | 0.0529 | 0.0812 | 0.0549 | 4.33 |
| H a | 0.0611 | 0.0164 | 0.0345 | 0.0230 | 0.0272 | 0.0545 | 0.0349 | 2.75 |
| H a | 0.3719 | 0.7423 | 0.0101 | 0.0225 | 0.0251 | 0.0281 | 0.0252 | 1.99 |
| H a | 0.1578 | 0.2853 | 0.4076 | 0.0274 | 0.0535 | 0.0801 | 0.0537 | 4.24 |
| H a | 0.3982 | 0.0222 | 0.0471 | 0.0237 | 0.0270 | 0.0499 | 0.0335 | 2.65 |
| H a | 0.9668 | 0.5988 | 0.2089 | 0.0222 | 0.0276 | 0.0466 | 0.0321 | 2.54 |
| H a | 0.9518 | 0.3016 | 0.9309 | 0.0333 | 0.0671 | 0.0750 | 0.0585 | 4.62 |
| H a | 0.9955 | 0.8796 | 0.2504 | 0.0237 | 0.0259 | 0.0303 | 0.0266 | 2.10 |
| H a | 0.2893 | 0.5955 | 0.1922 | 0.0220 | 0.0275 | 0.0390 | 0.0295 | 2.33 |
| H a | 0.6442 | 0.2580 | 0.3585 | 0.0344 | 0.0540 | 0.1340 | 0.0741 | 5.85 |
| H a | 0.3340 | 0.8816 | 0.2520 | 0.0245 | 0.0257 | 0.0316 | 0.0273 | 2.15 |
| H a | 0.6264 | 0.5900 | 0.2009 | 0.0236 | 0.0279 | 0.0461 | 0.0326 | 2.57 |
| H a | 0.4036 | 0.3026 | 0.9411 | 0.0334 | 0.0696 | 0.0859 | 0.0629 | 4.97 |
| H a | 0.6647 | 0.8766 | 0.2529 | 0.0229 | 0.0266 | 0.0292 | 0.0262 | 2.07 |
| H a | 0.4335 | 0.8380 | 0.7787 | 0.0210 | 0.0249 | 0.0489 | 0.0316 | 2.49 |
| H a | 0.0826 | 0.5500 | 0.5366 | 0.0275 | 0.0483 | 0.0737 | 0.0498 | 3.93 |
| H a | 0.2916 | 0.7997 | 0.4800 | 0.0213 | 0.0254 | 0.0476 | 0.0314 | 2.48 |
| H a | 0.7411 | 0.8157 | 0.7742 | 0.0210 | 0.0235 | 0.0476 | 0.0307 | 2.42 |
| H a | 0.8277 | 0.9968 | 0.6138 | 0.0318 | 0.0458 | 0.0751 | 0.0509 | 4.02 |
| H a | 0.5903 | 0.7535 | 0.4749 | 0.0207 | 0.0231 | 0.0520 | 0.0319 | 2.52 |
| H a | 0.0889 | 0.8037 | 0.7722 | 0.0209 | 0.0233 | 0.0463 | 0.0302 | 2.38 |
| H a | 0.1709 | 0.9984 | 0.6285 | 0.0307 | 0.0435 | 0.0878 | 0.0540 | 4.26 |
| H a | 0.9316 | 0.7770 | 0.4727 | 0.0211 | 0.0231 | 0.0464 | 0.0302 | 2.39 |
| Mg a | 0.5460 | 0.8866 | 0.0167 | 0.0097 | 0.0137 | 0.0181 | 0.0138 | 1.09 |
| Mg a | 0.8786 | 0.8819 | 0.0154 | 0.0097 | 0.0136 | 0.0192 | 0.0141 | 1.12 |
| Mg a | 0.2139 | 0.8849 | 0.0170 | 0.0100 | 0.0146 | 0.0167 | 0.0138 | 1.09 |
| Mg a | 0.8126 | 0.7252 | 0.2295 | 0.0100 | 0.0147 | 0.0180 | 0.0142 | 1.12 |
| Mg a | 0.1522 | 0.7326 | 0.2387 | 0.0098 | 0.0133 | 0.0198 | 0.0143 | 1.13 |
| Mg a | 0.4865 | 0.7293 | 0.2392 | 0.0098 | 0.0130 | 0.0190 | 0.0139 | 1.10 |
| Mg a | 0.1825 | 0.7844 | 0.6174 | 0.0103 | 0.0149 | 0.0255 | 0.0169 | 1.33 |
| Mg a | 0.4995 | 0.7195 | 0.6196 | 0.0107 | 0.0179 | 0.0228 | 0.0171 | 1.35 |
| Mg a | 0.8407 | 0.7910 | 0.6255 | 0.0100 | 0.0147 | 0.0273 | 0.0173 | 1.37 |
| K a | 0.9256 | 0.1152 | 0.4306 | 0.0213 | 0.0259 | 0.0293 | 0.0255 | 2.01 |
| Rb a | 0.4636 | 0.1354 | 0.5417 | 0.0301 | 0.0352 | 0.0481 | 0.0378 | 2.98 |
| Rb a | 0.2927 | 0.2995 | 0.1785 | 0.0236 | 0.0241 | 0.0338 | 0.0272 | 2.15 |
| Rb a | 0.1342 | 0.4833 | 0.8255 | 0.0186 | 0.0221 | 0.0448 | 0.0285 | 2.25 |
| Rb a | 0.7747 | 0.3262 | 0.1259 | 0.0213 | 0.0355 | 0.0609 | 0.0392 | 3.10 |
| Au a | 0.7283 | 0.4246 | 0.4966 | 0.0217 | 0.0295 | 0.0434 | 0.0315 | 2.49 |
| Au a | 0.2471 | 0.4801 | 0.5197 | 0.0172 | 0.0218 | 0.0258 | 0.0216 | 1.70 |
| Au a | 0.2886 | 0.1455 | 0.7944 | 0.0227 | 0.0269 | 0.0282 | 0.0259 | 2.05 |
| Au a | 0.9003 | 0.1440 | 0.7826 | 0.0226 | 0.0268 | 0.0277 | 0.0257 | 2.03 |

| T (K) | Mean U of H | Mean U of Mg | Mean U of K | Mean U of Rb | Mean U of Au |
| --- | --- | --- | --- | --- | --- |
| 0 | 0.0219 | 0.0038 | 0.0044 | 0.0035 | 0.0021 |
| 100 | 0.0257 | 0.0062 | 0.0094 | 0.0115 | 0.0089 |
| 200 | 0.0317 | 0.0105 | 0.0173 | 0.0222 | 0.0175 |
| 300 | 0.0387 | 0.0150 | 0.0255 | 0.0332 | 0.0262 |
| 400 | 0.0465 | 0.0197 | 0.0338 | 0.0441 | 0.0349 |
| 600 | 0.0633 | 0.0293 | 0.0505 | 0.0661 | 0.0523 |
| 900 | 0.0901 | 0.0437 | 0.0756 | 0.0991 | 0.0784 |

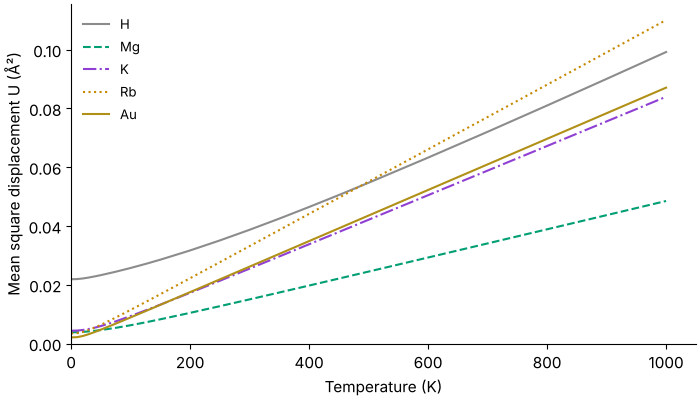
The harmonic mean square displacement along one direction in ordering F1-1, averaged over directions and over each element's atoms. What remains at 0 K is zero-point motion.

#### The strongest X-ray line, worked through

For 0 1 0, d = 9.0387 Å, so 2θ = 9.78° and sin θ/λ = 0.0553 per Å. Each element's sum is over its atoms in the calculated cell of 45, and holds their phases and thermal factors.

| Element | f (electrons) | Sum, real part | Imaginary part |
| --- | --- | --- | --- |
| H | 0.95 | 2.505 | −8.813 |
| Mg | 11.42 | 2.118 | −7.851 |
| K | 18.06 | 0.745 | 0.658 |
| Rb | 35.78 | −1.100 | 2.677 |
| Au | 77.72 | −0.650 | 2.146 |

Adding f times each sum gives |F| = 183.3 electrons. The line's strength is |F|² times the number of equivalent reflections, 2, times the Lorentz and polarisation factor (1 + cos²2θ)/(sin²θ·cos θ) = 272.4. Neutrons have the same form without the factor 1 + cos²2θ.

#### Lines

From 2θ = 3.1° to 70°, 364 distinct reflections reach 1% of the strongest for X-rays or for neutrons. These are the 150 strongest. Reflections that overlap are listed apart.

| h k l | d (Å) | 2θ (°) | Equivalents | X-ray F (electrons) | X-ray strength (strongest = 100) | Neutron F (fm) | Neutron strength (strongest = 100) |
| --- | --- | --- | --- | --- | --- | --- | --- |
| 0 1 0 | 9.0387 | 9.78 | 2 | 183.3 | 100.0 | 29.6 | 69.8 |
| 0 0 1 | 8.1987 | 10.78 | 2 | 152.7 | 57.0 | 14.3 | 13.3 |
| 1 0 −1 | 7.8144 | 11.31 | 2 | 67.4 | 10.1 | 3.3 | 0.6 |
| 1 0 0 | 7.7524 | 11.40 | 2 | 66.6 | 9.7 | 7.7 | 3.5 |
| 0 1 −1 | 7.3822 | 11.98 | 2 | 75.0 | 11.1 | 3.6 | 0.7 |
| 1 1 −1 | 6.3290 | 13.98 | 2 | 49.7 | 3.6 | 0.7 | 0.0 |
| −1 1 1 | 5.5669 | 15.91 | 2 | 64.9 | 4.7 | 12.8 | 5.0 |
| 0 1 1 | 5.2790 | 16.78 | 2 | 221.3 | 48.7 | 15.4 | 6.5 |
| 1 0 −2 | 4.6693 | 18.99 | 2 | 91.3 | 6.4 | 12.4 | 3.3 |
| 0 2 −1 | 4.6472 | 19.08 | 2 | 272.9 | 56.9 | 21.1 | 9.5 |
| 1 0 1 | 4.6297 | 19.16 | 2 | 108.3 | 8.9 | 18.7 | 7.4 |
| 0 2 0 | 4.5193 | 19.63 | 2 | 29.9 | 0.6 | 13.5 | 3.7 |
| 2 0 −1 | 4.4214 | 20.07 | 2 | 111.7 | 8.6 | 18.9 | 6.9 |
| 0 1 −2 | 4.2949 | 20.66 | 2 | 173.9 | 19.6 | 4.1 | 0.3 |
| 1 −2 0 | 4.2498 | 20.89 | 2 | 87.6 | 4.9 | 17.9 | 5.7 |
| 0 0 2 | 4.0994 | 21.66 | 2 | 29.5 | 0.5 | 17.4 | 5.0 |
| −2 1 1 | 4.0184 | 22.10 | 2 | 74.3 | 3.1 | 18.3 | 5.4 |
| 2 1 −1 | 3.9266 | 22.63 | 2 | 42.2 | 1.0 | 26.0 | 10.3 |
| 2 0 −2 | 3.9072 | 22.74 | 2 | 128.9 | 8.8 | 14.8 | 3.3 |
| 2 0 0 | 3.8762 | 22.92 | 2 | 226.5 | 26.8 | 29.2 | 12.7 |
| 1 −2 1 | 3.8391 | 23.15 | 2 | 59.9 | 1.8 | 16.2 | 3.8 |
| 1 2 −2 | 3.7799 | 23.52 | 2 | 81.1 | 3.3 | 23.5 | 7.8 |
| 2 1 −2 | 3.7678 | 23.59 | 2 | 131.8 | 8.5 | 17.0 | 4.1 |
| −1 1 2 | 3.7655 | 23.61 | 2 | 73.9 | 2.7 | 17.1 | 4.1 |
| 0 2 −2 | 3.6911 | 24.09 | 2 | 131.1 | 8.1 | 25.2 | 8.6 |
| 0 2 1 | 3.5056 | 25.39 | 2 | 55.5 | 1.3 | 44.6 | 24.3 |
| −2 1 2 | 3.4290 | 25.96 | 2 | 309.9 | 38.6 | 49.7 | 28.9 |
| 2 1 0 | 3.3515 | 26.58 | 2 | 325.5 | 40.5 | 52.9 | 31.4 |
| 0 1 2 | 3.3467 | 26.61 | 2 | 123.6 | 5.8 | 13.7 | 2.1 |
| 2 −2 0 | 3.2435 | 27.48 | 2 | 185.5 | 12.3 | 19.5 | 4.0 |
| 1 −1 2 | 3.2272 | 27.62 | 2 | 104.9 | 3.9 | 22.1 | 5.1 |
| 1 1 −3 | 3.2247 | 27.64 | 2 | 124.2 | 5.4 | 22.4 | 5.2 |
| −2 2 1 | 3.2077 | 27.79 | 2 | 63.3 | 1.4 | 20.5 | 4.3 |
| 0 3 −1 | 3.1824 | 28.01 | 2 | 355.6 | 43.3 | 78.6 | 62.6 |
| 2 2 −2 | 3.1645 | 28.18 | 2 | 177.8 | 10.7 | 8.5 | 0.7 |
| 2 2 −1 | 3.1152 | 28.63 | 2 | 122.1 | 4.9 | 17.3 | 2.9 |
| 2 −1 1 | 3.0867 | 28.90 | 2 | 281.5 | 25.4 | 34.1 | 11.1 |
| 1 0 −3 | 3.0845 | 28.92 | 2 | 143.2 | 6.6 | 26.4 | 6.6 |
| 2 1 −3 | 3.0747 | 29.02 | 2 | 321.3 | 32.8 | 36.8 | 12.8 |
| 1 0 2 | 3.0653 | 29.11 | 2 | 112.9 | 4.0 | 30.7 | 8.9 |
| 2 0 −3 | 3.0205 | 29.55 | 2 | 131.3 | 5.3 | 12.6 | 1.5 |
| 0 3 0 | 3.0129 | 29.63 | 2 | 276.1 | 23.1 | 52.6 | 25.2 |
| 1 −3 0 | 2.9954 | 29.80 | 2 | 144.5 | 6.3 | 30.4 | 8.3 |
| 1 3 −1 | 2.9414 | 30.36 | 2 | 38.9 | 0.4 | 20.8 | 3.8 |
| 0 3 −2 | 2.9227 | 30.56 | 2 | 78.5 | 1.8 | 59.9 | 30.9 |
| 3 0 −2 | 2.9059 | 30.74 | 2 | 125.9 | 4.4 | 1.4 | 0.0 |
| 1 3 −2 | 2.9016 | 30.79 | 2 | 136.7 | 5.2 | 11.4 | 1.1 |
| 0 1 −3 | 2.8888 | 30.93 | 2 | 358.7 | 35.6 | 72.8 | 44.6 |
| 2 −2 1 | 2.8551 | 31.30 | 2 | 334.8 | 30.2 | 39.2 | 12.6 |
| −3 1 1 | 2.8299 | 31.59 | 2 | 118.7 | 3.7 | 15.9 | 2.0 |
| 2 2 −3 | 2.8124 | 31.79 | 2 | 254.2 | 16.9 | 25.2 | 5.1 |
| 3 1 −2 | 2.7899 | 32.06 | 2 | 173.6 | 7.7 | 19.3 | 2.9 |
| −2 2 2 | 2.7835 | 32.13 | 2 | 263.7 | 17.7 | 59.5 | 27.7 |
| 0 2 −3 | 2.7709 | 32.28 | 2 | 30.3 | 0.2 | 55.3 | 23.7 |
| −3 1 2 | 2.7436 | 32.61 | 2 | 142.7 | 5.0 | 23.1 | 4.1 |
| 0 0 3 | 2.7329 | 32.74 | 2 | 274.4 | 18.4 | 28.6 | 6.2 |
| 2 2 0 | 2.7118 | 33.00 | 2 | 191.3 | 8.8 | 48.8 | 17.8 |
| −2 1 3 | 2.6927 | 33.25 | 2 | 110.6 | 2.9 | 26.1 | 5.0 |
| 3 1 −1 | 2.6916 | 33.26 | 2 | 136.1 | 4.4 | 36.2 | 9.6 |
| 2 1 1 | 2.6449 | 33.86 | 2 | 182.6 | 7.6 | 43.8 | 13.6 |
| 0 2 2 | 2.6395 | 33.94 | 2 | 316.0 | 22.6 | 118.9 | 100.0 |
| 3 −1 0 | 2.6114 | 34.31 | 2 | 175.9 | 6.8 | 88.2 | 53.8 |
| 3 0 −3 | 2.6048 | 34.40 | 2 | 108.1 | 2.6 | 73.1 | 36.8 |
| 3 1 −3 | 2.5935 | 34.56 | 2 | 200.1 | 8.7 | 93.9 | 60.2 |
| 3 0 0 | 2.5841 | 34.69 | 2 | 112.9 | 2.8 | 74.0 | 37.2 |
| 0 3 1 | 2.5705 | 34.88 | 2 | 160.5 | 5.5 | 19.4 | 2.5 |
| −3 2 1 | 2.5399 | 35.31 | 2 | 148.0 | 4.5 | 16.4 | 1.8 |
| −2 3 1 | 2.5244 | 35.53 | 2 | 172.8 | 6.1 | 40.8 | 10.8 |
| 3 2 −2 | 2.4768 | 36.24 | 2 | 140.7 | 3.9 | 38.8 | 9.5 |
| 0 3 −3 | 2.4607 | 36.48 | 2 | 139.0 | 3.7 | 70.8 | 31.0 |
| 2 3 −1 | 2.4566 | 36.55 | 2 | 192.9 | 7.2 | 49.2 | 14.9 |
| 3 −2 0 | 2.4396 | 36.81 | 2 | 98.5 | 1.8 | 44.6 | 12.1 |
| 2 −1 2 | 2.4176 | 37.16 | 2 | 148.0 | 4.1 | 19.0 | 2.2 |
| −3 2 2 | 2.4129 | 37.23 | 2 | 161.2 | 4.8 | 64.5 | 24.8 |
| 0 1 3 | 2.4082 | 37.31 | 2 | 109.3 | 2.2 | 57.9 | 19.9 |
| 3 2 −3 | 2.3943 | 37.53 | 2 | 61.5 | 0.7 | 42.4 | 10.6 |
| 3 1 0 | 2.3746 | 37.86 | 2 | 41.7 | 0.3 | 25.6 | 3.8 |
| 3 2 −1 | 2.3484 | 38.30 | 2 | 191.6 | 6.4 | 64.7 | 23.7 |
| 0 4 −2 | 2.3236 | 38.72 | 2 | 147.2 | 3.7 | 52.7 | 15.4 |
| −2 2 3 | 2.2899 | 39.31 | 2 | 173.4 | 4.9 | 39.1 | 8.3 |
| 0 4 0 | 2.2597 | 39.86 | 2 | 128.9 | 2.6 | 55.4 | 16.2 |
| −1 2 3 | 2.2562 | 39.93 | 2 | 135.9 | 2.9 | 25.6 | 3.4 |
| 3 −1 1 | 2.2463 | 40.11 | 2 | 44.9 | 0.3 | 66.9 | 23.3 |
| 1 3 1 | 2.2447 | 40.14 | 2 | 149.3 | 3.5 | 16.0 | 1.3 |
| 3 1 −4 | 2.2438 | 40.16 | 2 | 66.0 | 0.7 | 58.8 | 18.0 |
| 2 2 1 | 2.2435 | 40.16 | 2 | 156.5 | 3.8 | 26.7 | 3.7 |
| 4 0 −2 | 2.2107 | 40.78 | 2 | 222.1 | 7.5 | 35.3 | 6.3 |
| 3 0 −4 | 2.2027 | 40.94 | 2 | 61.3 | 0.6 | 73.5 | 27.2 |
| −3 3 1 | 2.1841 | 41.30 | 2 | 94.9 | 1.3 | 55.0 | 15.0 |
| 3 0 1 | 2.1819 | 41.35 | 2 | 91.8 | 1.2 | 71.8 | 25.5 |
| 3 −3 0 | 2.1623 | 41.74 | 2 | 167.1 | 4.0 | 44.7 | 9.7 |
| −4 1 2 | 2.1621 | 41.74 | 2 | 205.9 | 6.1 | 20.5 | 2.0 |
| 0 1 −4 | 2.1557 | 41.87 | 2 | 40.7 | 0.2 | 44.9 | 9.7 |
| 0 2 −4 | 2.1474 | 42.04 | 2 | 170.1 | 4.1 | 45.1 | 9.7 |
| −3 2 3 | 2.1405 | 42.18 | 2 | 167.6 | 3.9 | 46.7 | 10.4 |
| 3 3 −2 | 2.1223 | 42.56 | 2 | 96.5 | 1.3 | 38.1 | 6.8 |
| 0 3 2 | 2.1211 | 42.59 | 2 | 109.2 | 1.6 | 55.1 | 14.2 |
| 0 4 −3 | 2.1104 | 42.82 | 2 | 216.7 | 6.4 | 79.0 | 28.9 |
| 3 3 −3 | 2.1097 | 42.83 | 2 | 159.7 | 3.5 | 34.4 | 5.5 |
| 3 2 0 | 2.0878 | 43.30 | 2 | 126.1 | 2.1 | 32.4 | 4.8 |
| 2 −4 1 | 2.0781 | 43.51 | 2 | 126.9 | 2.1 | 27.7 | 3.5 |
| 2 4 −2 | 2.0755 | 43.57 | 2 | 144.8 | 2.7 | 39.1 | 6.9 |
| −3 3 2 | 2.0622 | 43.87 | 2 | 152.1 | 3.0 | 41.1 | 7.5 |
| 0 0 4 | 2.0497 | 44.15 | 2 | 209.4 | 5.5 | 19.6 | 1.7 |
| −3 1 4 | 2.0495 | 44.15 | 2 | 81.4 | 0.8 | 53.0 | 12.3 |
| −2 4 1 | 2.0364 | 44.45 | 2 | 156.8 | 3.1 | 29.0 | 3.6 |
| 2 4 −3 | 2.0363 | 44.46 | 2 | 175.0 | 3.8 | 35.4 | 5.5 |
| 0 3 −4 | 2.0287 | 44.63 | 2 | 274.0 | 9.3 | 18.1 | 1.4 |
| 0 4 1 | 2.0171 | 44.90 | 2 | 204.9 | 5.1 | 40.2 | 6.9 |
| 3 1 1 | 2.0145 | 44.96 | 2 | 125.3 | 1.9 | 41.0 | 7.2 |
| 1 −4 3 | 1.9385 | 46.83 | 2 | 144.2 | 2.3 | 41.6 | 6.9 |
| 2 −4 2 | 1.9195 | 47.32 | 2 | 208.9 | 4.7 | 29.7 | 3.5 |
| 0 5 −2 | 1.8972 | 47.91 | 2 | 177.3 | 3.3 | 73.6 | 20.7 |
| 2 4 −4 | 1.8900 | 48.11 | 2 | 188.3 | 3.7 | 24.2 | 2.2 |
| 2 0 −5 | 1.8664 | 48.75 | 2 | 158.6 | 2.5 | 34.7 | 4.5 |
| 2 0 3 | 1.8529 | 49.13 | 2 | 202.3 | 4.1 | 41.2 | 6.2 |
| 3 4 −2 | 1.8092 | 50.40 | 2 | 181.9 | 3.1 | 43.7 | 6.7 |
| 0 5 0 | 1.8077 | 50.44 | 2 | 145.1 | 2.0 | 61.3 | 13.2 |
| 0 5 −3 | 1.8007 | 50.65 | 2 | 28.1 | 0.1 | 35.1 | 4.3 |
| 2 −5 1 | 1.7603 | 51.90 | 2 | 167.8 | 2.5 | 34.7 | 4.0 |
| 0 3 3 | 1.7597 | 51.92 | 2 | 188.7 | 3.1 | 39.7 | 5.3 |
| 4 −1 1 | 1.7550 | 52.07 | 2 | 181.9 | 2.9 | 32.9 | 3.6 |
| 0 4 2 | 1.7528 | 52.14 | 2 | 25.4 | 0.1 | 81.8 | 22.2 |
| −2 1 5 | 1.7331 | 52.78 | 2 | 181.9 | 2.8 | 38.7 | 4.9 |
| 0 2 −5 | 1.7324 | 52.80 | 2 | 186.9 | 2.9 | 35.3 | 4.1 |
| −3 1 5 | 1.7270 | 52.98 | 2 | 224.6 | 4.2 | 68.5 | 15.2 |
| 2 1 3 | 1.7148 | 53.38 | 2 | 170.2 | 2.4 | 32.9 | 3.4 |
| 4 0 1 | 1.7108 | 53.52 | 2 | 164.7 | 2.2 | 41.2 | 5.4 |
| 3 1 2 | 1.7020 | 53.82 | 2 | 226.2 | 4.1 | 55.7 | 9.8 |
| −4 4 1 | 1.6449 | 55.85 | 2 | 155.9 | 1.8 | 39.3 | 4.6 |
| 3 4 −5 | 1.6298 | 56.41 | 2 | 181.0 | 2.4 | 43.8 | 5.6 |
| 2 −2 4 | 1.6136 | 57.03 | 2 | 215.3 | 3.3 | 49.7 | 7.1 |
| 2 2 −6 | 1.6124 | 57.08 | 2 | 177.9 | 2.2 | 36.6 | 3.8 |
| 3 −2 3 | 1.6105 | 57.15 | 2 | 193.7 | 2.6 | 66.9 | 12.8 |
| 3 2 −6 | 1.6070 | 57.29 | 2 | 210.2 | 3.1 | 68.5 | 13.4 |
| 5 −1 0 | 1.5759 | 58.52 | 2 | 132.7 | 1.2 | 37.7 | 3.9 |
| −4 3 4 | 1.5504 | 59.58 | 2 | 126.1 | 1.0 | 37.1 | 3.7 |
| 0 1 5 | 1.5286 | 60.52 | 2 | 218.3 | 2.9 | 50.5 | 6.7 |
| 0 4 3 | 1.5163 | 61.06 | 2 | 34.7 | 0.1 | 38.7 | 3.9 |
| −3 5 2 | 1.5156 | 61.10 | 2 | 160.8 | 1.6 | 42.6 | 4.7 |
| 3 5 −1 | 1.4774 | 62.85 | 2 | 173.2 | 1.7 | 42.7 | 4.5 |
| 0 2 −6 | 1.4444 | 64.46 | 2 | 139.2 | 1.0 | 40.6 | 4.0 |
| 0 3 −6 | 1.4316 | 65.10 | 2 | 85.7 | 0.4 | 38.4 | 3.5 |
| 3 −6 1 | 1.4058 | 66.45 | 2 | 96.6 | 0.5 | 50.3 | 5.8 |
| 3 6 −3 | 1.3837 | 67.66 | 2 | 142.3 | 1.0 | 39.6 | 3.5 |
| 3 6 −4 | 1.3757 | 68.10 | 2 | 111.2 | 0.6 | 54.4 | 6.6 |
| −6 2 4 | 1.3718 | 68.32 | 2 | 137.8 | 0.9 | 49.9 | 5.5 |
| 3 5 0 | 1.3704 | 68.40 | 2 | 93.8 | 0.4 | 39.8 | 3.5 |
| 3 −6 2 | 1.3565 | 69.20 | 2 | 111.9 | 0.6 | 44.7 | 4.3 |
| 6 2 −2 | 1.3458 | 69.83 | 2 | 130.2 | 0.8 | 64.6 | 8.9 |

### Ordering F1-2

DFT's static cell, in P1, has a = 8.742, b = 9.411 and c = 9.605 Å, with α = 72.4°, β = 63.0° and γ = 88.3°. The thermal strain comes from the learned potential's phonons in twelve strained cells. To first order it is the elastic compliance times Σ E·γ/V, where E is a mode's energy with its zero-point part, γ its Grüneisen tensor and V the volume. At 300 K that gives 1.28%, 1.56% and 1.47% along a, b and c. The cell then has a = 8.854, b = 9.558 and c = 9.746 Å, with α = 72.6°, β = 63.0° and γ = 88.6°, which is 4.5% larger in volume. The fractional coordinates are left as DFT's.

#### Thermal motion

An atom of mass m has U = Σ E·e·e*/(m·ω²), averaged over the mesh's wave vectors and summed over the branches, where E is a mode's energy with its zero-point part and e the atom's part of its eigenvector. These come from the learned potential's harmonic phonons, on a mesh of 8×6×8. A finite mesh misses a little of the longest waves' motion. At 300 K the distinct sites have the following, in Å², with B = 8π²U for the mean.

| Element and Wyckoff letter | x | y | z | Least U | Middle | Greatest | Mean U | B |
| --- | --- | --- | --- | --- | --- | --- | --- | --- |
| H a | 0.3026 | 0.7356 | 0.9968 | 0.0240 | 0.0260 | 0.0315 | 0.0272 | 2.15 |
| H a | 0.0828 | 0.4832 | 0.4650 | 0.0285 | 0.0447 | 0.0810 | 0.0514 | 4.06 |
| H a | 0.3208 | 0.0196 | 0.9388 | 0.0225 | 0.0269 | 0.0410 | 0.0301 | 2.38 |
| H a | 0.9677 | 0.7360 | 0.9921 | 0.0230 | 0.0248 | 0.0295 | 0.0258 | 2.04 |
| H a | 0.8204 | 0.5873 | 0.3578 | 0.0296 | 0.0485 | 0.0900 | 0.0560 | 4.42 |
| H a | 0.9737 | 0.0156 | 0.9657 | 0.0233 | 0.0276 | 0.0545 | 0.0351 | 2.77 |
| H a | 0.6367 | 0.7385 | 0.9912 | 0.0225 | 0.0251 | 0.0285 | 0.0254 | 2.00 |
| H a | 0.2264 | 0.2857 | 0.6088 | 0.0277 | 0.0490 | 0.0860 | 0.0542 | 4.28 |
| H a | 0.6499 | 0.0202 | 0.9539 | 0.0242 | 0.0279 | 0.0507 | 0.0343 | 2.71 |
| H a | 0.2408 | 0.5975 | 0.7896 | 0.0221 | 0.0277 | 0.0467 | 0.0322 | 2.54 |
| H a | 0.9806 | 0.3032 | 0.0556 | 0.0325 | 0.0645 | 0.0707 | 0.0559 | 4.41 |
| H a | 0.2521 | 0.8774 | 0.7517 | 0.0235 | 0.0258 | 0.0303 | 0.0265 | 2.09 |
| H a | 0.9003 | 0.5895 | 0.8072 | 0.0221 | 0.0280 | 0.0386 | 0.0296 | 2.33 |
| H a | 0.7311 | 0.2672 | 0.6539 | 0.0336 | 0.0517 | 0.1342 | 0.0732 | 5.78 |
| H a | 0.9172 | 0.8774 | 0.7488 | 0.0244 | 0.0254 | 0.0317 | 0.0272 | 2.14 |
| H a | 0.5705 | 0.5902 | 0.7954 | 0.0231 | 0.0276 | 0.0473 | 0.0327 | 2.58 |
| H a | 0.5599 | 0.3061 | 0.0440 | 0.0326 | 0.0640 | 0.0780 | 0.0582 | 4.60 |
| H a | 0.5880 | 0.8742 | 0.7497 | 0.0228 | 0.0264 | 0.0292 | 0.0261 | 2.06 |
| H a | 0.3437 | 0.8333 | 0.2220 | 0.0207 | 0.0246 | 0.0495 | 0.0316 | 2.50 |
| H a | 0.4492 | 0.5463 | 0.4656 | 0.0271 | 0.0485 | 0.0785 | 0.0513 | 4.05 |
| H a | 0.1876 | 0.7996 | 0.5198 | 0.0211 | 0.0253 | 0.0466 | 0.0310 | 2.45 |
| H a | 0.0320 | 0.8141 | 0.2262 | 0.0207 | 0.0235 | 0.0479 | 0.0307 | 2.42 |
| H a | 0.7955 | 0.9999 | 0.3759 | 0.0307 | 0.0453 | 0.0745 | 0.0502 | 3.96 |
| H a | 0.8833 | 0.7575 | 0.5246 | 0.0206 | 0.0231 | 0.0502 | 0.0313 | 2.47 |
| H a | 0.6824 | 0.8011 | 0.2276 | 0.0208 | 0.0232 | 0.0457 | 0.0299 | 2.36 |
| H a | 0.4525 | 0.0014 | 0.3616 | 0.0298 | 0.0449 | 0.0823 | 0.0523 | 4.13 |
| H a | 0.5395 | 0.7816 | 0.5250 | 0.0210 | 0.0229 | 0.0458 | 0.0299 | 2.36 |
| Mg a | 0.4699 | 0.8831 | 0.9851 | 0.0097 | 0.0134 | 0.0187 | 0.0139 | 1.10 |
| Mg a | 0.1359 | 0.8798 | 0.9860 | 0.0097 | 0.0134 | 0.0195 | 0.0142 | 1.12 |
| Mg a | 0.8037 | 0.8828 | 0.9818 | 0.0101 | 0.0145 | 0.0167 | 0.0138 | 1.09 |
| Mg a | 0.4150 | 0.7259 | 0.7692 | 0.0098 | 0.0146 | 0.0180 | 0.0141 | 1.12 |
| Mg a | 0.0846 | 0.7293 | 0.7612 | 0.0097 | 0.0132 | 0.0198 | 0.0142 | 1.12 |
| Mg a | 0.7499 | 0.7244 | 0.7624 | 0.0097 | 0.0130 | 0.0191 | 0.0139 | 1.10 |
| Mg a | 0.4336 | 0.7829 | 0.3817 | 0.0100 | 0.0147 | 0.0254 | 0.0167 | 1.32 |
| Mg a | 0.1165 | 0.7183 | 0.3819 | 0.0105 | 0.0180 | 0.0224 | 0.0170 | 1.34 |
| Mg a | 0.7839 | 0.7923 | 0.3739 | 0.0098 | 0.0146 | 0.0257 | 0.0167 | 1.32 |
| K a | 0.8903 | 0.2949 | 0.8258 | 0.0233 | 0.0303 | 0.0337 | 0.0291 | 2.30 |
| Rb a | 0.0782 | 0.1325 | 0.4583 | 0.0314 | 0.0361 | 0.0474 | 0.0383 | 3.02 |
| Rb a | 0.5083 | 0.1274 | 0.5659 | 0.0196 | 0.0249 | 0.0268 | 0.0238 | 1.88 |
| Rb a | 0.6950 | 0.4832 | 0.1777 | 0.0182 | 0.0216 | 0.0430 | 0.0276 | 2.18 |
| Rb a | 0.3529 | 0.3263 | 0.8785 | 0.0212 | 0.0335 | 0.0598 | 0.0382 | 3.01 |
| Au a | 0.7768 | 0.4306 | 0.5123 | 0.0210 | 0.0282 | 0.0424 | 0.0306 | 2.41 |
| Au a | 0.2629 | 0.4789 | 0.4883 | 0.0171 | 0.0219 | 0.0262 | 0.0217 | 1.71 |
| Au a | 0.5146 | 0.1485 | 0.1932 | 0.0220 | 0.0264 | 0.0273 | 0.0252 | 1.99 |
| Au a | 0.8881 | 0.1454 | 0.2047 | 0.0220 | 0.0257 | 0.0281 | 0.0253 | 2.00 |

| T (K) | Mean U of H | Mean U of Mg | Mean U of K | Mean U of Rb | Mean U of Au |
| --- | --- | --- | --- | --- | --- |
| 0 | 0.0219 | 0.0038 | 0.0046 | 0.0034 | 0.0021 |
| 100 | 0.0256 | 0.0062 | 0.0106 | 0.0111 | 0.0087 |
| 200 | 0.0315 | 0.0104 | 0.0197 | 0.0214 | 0.0172 |
| 300 | 0.0385 | 0.0149 | 0.0291 | 0.0320 | 0.0257 |
| 400 | 0.0462 | 0.0196 | 0.0386 | 0.0425 | 0.0342 |
| 600 | 0.0628 | 0.0291 | 0.0577 | 0.0637 | 0.0513 |
| 900 | 0.0893 | 0.0434 | 0.0864 | 0.0955 | 0.0769 |

#### The strongest X-ray line, worked through

For 0 1 0, d = 9.0430 Å, so 2θ = 9.77° and sin θ/λ = 0.0553 per Å. Each element's sum is over its atoms in the calculated cell of 45, and holds their phases and thermal factors.

| Element | f (electrons) | Sum, real part | Imaginary part |
| --- | --- | --- | --- |
| H | 0.95 | 2.298 | −8.823 |
| Mg | 11.42 | 2.032 | −7.879 |
| K | 18.06 | −0.277 | 0.953 |
| Rb | 35.78 | −0.090 | 2.433 |
| Au | 77.72 | −0.687 | 2.136 |

Adding f times each sum gives |F| = 175.6 electrons. The line's strength is |F|² times the number of equivalent reflections, 2, times the Lorentz and polarisation factor (1 + cos²2θ)/(sin²θ·cos θ) = 272.7. Neutrons have the same form without the factor 1 + cos²2θ.

#### Lines

From 2θ = 3.1° to 70°, 387 distinct reflections reach 1% of the strongest for X-rays or for neutrons. These are the 150 strongest. Reflections that overlap are listed apart.

| h k l | d (Å) | 2θ (°) | Equivalents | X-ray F (electrons) | X-ray strength (strongest = 100) | Neutron F (fm) | Neutron strength (strongest = 100) |
| --- | --- | --- | --- | --- | --- | --- | --- |
| 0 1 0 | 9.0430 | 9.77 | 2 | 175.6 | 100.0 | 28.1 | 68.5 |
| 0 0 1 | 8.2186 | 10.76 | 2 | 159.5 | 68.0 | 18.2 | 23.7 |
| 1 0 0 | 7.8216 | 11.30 | 2 | 66.3 | 10.6 | 5.1 | 1.7 |
| 1 0 1 | 7.7650 | 11.39 | 2 | 59.0 | 8.3 | 3.7 | 0.9 |
| 0 1 1 | 7.3838 | 11.98 | 2 | 61.2 | 8.1 | 5.0 | 1.4 |
| 1 1 1 | 6.4782 | 13.66 | 2 | 37.6 | 2.3 | 10.0 | 4.5 |
| 1 −1 0 | 6.3413 | 13.95 | 2 | 51.4 | 4.2 | 5.2 | 1.1 |
| 0 1 −1 | 5.2907 | 16.74 | 2 | 227.4 | 56.2 | 17.0 | 8.7 |
| 1 0 −1 | 4.6769 | 18.96 | 2 | 104.1 | 9.1 | 12.8 | 3.9 |
| 0 2 1 | 4.6456 | 19.09 | 2 | 255.2 | 54.0 | 17.9 | 7.4 |
| 1 0 2 | 4.6407 | 19.11 | 2 | 121.9 | 12.3 | 20.2 | 9.5 |
| 0 2 0 | 4.5215 | 19.62 | 2 | 61.4 | 3.0 | 14.1 | 4.4 |
| 2 0 1 | 4.4256 | 20.05 | 2 | 108.4 | 8.8 | 19.5 | 8.0 |
| 0 1 2 | 4.3007 | 20.64 | 2 | 204.9 | 29.7 | 4.1 | 0.3 |
| 1 2 1 | 4.2437 | 20.92 | 2 | 73.4 | 3.7 | 16.8 | 5.5 |
| 2 1 1 | 4.0159 | 22.12 | 2 | 84.7 | 4.4 | 17.9 | 5.6 |
| 2 −1 1 | 3.9355 | 22.57 | 2 | 56.8 | 1.9 | 25.8 | 11.1 |
| 2 0 0 | 3.9108 | 22.72 | 2 | 96.9 | 5.4 | 9.3 | 1.4 |
| 2 0 2 | 3.8825 | 22.89 | 2 | 187.9 | 20.1 | 23.4 | 8.9 |
| 1 2 2 | 3.8350 | 23.17 | 2 | 41.2 | 0.9 | 15.9 | 4.0 |
| 2 1 2 | 3.8181 | 23.28 | 2 | 93.5 | 4.8 | 16.5 | 4.3 |
| −1 2 1 | 3.7841 | 23.49 | 2 | 83.0 | 3.7 | 24.0 | 9.0 |
| 2 −1 0 | 3.7743 | 23.55 | 2 | 170.5 | 15.6 | 23.0 | 8.1 |
| 1 1 −1 | 3.7704 | 23.58 | 2 | 72.8 | 2.8 | 16.3 | 4.1 |
| 1 −1 2 | 3.7180 | 23.91 | 2 | 91.9 | 4.4 | 16.2 | 3.9 |
| 0 2 2 | 3.6919 | 24.09 | 2 | 113.7 | 6.6 | 24.5 | 8.9 |
| 1 −2 1 | 3.6401 | 24.43 | 2 | 98.1 | 4.8 | 12.4 | 2.2 |
| 0 2 −1 | 3.5114 | 25.34 | 2 | 31.1 | 0.4 | 40.5 | 21.9 |
| 2 1 0 | 3.4295 | 25.96 | 2 | 306.9 | 41.2 | 50.2 | 32.3 |
| 2 −1 2 | 3.3607 | 26.50 | 2 | 319.7 | 42.8 | 52.3 | 33.7 |
| 0 1 −2 | 3.3552 | 26.55 | 2 | 71.9 | 2.2 | 19.4 | 4.6 |
| 2 2 2 | 3.2391 | 27.51 | 2 | 222.1 | 19.1 | 23.8 | 6.5 |
| 1 1 3 | 3.2317 | 27.58 | 2 | 88.4 | 3.0 | 19.0 | 4.1 |
| −1 1 2 | 3.2302 | 27.59 | 2 | 116.4 | 5.2 | 23.5 | 6.3 |
| 2 2 1 | 3.2040 | 27.82 | 2 | 67.7 | 1.7 | 18.3 | 3.8 |
| 0 3 1 | 3.1816 | 28.02 | 2 | 337.9 | 42.5 | 75.2 | 62.5 |
| 2 −2 0 | 3.1706 | 28.12 | 2 | 203.5 | 15.3 | 12.6 | 1.7 |
| 1 0 −2 | 3.0905 | 28.87 | 2 | 149.1 | 7.8 | 29.5 | 9.1 |
| 2 1 3 | 3.0890 | 28.88 | 2 | 281.9 | 27.7 | 33.0 | 11.4 |
| −2 1 1 | 3.0796 | 28.97 | 2 | 307.8 | 32.8 | 34.2 | 12.1 |
| 1 0 3 | 3.0730 | 29.03 | 2 | 112.6 | 4.4 | 31.8 | 10.4 |
| 2 0 −1 | 3.0245 | 29.51 | 2 | 122.3 | 5.0 | 10.4 | 1.1 |
| 0 3 0 | 3.0143 | 29.61 | 2 | 312.1 | 32.2 | 58.5 | 34.1 |
| −1 2 2 | 2.9957 | 29.80 | 2 | 127.2 | 5.3 | 18.3 | 3.3 |
| 1 3 1 | 2.9923 | 29.84 | 2 | 143.6 | 6.7 | 30.4 | 9.1 |
| 1 −3 0 | 2.9452 | 30.32 | 2 | 51.9 | 0.8 | 22.9 | 5.0 |
| 0 3 2 | 2.9220 | 30.57 | 2 | 106.1 | 3.5 | 62.0 | 36.1 |
| 3 0 1 | 2.9084 | 30.72 | 2 | 138.7 | 5.9 | 6.5 | 0.4 |
| −1 3 1 | 2.9040 | 30.76 | 2 | 112.1 | 3.8 | 6.6 | 0.4 |
| 0 1 3 | 2.8940 | 30.87 | 2 | 331.0 | 33.1 | 71.3 | 46.8 |
| 2 2 3 | 2.8534 | 31.32 | 2 | 315.8 | 29.2 | 37.6 | 12.7 |
| 3 1 2 | 2.8295 | 31.59 | 2 | 148.4 | 6.3 | 15.8 | 2.2 |
| −2 2 1 | 2.8169 | 31.74 | 2 | 234.8 | 15.7 | 24.1 | 5.1 |
| 3 −1 1 | 2.7948 | 32.00 | 2 | 201.2 | 11.3 | 21.4 | 3.9 |
| 2 2 0 | 2.7829 | 32.14 | 2 | 276.2 | 21.2 | 64.1 | 35.1 |
| 0 2 3 | 2.7734 | 32.25 | 2 | 90.7 | 2.3 | 60.5 | 31.1 |
| 3 1 1 | 2.7433 | 32.61 | 2 | 105.7 | 3.0 | 22.9 | 4.4 |
| 0 0 3 | 2.7395 | 32.66 | 2 | 288.2 | 22.2 | 31.4 | 8.2 |
| 2 −2 2 | 2.7197 | 32.91 | 2 | 204.4 | 11.0 | 52.3 | 22.3 |
| 3 −1 2 | 2.6975 | 33.19 | 2 | 116.4 | 3.5 | 37.4 | 11.2 |
| 2 1 −1 | 2.6953 | 33.21 | 2 | 118.5 | 3.6 | 27.9 | 6.3 |
| 2 −1 3 | 2.6526 | 33.76 | 2 | 186.8 | 8.7 | 44.9 | 15.7 |
| 0 2 −2 | 2.6453 | 33.86 | 2 | 306.0 | 23.2 | 113.5 | 100.0 |
| 2 3 2 | 2.6128 | 34.29 | 2 | 122.3 | 3.6 | 11.8 | 1.0 |
| 3 1 3 | 2.6123 | 34.30 | 2 | 195.5 | 9.2 | 89.6 | 60.8 |
| 3 0 0 | 2.6072 | 34.37 | 2 | 124.0 | 3.7 | 73.4 | 40.6 |
| 3 −1 0 | 2.5974 | 34.50 | 2 | 193.0 | 8.9 | 92.6 | 64.3 |
| 3 0 3 | 2.5883 | 34.63 | 2 | 117.9 | 3.3 | 73.1 | 39.8 |
| 0 3 −1 | 2.5739 | 34.83 | 2 | 138.0 | 4.4 | 25.6 | 4.8 |
| −1 3 2 | 2.5693 | 34.89 | 2 | 126.0 | 3.7 | 8.6 | 0.5 |
| 3 2 2 | 2.5374 | 35.35 | 2 | 167.3 | 6.3 | 19.1 | 2.6 |
| 2 3 1 | 2.5216 | 35.57 | 2 | 150.7 | 5.0 | 36.4 | 9.4 |
| 3 −2 1 | 2.4824 | 36.16 | 2 | 142.0 | 4.3 | 36.6 | 9.2 |
| 2 −3 1 | 2.4622 | 36.46 | 2 | 159.7 | 5.4 | 41.9 | 11.9 |
| 0 3 3 | 2.4613 | 36.48 | 2 | 189.2 | 7.5 | 68.2 | 31.5 |
| 3 2 3 | 2.4378 | 36.84 | 2 | 86.5 | 1.5 | 42.6 | 12.0 |
| 0 1 −3 | 2.4144 | 37.21 | 2 | 141.2 | 4.0 | 65.1 | 27.6 |
| 3 2 1 | 2.4113 | 37.26 | 2 | 164.4 | 5.4 | 67.8 | 29.9 |
| 3 −2 0 | 2.3988 | 37.46 | 2 | 72.3 | 1.0 | 40.1 | 10.3 |
| 3 −1 3 | 2.3806 | 37.76 | 2 | 39.1 | 0.3 | 27.6 | 4.8 |
| 3 −2 2 | 2.3545 | 38.19 | 2 | 195.4 | 7.3 | 67.7 | 28.5 |
| 0 4 2 | 2.3228 | 38.73 | 2 | 153.9 | 4.4 | 51.3 | 16.0 |
| 2 2 −1 | 2.2915 | 39.29 | 2 | 189.8 | 6.4 | 43.4 | 11.1 |
| 0 4 0 | 2.2607 | 39.84 | 2 | 156.4 | 4.2 | 63.5 | 23.2 |
| 1 2 −2 | 2.2600 | 39.86 | 2 | 133.9 | 3.1 | 25.5 | 3.7 |
| 2 −2 3 | 2.2503 | 40.03 | 2 | 173.6 | 5.2 | 29.7 | 5.0 |
| 3 1 4 | 2.2486 | 40.07 | 2 | 23.3 | 0.1 | 65.2 | 24.2 |
| −3 1 1 | 2.2471 | 40.09 | 2 | 64.2 | 0.7 | 60.9 | 21.1 |
| 4 0 2 | 2.2128 | 40.74 | 2 | 216.5 | 7.7 | 36.0 | 7.2 |
| 3 0 −1 | 2.2053 | 40.89 | 2 | 54.4 | 0.5 | 74.2 | 30.3 |
| 3 0 4 | 2.1863 | 41.26 | 2 | 104.9 | 1.8 | 74.4 | 30.0 |
| 3 3 2 | 2.1811 | 41.36 | 2 | 56.0 | 0.5 | 48.4 | 12.6 |
| 4 1 2 | 2.1622 | 41.74 | 2 | 189.7 | 5.6 | 17.5 | 1.6 |
| 0 1 4 | 2.1600 | 41.79 | 2 | 36.2 | 0.2 | 38.1 | 7.7 |
| 3 3 3 | 2.1594 | 41.80 | 2 | 151.6 | 3.6 | 41.4 | 9.1 |
| 0 2 4 | 2.1504 | 41.98 | 2 | 184.8 | 5.3 | 44.2 | 10.3 |
| 3 2 0 | 2.1405 | 42.19 | 2 | 168.3 | 4.3 | 48.6 | 12.3 |
| 3 −3 1 | 2.1272 | 42.46 | 2 | 102.6 | 1.6 | 35.9 | 6.6 |
| 0 3 −2 | 2.1251 | 42.50 | 2 | 140.3 | 3.0 | 53.2 | 14.5 |
| 3 −3 0 | 2.1138 | 42.74 | 2 | 192.7 | 5.5 | 42.3 | 9.1 |
| 0 4 3 | 2.1101 | 42.82 | 2 | 233.9 | 8.1 | 82.6 | 34.6 |
| 3 −2 3 | 2.0938 | 43.17 | 2 | 152.0 | 3.3 | 39.7 | 7.9 |
| 2 −4 0 | 2.0789 | 43.50 | 2 | 154.0 | 3.4 | 40.7 | 8.2 |
| 2 4 3 | 2.0751 | 43.58 | 2 | 167.8 | 4.0 | 35.0 | 6.0 |
| 3 3 1 | 2.0604 | 43.91 | 2 | 137.0 | 2.6 | 36.1 | 6.3 |
| 0 0 4 | 2.0546 | 44.04 | 2 | 186.1 | 4.8 | 21.6 | 2.3 |
| 3 1 −1 | 2.0513 | 44.11 | 2 | 90.5 | 1.1 | 46.6 | 10.5 |
| −2 4 1 | 2.0389 | 44.40 | 2 | 192.9 | 5.1 | 38.8 | 7.1 |
| 0 3 4 | 2.0301 | 44.60 | 2 | 241.0 | 7.8 | 14.0 | 0.9 |
| 3 −1 4 | 2.0200 | 44.83 | 2 | 144.3 | 2.8 | 42.2 | 8.3 |
| 0 4 −1 | 2.0194 | 44.85 | 2 | 185.7 | 4.6 | 36.2 | 6.1 |
| 1 4 4 | 1.9376 | 46.85 | 2 | 126.1 | 1.9 | 38.9 | 6.6 |
| 2 4 4 | 1.9175 | 47.37 | 2 | 189.0 | 4.2 | 25.1 | 2.7 |
| 0 5 2 | 1.8965 | 47.93 | 2 | 155.0 | 2.7 | 68.2 | 19.4 |
| 2 0 −3 | 1.8698 | 48.66 | 2 | 132.8 | 1.9 | 30.6 | 3.8 |
| 2 0 5 | 1.8574 | 49.00 | 2 | 173.3 | 3.3 | 35.0 | 4.9 |
| 4 −2 3 | 1.8525 | 49.14 | 2 | 112.2 | 1.4 | 30.1 | 3.6 |
| 3 0 −2 | 1.8451 | 49.35 | 2 | 109.7 | 1.3 | 31.2 | 3.9 |
| 3 0 5 | 1.8296 | 49.80 | 2 | 47.2 | 0.2 | 34.0 | 4.5 |
| 3 −4 1 | 1.8132 | 50.28 | 2 | 172.6 | 3.1 | 45.3 | 7.9 |
| 0 5 0 | 1.8086 | 50.42 | 2 | 141.4 | 2.0 | 59.9 | 13.8 |
| 0 5 3 | 1.8002 | 50.67 | 2 | 46.1 | 0.2 | 37.8 | 5.4 |
| 0 3 −3 | 1.7636 | 51.80 | 2 | 220.5 | 4.7 | 42.6 | 6.7 |
| 2 5 3 | 1.7578 | 51.98 | 2 | 193.8 | 3.6 | 40.9 | 6.1 |
| 4 1 5 | 1.7570 | 52.01 | 2 | 164.8 | 2.6 | 33.3 | 4.0 |
| 0 4 −2 | 1.7557 | 52.05 | 2 | 54.4 | 0.3 | 83.6 | 25.4 |
| 2 1 −3 | 1.7362 | 52.68 | 2 | 200.4 | 3.7 | 40.9 | 6.0 |
| 0 2 5 | 1.7352 | 52.71 | 2 | 177.7 | 2.9 | 36.2 | 4.7 |
| 3 1 −2 | 1.7291 | 52.91 | 2 | 222.2 | 4.5 | 67.5 | 16.1 |
| 4 0 5 | 1.7141 | 53.41 | 2 | 155.3 | 2.2 | 39.7 | 5.5 |
| 3 −1 5 | 1.7067 | 53.66 | 2 | 219.9 | 4.3 | 54.8 | 10.4 |
| 3 4 5 | 1.6551 | 55.47 | 2 | 120.3 | 1.2 | 34.3 | 3.9 |
| 0 5 4 | 1.6468 | 55.78 | 2 | 137.0 | 1.5 | 39.3 | 5.0 |
| 4 4 3 | 1.6426 | 55.93 | 2 | 167.3 | 2.2 | 39.4 | 5.0 |
| −3 4 2 | 1.6322 | 56.32 | 2 | 203.9 | 3.3 | 47.9 | 7.4 |
| 2 2 6 | 1.6158 | 56.94 | 2 | 198.8 | 3.1 | 49.2 | 7.6 |
| −2 2 4 | 1.6151 | 56.97 | 2 | 156.2 | 1.9 | 35.2 | 3.9 |
| 3 2 6 | 1.6122 | 57.08 | 2 | 185.0 | 2.6 | 67.4 | 14.3 |
| −3 2 3 | 1.6096 | 57.18 | 2 | 190.2 | 2.8 | 67.5 | 14.3 |
| 5 1 5 | 1.5774 | 58.46 | 2 | 103.3 | 0.8 | 35.0 | 3.7 |
| 4 3 0 | 1.5503 | 59.59 | 2 | 140.9 | 1.4 | 38.0 | 4.3 |
| 0 1 −5 | 1.5325 | 60.35 | 2 | 181.3 | 2.2 | 45.6 | 6.0 |
| 3 5 1 | 1.5143 | 61.15 | 2 | 169.7 | 1.9 | 47.1 | 6.3 |
| 3 −5 2 | 1.4809 | 62.69 | 2 | 193.4 | 2.3 | 48.3 | 6.4 |
| 0 3 6 | 1.4336 | 65.00 | 2 | 146.4 | 1.2 | 47.3 | 5.8 |
| 3 6 4 | 1.4037 | 66.57 | 2 | 72.3 | 0.3 | 46.3 | 5.4 |
| −3 6 1 | 1.3775 | 68.00 | 2 | 120.0 | 0.8 | 55.9 | 7.6 |
| 6 2 2 | 1.3717 | 68.33 | 2 | 136.1 | 1.0 | 52.4 | 6.6 |
| 3 6 5 | 1.3547 | 69.31 | 2 | 113.3 | 0.6 | 46.8 | 5.2 |
| 6 −2 4 | 1.3487 | 69.66 | 2 | 117.5 | 0.7 | 63.0 | 9.3 |

### Ordering F1-3

DFT's static cell, in P1, has a = 8.738, b = 9.342 and c = 9.597 Å, with α = 105.1°, β = 116.9° and γ = 92.1°. The thermal strain comes from the learned potential's phonons in twelve strained cells. To first order it is the elastic compliance times Σ E·γ/V, where E is a mode's energy with its zero-point part, γ its Grüneisen tensor and V the volume. At 300 K that gives 1.36%, 0.89% and 1.59% along a, b and c. The cell then has a = 8.857, b = 9.425 and c = 9.750 Å, with α = 104.8°, β = 116.7° and γ = 92.1°, which is 4.3% larger in volume. The fractional coordinates are left as DFT's.

#### Thermal motion

An atom of mass m has U = Σ E·e·e*/(m·ω²), averaged over the mesh's wave vectors and summed over the branches, where E is a mode's energy with its zero-point part and e the atom's part of its eigenvector. These come from the learned potential's harmonic phonons, on a mesh of 8×6×8. A finite mesh misses a little of the longest waves' motion. At 300 K the distinct sites have the following, in Å², with B = 8π²U for the mean.

| Element and Wyckoff letter | x | y | z | Least U | Middle | Greatest | Mean U | B |
| --- | --- | --- | --- | --- | --- | --- | --- | --- |
| H a | 0.6997 | 0.7324 | 0.0035 | 0.0239 | 0.0266 | 0.0316 | 0.0273 | 2.16 |
| H a | 0.4532 | 0.4847 | 0.5464 | 0.0290 | 0.0438 | 0.0812 | 0.0513 | 4.05 |
| H a | 0.7406 | 0.0178 | 0.0588 | 0.0226 | 0.0272 | 0.0403 | 0.0300 | 2.37 |
| H a | 0.0401 | 0.7336 | 0.0075 | 0.0232 | 0.0251 | 0.0295 | 0.0259 | 2.05 |
| H a | 0.8315 | 0.5887 | 0.6554 | 0.0303 | 0.0477 | 0.0811 | 0.0530 | 4.19 |
| H a | 0.0593 | 0.0135 | 0.0325 | 0.0231 | 0.0274 | 0.0533 | 0.0346 | 2.73 |
| H a | 0.3694 | 0.7356 | 0.0072 | 0.0227 | 0.0255 | 0.0284 | 0.0255 | 2.02 |
| H a | 0.1723 | 0.2859 | 0.4077 | 0.0276 | 0.0474 | 0.1055 | 0.0602 | 4.75 |
| H a | 0.3994 | 0.0197 | 0.0464 | 0.0239 | 0.0275 | 0.0486 | 0.0333 | 2.63 |
| H a | 0.9693 | 0.5939 | 0.2136 | 0.0223 | 0.0282 | 0.0464 | 0.0323 | 2.55 |
| H a | 0.9546 | 0.3129 | 0.9282 | 0.0333 | 0.0688 | 0.0736 | 0.0585 | 4.62 |
| H a | 0.9940 | 0.8744 | 0.2462 | 0.0233 | 0.0260 | 0.0304 | 0.0265 | 2.09 |
| H a | 0.2895 | 0.5914 | 0.1913 | 0.0218 | 0.0270 | 0.0422 | 0.0303 | 2.40 |
| H a | 0.6317 | 0.2717 | 0.3560 | 0.0339 | 0.0502 | 0.1598 | 0.0813 | 6.42 |
| H a | 0.3326 | 0.8779 | 0.2494 | 0.0245 | 0.0255 | 0.0314 | 0.0271 | 2.14 |
| H a | 0.6317 | 0.5872 | 0.2070 | 0.0233 | 0.0277 | 0.0464 | 0.0325 | 2.56 |
| H a | 0.3826 | 0.3210 | 0.9351 | 0.0333 | 0.0711 | 0.0839 | 0.0628 | 4.96 |
| H a | 0.6611 | 0.8714 | 0.2483 | 0.0227 | 0.0266 | 0.0292 | 0.0261 | 2.06 |
| H a | 0.4348 | 0.8369 | 0.7783 | 0.0210 | 0.0245 | 0.0487 | 0.0314 | 2.48 |
| H a | 0.0844 | 0.5416 | 0.5459 | 0.0271 | 0.0496 | 0.0824 | 0.0531 | 4.19 |
| H a | 0.2908 | 0.7974 | 0.4795 | 0.0214 | 0.0255 | 0.0480 | 0.0316 | 2.50 |
| H a | 0.7417 | 0.8140 | 0.7740 | 0.0209 | 0.0235 | 0.0474 | 0.0306 | 2.41 |
| H a | 0.8267 | 0.0006 | 0.6225 | 0.0313 | 0.0468 | 0.0757 | 0.0513 | 4.05 |
| H a | 0.5915 | 0.7550 | 0.4758 | 0.0211 | 0.0232 | 0.0509 | 0.0318 | 2.51 |
| H a | 0.0901 | 0.8039 | 0.7734 | 0.0209 | 0.0231 | 0.0471 | 0.0304 | 2.40 |
| H a | 0.1855 | 0.0021 | 0.6388 | 0.0304 | 0.0464 | 0.0848 | 0.0539 | 4.25 |
| H a | 0.9354 | 0.7798 | 0.4755 | 0.0212 | 0.0230 | 0.0460 | 0.0301 | 2.37 |
| Mg a | 0.5448 | 0.8809 | 0.0135 | 0.0097 | 0.0135 | 0.0185 | 0.0139 | 1.10 |
| Mg a | 0.8775 | 0.8773 | 0.0126 | 0.0096 | 0.0136 | 0.0195 | 0.0142 | 1.12 |
| Mg a | 0.2142 | 0.8831 | 0.0165 | 0.0100 | 0.0148 | 0.0165 | 0.0138 | 1.09 |
| Mg a | 0.8147 | 0.7225 | 0.2318 | 0.0098 | 0.0150 | 0.0180 | 0.0143 | 1.13 |
| Mg a | 0.1524 | 0.7284 | 0.2388 | 0.0097 | 0.0137 | 0.0196 | 0.0143 | 1.13 |
| Mg a | 0.4860 | 0.7237 | 0.2375 | 0.0097 | 0.0135 | 0.0187 | 0.0140 | 1.10 |
| Mg a | 0.1847 | 0.7813 | 0.6198 | 0.0101 | 0.0150 | 0.0261 | 0.0171 | 1.35 |
| Mg a | 0.5020 | 0.7185 | 0.6216 | 0.0105 | 0.0181 | 0.0229 | 0.0172 | 1.36 |
| Mg a | 0.8421 | 0.7918 | 0.6268 | 0.0098 | 0.0149 | 0.0265 | 0.0171 | 1.35 |
| K a | 0.1261 | 0.4932 | 0.8296 | 0.0202 | 0.0249 | 0.0425 | 0.0292 | 2.31 |
| Rb a | 0.4628 | 0.1285 | 0.5390 | 0.0312 | 0.0360 | 0.0502 | 0.0391 | 3.09 |
| Rb a | 0.2863 | 0.2971 | 0.1773 | 0.0235 | 0.0244 | 0.0347 | 0.0275 | 2.17 |
| Rb a | 0.9241 | 0.1243 | 0.4284 | 0.0195 | 0.0243 | 0.0273 | 0.0237 | 1.87 |
| Rb a | 0.7552 | 0.3226 | 0.1069 | 0.0218 | 0.0364 | 0.0661 | 0.0414 | 3.27 |
| Au a | 0.7265 | 0.4332 | 0.4999 | 0.0210 | 0.0279 | 0.0509 | 0.0333 | 2.63 |
| Au a | 0.2514 | 0.4801 | 0.5262 | 0.0176 | 0.0218 | 0.0306 | 0.0233 | 1.84 |
| Au a | 0.2844 | 0.1582 | 0.7957 | 0.0233 | 0.0258 | 0.0306 | 0.0266 | 2.10 |
| Au a | 0.9015 | 0.1525 | 0.7855 | 0.0231 | 0.0263 | 0.0296 | 0.0264 | 2.08 |

| T (K) | Mean U of H | Mean U of Mg | Mean U of K | Mean U of Rb | Mean U of Au |
| --- | --- | --- | --- | --- | --- |
| 0 | 0.0219 | 0.0038 | 0.0047 | 0.0034 | 0.0021 |
| 100 | 0.0259 | 0.0063 | 0.0106 | 0.0114 | 0.0093 |
| 200 | 0.0321 | 0.0105 | 0.0198 | 0.0221 | 0.0183 |
| 300 | 0.0394 | 0.0151 | 0.0292 | 0.0330 | 0.0274 |
| 400 | 0.0473 | 0.0198 | 0.0387 | 0.0438 | 0.0365 |
| 600 | 0.0646 | 0.0294 | 0.0579 | 0.0657 | 0.0547 |
| 900 | 0.0920 | 0.0438 | 0.0867 | 0.0984 | 0.0820 |

#### The strongest X-ray line, worked through

For 0 1 0, d = 8.9713 Å, so 2θ = 9.85° and sin θ/λ = 0.0557 per Å. Each element's sum is over its atoms in the calculated cell of 45, and holds their phases and thermal factors.

| Element | f (electrons) | Sum, real part | Imaginary part |
| --- | --- | --- | --- |
| H | 0.95 | 2.028 | −8.878 |
| Mg | 11.41 | 1.970 | −7.897 |
| K | 18.05 | −0.994 | 0.042 |
| Rb | 35.76 | 0.661 | 3.258 |
| Au | 77.70 | −0.781 | 2.173 |

Adding f times each sum gives |F| = 190.0 electrons. The line's strength is |F|² times the number of equivalent reflections, 2, times the Lorentz and polarisation factor (1 + cos²2θ)/(sin²θ·cos θ) = 268.3. Neutrons have the same form without the factor 1 + cos²2θ.

#### Lines

From 2θ = 3.1° to 70°, 348 distinct reflections reach 1% of the strongest for X-rays or for neutrons. These are the 150 strongest. Reflections that overlap are listed apart.

| h k l | d (Å) | 2θ (°) | Equivalents | X-ray F (electrons) | X-ray strength (strongest = 100) | Neutron F (fm) | Neutron strength (strongest = 100) |
| --- | --- | --- | --- | --- | --- | --- | --- |
| 0 1 0 | 8.9713 | 9.85 | 2 | 190.0 | 100.0 | 30.6 | 72.9 |
| 0 0 1 | 8.2947 | 10.66 | 2 | 153.7 | 55.8 | 13.8 | 12.6 |
| 1 0 −1 | 7.8289 | 11.29 | 2 | 56.4 | 6.7 | 1.4 | 0.1 |
| 1 0 0 | 7.7893 | 11.35 | 2 | 51.4 | 5.5 | 2.5 | 0.4 |
| 0 1 −1 | 7.2990 | 12.12 | 2 | 67.0 | 8.2 | 3.2 | 0.5 |
| 1 1 −1 | 6.2551 | 14.15 | 2 | 62.8 | 5.2 | 2.8 | 0.3 |
| −1 1 1 | 5.5969 | 15.82 | 2 | 55.3 | 3.2 | 6.8 | 1.4 |
| 0 1 1 | 5.3340 | 16.61 | 2 | 216.5 | 45.0 | 14.6 | 5.9 |
| 1 0 1 | 4.6769 | 18.96 | 2 | 81.1 | 4.8 | 11.9 | 3.0 |
| 0 2 −1 | 4.5712 | 19.40 | 2 | 272.5 | 51.8 | 25.4 | 13.1 |
| 0 2 0 | 4.4857 | 19.78 | 2 | 57.9 | 2.2 | 21.6 | 9.1 |
| 2 0 −1 | 4.4255 | 20.05 | 2 | 110.4 | 7.9 | 19.8 | 7.5 |
| 0 1 −2 | 4.2960 | 20.66 | 2 | 186.5 | 21.3 | 4.8 | 0.4 |
| 0 0 2 | 4.1473 | 21.41 | 2 | 51.1 | 1.5 | 14.9 | 3.7 |
| −2 1 1 | 4.0271 | 22.05 | 2 | 91.7 | 4.5 | 19.8 | 6.2 |
| 2 0 −2 | 3.9144 | 22.70 | 2 | 131.3 | 8.7 | 15.2 | 3.5 |
| 2 1 −1 | 3.9130 | 22.71 | 2 | 83.1 | 3.5 | 30.2 | 13.7 |
| 2 0 0 | 3.8946 | 22.81 | 2 | 227.3 | 25.7 | 28.3 | 11.9 |
| −1 1 2 | 3.8065 | 23.35 | 2 | 76.8 | 2.8 | 16.8 | 4.0 |
| 1 −2 1 | 3.8062 | 23.35 | 2 | 45.8 | 1.0 | 17.1 | 4.2 |
| 2 1 −2 | 3.7444 | 23.74 | 2 | 126.2 | 7.3 | 15.9 | 3.5 |
| 1 2 −2 | 3.7223 | 23.89 | 2 | 67.8 | 2.1 | 23.3 | 7.4 |
| 0 2 −2 | 3.6495 | 24.37 | 2 | 149.4 | 9.7 | 21.4 | 6.0 |
| 0 2 1 | 3.5221 | 25.27 | 2 | 25.2 | 0.3 | 39.2 | 18.8 |
| −2 1 2 | 3.4493 | 25.81 | 2 | 318.8 | 39.1 | 53.0 | 33.0 |
| 0 1 2 | 3.3915 | 26.26 | 2 | 128.7 | 6.1 | 17.5 | 3.5 |
| 2 1 0 | 3.3640 | 26.47 | 2 | 326.2 | 38.8 | 53.1 | 31.5 |
| 1 −1 2 | 3.2434 | 27.48 | 2 | 110.0 | 4.1 | 23.8 | 5.9 |
| 2 −2 0 | 3.2342 | 27.56 | 2 | 186.5 | 11.6 | 22.5 | 5.2 |
| 1 1 −3 | 3.2266 | 27.62 | 2 | 142.5 | 6.8 | 26.3 | 7.1 |
| −2 2 1 | 3.2090 | 27.78 | 2 | 78.2 | 2.0 | 20.1 | 4.1 |
| 0 3 −1 | 3.1343 | 28.45 | 2 | 366.0 | 41.9 | 80.4 | 63.0 |
| 2 2 −2 | 3.1276 | 28.52 | 2 | 184.6 | 10.6 | 12.0 | 1.4 |
| 1 0 −3 | 3.1130 | 28.65 | 2 | 148.5 | 6.8 | 27.7 | 7.4 |
| 1 0 2 | 3.1005 | 28.77 | 2 | 130.4 | 5.2 | 34.4 | 11.3 |
| 2 −1 1 | 3.0996 | 28.78 | 2 | 259.9 | 20.6 | 31.4 | 9.4 |
| 2 2 −1 | 3.0948 | 28.82 | 2 | 126.7 | 4.9 | 19.9 | 3.8 |
| 2 1 −3 | 3.0656 | 29.11 | 2 | 304.0 | 27.5 | 34.2 | 10.9 |
| 2 0 −3 | 3.0354 | 29.40 | 2 | 111.7 | 3.6 | 9.3 | 0.8 |
| 0 3 0 | 2.9904 | 29.85 | 2 | 271.8 | 20.8 | 50.2 | 22.4 |
| 1 −3 0 | 2.9711 | 30.05 | 2 | 138.5 | 5.3 | 29.7 | 7.7 |
| 1 2 −3 | 2.9648 | 30.12 | 2 | 111.2 | 3.4 | 16.6 | 2.4 |
| −1 2 2 | 2.9153 | 30.64 | 2 | 121.1 | 3.9 | 22.8 | 4.4 |
| 3 0 −2 | 2.9078 | 30.72 | 2 | 137.8 | 5.0 | 2.9 | 0.1 |
| 1 3 −1 | 2.9039 | 30.77 | 2 | 30.4 | 0.2 | 21.0 | 3.7 |
| 0 1 −3 | 2.9029 | 30.78 | 2 | 364.2 | 35.1 | 72.4 | 44.1 |
| 0 3 −2 | 2.8769 | 31.06 | 2 | 53.2 | 0.7 | 59.9 | 29.6 |
| 2 −2 1 | 2.8495 | 31.37 | 2 | 323.6 | 26.6 | 36.4 | 10.7 |
| −3 1 1 | 2.8357 | 31.52 | 2 | 121.2 | 3.7 | 17.0 | 2.3 |
| −2 2 2 | 2.7985 | 31.95 | 2 | 270.2 | 17.8 | 62.3 | 30.4 |
| 2 2 −3 | 2.7829 | 32.14 | 2 | 254.6 | 15.6 | 24.8 | 4.8 |
| 3 1 −2 | 2.7806 | 32.17 | 2 | 161.2 | 6.2 | 15.4 | 1.8 |
| 0 0 3 | 2.7649 | 32.35 | 2 | 256.3 | 15.6 | 24.5 | 4.6 |
| 0 2 −3 | 2.7589 | 32.43 | 2 | 30.1 | 0.2 | 56.1 | 23.9 |
| −3 1 2 | 2.7519 | 32.51 | 2 | 128.5 | 3.9 | 18.2 | 2.5 |
| −2 1 3 | 2.7165 | 32.95 | 2 | 110.5 | 2.8 | 25.8 | 4.9 |
| 2 2 0 | 2.7151 | 32.96 | 2 | 191.8 | 8.4 | 49.0 | 17.8 |
| 3 1 −1 | 2.6917 | 33.26 | 2 | 111.6 | 2.8 | 35.8 | 9.3 |
| 2 1 1 | 2.6679 | 33.56 | 2 | 182.5 | 7.3 | 44.2 | 14.0 |
| 0 2 2 | 2.6670 | 33.58 | 2 | 326.2 | 23.3 | 118.3 | 100.0 |
| 3 −1 0 | 2.6194 | 34.20 | 2 | 204.4 | 8.8 | 90.1 | 56.0 |
| 3 0 −3 | 2.6096 | 34.34 | 2 | 131.5 | 3.6 | 74.8 | 38.4 |
| 3 0 0 | 2.5964 | 34.52 | 2 | 129.9 | 3.5 | 71.7 | 34.9 |
| 3 1 −3 | 2.5844 | 34.68 | 2 | 204.9 | 8.6 | 93.1 | 58.2 |
| 0 3 1 | 2.5741 | 34.83 | 2 | 144.6 | 4.2 | 24.4 | 4.0 |
| −3 2 1 | 2.5416 | 35.29 | 2 | 131.9 | 3.4 | 14.8 | 1.4 |
| −2 3 1 | 2.5205 | 35.59 | 2 | 168.6 | 5.5 | 40.9 | 10.8 |
| 3 2 −2 | 2.4599 | 36.50 | 2 | 127.9 | 3.0 | 31.8 | 6.2 |
| 2 −3 1 | 2.4465 | 36.71 | 2 | 141.7 | 3.6 | 18.1 | 2.0 |
| 0 1 3 | 2.4412 | 36.79 | 2 | 100.4 | 1.8 | 59.8 | 21.6 |
| 3 −2 0 | 2.4398 | 36.81 | 2 | 99.9 | 1.8 | 42.1 | 10.7 |
| 2 3 −1 | 2.4372 | 36.85 | 2 | 197.2 | 6.9 | 50.1 | 15.1 |
| 2 −1 2 | 2.4332 | 36.91 | 2 | 147.9 | 3.9 | 17.6 | 1.9 |
| 0 3 −3 | 2.4330 | 36.92 | 2 | 118.0 | 2.5 | 71.2 | 30.4 |
| −3 2 2 | 2.4205 | 37.11 | 2 | 163.8 | 4.7 | 67.6 | 27.1 |
| 3 1 0 | 2.3851 | 37.68 | 2 | 37.0 | 0.2 | 28.6 | 4.7 |
| 3 2 −3 | 2.3739 | 37.87 | 2 | 74.7 | 0.9 | 38.4 | 8.4 |
| 3 2 −1 | 2.3432 | 38.38 | 2 | 189.4 | 5.9 | 65.5 | 24.0 |
| −2 2 3 | 2.3104 | 38.95 | 2 | 163.1 | 4.2 | 36.8 | 7.4 |
| 0 4 −2 | 2.2856 | 39.39 | 2 | 139.1 | 3.0 | 49.9 | 13.3 |
| 2 2 1 | 2.2590 | 39.88 | 2 | 148.9 | 3.3 | 24.6 | 3.2 |
| 3 −1 1 | 2.2577 | 39.90 | 2 | 20.8 | 0.1 | 65.2 | 22.1 |
| 0 4 0 | 2.2428 | 40.17 | 2 | 140.2 | 2.9 | 57.7 | 17.1 |
| 3 1 −4 | 2.2407 | 40.21 | 2 | 37.7 | 0.2 | 59.0 | 17.9 |
| 4 0 −2 | 2.2127 | 40.75 | 2 | 213.7 | 6.5 | 35.6 | 6.4 |
| 3 0 −4 | 2.2114 | 40.77 | 2 | 60.5 | 0.5 | 74.2 | 27.6 |
| 3 0 1 | 2.1981 | 41.03 | 2 | 92.8 | 1.2 | 72.6 | 26.1 |
| −3 3 1 | 2.1817 | 41.35 | 2 | 79.1 | 0.9 | 53.4 | 14.0 |
| 0 1 −4 | 2.1707 | 41.57 | 2 | 45.4 | 0.3 | 45.2 | 9.9 |
| −4 1 2 | 2.1667 | 41.65 | 2 | 190.7 | 5.0 | 18.0 | 1.6 |
| 3 −3 0 | 2.1561 | 41.86 | 2 | 182.3 | 4.5 | 46.6 | 10.4 |
| −3 2 3 | 2.1535 | 41.92 | 2 | 157.1 | 3.3 | 45.2 | 9.8 |
| 0 2 −4 | 2.1480 | 42.03 | 2 | 140.4 | 2.6 | 38.5 | 7.0 |
| 0 3 2 | 2.1364 | 42.27 | 2 | 138.5 | 2.5 | 56.7 | 15.1 |
| 3 3 −2 | 2.1034 | 42.96 | 2 | 83.3 | 0.9 | 39.7 | 7.2 |
| 3 2 0 | 2.0939 | 43.17 | 2 | 143.9 | 2.6 | 37.7 | 6.5 |
| 3 3 −3 | 2.0850 | 43.36 | 2 | 190.2 | 4.5 | 41.5 | 7.7 |
| 0 4 −3 | 2.0791 | 43.49 | 2 | 234.9 | 6.8 | 82.5 | 30.5 |
| 0 0 4 | 2.0737 | 43.61 | 2 | 201.5 | 5.0 | 18.8 | 1.6 |
| −3 3 2 | 2.0665 | 43.77 | 2 | 146.6 | 2.6 | 37.9 | 6.4 |
| −3 1 4 | 2.0644 | 43.82 | 2 | 61.7 | 0.5 | 48.9 | 10.6 |
| 2 4 −2 | 2.0472 | 44.21 | 2 | 131.3 | 2.1 | 37.0 | 6.0 |
| −2 4 1 | 2.0304 | 44.59 | 2 | 179.7 | 3.8 | 35.0 | 5.2 |
| 3 1 1 | 2.0302 | 44.59 | 2 | 97.6 | 1.1 | 39.2 | 6.6 |
| 0 4 1 | 2.0158 | 44.93 | 2 | 204.4 | 4.8 | 39.3 | 6.5 |
| 0 3 −4 | 2.0157 | 44.93 | 2 | 249.0 | 7.1 | 13.5 | 0.8 |
| 2 4 −3 | 2.0036 | 45.22 | 2 | 164.6 | 3.1 | 34.6 | 5.0 |
| 1 −4 3 | 1.9178 | 47.36 | 2 | 143.8 | 2.1 | 40.1 | 6.2 |
| 2 −4 2 | 1.9031 | 47.75 | 2 | 200.4 | 4.0 | 31.7 | 3.8 |
| 2 0 −5 | 1.8822 | 48.32 | 2 | 165.3 | 2.7 | 38.2 | 5.4 |
| 2 0 3 | 1.8734 | 48.56 | 2 | 200.5 | 3.9 | 41.1 | 6.2 |
| 0 5 −2 | 1.8671 | 48.73 | 2 | 198.2 | 3.8 | 76.6 | 21.6 |
| 2 4 −4 | 1.8611 | 48.90 | 2 | 186.8 | 3.3 | 23.6 | 2.0 |
| 4 2 −1 | 1.8480 | 49.27 | 2 | 138.4 | 1.8 | 35.6 | 4.6 |
| −4 3 1 | 1.8388 | 49.53 | 2 | 178.1 | 2.9 | 30.7 | 3.4 |
| 0 5 0 | 1.7943 | 50.85 | 2 | 129.3 | 1.4 | 58.0 | 11.5 |
| 3 4 −2 | 1.7913 | 50.94 | 2 | 154.1 | 2.1 | 38.3 | 5.0 |
| 0 3 3 | 1.7780 | 51.35 | 2 | 190.2 | 3.1 | 36.0 | 4.4 |
| 0 4 2 | 1.7611 | 51.88 | 2 | 63.8 | 0.3 | 84.9 | 23.9 |
| −2 1 5 | 1.7524 | 52.15 | 2 | 182.6 | 2.7 | 38.5 | 4.9 |
| 2 −5 1 | 1.7422 | 52.48 | 2 | 164.5 | 2.2 | 34.3 | 3.8 |
| −3 1 5 | 1.7420 | 52.49 | 2 | 239.9 | 4.6 | 73.9 | 17.8 |
| 0 2 −5 | 1.7377 | 52.63 | 2 | 204.9 | 3.4 | 41.2 | 5.5 |
| 4 0 1 | 1.7225 | 53.13 | 2 | 133.0 | 1.4 | 32.3 | 3.3 |
| 3 1 2 | 1.7188 | 53.25 | 2 | 240.4 | 4.5 | 61.8 | 12.1 |
| −2 5 1 | 1.6842 | 54.44 | 2 | 126.4 | 1.2 | 33.7 | 3.5 |
| 3 −4 2 | 1.6487 | 55.71 | 2 | 102.8 | 0.7 | 35.9 | 3.8 |
| 2 5 −1 | 1.6422 | 55.95 | 2 | 55.9 | 0.2 | 33.7 | 3.3 |
| −4 4 1 | 1.6420 | 55.95 | 2 | 165.7 | 1.9 | 40.9 | 4.9 |
| 0 5 −4 | 1.6235 | 56.65 | 2 | 76.5 | 0.4 | 35.1 | 3.5 |
| 2 −2 4 | 1.6217 | 56.72 | 2 | 180.2 | 2.2 | 41.9 | 5.0 |
| 3 −2 3 | 1.6180 | 56.86 | 2 | 213.3 | 3.1 | 71.9 | 14.8 |
| 3 4 −5 | 1.6090 | 57.21 | 2 | 152.4 | 1.5 | 43.1 | 5.3 |
| 3 2 −6 | 1.6045 | 57.38 | 2 | 220.1 | 3.2 | 70.6 | 14.1 |
| 5 −1 0 | 1.5822 | 58.27 | 2 | 131.9 | 1.1 | 38.8 | 4.1 |
| 5 1 −5 | 1.5725 | 58.66 | 2 | 131.6 | 1.1 | 35.4 | 3.4 |
| −4 3 4 | 1.5597 | 59.19 | 2 | 146.3 | 1.3 | 39.9 | 4.3 |
| 0 1 5 | 1.5491 | 59.64 | 2 | 217.8 | 2.9 | 48.4 | 6.2 |
| 0 4 3 | 1.5288 | 60.51 | 2 | 26.0 | 0.0 | 40.0 | 4.2 |
| −3 5 2 | 1.5150 | 61.12 | 2 | 165.6 | 1.6 | 42.2 | 4.6 |
| 3 5 −1 | 1.4688 | 63.26 | 2 | 175.8 | 1.6 | 44.4 | 4.8 |
| 0 2 −6 | 1.4514 | 64.11 | 2 | 151.8 | 1.2 | 42.4 | 4.3 |
| 0 3 −6 | 1.4320 | 65.08 | 2 | 70.4 | 0.2 | 40.1 | 3.8 |
| 3 −6 1 | 1.3934 | 67.12 | 2 | 117.2 | 0.6 | 56.7 | 7.2 |
| 6 2 −3 | 1.3865 | 67.50 | 2 | 116.7 | 0.6 | 40.9 | 3.7 |
| −6 2 4 | 1.3759 | 68.09 | 2 | 132.0 | 0.8 | 50.5 | 5.6 |
| 3 6 −4 | 1.3541 | 69.34 | 2 | 139.0 | 0.8 | 63.7 | 8.7 |
| 6 2 −2 | 1.3458 | 69.83 | 2 | 105.8 | 0.5 | 58.6 | 7.3 |
| 3 −6 2 | 1.3440 | 69.94 | 2 | 103.4 | 0.5 | 48.9 | 5.1 |
| 6 1 −1 | 1.3436 | 69.96 | 2 | 70.0 | 0.2 | 43.1 | 3.9 |

### Limits

As a test, six supercells were drawn from the harmonic phonons' own distribution of displacements, with zero-point motion. This is the rms force that the harmonic constants miss in them, as a share of the whole, at the first of 100, 300 and 600 K where it passes 40%. The test's supercell is smaller than the phonons', and has harmonic constants of its own. A large share need not shift an element's mean frequency much.

| T (K) | All atoms of ordering F1-1 | H | Mg | K | Rb | Au |
| --- | --- | --- | --- | --- | --- | --- |
| 100 | 37% | 35% | 44% | 34% | 46% | 36% |
| 300 | 41% | 40% | 45% | 41% | 44% | 41% |

| T (K) | All atoms of ordering F1-2 | H | Mg | K | Rb | Au |
| --- | --- | --- | --- | --- | --- | --- |
| 100 | 36% | 34% | 42% | 36% | 33% | 37% |
| 300 | 42% | 40% | 45% | 37% | 44% | 43% |

| T (K) | All atoms of ordering F1-3 | H | Mg | K | Rb | Au |
| --- | --- | --- | --- | --- | --- | --- |
| 100 | 39% | 36% | 45% | 36% | 39% | 42% |
| 300 | 43% | 42% | 45% | 40% | 50% | 44% |

Texture, absorption, anomalous scattering and diffuse scattering are left out. Each ordering is periodic, so lines that come only from its order would be weaker, broader or absent in a disordered sample. In ordering F1-1 41% of the rms force at 300 K isn't harmonic, so its values at that temperature and above are rough. For Rb in ordering F1-1 46% of the rms force isn't harmonic at 100 K, so that element's motion is rough from there. In ordering F1-2 42% of the rms force at 300 K isn't harmonic, so its values at that temperature and above are rough. For Mg in ordering F1-2 42% of the rms force isn't harmonic at 100 K, so that element's motion is rough from there. In ordering F1-3 43% of the rms force at 300 K isn't harmonic, so its values at that temperature and above are rough. For Mg in ordering F1-3 45% of the rms force isn't harmonic at 100 K, so that element's motion is rough from there. No separate long-range electric term is added to the phonons, so the splitting of longitudinal from transverse optical modes is missing at Γ and rough near it. Ordinary hydrogen gives neutrons a large incoherent background, and the deuteride's strengths would differ.

## Local structure and the atoms' vibrations of polymorph F1

The phonons here are calculated in the learned interatomic potential that was used for the structure search.

Total scattering and X-ray absorption fine structure see distances between atoms, blurred by vibration. Neighbours tend to move together, so the blur is less than their separate motions would give. For two atoms joined by the unit vector d, the mean square relative displacement is σ² = d·U₁·d + d·U₂·d − 2⟨(d·u₁)(d·u₂)⟩, where U is an atom's own mean square displacement and the last term is summed over all the phonons with their phases.

Polymorph F1 is an ensemble of orderings. This covers ordering F1-1 (P1, 45 atoms), ordering F1-2 (P1, 45 atoms) and ordering F1-3 (P1, 45 atoms), which stand for 59%, 33% and 7% of its weight at 300 K, each for itself and for any uncalculated orderings that are assigned to it.

### Ordering F1-1

The phonons are the learned potential's, from a supercell of 2745 atoms and a mesh of 8×6×8 wave vectors. Distances are those of its static structure, with no thermal expansion.

#### Near contacts

Each row is a set of contacts that symmetry makes equal, in the first shell of its two elements. Two elements are listed if their shortest distance is within 1.25 times the larger of their nearest-neighbour distances. A shell ends at the widest gap in their distances that begins within 1.35 times the shortest. σ² is in Å². The last column is the share of the two atoms' separate motion at 300 K that their moving together removes.

| Pair | Length (Å) | In the primitive cell | σ² at 20 K | σ² at 100 K | σ² at 200 K | σ² at 300 K | σ² at 450 K | σ² at 600 K | Correlation |
| --- | --- | --- | --- | --- | --- | --- | --- | --- | --- |
| Mg–H | 1.865 | 1 | 0.0151 | 0.0151 | 0.0153 | 0.0156 | 0.0165 | 0.0180 | 58% |
| Mg–H | 1.872 | 1 | 0.0146 | 0.0147 | 0.0149 | 0.0154 | 0.0164 | 0.0180 | 60% |
| Mg–H | 1.876 | 1 | 0.0154 | 0.0154 | 0.0156 | 0.0159 | 0.0169 | 0.0185 | 57% |
| Mg–H | 1.876 | 1 | 0.0154 | 0.0155 | 0.0156 | 0.0159 | 0.0170 | 0.0186 | 58% |
| Mg–H | 1.881 | 1 | 0.0156 | 0.0157 | 0.0158 | 0.0162 | 0.0172 | 0.0189 | 58% |
| Mg–H | 1.886 | 1 | 0.0153 | 0.0154 | 0.0156 | 0.0160 | 0.0170 | 0.0187 | 57% |
| Mg–H | 1.894 | 1 | 0.0155 | 0.0155 | 0.0158 | 0.0162 | 0.0174 | 0.0192 | 58% |
| Mg–H | 1.897 | 1 | 0.0157 | 0.0158 | 0.0160 | 0.0165 | 0.0178 | 0.0197 | 57% |
| Mg–H | 1.897 | 1 | 0.0157 | 0.0158 | 0.0161 | 0.0165 | 0.0178 | 0.0197 | 58% |
| Mg–H | 1.899 | 1 | 0.0157 | 0.0158 | 0.0160 | 0.0164 | 0.0177 | 0.0195 | 55% |
| Mg–H | 1.905 | 1 | 0.0161 | 0.0162 | 0.0164 | 0.0169 | 0.0183 | 0.0202 | 56% |
| Mg–H | 1.908 | 1 | 0.0159 | 0.0160 | 0.0163 | 0.0168 | 0.0181 | 0.0201 | 56% |
| Mg–H | 1.933 | 1 | 0.0161 | 0.0163 | 0.0168 | 0.0176 | 0.0195 | 0.0219 | 48% |
| Mg–H | 1.935 | 1 | 0.0151 | 0.0154 | 0.0161 | 0.0172 | 0.0193 | 0.0219 | 52% |
| Mg–H | 1.939 | 1 | 0.0164 | 0.0166 | 0.0172 | 0.0182 | 0.0202 | 0.0229 | 52% |
| Mg–H | 1.940 | 1 | 0.0161 | 0.0163 | 0.0169 | 0.0177 | 0.0196 | 0.0221 | 47% |
| Mg–H | 1.948 | 1 | 0.0166 | 0.0167 | 0.0173 | 0.0181 | 0.0200 | 0.0226 | 47% |
| Mg–H | 1.950 | 1 | 0.0164 | 0.0165 | 0.0172 | 0.0181 | 0.0201 | 0.0227 | 46% |
| Mg–H | 1.953 | 1 | 0.0164 | 0.0166 | 0.0173 | 0.0184 | 0.0207 | 0.0235 | 52% |
| Mg–H | 1.954 | 1 | 0.0168 | 0.0170 | 0.0177 | 0.0188 | 0.0211 | 0.0241 | 48% |
| Mg–H | 1.956 | 1 | 0.0153 | 0.0156 | 0.0164 | 0.0176 | 0.0198 | 0.0225 | 49% |
| Mg–H | 1.960 | 1 | 0.0171 | 0.0173 | 0.0182 | 0.0193 | 0.0218 | 0.0250 | 53% |
| Mg–H | 1.960 | 1 | 0.0154 | 0.0157 | 0.0166 | 0.0179 | 0.0203 | 0.0232 | 50% |
| Mg–H | 1.965 | 1 | 0.0174 | 0.0177 | 0.0185 | 0.0197 | 0.0223 | 0.0255 | 44% |
| Mg–H | 1.967 | 1 | 0.0170 | 0.0172 | 0.0178 | 0.0188 | 0.0209 | 0.0237 | 49% |
| Mg–H | 1.968 | 1 | 0.0179 | 0.0181 | 0.0186 | 0.0196 | 0.0220 | 0.0251 | 52% |
| Mg–H | 1.968 | 1 | 0.0170 | 0.0173 | 0.0182 | 0.0194 | 0.0219 | 0.0251 | 48% |
| Mg–H | 1.969 | 1 | 0.0180 | 0.0181 | 0.0186 | 0.0195 | 0.0217 | 0.0246 | 52% |
| Mg–H | 1.969 | 1 | 0.0169 | 0.0171 | 0.0178 | 0.0188 | 0.0209 | 0.0238 | 45% |
| Mg–H | 1.969 | 1 | 0.0171 | 0.0173 | 0.0180 | 0.0191 | 0.0214 | 0.0244 | 45% |
| Mg–H | 1.971 | 1 | 0.0180 | 0.0181 | 0.0186 | 0.0194 | 0.0216 | 0.0245 | 49% |
| Mg–H | 1.972 | 1 | 0.0180 | 0.0181 | 0.0186 | 0.0195 | 0.0216 | 0.0245 | 50% |
| Mg–H | 1.977 | 1 | 0.0175 | 0.0177 | 0.0183 | 0.0192 | 0.0215 | 0.0244 | 49% |
| Mg–H | 1.980 | 1 | 0.0184 | 0.0186 | 0.0191 | 0.0201 | 0.0224 | 0.0256 | 51% |
| Mg–H | 1.980 | 1 | 0.0180 | 0.0184 | 0.0193 | 0.0210 | 0.0244 | 0.0285 | 68% |
| Mg–H | 1.985 | 1 | 0.0161 | 0.0165 | 0.0176 | 0.0192 | 0.0220 | 0.0254 | 48% |
| Mg–H | 1.985 | 1 | 0.0160 | 0.0164 | 0.0176 | 0.0191 | 0.0220 | 0.0254 | 49% |
| Mg–H | 1.988 | 1 | 0.0183 | 0.0185 | 0.0191 | 0.0201 | 0.0226 | 0.0258 | 47% |
| Mg–H | 1.988 | 1 | 0.0179 | 0.0182 | 0.0195 | 0.0215 | 0.0256 | 0.0303 | 67% |
| Mg–H | 1.996 | 1 | 0.0185 | 0.0187 | 0.0193 | 0.0205 | 0.0230 | 0.0264 | 47% |
| Mg–H | 1.996 | 1 | 0.0187 | 0.0188 | 0.0195 | 0.0207 | 0.0233 | 0.0268 | 46% |
| Mg–H | 1.997 | 1 | 0.0190 | 0.0191 | 0.0197 | 0.0208 | 0.0234 | 0.0268 | 48% |
| Mg–H | 2.001 | 1 | 0.0182 | 0.0184 | 0.0191 | 0.0203 | 0.0229 | 0.0263 | 48% |
| Mg–H | 2.010 | 1 | 0.0192 | 0.0194 | 0.0202 | 0.0215 | 0.0244 | 0.0282 | 49% |
| Mg–H | 2.011 | 1 | 0.0194 | 0.0196 | 0.0204 | 0.0218 | 0.0248 | 0.0287 | 49% |
| Mg–H | 2.012 | 1 | 0.0192 | 0.0194 | 0.0202 | 0.0214 | 0.0243 | 0.0281 | 46% |
| Mg–H | 2.015 | 1 | 0.0198 | 0.0200 | 0.0207 | 0.0220 | 0.0250 | 0.0290 | 47% |
| Mg–H | 2.015 | 1 | 0.0181 | 0.0188 | 0.0204 | 0.0228 | 0.0273 | 0.0325 | 62% |
| Mg–H | 2.018 | 1 | 0.0190 | 0.0193 | 0.0203 | 0.0217 | 0.0249 | 0.0289 | 46% |
| Mg–H | 2.023 | 1 | 0.0195 | 0.0201 | 0.0217 | 0.0238 | 0.0281 | 0.0331 | 46% |
| Mg–H | 2.049 | 1 | 0.0205 | 0.0208 | 0.0219 | 0.0236 | 0.0273 | 0.0320 | 41% |
| Mg–H | 2.090 | 1 | 0.0262 | 0.0269 | 0.0286 | 0.0317 | 0.0384 | 0.0464 | 53% |
| Mg–H | 2.101 | 1 | 0.0276 | 0.0280 | 0.0295 | 0.0328 | 0.0400 | 0.0486 | 59% |
| K–H | 2.657 | 1 | 0.0246 | 0.0263 | 0.0301 | 0.0353 | 0.0449 | 0.0555 | 45% |
| K–H | 2.664 | 1 | 0.0201 | 0.0220 | 0.0261 | 0.0308 | 0.0388 | 0.0475 | 37% |
| K–H | 2.667 | 1 | 0.0243 | 0.0262 | 0.0307 | 0.0363 | 0.0462 | 0.0571 | 49% |
| K–H | 2.678 | 1 | 0.0205 | 0.0226 | 0.0269 | 0.0319 | 0.0402 | 0.0494 | 36% |
| K–H | 2.740 | 1 | 0.0275 | 0.0301 | 0.0361 | 0.0438 | 0.0571 | 0.0716 | 44% |
| K–H | 2.756 | 1 | 0.0281 | 0.0309 | 0.0368 | 0.0445 | 0.0580 | 0.0727 | 45% |
| K–H | 2.915 | 1 | 0.0331 | 0.0370 | 0.0454 | 0.0562 | 0.0748 | 0.0949 | 15% |
| K–H | 3.323 | 1 | 0.0320 | 0.0390 | 0.0514 | 0.0657 | 0.0894 | 0.1145 | 9% |
| Rb–H | 2.689 | 1 | 0.0181 | 0.0197 | 0.0227 | 0.0261 | 0.0320 | 0.0385 | 45% |
| Rb–H | 2.721 | 1 | 0.0175 | 0.0197 | 0.0239 | 0.0286 | 0.0361 | 0.0442 | 45% |
| Rb–H | 2.759 | 1 | 0.0180 | 0.0202 | 0.0243 | 0.0288 | 0.0362 | 0.0443 | 40% |
| Rb–H | 2.764 | 1 | 0.0186 | 0.0211 | 0.0256 | 0.0306 | 0.0389 | 0.0478 | 41% |
| Rb–H | 2.799 | 1 | 0.0206 | 0.0248 | 0.0316 | 0.0389 | 0.0508 | 0.0636 | 44% |
| Rb–H | 2.829 | 1 | 0.0304 | 0.0317 | 0.0359 | 0.0424 | 0.0546 | 0.0681 | 45% |
| Rb–H | 2.834 | 1 | 0.0316 | 0.0340 | 0.0403 | 0.0490 | 0.0646 | 0.0815 | 50% |
| Rb–H | 2.844 | 1 | 0.0336 | 0.0361 | 0.0434 | 0.0535 | 0.0712 | 0.0903 | 51% |
| Rb–H | 2.847 | 1 | 0.0200 | 0.0237 | 0.0301 | 0.0371 | 0.0484 | 0.0605 | 34% |
| Rb–H | 2.855 | 1 | 0.0280 | 0.0302 | 0.0353 | 0.0423 | 0.0547 | 0.0683 | 50% |
| Rb–H | 2.856 | 1 | 0.0267 | 0.0312 | 0.0393 | 0.0490 | 0.0655 | 0.0830 | 57% |
| Rb–H | 2.867 | 1 | 0.0275 | 0.0299 | 0.0351 | 0.0418 | 0.0540 | 0.0674 | 49% |
| Rb–H | 2.878 | 1 | 0.0271 | 0.0314 | 0.0394 | 0.0492 | 0.0657 | 0.0833 | 50% |
| Rb–H | 2.919 | 1 | 0.0212 | 0.0258 | 0.0332 | 0.0412 | 0.0541 | 0.0679 | 29% |
| Rb–H | 2.919 | 1 | 0.0195 | 0.0241 | 0.0318 | 0.0400 | 0.0529 | 0.0666 | 26% |
| Rb–H | 2.935 | 1 | 0.0298 | 0.0340 | 0.0418 | 0.0514 | 0.0681 | 0.0861 | 51% |
| Rb–H | 2.941 | 1 | 0.0305 | 0.0345 | 0.0423 | 0.0521 | 0.0691 | 0.0875 | 47% |
| Rb–H | 2.955 | 1 | 0.0203 | 0.0249 | 0.0325 | 0.0408 | 0.0539 | 0.0678 | 22% |
| Rb–H | 2.960 | 1 | 0.0293 | 0.0321 | 0.0380 | 0.0457 | 0.0594 | 0.0745 | 23% |
| Rb–H | 2.964 | 1 | 0.0329 | 0.0361 | 0.0428 | 0.0520 | 0.0684 | 0.0864 | 39% |
| Rb–H | 2.970 | 1 | 0.0379 | 0.0410 | 0.0492 | 0.0610 | 0.0818 | 0.1042 | 41% |
| Rb–H | 3.060 | 1 | 0.0364 | 0.0396 | 0.0480 | 0.0594 | 0.0795 | 0.1012 | 33% |
| Rb–H | 3.124 | 1 | 0.0413 | 0.0532 | 0.0747 | 0.0996 | 0.1399 | 0.1817 | 41% |
| Rb–H | 3.183 | 1 | 0.0426 | 0.0594 | 0.0872 | 0.1185 | 0.1683 | 0.2197 | 29% |
| Rb–H | 3.237 | 1 | 0.0301 | 0.0361 | 0.0465 | 0.0586 | 0.0789 | 0.1006 | 11% |
| Rb–H | 3.277 | 1 | 0.0320 | 0.0420 | 0.0582 | 0.0762 | 0.1054 | 0.1358 | 20% |
| Rb–H | 3.284 | 1 | 0.0309 | 0.0443 | 0.0643 | 0.0858 | 0.1199 | 0.1552 | 8% |
| Rb–H | 3.321 | 1 | 0.0432 | 0.0536 | 0.0744 | 0.0992 | 0.1394 | 0.1811 | 18% |
| Rb–H | 3.335 | 1 | 0.0384 | 0.0460 | 0.0614 | 0.0802 | 0.1110 | 0.1434 | 21% |
| Rb–H | 3.337 | 1 | 0.0454 | 0.0641 | 0.0937 | 0.1273 | 0.1810 | 0.2364 | 2% |
| H–Au | 1.623 | 1 | 0.0085 | 0.0085 | 0.0085 | 0.0085 | 0.0086 | 0.0087 | 86% |
| H–Au | 1.623 | 1 | 0.0085 | 0.0085 | 0.0085 | 0.0086 | 0.0086 | 0.0088 | 87% |
| H–Au | 1.623 | 1 | 0.0085 | 0.0085 | 0.0085 | 0.0085 | 0.0085 | 0.0087 | 86% |
| H–Au | 1.640 | 1 | 0.0087 | 0.0087 | 0.0087 | 0.0087 | 0.0088 | 0.0090 | 85% |
| H–Au | 1.643 | 1 | 0.0087 | 0.0088 | 0.0088 | 0.0088 | 0.0089 | 0.0091 | 85% |
| H–Au | 1.644 | 1 | 0.0087 | 0.0087 | 0.0088 | 0.0088 | 0.0089 | 0.0091 | 86% |
| H–Au | 1.660 | 1 | 0.0093 | 0.0094 | 0.0094 | 0.0096 | 0.0098 | 0.0101 | 81% |
| H–Au | 1.676 | 1 | 0.0100 | 0.0100 | 0.0101 | 0.0103 | 0.0106 | 0.0110 | 80% |
| H–Au | 1.779 | 1 | 0.0125 | 0.0126 | 0.0128 | 0.0131 | 0.0138 | 0.0149 | 74% |

Where a shell is narrow, a measurement sees its thermal σ² and the static variance of its lengths added together. By kind, and split at any gap of over 0.2 Å, these are:

| Pair | Contacts in the primitive cell | Mean length (Å) | Static variance (Å²) | Thermal σ² at 20 K (Å²) | At 300 K | Range of lengths (Å) | Range of σ² at 300 K |
| --- | --- | --- | --- | --- | --- | --- | --- |
| Mg–H | 53 | 1.963 | 0.0027 | 0.0175 | 0.0195 | 1.865 to 2.101 | 0.0154 to 0.0328 |
| K–H from 2.66 Å | 7 | 2.725 | 0.0073 | 0.0254 | 0.0398 | 2.657 to 2.915 | 0.0308 to 0.0562 |
| K–H from 3.32 Å | 1 | 3.323 | 0.0000 | 0.0320 | 0.0657 | 3.323 to 3.323 | 0.0657 to 0.0657 |
| Rb–H | 30 | 2.975 | 0.0370 | 0.0293 | 0.0569 | 2.689 to 3.337 | 0.0261 to 0.1273 |
| H–Au | 9 | 1.657 | 0.0022 | 0.0093 | 0.0094 | 1.623 to 1.779 | 0.0085 to 0.0131 |

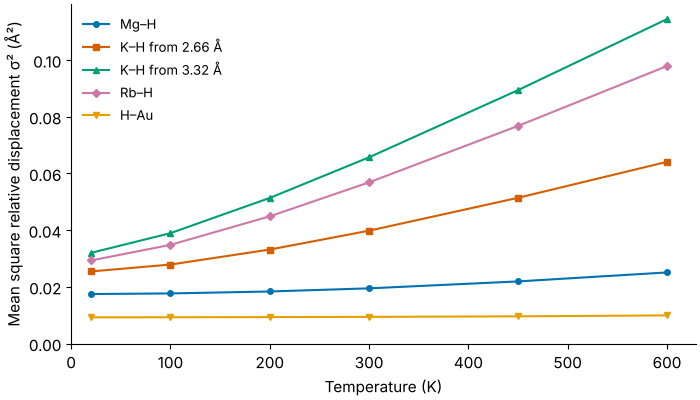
The mean σ² of each kind of near contact in ordering F1-1. A stiff bond has a small value that rises slowly.

#### Pair distribution

Every pair within 13.5 Å adds a Gaussian of variance σ² at its distance. With ρᵢⱼ(r) the pairs of two elements per Å and per atom, each counted from both of its atoms, ρ the atoms per Å³ and w an element's weight, G(r) = Σ wᵢ·wⱼ·ρᵢⱼ(r)/(⟨w⟩²·r) − 4πr·ρ. Here ρ = 1/14.770. For X-rays w is taken as the atomic number. At 300 K, in 1/Å²:

| r (Å) | X-rays |
| --- | --- |
| 1.20 | −1.02 |
| 1.30 | −1.11 |
| 1.40 | −1.17 |
| 1.50 | −1.13 |
| 1.60 | −0.98 |
| 1.70 | −1.07 |
| 1.80 | −1.28 |
| 1.90 | −1.39 |
| 2.00 | −1.50 |
| 2.10 | −1.66 |
| 2.20 | −1.82 |
| 2.30 | −1.93 |
| 2.40 | −2.00 |
| 2.50 | −2.01 |
| 2.60 | −1.89 |
| 2.70 | −1.71 |
| 2.80 | −1.56 |
| 2.90 | −1.37 |
| 3.00 | −1.23 |
| 3.10 | −0.84 |
| 3.20 | 0.19 |
| 3.30 | 2.10 |
| 3.40 | 4.21 |
| 3.50 | 5.15 |
| 3.60 | 4.35 |
| 3.70 | 2.80 |
| 3.80 | 1.63 |
| 3.90 | 1.04 |
| 4.00 | 0.70 |
| 4.10 | 0.49 |
| 4.20 | 0.46 |
| 4.30 | 0.54 |
| 4.40 | 0.50 |
| 4.50 | 0.16 |
| 4.60 | −0.50 |
| 4.70 | −1.34 |
| 4.80 | −2.11 |
| 4.90 | −2.58 |
| 5.00 | −2.66 |
| 5.10 | −2.41 |
| 5.20 | −1.97 |
| 5.30 | −1.45 |
| 5.40 | −1.01 |
| 5.50 | −0.82 |
| 5.60 | −0.85 |
| 5.70 | −0.87 |
| 5.80 | −0.73 |
| 5.90 | −0.41 |
| 6.00 | 0.06 |
| 6.10 | 0.57 |
| 6.20 | 1.04 |
| 6.30 | 1.45 |
| 6.40 | 1.75 |
| 6.50 | 1.86 |
| 6.60 | 1.79 |
| 6.70 | 1.58 |
| 6.80 | 1.33 |
| 6.90 | 1.04 |
| 7.00 | 0.68 |
| 7.10 | 0.26 |
| 7.20 | −0.14 |
| 7.30 | −0.49 |
| 7.40 | −0.84 |
| 7.50 | −1.21 |
| 7.60 | −1.51 |
| 7.70 | −1.73 |
| 7.80 | −1.91 |
| 7.90 | −2.06 |
| 8.00 | −2.12 |

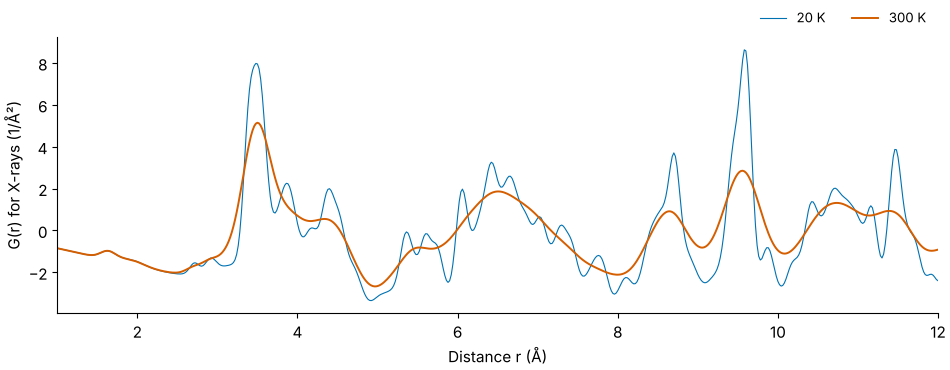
The reduced pair distribution function of ordering F1-1 at 20 and 300 K, weighted for X-rays. The peaks' widths come from harmonic vibration alone, with no instrument's blur.

#### Kinetic energies and isotopes

An atom's kinetic energy K is half of its share of every mode's energy, and its mean force constant is its mass times its mean square angular frequency. K exceeds the classical 3kT/2 by an amount that, when hot, goes as the force constant over the mass, so among one element's sites the stiffest draws the heavy isotopes most. Modes too soft to count elsewhere are given their classical energy here. For a nominal isotope one unit heavier than the element's mean mass m, whether or not it has one, ln β = (K/kT − 3/2)/(m + 1), to first order in the mass. For the first site below at 300 K that is (95.923/25.852 − 1.5)/(1.01 + 1) = 1100.83×10⁻³. Between two phases at equilibrium the difference of their 1000 ln β is the vibrational part of the fractionation, per thousand. In the heaviest elements the nucleus's size matters more.

| Element | Atoms | Nearest neighbour (Å) | K at 20 K (meV) | K at 300 K | K at 600 K | Force constant (N/m) | 1000 ln β at 300 K | At 600 K |
| --- | --- | --- | --- | --- | --- | --- | --- | --- |
| H | 1 | 1.968 | 93.828 | 95.923 | 113.033 | 63 | 1100.83 | 341.71 |
| H | 1 | 1.676 | 90.752 | 96.087 | 116.412 | 75 | 1103.99 | 374.26 |
| H | 1 | 1.899 | 89.025 | 92.300 | 111.059 | 60 | 1031.04 | 322.70 |
| H | 1 | 1.972 | 93.853 | 95.861 | 112.939 | 62 | 1099.63 | 340.81 |
| H | 1 | 1.644 | 102.196 | 107.251 | 125.737 | 97 | 1319.06 | 464.07 |
| H | 1 | 1.876 | 86.893 | 90.925 | 110.367 | 59 | 1004.55 | 316.03 |
| H | 1 | 1.967 | 96.578 | 98.398 | 114.784 | 66 | 1148.50 | 358.58 |
| H | 1 | 1.779 | 75.295 | 81.725 | 104.942 | 50 | 827.32 | 263.78 |
| H | 1 | 1.876 | 86.361 | 90.230 | 109.763 | 57 | 991.17 | 310.21 |
| H | 1 | 1.865 | 91.182 | 94.723 | 113.141 | 64 | 1077.71 | 342.75 |
| H | 1 | 1.623 | 101.068 | 106.025 | 125.089 | 97 | 1295.44 | 457.84 |
| H | 1 | 2.001 | 91.614 | 93.762 | 111.418 | 60 | 1059.20 | 326.15 |
| H | 1 | 1.886 | 91.370 | 94.364 | 112.527 | 63 | 1070.80 | 336.83 |
| H | 1 | 1.623 | 100.627 | 105.783 | 124.847 | 96 | 1290.77 | 455.50 |
| H | 1 | 2.010 | 91.418 | 93.556 | 111.240 | 59 | 1055.23 | 324.44 |
| H | 1 | 1.881 | 87.541 | 91.163 | 110.355 | 58 | 1009.13 | 315.91 |
| H | 1 | 1.623 | 101.374 | 106.385 | 125.360 | 98 | 1302.38 | 460.45 |
| H | 1 | 1.977 | 92.112 | 94.232 | 111.766 | 60 | 1068.26 | 329.51 |
| H | 1 | 1.935 | 91.324 | 94.408 | 112.747 | 63 | 1071.64 | 338.96 |
| H | 1 | 1.660 | 94.593 | 99.846 | 119.704 | 83 | 1176.40 | 405.96 |
| H | 1 | 1.953 | 89.490 | 92.325 | 110.900 | 59 | 1031.52 | 321.17 |
| H | 1 | 1.939 | 92.233 | 95.265 | 113.366 | 64 | 1088.15 | 344.92 |
| H | 1 | 1.643 | 103.842 | 108.545 | 126.460 | 98 | 1343.98 | 471.04 |
| H | 1 | 1.940 | 91.676 | 94.810 | 113.054 | 64 | 1079.39 | 341.91 |
| H | 1 | 1.948 | 91.214 | 94.077 | 112.276 | 62 | 1065.26 | 334.42 |
| H | 1 | 1.640 | 103.406 | 108.421 | 126.556 | 99 | 1341.58 | 471.96 |
| H | 1 | 1.933 | 91.733 | 94.575 | 112.676 | 63 | 1074.87 | 338.27 |
| Mg | 1 | 1.899 | 22.932 | 44.468 | 80.647 | 124 | 8.70 | 2.36 |
| Mg | 1 | 1.897 | 22.882 | 44.449 | 80.634 | 123 | 8.67 | 2.35 |
| Mg | 1 | 1.876 | 23.379 | 44.713 | 80.799 | 130 | 9.07 | 2.48 |
| Mg | 1 | 1.865 | 23.413 | 44.754 | 80.820 | 131 | 9.14 | 2.49 |
| Mg | 1 | 1.872 | 23.147 | 44.565 | 80.708 | 127 | 8.85 | 2.41 |
| Mg | 1 | 1.886 | 23.153 | 44.546 | 80.692 | 126 | 8.82 | 2.40 |
| Mg | 1 | 1.954 | 20.961 | 43.529 | 80.100 | 101 | 7.26 | 1.94 |
| Mg | 1 | 1.939 | 20.912 | 43.445 | 80.044 | 99 | 7.13 | 1.90 |
| Mg | 1 | 1.933 | 21.025 | 43.658 | 80.195 | 106 | 7.46 | 2.02 |
| K | 1 | 2.657 | 10.662 | 39.891 | 78.123 | 35 | 1.07 | 0.27 |
| Rb | 1 | 2.799 | 5.795 | 39.091 | 77.714 | 22 | 0.14 | 0.04 |
| Rb | 1 | 2.764 | 7.327 | 39.319 | 77.830 | 37 | 0.24 | 0.06 |
| Rb | 1 | 2.689 | 7.397 | 39.335 | 77.839 | 39 | 0.25 | 0.06 |
| Rb | 1 | 2.721 | 6.211 | 39.166 | 77.753 | 27 | 0.17 | 0.04 |
| Au | 1 | 1.623 | 5.457 | 39.527 | 78.036 | 177 | 0.15 | 0.05 |
| Au | 1 | 1.660 | 6.183 | 39.585 | 78.047 | 174 | 0.16 | 0.05 |
| Au | 1 | 1.623 | 5.713 | 39.550 | 78.051 | 183 | 0.15 | 0.05 |
| Au | 1 | 1.623 | 5.612 | 39.534 | 78.041 | 179 | 0.15 | 0.05 |

### Ordering F1-2

The phonons are the learned potential's, from a supercell of 2745 atoms and a mesh of 8×6×8 wave vectors. Distances are those of its static structure, with no thermal expansion.

#### Near contacts

Each row is a set of contacts that symmetry makes equal, in the first shell of its two elements. Two elements are listed if their shortest distance is within 1.25 times the larger of their nearest-neighbour distances. A shell ends at the widest gap in their distances that begins within 1.35 times the shortest. σ² is in Å². The last column is the share of the two atoms' separate motion at 300 K that their moving together removes.

| Pair | Length (Å) | In the primitive cell | σ² at 20 K | σ² at 100 K | σ² at 200 K | σ² at 300 K | σ² at 450 K | σ² at 600 K | Correlation |
| --- | --- | --- | --- | --- | --- | --- | --- | --- | --- |
| Mg–H | 1.866 | 1 | 0.0151 | 0.0151 | 0.0153 | 0.0156 | 0.0165 | 0.0180 | 58% |
| Mg–H | 1.870 | 1 | 0.0146 | 0.0147 | 0.0149 | 0.0153 | 0.0164 | 0.0179 | 60% |
| Mg–H | 1.875 | 1 | 0.0154 | 0.0155 | 0.0156 | 0.0160 | 0.0170 | 0.0186 | 58% |
| Mg–H | 1.876 | 1 | 0.0155 | 0.0155 | 0.0156 | 0.0159 | 0.0170 | 0.0186 | 58% |
| Mg–H | 1.878 | 1 | 0.0154 | 0.0155 | 0.0156 | 0.0160 | 0.0170 | 0.0186 | 57% |
| Mg–H | 1.887 | 1 | 0.0153 | 0.0154 | 0.0157 | 0.0161 | 0.0172 | 0.0190 | 59% |
| Mg–H | 1.894 | 1 | 0.0156 | 0.0156 | 0.0159 | 0.0163 | 0.0174 | 0.0192 | 56% |
| Mg–H | 1.902 | 1 | 0.0158 | 0.0159 | 0.0161 | 0.0166 | 0.0178 | 0.0197 | 55% |
| Mg–H | 1.904 | 1 | 0.0159 | 0.0159 | 0.0162 | 0.0166 | 0.0179 | 0.0198 | 57% |
| Mg–H | 1.906 | 1 | 0.0159 | 0.0160 | 0.0162 | 0.0167 | 0.0180 | 0.0200 | 56% |
| Mg–H | 1.908 | 1 | 0.0162 | 0.0163 | 0.0166 | 0.0171 | 0.0185 | 0.0205 | 57% |
| Mg–H | 1.912 | 1 | 0.0166 | 0.0167 | 0.0169 | 0.0175 | 0.0189 | 0.0211 | 57% |
| Mg–H | 1.928 | 1 | 0.0149 | 0.0151 | 0.0158 | 0.0168 | 0.0188 | 0.0213 | 52% |
| Mg–H | 1.935 | 1 | 0.0163 | 0.0165 | 0.0171 | 0.0180 | 0.0200 | 0.0227 | 52% |
| Mg–H | 1.938 | 1 | 0.0163 | 0.0164 | 0.0170 | 0.0178 | 0.0197 | 0.0222 | 47% |
| Mg–H | 1.942 | 1 | 0.0162 | 0.0164 | 0.0169 | 0.0178 | 0.0197 | 0.0223 | 46% |
| Mg–H | 1.947 | 1 | 0.0163 | 0.0165 | 0.0171 | 0.0180 | 0.0199 | 0.0225 | 46% |
| Mg–H | 1.948 | 1 | 0.0166 | 0.0168 | 0.0175 | 0.0185 | 0.0207 | 0.0236 | 48% |
| Mg–H | 1.951 | 1 | 0.0167 | 0.0168 | 0.0174 | 0.0182 | 0.0202 | 0.0228 | 46% |
| Mg–H | 1.952 | 1 | 0.0168 | 0.0170 | 0.0178 | 0.0189 | 0.0213 | 0.0243 | 53% |
| Mg–H | 1.954 | 1 | 0.0152 | 0.0155 | 0.0164 | 0.0176 | 0.0199 | 0.0227 | 50% |
| Mg–H | 1.957 | 1 | 0.0165 | 0.0168 | 0.0175 | 0.0186 | 0.0209 | 0.0238 | 51% |
| Mg–H | 1.958 | 1 | 0.0154 | 0.0156 | 0.0165 | 0.0177 | 0.0199 | 0.0226 | 49% |
| Mg–H | 1.968 | 1 | 0.0179 | 0.0181 | 0.0187 | 0.0197 | 0.0220 | 0.0251 | 52% |
| Mg–H | 1.968 | 1 | 0.0175 | 0.0178 | 0.0186 | 0.0198 | 0.0224 | 0.0257 | 43% |
| Mg–H | 1.968 | 1 | 0.0171 | 0.0174 | 0.0182 | 0.0194 | 0.0220 | 0.0252 | 48% |
| Mg–H | 1.969 | 1 | 0.0170 | 0.0172 | 0.0178 | 0.0188 | 0.0210 | 0.0239 | 45% |
| Mg–H | 1.971 | 1 | 0.0172 | 0.0174 | 0.0180 | 0.0190 | 0.0212 | 0.0241 | 49% |
| Mg–H | 1.971 | 1 | 0.0172 | 0.0174 | 0.0181 | 0.0192 | 0.0215 | 0.0245 | 44% |
| Mg–H | 1.972 | 1 | 0.0182 | 0.0183 | 0.0188 | 0.0197 | 0.0220 | 0.0250 | 52% |
| Mg–H | 1.972 | 1 | 0.0176 | 0.0180 | 0.0189 | 0.0205 | 0.0238 | 0.0278 | 67% |
| Mg–H | 1.975 | 1 | 0.0182 | 0.0183 | 0.0188 | 0.0197 | 0.0219 | 0.0249 | 50% |
| Mg–H | 1.976 | 1 | 0.0182 | 0.0183 | 0.0188 | 0.0197 | 0.0220 | 0.0250 | 49% |
| Mg–H | 1.978 | 1 | 0.0184 | 0.0185 | 0.0191 | 0.0200 | 0.0224 | 0.0255 | 52% |
| Mg–H | 1.979 | 1 | 0.0175 | 0.0177 | 0.0184 | 0.0194 | 0.0216 | 0.0247 | 49% |
| Mg–H | 1.981 | 1 | 0.0176 | 0.0180 | 0.0192 | 0.0211 | 0.0249 | 0.0294 | 66% |
| Mg–H | 1.989 | 1 | 0.0161 | 0.0165 | 0.0178 | 0.0194 | 0.0223 | 0.0258 | 48% |
| Mg–H | 1.990 | 1 | 0.0184 | 0.0186 | 0.0192 | 0.0202 | 0.0227 | 0.0261 | 47% |
| Mg–H | 1.991 | 1 | 0.0163 | 0.0167 | 0.0179 | 0.0195 | 0.0224 | 0.0259 | 47% |
| Mg–H | 1.992 | 1 | 0.0188 | 0.0190 | 0.0195 | 0.0206 | 0.0231 | 0.0265 | 48% |
| Mg–H | 1.996 | 1 | 0.0184 | 0.0186 | 0.0193 | 0.0204 | 0.0230 | 0.0263 | 47% |
| Mg–H | 1.997 | 1 | 0.0187 | 0.0188 | 0.0195 | 0.0207 | 0.0233 | 0.0268 | 45% |
| Mg–H | 2.002 | 1 | 0.0182 | 0.0184 | 0.0192 | 0.0204 | 0.0230 | 0.0264 | 48% |
| Mg–H | 2.006 | 1 | 0.0191 | 0.0192 | 0.0199 | 0.0212 | 0.0240 | 0.0276 | 46% |
| Mg–H | 2.007 | 1 | 0.0192 | 0.0194 | 0.0201 | 0.0214 | 0.0242 | 0.0280 | 49% |
| Mg–H | 2.009 | 1 | 0.0196 | 0.0198 | 0.0205 | 0.0217 | 0.0246 | 0.0284 | 48% |
| Mg–H | 2.011 | 1 | 0.0188 | 0.0191 | 0.0200 | 0.0213 | 0.0243 | 0.0281 | 46% |
| Mg–H | 2.012 | 1 | 0.0194 | 0.0197 | 0.0205 | 0.0218 | 0.0248 | 0.0288 | 49% |
| Mg–H | 2.022 | 1 | 0.0182 | 0.0190 | 0.0209 | 0.0235 | 0.0285 | 0.0341 | 61% |
| Mg–H | 2.023 | 1 | 0.0195 | 0.0201 | 0.0217 | 0.0238 | 0.0281 | 0.0331 | 46% |
| Mg–H | 2.038 | 1 | 0.0202 | 0.0205 | 0.0214 | 0.0230 | 0.0265 | 0.0309 | 42% |
| Mg–H | 2.063 | 1 | 0.0250 | 0.0255 | 0.0268 | 0.0293 | 0.0350 | 0.0419 | 55% |
| Mg–H | 2.112 | 1 | 0.0292 | 0.0297 | 0.0317 | 0.0357 | 0.0442 | 0.0541 | 58% |
| K–H | 2.690 | 1 | 0.0268 | 0.0290 | 0.0337 | 0.0400 | 0.0513 | 0.0638 | 50% |
| K–H | 2.692 | 1 | 0.0311 | 0.0332 | 0.0389 | 0.0469 | 0.0613 | 0.0771 | 51% |
| K–H | 2.697 | 1 | 0.0323 | 0.0345 | 0.0407 | 0.0495 | 0.0652 | 0.0823 | 51% |
| K–H | 2.716 | 1 | 0.0209 | 0.0243 | 0.0309 | 0.0381 | 0.0498 | 0.0623 | 34% |
| K–H | 2.755 | 1 | 0.0304 | 0.0328 | 0.0378 | 0.0449 | 0.0579 | 0.0724 | 44% |
| K–H | 2.804 | 1 | 0.0226 | 0.0271 | 0.0355 | 0.0447 | 0.0596 | 0.0753 | 25% |
| K–H | 2.980 | 1 | 0.0235 | 0.0300 | 0.0413 | 0.0535 | 0.0727 | 0.0927 | 11% |
| K–H | 3.040 | 1 | 0.0398 | 0.0446 | 0.0564 | 0.0717 | 0.0977 | 0.1253 | 25% |
| Rb–H | 2.698 | 1 | 0.0183 | 0.0200 | 0.0231 | 0.0266 | 0.0326 | 0.0394 | 44% |
| Rb–H | 2.736 | 1 | 0.0177 | 0.0202 | 0.0248 | 0.0298 | 0.0380 | 0.0467 | 44% |
| Rb–H | 2.757 | 1 | 0.0241 | 0.0256 | 0.0286 | 0.0330 | 0.0413 | 0.0506 | 48% |
| Rb–H | 2.759 | 1 | 0.0188 | 0.0208 | 0.0245 | 0.0287 | 0.0358 | 0.0436 | 39% |
| Rb–H | 2.777 | 1 | 0.0182 | 0.0205 | 0.0249 | 0.0296 | 0.0374 | 0.0459 | 38% |
| Rb–H | 2.787 | 1 | 0.0194 | 0.0216 | 0.0256 | 0.0301 | 0.0378 | 0.0462 | 37% |
| Rb–H | 2.799 | 1 | 0.0244 | 0.0265 | 0.0308 | 0.0364 | 0.0463 | 0.0572 | 49% |
| Rb–H | 2.805 | 1 | 0.0258 | 0.0277 | 0.0322 | 0.0381 | 0.0487 | 0.0604 | 51% |
| Rb–H | 2.807 | 1 | 0.0207 | 0.0250 | 0.0319 | 0.0393 | 0.0514 | 0.0644 | 43% |
| Rb–H | 2.821 | 1 | 0.0299 | 0.0312 | 0.0353 | 0.0418 | 0.0538 | 0.0671 | 45% |
| Rb–H | 2.835 | 1 | 0.0265 | 0.0287 | 0.0338 | 0.0405 | 0.0523 | 0.0653 | 46% |
| Rb–H | 2.856 | 1 | 0.0188 | 0.0224 | 0.0288 | 0.0356 | 0.0464 | 0.0579 | 31% |
| Rb–H | 2.870 | 1 | 0.0278 | 0.0318 | 0.0395 | 0.0490 | 0.0652 | 0.0826 | 56% |
| Rb–H | 2.875 | 1 | 0.0276 | 0.0314 | 0.0387 | 0.0480 | 0.0637 | 0.0806 | 49% |
| Rb–H | 2.878 | 1 | 0.0207 | 0.0246 | 0.0309 | 0.0378 | 0.0491 | 0.0613 | 31% |
| Rb–H | 2.920 | 1 | 0.0294 | 0.0330 | 0.0398 | 0.0484 | 0.0636 | 0.0802 | 49% |
| Rb–H | 2.924 | 1 | 0.0276 | 0.0305 | 0.0363 | 0.0437 | 0.0568 | 0.0711 | 43% |
| Rb–H | 2.948 | 1 | 0.0303 | 0.0343 | 0.0418 | 0.0514 | 0.0680 | 0.0860 | 46% |
| Rb–H | 2.968 | 1 | 0.0394 | 0.0428 | 0.0519 | 0.0648 | 0.0874 | 0.1117 | 44% |
| Rb–H | 2.979 | 1 | 0.0295 | 0.0325 | 0.0385 | 0.0464 | 0.0605 | 0.0759 | 21% |
| Rb–H | 2.987 | 1 | 0.0303 | 0.0336 | 0.0401 | 0.0486 | 0.0636 | 0.0801 | 22% |
| Rb–H | 3.157 | 1 | 0.0434 | 0.0596 | 0.0873 | 0.1187 | 0.1686 | 0.2200 | 30% |
| Rb–H | 3.177 | 1 | 0.0428 | 0.0562 | 0.0802 | 0.1078 | 0.1522 | 0.1981 | 34% |
| Rb–H | 3.194 | 1 | 0.0296 | 0.0350 | 0.0444 | 0.0556 | 0.0743 | 0.0945 | 13% |
| Rb–H | 3.240 | 1 | 0.0419 | 0.0507 | 0.0687 | 0.0906 | 0.1264 | 0.1638 | 23% |
| Rb–H | 3.246 | 1 | 0.0305 | 0.0432 | 0.0623 | 0.0828 | 0.1154 | 0.1493 | 10% |
| Rb–H | 3.288 | 1 | 0.0382 | 0.0455 | 0.0605 | 0.0788 | 0.1089 | 0.1405 | 24% |
| Rb–H | 3.341 | 1 | 0.0317 | 0.0426 | 0.0600 | 0.0792 | 0.1100 | 0.1420 | 16% |
| Rb–H | 3.368 | 1 | 0.0302 | 0.0373 | 0.0489 | 0.0623 | 0.0844 | 0.1079 | 10% |
| Rb–H | 3.369 | 1 | 0.0468 | 0.0674 | 0.0999 | 0.1365 | 0.1947 | 0.2547 | −1% |
| H–Au | 1.623 | 1 | 0.0085 | 0.0085 | 0.0085 | 0.0085 | 0.0086 | 0.0087 | 85% |
| H–Au | 1.623 | 1 | 0.0085 | 0.0085 | 0.0085 | 0.0085 | 0.0086 | 0.0087 | 85% |
| H–Au | 1.624 | 1 | 0.0085 | 0.0085 | 0.0085 | 0.0086 | 0.0086 | 0.0088 | 86% |
| H–Au | 1.642 | 1 | 0.0087 | 0.0087 | 0.0087 | 0.0088 | 0.0089 | 0.0091 | 85% |
| H–Au | 1.643 | 1 | 0.0087 | 0.0087 | 0.0087 | 0.0088 | 0.0089 | 0.0091 | 86% |
| H–Au | 1.644 | 1 | 0.0088 | 0.0088 | 0.0088 | 0.0088 | 0.0089 | 0.0092 | 85% |
| H–Au | 1.660 | 1 | 0.0093 | 0.0094 | 0.0095 | 0.0096 | 0.0098 | 0.0102 | 81% |
| H–Au | 1.681 | 1 | 0.0102 | 0.0102 | 0.0103 | 0.0105 | 0.0108 | 0.0114 | 79% |
| H–Au | 1.772 | 1 | 0.0123 | 0.0124 | 0.0127 | 0.0130 | 0.0136 | 0.0147 | 75% |

Where a shell is narrow, a measurement sees its thermal σ² and the static variance of its lengths added together. By kind, and split at any gap of over 0.2 Å, these are:

| Pair | Contacts in the primitive cell | Mean length (Å) | Static variance (Å²) | Thermal σ² at 20 K (Å²) | At 300 K | Range of lengths (Å) | Range of σ² at 300 K |
| --- | --- | --- | --- | --- | --- | --- | --- |
| Mg–H | 53 | 1.962 | 0.0025 | 0.0175 | 0.0195 | 1.866 to 2.112 | 0.0153 to 0.0357 |
| K–H | 8 | 2.797 | 0.0167 | 0.0284 | 0.0487 | 2.690 to 3.040 | 0.0381 to 0.0717 |
| Rb–H | 30 | 2.972 | 0.0431 | 0.0287 | 0.0553 | 2.698 to 3.369 | 0.0266 to 0.1365 |
| H–Au | 9 | 1.657 | 0.0020 | 0.0093 | 0.0094 | 1.623 to 1.772 | 0.0085 to 0.0130 |

#### Pair distribution

Every pair within 13.5 Å adds a Gaussian of variance σ² at its distance. With ρᵢⱼ(r) the pairs of two elements per Å and per atom, each counted from both of its atoms, ρ the atoms per Å³ and w an element's weight, G(r) = Σ wᵢ·wⱼ·ρᵢⱼ(r)/(⟨w⟩²·r) − 4πr·ρ. Here ρ = 1/14.755. For X-rays w is taken as the atomic number. At 300 K, in 1/Å²:

| r (Å) | X-rays |
| --- | --- |
| 1.20 | −1.02 |
| 1.30 | −1.11 |
| 1.40 | −1.17 |
| 1.50 | −1.13 |
| 1.60 | −0.99 |
| 1.70 | −1.07 |
| 1.80 | −1.28 |
| 1.90 | −1.39 |
| 2.00 | −1.50 |
| 2.10 | −1.66 |
| 2.20 | −1.82 |
| 2.30 | −1.92 |
| 2.40 | −1.99 |
| 2.50 | −2.01 |
| 2.60 | −1.90 |
| 2.70 | −1.71 |
| 2.80 | −1.55 |
| 2.90 | −1.37 |
| 3.00 | −1.26 |
| 3.10 | −0.93 |
| 3.20 | −0.02 |
| 3.30 | 1.80 |
| 3.40 | 4.06 |
| 3.50 | 5.28 |
| 3.60 | 4.61 |
| 3.70 | 3.05 |
| 3.80 | 1.89 |
| 3.90 | 1.23 |
| 4.00 | 0.73 |
| 4.10 | 0.33 |
| 4.20 | 0.09 |
| 4.30 | −0.01 |
| 4.40 | −0.01 |
| 4.50 | −0.04 |
| 4.60 | −0.30 |
| 4.70 | −0.92 |
| 4.80 | −1.74 |
| 4.90 | −2.40 |
| 5.00 | −2.68 |
| 5.10 | −2.53 |
| 5.20 | −2.08 |
| 5.30 | −1.48 |
| 5.40 | −0.95 |
| 5.50 | −0.71 |
| 5.60 | −0.71 |
| 5.70 | −0.72 |
| 5.80 | −0.63 |
| 5.90 | −0.38 |
| 6.00 | 0.13 |
| 6.10 | 0.75 |
| 6.20 | 1.20 |
| 6.30 | 1.40 |
| 6.40 | 1.47 |
| 6.50 | 1.52 |
| 6.60 | 1.59 |
| 6.70 | 1.67 |
| 6.80 | 1.64 |
| 6.90 | 1.36 |
| 7.00 | 0.85 |
| 7.10 | 0.23 |
| 7.20 | −0.32 |
| 7.30 | −0.74 |
| 7.40 | −1.08 |
| 7.50 | −1.34 |
| 7.60 | −1.53 |
| 7.70 | −1.67 |
| 7.80 | −1.81 |
| 7.90 | −1.94 |
| 8.00 | −2.02 |

#### Kinetic energies and isotopes

An atom's kinetic energy K is half of its share of every mode's energy, and its mean force constant is its mass times its mean square angular frequency. K exceeds the classical 3kT/2 by an amount that, when hot, goes as the force constant over the mass, so among one element's sites the stiffest draws the heavy isotopes most. Modes too soft to count elsewhere are given their classical energy here. For a nominal isotope one unit heavier than the element's mean mass m, whether or not it has one, ln β = (K/kT − 3/2)/(m + 1), to first order in the mass. For the first site below at 300 K that is (95.793/25.852 − 1.5)/(1.01 + 1) = 1098.33×10⁻³. Between two phases at equilibrium the difference of their 1000 ln β is the vibrational part of the fractionation, per thousand. In the heaviest elements the nucleus's size matters more.

| Element | Atoms | Nearest neighbour (Å) | K at 20 K (meV) | K at 300 K | K at 600 K | Force constant (N/m) | 1000 ln β at 300 K | At 600 K |
| --- | --- | --- | --- | --- | --- | --- | --- | --- |
| H | 1 | 1.968 | 93.683 | 95.793 | 112.942 | 63 | 1098.33 | 340.84 |
| H | 1 | 1.681 | 89.956 | 95.415 | 115.771 | 73 | 1091.05 | 368.08 |
| H | 1 | 1.902 | 89.117 | 92.295 | 111.004 | 60 | 1030.95 | 322.17 |
| H | 1 | 1.975 | 93.837 | 95.841 | 112.921 | 62 | 1099.25 | 340.63 |
| H | 1 | 1.643 | 102.836 | 107.922 | 126.220 | 98 | 1331.97 | 468.73 |
| H | 1 | 1.878 | 85.698 | 89.798 | 109.522 | 57 | 982.85 | 307.89 |
| H | 1 | 1.971 | 96.000 | 97.855 | 114.385 | 65 | 1138.05 | 354.73 |
| H | 1 | 1.772 | 77.159 | 83.295 | 106.019 | 52 | 857.58 | 274.15 |
| H | 1 | 1.875 | 85.200 | 89.175 | 109.000 | 56 | 970.84 | 302.87 |
| H | 1 | 1.866 | 91.038 | 94.605 | 113.063 | 64 | 1075.45 | 342.00 |
| H | 1 | 1.623 | 101.533 | 106.351 | 125.286 | 97 | 1301.72 | 459.73 |
| H | 1 | 2.002 | 91.966 | 94.086 | 111.649 | 60 | 1065.44 | 328.38 |
| H | 1 | 1.894 | 89.722 | 92.790 | 111.327 | 60 | 1040.47 | 325.28 |
| H | 1 | 1.624 | 100.608 | 105.785 | 124.836 | 96 | 1290.81 | 455.40 |
| H | 1 | 2.007 | 91.671 | 93.799 | 111.420 | 60 | 1059.91 | 326.17 |
| H | 1 | 1.876 | 88.494 | 92.148 | 111.146 | 60 | 1028.11 | 323.53 |
| H | 1 | 1.623 | 101.808 | 106.639 | 125.455 | 98 | 1307.26 | 461.36 |
| H | 1 | 1.979 | 92.604 | 94.684 | 112.089 | 61 | 1076.96 | 332.62 |
| H | 1 | 1.928 | 92.260 | 95.311 | 113.446 | 65 | 1089.04 | 345.69 |
| H | 1 | 1.660 | 93.441 | 98.983 | 119.155 | 82 | 1159.78 | 400.68 |
| H | 1 | 1.957 | 89.287 | 92.109 | 110.722 | 59 | 1027.36 | 319.45 |
| H | 1 | 1.935 | 92.853 | 95.845 | 113.797 | 65 | 1099.33 | 349.07 |
| H | 1 | 1.644 | 104.022 | 108.650 | 126.512 | 98 | 1345.99 | 471.54 |
| H | 1 | 1.942 | 91.611 | 94.704 | 112.946 | 64 | 1077.35 | 340.87 |
| H | 1 | 1.951 | 91.010 | 93.852 | 112.085 | 62 | 1060.93 | 332.58 |
| H | 1 | 1.642 | 102.880 | 107.806 | 126.060 | 98 | 1329.74 | 467.19 |
| H | 1 | 1.938 | 91.429 | 94.276 | 112.439 | 62 | 1069.11 | 335.99 |
| Mg | 1 | 1.902 | 22.987 | 44.485 | 80.654 | 124 | 8.72 | 2.37 |
| Mg | 1 | 1.906 | 22.882 | 44.441 | 80.627 | 123 | 8.66 | 2.35 |
| Mg | 1 | 1.875 | 23.265 | 44.676 | 80.778 | 130 | 9.02 | 2.46 |
| Mg | 1 | 1.866 | 23.488 | 44.784 | 80.838 | 132 | 9.18 | 2.51 |
| Mg | 1 | 1.870 | 23.045 | 44.520 | 80.682 | 125 | 8.78 | 2.39 |
| Mg | 1 | 1.887 | 23.069 | 44.513 | 80.674 | 125 | 8.77 | 2.38 |
| Mg | 1 | 1.948 | 20.885 | 43.500 | 80.084 | 101 | 7.22 | 1.93 |
| Mg | 1 | 1.935 | 20.981 | 43.503 | 80.080 | 100 | 7.22 | 1.93 |
| Mg | 1 | 1.938 | 21.116 | 43.682 | 80.209 | 106 | 7.50 | 2.03 |
| K | 1 | 2.690 | 10.385 | 39.847 | 78.100 | 34 | 1.03 | 0.26 |
| Rb | 1 | 2.807 | 5.650 | 39.075 | 77.706 | 20 | 0.13 | 0.03 |
| Rb | 1 | 2.757 | 7.563 | 39.355 | 77.850 | 40 | 0.26 | 0.07 |
| Rb | 1 | 2.698 | 7.383 | 39.335 | 77.839 | 39 | 0.25 | 0.06 |
| Rb | 1 | 2.736 | 6.211 | 39.165 | 77.753 | 27 | 0.17 | 0.04 |
| Au | 1 | 1.624 | 5.445 | 39.520 | 78.032 | 176 | 0.15 | 0.05 |
| Au | 1 | 1.660 | 6.096 | 39.569 | 78.037 | 170 | 0.15 | 0.05 |
| Au | 1 | 1.623 | 5.707 | 39.546 | 78.048 | 182 | 0.15 | 0.05 |
| Au | 1 | 1.623 | 5.624 | 39.532 | 78.039 | 178 | 0.15 | 0.05 |

### Ordering F1-3

The phonons are the learned potential's, from a supercell of 2745 atoms and a mesh of 8×6×8 wave vectors. Distances are those of its static structure, with no thermal expansion.

#### Near contacts

Each row is a set of contacts that symmetry makes equal, in the first shell of its two elements. Two elements are listed if their shortest distance is within 1.25 times the larger of their nearest-neighbour distances. A shell ends at the widest gap in their distances that begins within 1.35 times the shortest. σ² is in Å². The last column is the share of the two atoms' separate motion at 300 K that their moving together removes.

| Pair | Length (Å) | In the primitive cell | σ² at 20 K | σ² at 100 K | σ² at 200 K | σ² at 300 K | σ² at 450 K | σ² at 600 K | Correlation |
| --- | --- | --- | --- | --- | --- | --- | --- | --- | --- |
| Mg–H | 1.871 | 1 | 0.0153 | 0.0153 | 0.0154 | 0.0158 | 0.0167 | 0.0183 | 58% |
| Mg–H | 1.877 | 1 | 0.0154 | 0.0155 | 0.0156 | 0.0159 | 0.0170 | 0.0186 | 57% |
| Mg–H | 1.878 | 1 | 0.0148 | 0.0149 | 0.0152 | 0.0156 | 0.0167 | 0.0184 | 60% |
| Mg–H | 1.879 | 1 | 0.0156 | 0.0156 | 0.0158 | 0.0161 | 0.0172 | 0.0188 | 58% |
| Mg–H | 1.879 | 1 | 0.0156 | 0.0156 | 0.0157 | 0.0161 | 0.0171 | 0.0188 | 58% |
| Mg–H | 1.880 | 1 | 0.0151 | 0.0152 | 0.0154 | 0.0157 | 0.0168 | 0.0184 | 57% |
| Mg–H | 1.891 | 1 | 0.0154 | 0.0154 | 0.0157 | 0.0161 | 0.0173 | 0.0191 | 57% |
| Mg–H | 1.892 | 1 | 0.0155 | 0.0156 | 0.0158 | 0.0163 | 0.0175 | 0.0193 | 58% |
| Mg–H | 1.899 | 1 | 0.0157 | 0.0158 | 0.0161 | 0.0166 | 0.0179 | 0.0198 | 58% |
| Mg–H | 1.903 | 1 | 0.0158 | 0.0159 | 0.0162 | 0.0166 | 0.0179 | 0.0198 | 55% |
| Mg–H | 1.908 | 1 | 0.0159 | 0.0160 | 0.0163 | 0.0168 | 0.0181 | 0.0201 | 56% |
| Mg–H | 1.910 | 1 | 0.0163 | 0.0164 | 0.0167 | 0.0172 | 0.0186 | 0.0207 | 57% |
| Mg–H | 1.926 | 1 | 0.0150 | 0.0152 | 0.0158 | 0.0168 | 0.0188 | 0.0212 | 52% |
| Mg–H | 1.934 | 1 | 0.0162 | 0.0164 | 0.0170 | 0.0179 | 0.0199 | 0.0225 | 53% |
| Mg–H | 1.939 | 1 | 0.0163 | 0.0165 | 0.0170 | 0.0178 | 0.0197 | 0.0222 | 47% |
| Mg–H | 1.946 | 1 | 0.0162 | 0.0164 | 0.0170 | 0.0179 | 0.0198 | 0.0224 | 46% |
| Mg–H | 1.950 | 1 | 0.0167 | 0.0169 | 0.0176 | 0.0187 | 0.0209 | 0.0239 | 49% |
| Mg–H | 1.950 | 1 | 0.0152 | 0.0154 | 0.0163 | 0.0175 | 0.0197 | 0.0224 | 51% |
| Mg–H | 1.951 | 1 | 0.0165 | 0.0167 | 0.0173 | 0.0182 | 0.0202 | 0.0229 | 46% |
| Mg–H | 1.951 | 1 | 0.0167 | 0.0168 | 0.0174 | 0.0183 | 0.0203 | 0.0229 | 47% |
| Mg–H | 1.954 | 1 | 0.0169 | 0.0171 | 0.0179 | 0.0190 | 0.0214 | 0.0244 | 53% |
| Mg–H | 1.961 | 1 | 0.0166 | 0.0169 | 0.0176 | 0.0188 | 0.0211 | 0.0241 | 51% |
| Mg–H | 1.963 | 1 | 0.0168 | 0.0170 | 0.0176 | 0.0185 | 0.0206 | 0.0234 | 46% |
| Mg–H | 1.968 | 1 | 0.0172 | 0.0174 | 0.0180 | 0.0189 | 0.0209 | 0.0238 | 50% |
| Mg–H | 1.970 | 1 | 0.0176 | 0.0179 | 0.0187 | 0.0200 | 0.0226 | 0.0260 | 43% |
| Mg–H | 1.970 | 1 | 0.0157 | 0.0160 | 0.0169 | 0.0182 | 0.0206 | 0.0236 | 48% |
| Mg–H | 1.972 | 1 | 0.0181 | 0.0182 | 0.0187 | 0.0196 | 0.0219 | 0.0249 | 52% |
| Mg–H | 1.973 | 1 | 0.0173 | 0.0176 | 0.0185 | 0.0197 | 0.0223 | 0.0257 | 48% |
| Mg–H | 1.974 | 1 | 0.0174 | 0.0178 | 0.0188 | 0.0205 | 0.0240 | 0.0281 | 67% |
| Mg–H | 1.978 | 1 | 0.0183 | 0.0185 | 0.0191 | 0.0202 | 0.0227 | 0.0261 | 52% |
| Mg–H | 1.978 | 1 | 0.0174 | 0.0176 | 0.0184 | 0.0195 | 0.0219 | 0.0250 | 44% |
| Mg–H | 1.979 | 1 | 0.0175 | 0.0177 | 0.0183 | 0.0193 | 0.0216 | 0.0246 | 49% |
| Mg–H | 1.980 | 1 | 0.0183 | 0.0184 | 0.0189 | 0.0199 | 0.0221 | 0.0252 | 50% |
| Mg–H | 1.980 | 1 | 0.0159 | 0.0163 | 0.0174 | 0.0189 | 0.0216 | 0.0248 | 49% |
| Mg–H | 1.981 | 1 | 0.0185 | 0.0187 | 0.0192 | 0.0202 | 0.0226 | 0.0258 | 51% |
| Mg–H | 1.981 | 1 | 0.0183 | 0.0185 | 0.0190 | 0.0199 | 0.0222 | 0.0253 | 49% |
| Mg–H | 1.986 | 1 | 0.0183 | 0.0186 | 0.0197 | 0.0216 | 0.0254 | 0.0299 | 66% |
| Mg–H | 1.990 | 1 | 0.0178 | 0.0180 | 0.0187 | 0.0198 | 0.0222 | 0.0254 | 49% |
| Mg–H | 1.991 | 1 | 0.0162 | 0.0166 | 0.0178 | 0.0194 | 0.0224 | 0.0259 | 48% |
| Mg–H | 1.994 | 1 | 0.0189 | 0.0191 | 0.0196 | 0.0207 | 0.0233 | 0.0267 | 48% |
| Mg–H | 1.995 | 1 | 0.0185 | 0.0187 | 0.0194 | 0.0205 | 0.0231 | 0.0265 | 47% |
| Mg–H | 1.999 | 1 | 0.0185 | 0.0187 | 0.0194 | 0.0206 | 0.0232 | 0.0267 | 47% |
| Mg–H | 2.005 | 1 | 0.0189 | 0.0191 | 0.0198 | 0.0211 | 0.0239 | 0.0276 | 46% |
| Mg–H | 2.005 | 1 | 0.0190 | 0.0192 | 0.0199 | 0.0211 | 0.0238 | 0.0275 | 46% |
| Mg–H | 2.006 | 1 | 0.0195 | 0.0197 | 0.0203 | 0.0215 | 0.0244 | 0.0282 | 48% |
| Mg–H | 2.007 | 1 | 0.0187 | 0.0189 | 0.0198 | 0.0211 | 0.0240 | 0.0277 | 47% |
| Mg–H | 2.013 | 1 | 0.0193 | 0.0196 | 0.0203 | 0.0217 | 0.0246 | 0.0285 | 49% |
| Mg–H | 2.016 | 1 | 0.0196 | 0.0198 | 0.0207 | 0.0221 | 0.0252 | 0.0292 | 48% |
| Mg–H | 2.028 | 1 | 0.0179 | 0.0188 | 0.0211 | 0.0241 | 0.0295 | 0.0356 | 60% |
| Mg–H | 2.031 | 1 | 0.0198 | 0.0204 | 0.0221 | 0.0244 | 0.0289 | 0.0342 | 45% |
| Mg–H | 2.037 | 1 | 0.0202 | 0.0205 | 0.0214 | 0.0230 | 0.0264 | 0.0309 | 42% |
| Mg–H | 2.053 | 1 | 0.0241 | 0.0246 | 0.0258 | 0.0281 | 0.0332 | 0.0396 | 57% |
| Mg–H | 2.115 | 1 | 0.0293 | 0.0298 | 0.0318 | 0.0359 | 0.0444 | 0.0544 | 58% |
| K–H | 2.618 | 1 | 0.0197 | 0.0213 | 0.0249 | 0.0291 | 0.0361 | 0.0440 | 41% |
| K–H | 2.699 | 1 | 0.0267 | 0.0287 | 0.0336 | 0.0401 | 0.0515 | 0.0641 | 50% |
| K–H | 2.712 | 1 | 0.0308 | 0.0324 | 0.0375 | 0.0450 | 0.0584 | 0.0733 | 44% |
| K–H | 2.779 | 1 | 0.0223 | 0.0261 | 0.0332 | 0.0410 | 0.0537 | 0.0674 | 29% |
| K–H | 2.783 | 1 | 0.0302 | 0.0343 | 0.0422 | 0.0521 | 0.0691 | 0.0875 | 50% |
| K–H | 2.815 | 1 | 0.0315 | 0.0358 | 0.0445 | 0.0553 | 0.0739 | 0.0938 | 45% |
| K–H | 2.931 | 1 | 0.0332 | 0.0371 | 0.0456 | 0.0565 | 0.0753 | 0.0956 | 13% |
| K–H | 3.137 | 1 | 0.0318 | 0.0377 | 0.0488 | 0.0618 | 0.0835 | 0.1066 | 10% |
| Rb–H | 2.704 | 1 | 0.0222 | 0.0235 | 0.0261 | 0.0297 | 0.0365 | 0.0444 | 51% |
| Rb–H | 2.722 | 1 | 0.0180 | 0.0201 | 0.0240 | 0.0284 | 0.0357 | 0.0436 | 44% |
| Rb–H | 2.748 | 1 | 0.0182 | 0.0210 | 0.0260 | 0.0315 | 0.0405 | 0.0500 | 45% |
| Rb–H | 2.766 | 1 | 0.0187 | 0.0207 | 0.0245 | 0.0286 | 0.0357 | 0.0435 | 39% |
| Rb–H | 2.770 | 1 | 0.0183 | 0.0205 | 0.0248 | 0.0295 | 0.0372 | 0.0457 | 40% |
| Rb–H | 2.780 | 1 | 0.0247 | 0.0267 | 0.0307 | 0.0360 | 0.0456 | 0.0564 | 54% |
| Rb–H | 2.782 | 1 | 0.0192 | 0.0214 | 0.0254 | 0.0299 | 0.0374 | 0.0457 | 38% |
| Rb–H | 2.803 | 1 | 0.0251 | 0.0271 | 0.0313 | 0.0368 | 0.0468 | 0.0579 | 49% |
| Rb–H | 2.808 | 1 | 0.0206 | 0.0249 | 0.0318 | 0.0392 | 0.0512 | 0.0640 | 42% |
| Rb–H | 2.837 | 1 | 0.0314 | 0.0337 | 0.0397 | 0.0481 | 0.0631 | 0.0795 | 50% |
| Rb–H | 2.837 | 1 | 0.0269 | 0.0290 | 0.0340 | 0.0407 | 0.0526 | 0.0656 | 46% |
| Rb–H | 2.841 | 1 | 0.0200 | 0.0233 | 0.0291 | 0.0357 | 0.0463 | 0.0576 | 35% |
| Rb–H | 2.843 | 1 | 0.0257 | 0.0280 | 0.0326 | 0.0386 | 0.0493 | 0.0612 | 49% |
| Rb–H | 2.844 | 1 | 0.0284 | 0.0304 | 0.0346 | 0.0405 | 0.0516 | 0.0641 | 52% |
| Rb–H | 2.845 | 1 | 0.0330 | 0.0353 | 0.0420 | 0.0514 | 0.0680 | 0.0860 | 53% |
| Rb–H | 2.856 | 1 | 0.0190 | 0.0228 | 0.0294 | 0.0364 | 0.0476 | 0.0595 | 31% |
| Rb–H | 2.903 | 1 | 0.0290 | 0.0336 | 0.0422 | 0.0527 | 0.0705 | 0.0896 | 57% |
| Rb–H | 2.921 | 1 | 0.0384 | 0.0418 | 0.0506 | 0.0631 | 0.0850 | 0.1084 | 50% |
| Rb–H | 2.927 | 1 | 0.0293 | 0.0340 | 0.0430 | 0.0540 | 0.0725 | 0.0922 | 46% |
| Rb–H | 2.974 | 1 | 0.0297 | 0.0328 | 0.0390 | 0.0470 | 0.0614 | 0.0771 | 23% |
| Rb–H | 2.989 | 1 | 0.0207 | 0.0257 | 0.0339 | 0.0428 | 0.0569 | 0.0718 | 21% |
| Rb–H | 3.098 | 1 | 0.0372 | 0.0413 | 0.0511 | 0.0642 | 0.0867 | 0.1107 | 32% |
| Rb–H | 3.140 | 1 | 0.0440 | 0.0613 | 0.0903 | 0.1231 | 0.1751 | 0.2287 | 36% |
| Rb–H | 3.214 | 1 | 0.0462 | 0.0698 | 0.1073 | 0.1485 | 0.2132 | 0.2795 | 24% |
| Rb–H | 3.250 | 1 | 0.0312 | 0.0448 | 0.0651 | 0.0869 | 0.1215 | 0.1574 | 9% |
| Rb–H | 3.250 | 1 | 0.0426 | 0.0518 | 0.0706 | 0.0935 | 0.1307 | 0.1695 | 23% |
| Rb–H | 3.279 | 1 | 0.0385 | 0.0456 | 0.0604 | 0.0786 | 0.1086 | 0.1401 | 25% |
| Rb–H | 3.323 | 1 | 0.0311 | 0.0425 | 0.0605 | 0.0801 | 0.1114 | 0.1440 | 17% |
| Rb–H | 3.366 | 1 | 0.0303 | 0.0375 | 0.0494 | 0.0630 | 0.0855 | 0.1093 | 10% |
| H–Au | 1.621 | 1 | 0.0085 | 0.0085 | 0.0085 | 0.0085 | 0.0085 | 0.0087 | 86% |
| H–Au | 1.622 | 1 | 0.0085 | 0.0085 | 0.0085 | 0.0085 | 0.0085 | 0.0087 | 86% |
| H–Au | 1.625 | 1 | 0.0085 | 0.0086 | 0.0086 | 0.0086 | 0.0086 | 0.0088 | 86% |
| H–Au | 1.642 | 1 | 0.0087 | 0.0087 | 0.0087 | 0.0088 | 0.0089 | 0.0091 | 86% |
| H–Au | 1.644 | 1 | 0.0087 | 0.0087 | 0.0088 | 0.0088 | 0.0089 | 0.0091 | 85% |
| H–Au | 1.646 | 1 | 0.0088 | 0.0088 | 0.0088 | 0.0089 | 0.0090 | 0.0092 | 85% |
| H–Au | 1.659 | 1 | 0.0093 | 0.0094 | 0.0094 | 0.0096 | 0.0098 | 0.0102 | 81% |
| H–Au | 1.682 | 1 | 0.0102 | 0.0102 | 0.0103 | 0.0105 | 0.0108 | 0.0114 | 80% |
| H–Au | 1.772 | 1 | 0.0123 | 0.0124 | 0.0126 | 0.0129 | 0.0135 | 0.0145 | 75% |

Where a shell is narrow, a measurement sees its thermal σ² and the static variance of its lengths added together. By kind, and split at any gap of over 0.2 Å, these are:

| Pair | Contacts in the primitive cell | Mean length (Å) | Static variance (Å²) | Thermal σ² at 20 K (Å²) | At 300 K | Range of lengths (Å) | Range of σ² at 300 K |
| --- | --- | --- | --- | --- | --- | --- | --- |
| Mg–H | 53 | 1.963 | 0.0026 | 0.0175 | 0.0195 | 1.871 to 2.115 | 0.0156 to 0.0359 |
| K–H from 2.62 Å | 7 | 2.762 | 0.0085 | 0.0278 | 0.0456 | 2.618 to 2.931 | 0.0291 to 0.0565 |
| K–H from 3.14 Å | 1 | 3.137 | 0.0000 | 0.0318 | 0.0618 | 3.137 to 3.137 | 0.0618 to 0.0618 |
| Rb–H | 29 | 2.946 | 0.0390 | 0.0282 | 0.0544 | 2.704 to 3.366 | 0.0284 to 0.1485 |
| H–Au | 9 | 1.657 | 0.0020 | 0.0093 | 0.0094 | 1.621 to 1.772 | 0.0085 to 0.0129 |

#### Pair distribution

Every pair within 13.5 Å adds a Gaussian of variance σ² at its distance. With ρᵢⱼ(r) the pairs of two elements per Å and per atom, each counted from both of its atoms, ρ the atoms per Å³ and w an element's weight, G(r) = Σ wᵢ·wⱼ·ρᵢⱼ(r)/(⟨w⟩²·r) − 4πr·ρ. Here ρ = 1/14.760. For X-rays w is taken as the atomic number. At 300 K, in 1/Å²:

| r (Å) | X-rays |
| --- | --- |
| 1.20 | −1.02 |
| 1.30 | −1.11 |
| 1.40 | −1.17 |
| 1.50 | −1.13 |
| 1.60 | −0.99 |
| 1.70 | −1.07 |
| 1.80 | −1.28 |
| 1.90 | −1.39 |
| 2.00 | −1.50 |
| 2.10 | −1.67 |
| 2.20 | −1.82 |
| 2.30 | −1.93 |
| 2.40 | −2.00 |
| 2.50 | −2.01 |
| 2.60 | −1.88 |
| 2.70 | −1.68 |
| 2.80 | −1.54 |
| 2.90 | −1.35 |
| 3.00 | −1.22 |
| 3.10 | −0.87 |
| 3.20 | 0.07 |
| 3.30 | 1.89 |
| 3.40 | 4.02 |
| 3.50 | 5.01 |
| 3.60 | 4.25 |
| 3.70 | 2.78 |
| 3.80 | 1.75 |
| 3.90 | 1.26 |
| 4.00 | 0.96 |
| 4.10 | 0.79 |
| 4.20 | 0.77 |
| 4.30 | 0.79 |
| 4.40 | 0.63 |
| 4.50 | 0.17 |
| 4.60 | −0.56 |
| 4.70 | −1.42 |
| 4.80 | −2.18 |
| 4.90 | −2.67 |
| 5.00 | −2.79 |
| 5.10 | −2.60 |
| 5.20 | −2.17 |
| 5.30 | −1.55 |
| 5.40 | −0.95 |
| 5.50 | −0.69 |
| 5.60 | −0.75 |
| 5.70 | −0.84 |
| 5.80 | −0.74 |
| 5.90 | −0.42 |
| 6.00 | 0.11 |
| 6.10 | 0.77 |
| 6.20 | 1.35 |
| 6.30 | 1.67 |
| 6.40 | 1.70 |
| 6.50 | 1.53 |
| 6.60 | 1.32 |
| 6.70 | 1.12 |
| 6.80 | 0.98 |
| 6.90 | 0.87 |
| 7.00 | 0.70 |
| 7.10 | 0.35 |
| 7.20 | −0.13 |
| 7.30 | −0.59 |
| 7.40 | −0.93 |
| 7.50 | −1.17 |
| 7.60 | −1.38 |
| 7.70 | −1.60 |
| 7.80 | −1.82 |
| 7.90 | −1.99 |
| 8.00 | −2.01 |

#### Kinetic energies and isotopes

An atom's kinetic energy K is half of its share of every mode's energy, and its mean force constant is its mass times its mean square angular frequency. K exceeds the classical 3kT/2 by an amount that, when hot, goes as the force constant over the mass, so among one element's sites the stiffest draws the heavy isotopes most. Modes too soft to count elsewhere are given their classical energy here. For a nominal isotope one unit heavier than the element's mean mass m, whether or not it has one, ln β = (K/kT − 3/2)/(m + 1), to first order in the mass. For the first site below at 300 K that is (95.264/25.852 − 1.5)/(1.01 + 1) = 1088.14×10⁻³. Between two phases at equilibrium the difference of their 1000 ln β is the vibrational part of the fractionation, per thousand. In the heaviest elements the nucleus's size matters more.

| Element | Atoms | Nearest neighbour (Å) | K at 20 K (meV) | K at 300 K | K at 600 K | Force constant (N/m) | 1000 ln β at 300 K | At 600 K |
| --- | --- | --- | --- | --- | --- | --- | --- | --- |
| H | 1 | 1.972 | 93.122 | 95.264 | 112.553 | 62 | 1088.14 | 337.09 |
| H | 1 | 1.682 | 90.854 | 96.106 | 116.193 | 74 | 1104.36 | 372.15 |
| H | 1 | 1.903 | 89.276 | 92.394 | 111.050 | 60 | 1032.84 | 322.61 |
| H | 1 | 1.980 | 93.354 | 95.386 | 112.588 | 62 | 1090.49 | 337.42 |
| H | 1 | 1.642 | 103.660 | 108.503 | 126.563 | 99 | 1343.17 | 472.03 |
| H | 1 | 1.877 | 86.886 | 90.871 | 110.306 | 59 | 1003.52 | 315.44 |
| H | 1 | 1.979 | 94.957 | 96.876 | 113.664 | 64 | 1119.18 | 347.79 |
| H | 1 | 1.772 | 78.292 | 84.218 | 106.618 | 53 | 875.35 | 279.92 |
| H | 1 | 1.879 | 85.796 | 89.633 | 109.285 | 56 | 979.66 | 305.61 |
| H | 1 | 1.871 | 90.362 | 93.908 | 112.493 | 63 | 1062.01 | 336.51 |
| H | 1 | 1.621 | 101.171 | 106.106 | 125.152 | 97 | 1297.00 | 458.44 |
| H | 1 | 1.990 | 92.652 | 94.733 | 112.121 | 61 | 1077.90 | 332.93 |
| H | 1 | 1.880 | 91.420 | 94.592 | 112.806 | 63 | 1075.19 | 339.53 |
| H | 1 | 1.625 | 101.124 | 106.207 | 125.081 | 96 | 1298.93 | 457.76 |
| H | 1 | 2.007 | 91.431 | 93.567 | 111.249 | 59 | 1055.45 | 324.53 |
| H | 1 | 1.879 | 88.241 | 91.850 | 110.889 | 60 | 1022.37 | 321.06 |
| H | 1 | 1.622 | 101.540 | 106.486 | 125.387 | 97 | 1304.32 | 460.70 |
| H | 1 | 1.968 | 92.906 | 94.979 | 112.314 | 61 | 1082.64 | 334.78 |
| H | 1 | 1.926 | 92.380 | 95.359 | 113.438 | 65 | 1089.96 | 345.61 |
| H | 1 | 1.659 | 93.139 | 98.850 | 119.148 | 82 | 1157.21 | 400.61 |
| H | 1 | 1.961 | 88.512 | 91.419 | 110.238 | 58 | 1014.07 | 314.79 |
| H | 1 | 1.934 | 93.167 | 96.133 | 114.013 | 66 | 1104.87 | 351.15 |
| H | 1 | 1.646 | 103.167 | 107.932 | 126.010 | 97 | 1332.17 | 466.71 |
| H | 1 | 1.951 | 90.416 | 93.583 | 112.098 | 62 | 1055.75 | 332.71 |
| H | 1 | 1.951 | 91.551 | 94.412 | 112.540 | 63 | 1071.72 | 336.96 |
| H | 1 | 1.644 | 101.843 | 106.955 | 125.478 | 97 | 1313.35 | 461.58 |
| H | 1 | 1.939 | 90.973 | 93.841 | 112.115 | 62 | 1060.73 | 332.86 |
| Mg | 1 | 1.903 | 22.961 | 44.469 | 80.645 | 124 | 8.70 | 2.36 |
| Mg | 1 | 1.899 | 22.936 | 44.461 | 80.640 | 124 | 8.69 | 2.36 |
| Mg | 1 | 1.877 | 23.348 | 44.696 | 80.788 | 130 | 9.05 | 2.47 |
| Mg | 1 | 1.871 | 23.411 | 44.731 | 80.804 | 131 | 9.10 | 2.48 |
| Mg | 1 | 1.878 | 23.048 | 44.525 | 80.685 | 126 | 8.78 | 2.39 |
| Mg | 1 | 1.880 | 23.023 | 44.504 | 80.672 | 125 | 8.75 | 2.38 |
| Mg | 1 | 1.950 | 20.819 | 43.470 | 80.066 | 100 | 7.17 | 1.92 |
| Mg | 1 | 1.934 | 20.996 | 43.512 | 80.085 | 100 | 7.24 | 1.93 |
| Mg | 1 | 1.939 | 21.003 | 43.637 | 80.182 | 105 | 7.43 | 2.01 |
| K | 1 | 2.618 | 10.281 | 39.825 | 78.088 | 33 | 1.01 | 0.26 |
| Rb | 1 | 2.808 | 5.740 | 39.088 | 77.713 | 21 | 0.14 | 0.04 |
| Rb | 1 | 2.722 | 7.469 | 39.349 | 77.846 | 40 | 0.26 | 0.06 |
| Rb | 1 | 2.704 | 7.753 | 39.390 | 77.868 | 43 | 0.27 | 0.07 |
| Rb | 1 | 2.748 | 6.079 | 39.148 | 77.744 | 26 | 0.17 | 0.04 |
| Au | 1 | 1.625 | 5.406 | 39.519 | 78.031 | 176 | 0.14 | 0.05 |
| Au | 1 | 1.659 | 6.097 | 39.571 | 78.039 | 171 | 0.15 | 0.05 |
| Au | 1 | 1.622 | 5.683 | 39.549 | 78.050 | 182 | 0.15 | 0.05 |
| Au | 1 | 1.621 | 5.580 | 39.531 | 78.039 | 178 | 0.15 | 0.05 |

### Limits

As a test, six supercells were drawn from the harmonic phonons' own distribution of displacements, with zero-point motion. This is the rms force that the harmonic constants miss in them, as a share of the whole, at the first of 100, 300 and 600 K where it passes 40%. The test's supercell is smaller than the phonons', and has harmonic constants of its own. A large share need not shift an element's mean frequency much.

| T (K) | All atoms of ordering F1-1 | H | Mg | K | Rb | Au |
| --- | --- | --- | --- | --- | --- | --- |
| 100 | 37% | 35% | 44% | 34% | 46% | 36% |
| 300 | 41% | 40% | 45% | 41% | 44% | 41% |

| T (K) | All atoms of ordering F1-2 | H | Mg | K | Rb | Au |
| --- | --- | --- | --- | --- | --- | --- |
| 100 | 36% | 34% | 42% | 36% | 33% | 37% |
| 300 | 42% | 40% | 45% | 37% | 44% | 43% |

| T (K) | All atoms of ordering F1-3 | H | Mg | K | Rb | Au |
| --- | --- | --- | --- | --- | --- | --- |
| 100 | 39% | 36% | 45% | 36% | 39% | 42% |
| 300 | 43% | 42% | 45% | 40% | 50% | 44% |

The motion is harmonic, so the peaks are symmetric. These values have no error bar of their own. In ordering F1-1 41% of the rms force at 300 K isn't harmonic, so its values at that temperature and above are rough. For Rb in ordering F1-1 46% of the rms force isn't harmonic at 100 K, so that element's motion is rough from there. In ordering F1-2 42% of the rms force at 300 K isn't harmonic, so its values at that temperature and above are rough. For Mg in ordering F1-2 42% of the rms force isn't harmonic at 100 K, so that element's motion is rough from there. In ordering F1-3 43% of the rms force at 300 K isn't harmonic, so its values at that temperature and above are rough. For Mg in ordering F1-3 45% of the rms force isn't harmonic at 100 K, so that element's motion is rough from there. No separate long-range electric term is added to the phonons, so the splitting of longitudinal from transverse optical modes is missing at Γ and rough near it. The Rb–H shell has no clear end, as the next distance after 3.337 Å is 3.644 Å. No G(r) is given for neutrons, since the mean scattering length that divides it is near zero or isn't tabulated. Hydrogen's ln β is rough, since it is first order in a mass that doubles.

## Optical properties of KRb4Mg9Au4H27 in polymorph F1

Values are weighted means over 2 orderings of this polymorph, ordering F1-1 (P1) (59%) and ordering F1-2 (P1) (33%), which together stand for 92% of its weight at 300 K. Each one's share includes the orderings that it stands for, which have no DFT of their own.

### Ordering F1-1 (P1)

#### Set-up

The cell has 45 atoms, and these vectors in Å, which fix the axes x, y and z and all fractional coordinates: a₁ = (8.7342, -0.0031, -0.0020); a₂ = (-0.3688, 9.4152, 0.0158); a₃ = (-4.3637, -2.7885, 8.0791). The ground state is that of r²SCAN+rVV10 in VASP, at 600 eV on a 2×2×2 mesh, with 166 valence electrons.

```
       N       E                     dE             d eps       ncg     rms          rms(c)
DAV:   1     0.209887001945E+04    0.20989E+04   -0.78633E+04  2216   0.143E+03
DAV:   2     0.709208586328E+02   -0.20279E+04   -0.18587E+04  2744   0.529E+02
DAV:   3    -0.421147705020E+03   -0.49207E+03   -0.46986E+03  3632   0.333E+02
DAV:   4    -0.480761674463E+03   -0.59614E+02   -0.58828E+02  3584   0.158E+02
DAV:   5    -0.486289851337E+03   -0.55282E+01   -0.55164E+01  3592   0.414E+01
DAV:   6    -0.487454255441E+03   -0.11644E+01   -0.11637E+01  3752   0.128E+01    0.192E+02
DAV:   7    -0.419973906833E+03    0.67480E+02   -0.18533E+01  3320   0.359E+01    0.953E+01
DAV:   8    -0.416076250362E+03    0.38977E+01   -0.49316E+00  3968   0.126E+01    0.253E+01
DAV:   9    -0.414915046226E+03    0.11612E+01   -0.10373E+00  3920   0.597E+00    0.214E+01
DAV:  10    -0.409680329879E+03    0.52347E+01   -0.94284E+00  3776   0.263E+01    0.158E+01
DAV:  11    -0.409310412561E+03    0.36992E+00   -0.40236E+00  3496   0.818E+00    0.154E+01
DAV:  12    -0.408732354050E+03    0.57806E+00   -0.13791E+00  3536   0.129E+01    0.430E+00
DAV:  13    -0.408506058326E+03    0.22630E+00   -0.63614E-01  3432   0.454E+00    0.186E+00
DAV:  14    -0.408531300371E+03   -0.25242E-01   -0.20778E-01  3808   0.209E+00    0.177E+00
DAV:  15    -0.408524048347E+03    0.72520E-02   -0.24690E-02  3824   0.140E+00    0.147E+00
DAV:  16    -0.408531877561E+03   -0.78292E-02   -0.31656E-02  3512   0.126E+00    0.108E+00
DAV:  17    -0.408536872461E+03   -0.49949E-02   -0.11466E-02  3416   0.456E-01    0.850E-01
DAV:  18    -0.408534383846E+03    0.24886E-02   -0.19013E-03  3864   0.474E-01    0.632E-01
DAV:  19    -0.408533839548E+03    0.54430E-03   -0.34687E-03  3672   0.488E-01    0.447E-01
DAV:  20    -0.408533741125E+03    0.98423E-04   -0.12573E-03  3688   0.246E-01    0.292E-01
DAV:  21    -0.408533610148E+03    0.13098E-03   -0.38794E-04  3440   0.145E-01    0.197E-01
DAV:  22    -0.408533559431E+03    0.50718E-04   -0.45926E-04  3744   0.231E-01    0.998E-02
DAV:  23    -0.408533569622E+03   -0.10191E-04   -0.18306E-04  2688   0.552E-02    0.900E-02
DAV:  24    -0.408533568833E+03    0.78840E-06   -0.14933E-05  1768   0.679E-02
   1 F= -.40853357E+03 E0= -.40853357E+03  d E =-.565536E-13
```

Its density was then held while many empty bands were found on other meshes. ε₂ is the sum of the squared dipoles of all the vertical transitions at each energy, integrated by tetrahedra, and ε₁ follows from it by the Kramers–Kronig relation. This treats electrons and holes as independent, so it has no excitons, no local fields and no transitions that need a phonon. These are the optical run's main settings.

```
ENCUT = 600
NBANDS = 276
ISMEAR = -5
SIGMA = 0.03
METAGGA = R2SCAN
LUSE_VDW = True
BPARAM = 11.95
CPARAM = 0.0093
ICHARG = 11
LOPTICS = True
OMEGAMAX = 120
NEDOS = 12001
CSHIFT = 1e-06
```

#### Convergence

On the 3×2×3 mesh VASP's real part begins with the static tensor:

```
  frequency dependent      REAL DIELECTRIC FUNCTION (independent particle, no local field effects) density-density
     E(ev)        X           Y           Z          XY          YZ          ZX
    0.000000    3.764027    3.715311    3.562282   -0.014862    0.030531    0.011812
```

On the 4×3×4 mesh VASP's real part begins with the static tensor:

```
  frequency dependent      REAL DIELECTRIC FUNCTION (independent particle, no local field effects) density-density
     E(ev)        X           Y           Z          XY          YZ          ZX
    0.000000    3.779608    3.709759    3.562009   -0.015499    0.031134    0.011502
```

| Mesh | Distinct points | Bands | Complete to (eV) | Least direct gap (eV) | ε₁(0) along x | Along y | Along z | Mean |
| --- | --- | --- | --- | --- | --- | --- | --- | --- |
| 3×2×3 | 10 | 288 | 24.27 | 2.598 | 3.764 | 3.715 | 3.562 | 3.681 |
| 4×3×4 | 26 | 288 | 24.14 | 2.598 | 3.780 | 3.710 | 3.562 | 3.684 |

A run is complete up to its top band's lowest level, measured from the valence top. VASP rounds the number of bands up to suit its processors, so two meshes can have unlike numbers. The finer mesh is the one used from here on. As a check, the static limit was also summed directly from the dipoles at the mesh's points, as ε = 1 + (8π e²/V) Σ w r²/ΔE, where r² is the squared dipole as a mean over x, y and z, with e² = 14.400 eV Å, V = 664.68 Å³ and w each point's weight with its spins. That gives 3.686, against 3.684 from VASP. Up to 22 eV, where both runs are complete, this sum is 3.614 on the coarser mesh and 3.616 on the finer. The table shows how this sum and the oscillator strengths build up with the transitions' energy.

| Up to (eV) | ε₁(0) so far | Electrons' worth of strength |
| --- | --- | --- |
| 3 | 1.027 | 0.10 |
| 4 | 1.154 | 0.93 |
| 5 | 1.588 | 5.22 |
| 6 | 2.022 | 11.63 |
| 7 | 2.521 | 21.75 |
| 8 | 2.827 | 29.97 |
| 9 | 3.013 | 36.40 |
| 10 | 3.141 | 41.95 |
| 12 | 3.295 | 50.80 |
| 14 | 3.380 | 57.62 |
| 16 | 3.445 | 64.64 |
| 18 | 3.505 | 73.13 |
| 20 | 3.566 | 83.67 |
| 22 | 3.616 | 94.20 |
| 24 | 3.648 | 102.35 |
| 26 | 3.668 | 108.18 |
| 28 | 3.677 | 111.42 |
| 30 | 3.680 | 112.88 |
| all | 3.686 | 118.99 |

A complete set of bands would give about the cell's 166 electrons, so 47 are missing, all in transitions above 24.14 eV. One electron's strength at the energy ΔE adds (4π e² ħ²/mV)/ΔE² = 2.07 eV²/ΔE² to the static permittivity. So the permittivity here is too low, by at most 47 × 2.07/24.14² = 0.17, and by less as far as those transitions lie higher.

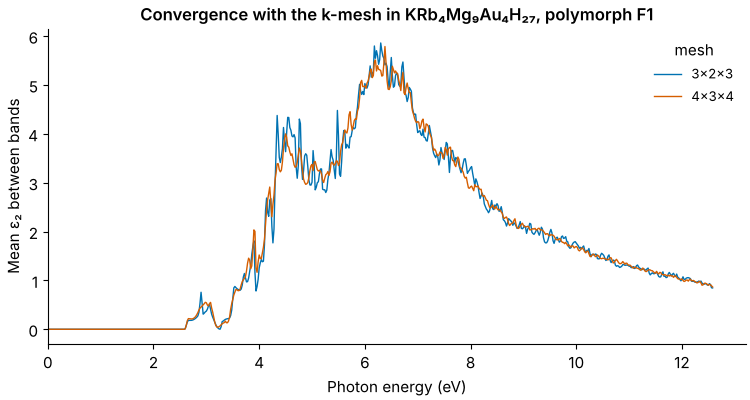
Ordering F1-1 (P1). The mean ε₂ of transitions between bands on each k-mesh, as calculated, with no shift and no further smoothing.

#### The gap

The band edges were sought on the finer mesh and in a further run at the held density, at Γ and at the band edges' own points. These are VASP's levels in eV round the gap, where the edges and the least direct gap lie.

```
 k-point    22 :       0.5000    0.0000    0.5000
  band No.  band energies     occupation
     82      -0.3177      2.00000
     83       0.4915      2.00000
     84       3.4353      0.00000
     85       3.6212      0.00000
 k-point     3 :       0.0000    0.3333    0.0000
  band No.  band energies     occupation
     82      -0.4178      2.00000
     83       0.4036      2.00000
     84       3.0236      0.00000
     85       3.1364      0.00000
 k-point     1 :       0.0000    0.0000    0.0000
  band No.  band energies     occupation
     82      -0.3155      2.00000
     83       0.4438      2.00000
     84       3.0415      0.00000
     85       3.3113      0.00000
```

So r²SCAN+rVV10 has the valence top at (0.5, 0, 0.5) and the conduction bottom at (0, 0.333, 0), and its gap is 3.0236 − 0.4915 = 2.532 eV. The least direct gap is 2.598 eV, at Γ.

A semilocal functional tends to make gaps too narrow, so the levels were calculated again in the hybrid HSE06. A gap needs fewer k-points than a spectrum does. It was run at 500 eV on a 2×2×2 mesh, with the band edges' own points added at no weight where the mesh lacks them. r²SCAN was run first with the same settings and no rVV10, to give the starting orbitals and a gap to compare with.

```
 k-point     6 :       0.5000    0.0000    0.5000
  band No.  band energies     occupation
     82      -0.3038      2.00000
     83       0.5144      2.00000
     84       3.5051      0.00000
     85       3.6745      0.00000
 k-point     3 :       0.0000    0.5000    0.0000
  band No.  band energies     occupation
     82      -0.4405      2.00000
     83       0.4159      2.00000
     84       3.0889      0.00000
     85       3.1565      0.00000
 k-point     5 :       0.0000    0.0000    0.5000
  band No.  band energies     occupation
     82      -0.4432      2.00000
     83       0.4837      2.00000
     84       3.1404      0.00000
     85       3.4757      0.00000
```

Its gap is 3.0889 − 0.5144 = 2.575 eV, and its least direct gap among these few points 2.657 eV. The hybrid then took these settings and cycles.

```
ENCUT = 500
NBANDS = 104
GGA = PE
LHFCALC = True
HFSCREEN = 0.20787
PRECFOCK = Fast
```

```
       N       E                     dE             d eps       ncg     rms          rms(c)
DAV:   1    -0.148902558434E+03   -0.14890E+03   -0.31267E+00  3040   0.163E+01    0.885E+00
DAV:   2    -0.148948410967E+03   -0.45853E-01   -0.30824E-01  3576   0.229E+00    0.111E+01
DAV:   3    -0.148946267075E+03    0.21439E-02   -0.22582E-02  3624   0.991E-01    0.781E+00
DAV:   4    -0.148943116647E+03    0.31504E-02   -0.97149E-03  3424   0.605E-01    0.574E+00
DAV:   5    -0.148942040176E+03    0.10765E-02   -0.25960E-03  2352   0.331E-01    0.421E+00
DAV:   6    -0.148941607603E+03    0.43257E-03   -0.22239E-03  1968   0.270E-01    0.316E+00
DAV:   7    -0.148941405065E+03    0.20254E-03   -0.55545E-04  1360   0.228E-01
   1 F= -.14894141E+03 E0= -.14894141E+03  d E =-.213540E-89
```

These are its levels at every point that was run.

```
 k-point     1 :       0.0000    0.0000    0.0000
  band No.  band energies     occupation
     82      -0.6730      2.00000
     83       0.1025      2.00000
     84       3.2854      0.00000
     85       3.5270      0.00000
 k-point     2 :       0.5000    0.0000    0.0000
  band No.  band energies     occupation
     82      -0.7608      2.00000
     83       0.1323      2.00000
     84       3.6878      0.00000
     85       3.9163      0.00000
 k-point     3 :       0.0000    0.5000    0.0000
  band No.  band energies     occupation
     82      -0.8162      2.00000
     83       0.0410      2.00000
     84       3.2218      0.00000
     85       3.2987      0.00000
 k-point     4 :       0.5000    0.5000    0.0000
  band No.  band energies     occupation
     82      -0.7868      2.00000
     83       0.0667      2.00000
     84       3.6487      0.00000
     85       3.7273      0.00000
 k-point     5 :       0.0000    0.0000    0.5000
  band No.  band energies     occupation
     82      -0.8254      2.00000
     83       0.1210      2.00000
     84       3.2738      0.00000
     85       3.6245      0.00000
 k-point     6 :       0.5000    0.0000    0.5000
  band No.  band energies     occupation
     82      -0.6903      2.00000
     83       0.1512      2.00000
     84       3.6416      0.00000
     85       3.8357      0.00000
 k-point     7 :       0.0000    0.5000    0.5000
  band No.  band energies     occupation
     82      -0.8756      2.00000
     83       0.0604      2.00000
     84       3.2900      0.00000
     85       3.8779      0.00000
 k-point     8 :       0.5000    0.5000    0.5000
  band No.  band energies     occupation
     82      -0.7440      2.00000
     83       0.0528      2.00000
     84       3.6955      0.00000
     85       3.7551      0.00000
 k-point     9 :      -0.3333    0.0000    0.3333
  band No.  band energies     occupation
     82      -0.6945      2.00000
     83       0.1403      2.00000
     84       3.5540      0.00000
     85       3.7590      0.00000
 k-point    10 :       0.0000    0.3333    0.0000
  band No.  band energies     occupation
     82      -0.7778      2.00000
     83       0.0561      2.00000
     84       3.2506      0.00000
     85       3.3476      0.00000
```

The valence top lies at (0.5, 0, 0.5) and the conduction bottom at (0, 0.5, 0), so the gap is 3.2218 − 0.1512 = 3.071 eV. Among these points the least direct gap is 3.153 eV, at (0, 0, 0.5). At the same settings the hybrid thus changes the gap by +0.496 eV. Those settings, with no rVV10, a lower cutoff and fewer points, take the gap from r²SCAN+rVV10's 2.532 to 2.575 eV, which no error bar here covers. Against the gap of the spectrum's own bands, HSE06's lies 3.0706 − 2.5321 = 0.5385 eV higher. Moving all their empty levels up by that puts their least direct gap at 2.598 + 0.538 = 3.14 eV.

For an error bar both were run again on a 2×1×1 mesh. First r²SCAN, then HSE06:

```
 k-point     3 :      -0.3333    0.0000    0.3333
  band No.  band energies     occupation
     82      -0.3174      2.00000
     83       0.5144      2.00000
     84       3.4101      0.00000
     85       3.6110      0.00000
 k-point     4 :       0.0000    0.3333    0.0000
  band No.  band energies     occupation
     82      -0.4103      2.00000
     83       0.4388      2.00000
     84       3.1131      0.00000
     85       3.2128      0.00000
```

```
 k-point     3 :      -0.3333    0.0000    0.3333
  band No.  band energies     occupation
     82      -0.7073      2.00000
     83       0.1380      2.00000
     84       3.5569      0.00000
     85       3.7641      0.00000
 k-point     4 :       0.0000    0.3333    0.0000
  band No.  band energies     occupation
     82      -0.7854      2.00000
     83       0.0667      2.00000
     84       3.2525      0.00000
     85       3.3495      0.00000
```

Here the gaps are 3.1131 − 0.5144 = 2.599 eV and 3.2525 − 0.1380 = 3.115 eV, so the hybrid's change is +0.516 eV. HSE06's gaps on the two meshes differ by |3.0706 − 3.1145| = 0.0439 eV.

Heavy atoms' orbitals make up part of the band edges, so r²SCAN was also run with spinors and spin–orbit coupling, self-consistently on a 2×2×2 mesh with the band edges' own points added. These are the edges without the coupling, and then with it, where each level holds one electron.

```
 k-point     6 :       0.5000    0.0000    0.5000
  band No.  band energies     occupation
     82      -0.6040      2.00000
     83       0.2139      2.00000
     84       3.2039      0.00000
     85       3.3729      0.00000
 k-point     3 :       0.0000    0.5000    0.0000
  band No.  band energies     occupation
     82      -0.7408      2.00000
     83       0.1152      2.00000
     84       2.7875      0.00000
     85       2.8547      0.00000
```

```
 k-point     6 :       0.5000    0.0000    0.5000
  band No.  band energies     occupation
    163      -0.5782      1.00000
    164      -0.5782      1.00000
    165       0.2245      1.00000
    166       0.2245      1.00000
    167       3.1485      0.00000
    168       3.1485      0.00000
    169       3.3829      0.00000
    170       3.3829      0.00000
 k-point     3 :       0.0000    0.5000    0.0000
  band No.  band energies     occupation
    163      -0.7031      1.00000
    164      -0.7031      1.00000
    165       0.1276      1.00000
    166       0.1276      1.00000
    167       2.7696      0.00000
    168       2.7696      0.00000
    169       2.8435      0.00000
    170       2.8435      0.00000
```

The gap goes from 2.7875 − 0.2139 = 2.574 eV to 2.7696 − 0.2245 = 2.545 eV, a change of -0.028 eV. Added to HSE06's gap, that gives 3.04 eV. The spectrum below leaves the coupling out.

#### Which transitions are allowed

A transition's oscillator strength along an axis is f = ΔE |r|² / (ħ²/2m), with r the dipole between its two states, read from VASP's file WAVEDER. It is added up over degenerate levels, for one spin. ħ²/2m is 3.810 eV Å². Here and below, physical constants are CODATA's. V1 is the highest filled band and C1 the lowest empty one. Here a transition counts as allowed if f reaches 0.05 along some axis, as forbidden if it stays under 0.001, and as weak in between. These are the lowest at the points of the further run, among those from at most the 11 highest filled bands to at most the 7 lowest empty ones, with r²SCAN+rVV10's own energies.

At Γ:

| ΔE (eV) | From | To | r² along x, y, z (Å²) | f along x | f along y | f along z | Kind |
| --- | --- | --- | --- | --- | --- | --- | --- |
| 2.598 | V1 (H s 33%, Au d 32% and Au p 18%) | C1 (Au p 43% and Rb s 21%) | 0.0042, 0.0015, 0.0010 | 0.0028 | 0.0010 | 0.0007 | weak |
| 2.868 | V1 (H s 33%, Au d 32% and Au p 18%) | C2 (Au p 36%, K s 16% and Rb s 12%) | 0.0003, 0.3822, 0.0959 | 0.0002 | 0.2877 | 0.0722 | allowed |
| 3.357 | V2 (H s 44%, Au d 31% and Au s 15%) | C1 (Au p 43% and Rb s 21%) | 0.3983, 0.0081, 0.0004 | 0.3509 | 0.0071 | 0.0004 | allowed |
| 3.478 | V1 (H s 33%, Au d 32% and Au p 18%) | C3 (Au d 22%, Mg s 15%, Rb d 12% and Rb s 10%) | 0.0218, 0.2105, 0.0851 | 0.0199 | 0.1922 | 0.0777 | allowed |
| 3.627 | V2 (H s 44%, Au d 31% and Au s 15%) | C2 (Au p 36%, K s 16% and Rb s 12%) | 0.1750, 0.0109, 0.0002 | 0.1666 | 0.0104 | 0.0002 | allowed |
| 3.700 | V1 (H s 33%, Au d 32% and Au p 18%) | C4 (Au p 36%, Rb d 15% and Mg s 12%) | 0.0001, 0.1631, 0.0004 | 0.0001 | 0.1584 | 0.0003 | allowed |
| 3.894 | V3 (H s 63% and Au d 18%) | C1 (Au p 43% and Rb s 21%) | 0.0092, 0.1597, 0.0975 | 0.0094 | 0.1632 | 0.0996 | allowed |
| 3.977 | V4 (H s 80%) | C1 (Au p 43% and Rb s 21%) | 0.0083, 0.0052, 0.0001 | 0.0087 | 0.0054 | 0.0001 | weak |
| 3.985 | V1 (H s 33%, Au d 32% and Au p 18%) | C5 (Au p 26% and Rb d 18%) | 0.0035, 0.2360, 0.0467 | 0.0036 | 0.2468 | 0.0488 | allowed |
| 4.066 | V5 (H s 50% and Au d 29%) | C1 (Au p 43% and Rb s 21%) | 0.4260, 0.0084, 0.0003 | 0.4546 | 0.0089 | 0.0003 | allowed |
| 4.147 | V6 (H s 61% and Au d 18%) | C1 (Au p 43% and Rb s 21%) | 0.1083, 0.0233, 0.0033 | 0.1179 | 0.0253 | 0.0036 | allowed |
| 4.163 | V3 (H s 63% and Au d 18%) | C2 (Au p 36%, K s 16% and Rb s 12%) | 0.0285, 0.0359, 0.0331 | 0.0311 | 0.0392 | 0.0362 | weak |

At (-0.333, 0, 0.333):

| ΔE (eV) | From | To | r² along x, y, z (Å²) | f along x | f along y | f along z | Kind |
| --- | --- | --- | --- | --- | --- | --- | --- |
| 2.846 | V1 (H s 34%, Au d 33% and Au p 17%) | C1 (Au p 36% and Rb s 15%) | 0.0704, 0.0487, 0.0053 | 0.0526 | 0.0364 | 0.0040 | allowed |
| 3.062 | V1 (H s 34%, Au d 33% and Au p 17%) | C2 (Au p 37% and Rb s 11%) | 0.0421, 0.1761, 0.0536 | 0.0338 | 0.1415 | 0.0431 | allowed |
| 3.279 | V1 (H s 34%, Au d 33% and Au p 17%) | C3 (Au p 31%, Mg s 16%, Rb d 11% and Au d 11%) | 0.0279, 0.0281, 0.0037 | 0.0240 | 0.0242 | 0.0032 | weak |
| 3.547 | V1 (H s 34%, Au d 33% and Au p 17%) | C4 (Au p 33% and Rb d 11%) | 0.0443, 0.0066, 0.0151 | 0.0412 | 0.0062 | 0.0140 | weak |
| 3.650 | V2 (H s 52% and Au d 26%) | C1 (Au p 36% and Rb s 15%) | 0.0759, 0.0861, 0.1022 | 0.0728 | 0.0825 | 0.0979 | allowed |
| 3.693 | V1 (H s 34%, Au d 33% and Au p 17%) | C5 (Mg s 19%, Au d 14% and Rb d 13%) | 0.0021, 0.2345, 0.0527 | 0.0021 | 0.2273 | 0.0511 | allowed |
| 3.828 | V1 (H s 34%, Au d 33% and Au p 17%) | C6 (Mg s 17%, Au p 17% and H s 10%) | 0.0472, 0.0039, 0.0082 | 0.0474 | 0.0039 | 0.0083 | weak |
| 3.867 | V2 (H s 52% and Au d 26%) | C2 (Au p 37% and Rb s 11%) | 0.0672, 0.0107, 0.0043 | 0.0682 | 0.0108 | 0.0044 | allowed |
| 3.912 | V3 (H s 44% and Au d 33%) | C1 (Au p 36% and Rb s 15%) | 0.0058, 0.0043, 0.0041 | 0.0060 | 0.0044 | 0.0042 | weak |
| 4.084 | V2 (H s 52% and Au d 26%) | C3 (Au p 31%, Mg s 16%, Rb d 11% and Au d 11%) | 0.0049, 0.0968, 0.1255 | 0.0053 | 0.1038 | 0.1345 | allowed |
| 4.099 | V1 (H s 34%, Au d 33% and Au p 17%) | C7 (Mg s 18%, Au p 17% and Rb d 14%) | 0.0012, 0.2909, 0.0550 | 0.0013 | 0.3130 | 0.0592 | allowed |
| 4.129 | V3 (H s 44% and Au d 33%) | C2 (Au p 37% and Rb s 11%) | 0.0734, 0.0031, 0.0057 | 0.0796 | 0.0033 | 0.0061 | allowed |

At (0, 0.333, 0):

| ΔE (eV) | From | To | r² along x, y, z (Å²) | f along x | f along y | f along z | Kind |
| --- | --- | --- | --- | --- | --- | --- | --- |
| 2.620 | V1 (H s 34%, Au d 32% and Au p 18%) | C1 (Au p 42% and Rb s 22%) | 0.0039, 0.0238, 0.0278 | 0.0027 | 0.0164 | 0.0191 | weak |
| 2.733 | V1 (H s 34%, Au d 32% and Au p 18%) | C2 (Au p 40% and Rb s 17%) | 0.0001, 0.2848, 0.0163 | 0.0001 | 0.2043 | 0.0117 | allowed |
| 3.441 | V2 (H s 39%, Au d 34% and Au s 16%) | C1 (Au p 42% and Rb s 22%) | 0.3354, 0.0080, 0.0022 | 0.3029 | 0.0072 | 0.0020 | allowed |
| 3.554 | V2 (H s 39%, Au d 34% and Au s 16%) | C2 (Au p 40% and Rb s 17%) | 0.4471, 0.0005, 0.0050 | 0.4171 | 0.0004 | 0.0047 | allowed |
| 3.750 | V3 (H s 71% and Au d 11%) | C1 (Au p 42% and Rb s 22%) | 0.0028, 0.1524, 0.0659 | 0.0027 | 0.1500 | 0.0649 | allowed |
| 3.757 | V1 (H s 34%, Au d 32% and Au p 18%) | C3 (Au p 32% and Rb d 16%) | 0.0003, 0.0656, 0.0109 | 0.0003 | 0.0647 | 0.0108 | allowed |
| 3.863 | V3 (H s 71% and Au d 11%) | C2 (Au p 40% and Rb s 17%) | 0.0049, 0.0155, 0.0187 | 0.0049 | 0.0157 | 0.0189 | weak |
| 3.934 | V4 (H s 59% and Au d 20%) | C1 (Au p 42% and Rb s 22%) | 0.1426, 0.0247, 0.0220 | 0.1473 | 0.0255 | 0.0227 | allowed |
| 3.962 | V5 (H s 74% and Au d 10%) | C1 (Au p 42% and Rb s 22%) | 0.0557, 0.0012, 0.0082 | 0.0580 | 0.0012 | 0.0085 | allowed |
| 3.980 | V1 (H s 34%, Au d 32% and Au p 18%) | C4 (Au d 18%, Rb d 16%, Au p 15% and H s 10%) | 0.0005, 0.0672, 0.0507 | 0.0005 | 0.0702 | 0.0530 | allowed |
| 4.047 | V4 (H s 59% and Au d 20%) | C2 (Au p 40% and Rb s 17%) | 0.1642, 0.0361, 0.0095 | 0.1744 | 0.0384 | 0.0101 | allowed |
| 4.075 | V5 (H s 74% and Au d 10%) | C2 (Au p 40% and Rb s 17%) | 0.0620, 0.0152, 0.0095 | 0.0663 | 0.0163 | 0.0102 | allowed |

The lowest transition, at Γ, goes from H s 33%, Au d 32% and Au p 18% to Au p 43% and Rb s 21%. It is weak, with f = 0.003 along x. The lowest allowed one at the points listed lies 0.135 eV higher, at (0, 0.333, 0).

#### The spectrum

These are rows of VASP's imaginary part, every 0.1 eV and then every 0.5, on the 4×3×4 mesh, from just under the gap, before any shift.

```
  frequency dependent IMAGINARY DIELECTRIC FUNCTION (independent particle, no local field effects) density-density
     E(ev)      X         Y         Z        XY        YZ        ZX
    2.300000    0.000000    0.000000    0.000000    0.000000    0.000000    0.000000
    2.400000    0.000000    0.000000    0.000000    0.000000    0.000000    0.000000
    2.500000    0.000000    0.000000    0.000000    0.000000    0.000000    0.000000
    2.600000    0.000616    0.001149    0.000560    0.000000    0.000564    0.000175
    2.700000    0.131393    0.400083    0.108989   -0.052486    0.154032    0.009715
    2.800000    0.206766    0.483788    0.103824   -0.073507    0.165090   -0.016149
    2.900000    0.366788    0.801586    0.192125   -0.104513    0.302072   -0.069148
    3.000000    0.545719    0.768203    0.241751   -0.191919    0.311313   -0.111486
    3.100000    0.542834    0.539515    0.213730   -0.238315    0.229012   -0.040891
    3.200000    0.059121    0.049462    0.022158   -0.022351    0.018794   -0.003054
    3.300000    0.134515    0.141807    0.063313   -0.072652    0.056395   -0.025959
    3.400000    0.166913    0.147841    0.082113   -0.040897    0.040289    0.000537
    3.500000    1.281268    0.349709    0.197607   -0.100991    0.027228    0.065647
    3.600000    1.598830    0.463270    0.300407   -0.015101   -0.027909    0.044087
    3.700000    1.597389    0.871201    0.556469    0.198817    0.030339   -0.044150
    3.800000    2.250240    1.291633    0.841738    0.294374   -0.376040   -0.186839
    3.900000    3.568350    1.559559    0.950734   -0.079546   -0.529126    0.031084
    4.000000    2.402150    1.470903    0.732516   -0.113757   -0.089200    0.127204
    4.100000    2.995882    1.565726    0.881896   -0.161773   -0.349747   -0.059993
    4.200000    4.982172    2.339842    1.431329   -0.117884   -0.299815   -0.112867
    4.300000    4.864003    2.861600    1.593165   -0.209627   -0.892130    0.260330
    4.400000    4.335039    3.275466    2.065116   -0.085727   -1.457011    0.316727
    4.500000    4.775657    4.461522    2.811292    0.026889   -1.472854    0.302797
    4.600000    3.996544    4.056716    2.581305    0.246226   -1.682897   -0.063672
    4.700000    3.928176    3.768961    2.277972    0.186225   -0.997694   -0.029064
    4.800000    3.918373    4.010581    2.480064    0.229844   -0.436465   -0.030343
    4.900000    3.614772    3.214047    2.099405   -0.051809   -0.447374   -0.072603
    5.000000    3.450333    3.841536    2.843193   -0.071746   -0.475360   -0.023322
    5.100000    3.187321    3.921670    2.700673   -0.059828   -0.400302    0.069354
    5.200000    3.044459    3.293079    2.805720   -0.163749   -0.603449    0.106972
    5.300000    3.261140    3.550580    2.937058    0.040272   -0.335685    0.238472
    5.400000    3.239718    3.726918    3.168536   -0.070743   -0.259201    0.239671
    5.500000    3.232548    3.465452    3.284757    0.001299   -0.244309    0.120732
    5.600000    3.528855    4.195140    4.143644    0.183929   -0.213150    0.168342
    5.700000    4.140452    4.586082    4.442569    0.166003   -0.288976   -0.024112
    5.800000    3.405531    4.476515    4.949930   -0.014766   -0.130822   -0.022763
    5.900000    3.712464    4.769610    5.682074   -0.092972    0.146714   -0.018075
    6.000000    3.683852    5.006779    6.248839    0.064402    0.726697    0.150093
    6.100000    3.993222    5.177956    6.676447    0.180529    0.447078    0.117509
    6.200000    4.643515    5.394528    6.528720    0.119825    0.446630    0.029167
    6.300000    4.248107    4.998552    6.692555   -0.062995    0.685604   -0.099572
    6.400000    4.800605    4.914185    6.627426    0.185922    1.040532   -0.194945
    6.500000    4.599252    4.841233    5.747345    0.125014    0.881308    0.060344
    6.600000    4.603344    4.809374    6.300549   -0.016967    0.979434    0.098635
    6.700000    4.801588    4.727987    5.768710    0.021280    0.847026    0.064234
    6.800000    5.386270    4.341144    5.308081   -0.127727    0.620222    0.191664
    6.900000    4.781605    3.835457    4.841501   -0.111265    0.514808   -0.004717
    7.000000    4.583611    3.456823    4.738166    0.013826    0.781622    0.008977
    7.100000    4.491996    3.770748    4.648819   -0.006813    0.949710    0.116784
    7.200000    4.569373    3.618859    4.340513    0.004142    0.772553   -0.088002
    7.300000    3.705988    3.344348    3.813743   -0.170508    0.660763   -0.051279
    7.400000    3.781487    3.056466    3.841180   -0.175355    0.597697   -0.140364
    7.500000    3.842003    3.191622    3.631195   -0.053016    0.602596   -0.056013
    7.600000    3.828888    3.427328    3.876742   -0.149988    0.694717   -0.094927
    7.700000    3.231567    3.306142    3.547067    0.044040    0.648724   -0.032474
    7.800000    2.822342    3.497862    3.531122    0.013741    0.801665    0.042607
    7.900000    2.716960    3.204461    3.316748    0.048443    0.622561    0.052004
    8.000000    2.543382    3.194554    3.006467   -0.031575    0.670464   -0.010126
    8.100000    2.456931    3.233964    3.027920    0.053519    0.650048    0.016292
    8.200000    2.413540    3.201064    3.006664    0.077826    0.662157    0.073120
    8.300000    2.221044    3.010247    2.686161    0.036405    0.442660   -0.062833
    8.400000    2.156122    2.825294    2.519750    0.009684    0.333551   -0.044531
    8.500000    2.236417    2.797722    2.387623    0.004773    0.367374   -0.072019
    8.600000    2.128959    2.724965    2.321181   -0.016345    0.371838   -0.015820
    8.700000    2.030995    2.525485    2.188055   -0.012349    0.318994    0.050283
    8.800000    1.897955    2.475302    2.115202   -0.012988    0.368656    0.058356
    8.900000    1.794030    2.441483    1.939882    0.022858    0.346015   -0.007796
    9.000000    1.853323    2.468641    2.090616    0.066775    0.370195   -0.050521
    9.100000    1.972435    2.381905    1.996449   -0.003717    0.314918   -0.050194
    9.200000    1.995299    2.267933    1.865911    0.019153    0.223859    0.051720
    9.300000    2.112355    2.285772    1.806272    0.007793    0.253369    0.034292
    9.400000    1.948462    2.144330    1.841133   -0.020109    0.195810   -0.059107
    9.500000    1.872131    2.071400    1.791051    0.013300    0.141769   -0.049185
    9.600000    1.790472    2.063155    1.767425   -0.013473    0.156454   -0.034911
    9.700000    1.730995    2.035752    1.785345   -0.007607    0.143700   -0.004312
    9.800000    1.702337    1.865657    1.795860    0.011042    0.123581   -0.005153
    9.900000    1.620163    1.747562    1.664776    0.066202    0.150533   -0.013687
   10.000000    1.631504    1.732748    1.731488    0.022141    0.111415   -0.047101
   10.100000    1.634916    1.665878    1.670228   -0.017296    0.041745   -0.001667
   10.200000    1.529890    1.644109    1.621261   -0.038128    0.047153    0.001848
   10.300000    1.515535    1.497693    1.548774   -0.001143    0.060230   -0.002135
   10.400000    1.498261    1.571976    1.527942    0.017989    0.076073   -0.012448
   10.500000    1.478884    1.431421    1.465423    0.036819   -0.018769   -0.016323
   10.600000    1.467494    1.377523    1.384050    0.042076   -0.000602    0.018405
   10.700000    1.410117    1.274195    1.359901   -0.022577   -0.004054   -0.031615
   10.800000    1.440115    1.256063    1.404140   -0.015018   -0.021170   -0.047604
   10.900000    1.414031    1.290855    1.377674   -0.011184    0.047894   -0.028924
   11.000000    1.349630    1.268377    1.304265   -0.023341   -0.005389    0.001797
   11.100000    1.263471    1.249572    1.316071    0.007531   -0.004779   -0.011011
   11.200000    1.220884    1.176950    1.279788   -0.049748   -0.035903   -0.004850
   11.300000    1.170438    1.189016    1.218237   -0.018264   -0.028585   -0.016286
   11.400000    1.186733    1.219932    1.242430    0.004608   -0.051288    0.006812
   11.500000    1.115910    1.134272    1.187395    0.002349   -0.059495    0.020234
   11.600000    1.112799    1.169026    1.186184   -0.002422   -0.033090    0.022317
   11.700000    1.054751    1.115606    1.161100    0.025549   -0.007207    0.011741
   11.800000    1.020953    1.106329    1.122497   -0.030957   -0.043444    0.023714
   11.900000    1.005378    1.068342    1.128390   -0.013241   -0.036716   -0.005774
   12.000000    1.048387    1.000123    1.041749   -0.018680   -0.033457    0.019130
   12.100000    1.014196    1.015796    1.011099   -0.041161   -0.047595    0.010794
   12.200000    1.047360    0.973016    0.960142    0.001191   -0.020102    0.059350
   12.300000    0.974957    0.928693    0.951625   -0.005065   -0.003082    0.031601
   12.400000    0.927037    0.873854    0.914291   -0.011080   -0.030590    0.005585
   12.500000    0.925123    0.836365    0.932860    0.007834   -0.012516    0.003433
   13.000000    0.819651    0.752503    0.757842    0.003167    0.003211   -0.002786
   13.500000    0.826947    0.746209    0.871028    0.008283   -0.015999   -0.009084
   14.000000    0.826129    0.732945    0.799280   -0.010264   -0.054195    0.012067
   14.500000    0.800540    0.698192    0.736342    0.013481   -0.025046    0.006692
   15.000000    0.775466    0.784774    0.760197    0.018920   -0.063429   -0.011844
   15.500000    0.750510    0.766388    0.741565   -0.010873   -0.074929    0.007399
   16.000000    0.796314    0.751010    0.796389    0.006681   -0.068806    0.041329
   16.500000    0.714345    0.810892    0.794815   -0.017253   -0.035019    0.007858
   17.000000    0.774240    0.880284    0.787615    0.007794   -0.030977   -0.003442
   17.500000    0.755201    0.846319    0.843242   -0.017516   -0.089375    0.031481
   18.000000    0.862971    0.869337    0.849590   -0.012035   -0.042299    0.013813
   18.500000    0.966758    0.899879    0.900553    0.043959    0.023881   -0.017100
   19.000000    0.920665    0.857724    0.878801    0.045247   -0.015095   -0.033148
   19.500000    0.950650    0.970874    0.910655    0.008712    0.007653    0.012931
   20.000000    0.975080    0.908195    0.954108   -0.006287    0.021974    0.024093
   20.500000    0.892132    0.853914    0.889361   -0.023376   -0.037832   -0.010751
   21.000000    0.783686    0.735959    0.786632    0.008823   -0.028256   -0.009298
   21.500000    0.880073    0.744587    0.744793    0.013360   -0.001030   -0.017373
   22.000000    0.695208    0.671285    0.707403   -0.008130   -0.023009    0.023283
   22.500000    0.620811    0.567710    0.584594   -0.004523   -0.038147   -0.017253
   23.000000    0.582504    0.564025    0.597303    0.011373   -0.040733   -0.001225
   23.500000    0.493493    0.494987    0.513342    0.016008   -0.021257   -0.022904
   24.000000    0.469230    0.426533    0.456701   -0.005956   -0.020870   -0.000555
```

Every transition under 30 eV was moved up by the 0.538 eV that brings the gap to HSE06's, with its dipole kept, and ε₁ was found again. That takes the mean static permittivity from 3.68 to 3.48, with principal values from 3.37 to 3.57.

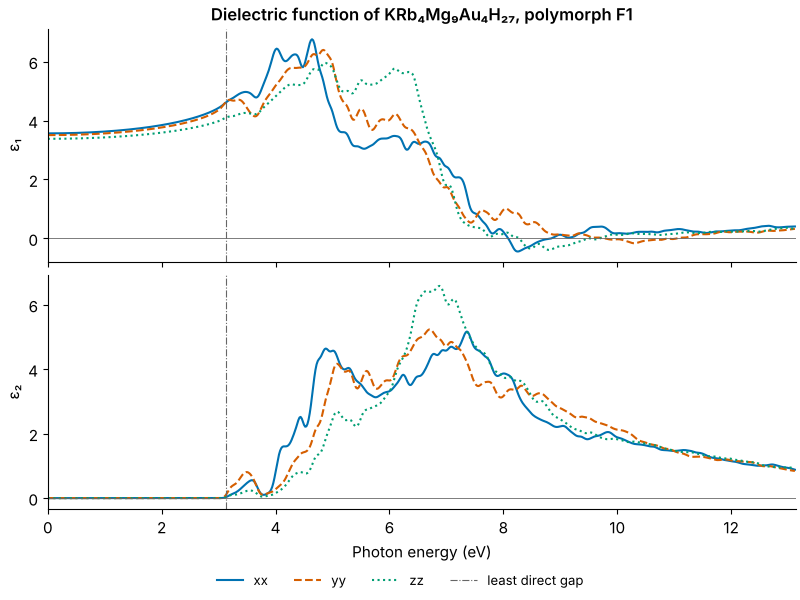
Ordering F1-1 (P1). The real (top) and imaginary (bottom) diagonal parts of the dielectric tensor from independent transitions in r²SCAN+rVV10, moved up by 0.54 eV to HSE06's gap, smoothed by 0.05 eV.

The table gives the tensor that results, in the axes above, each value as a mean over 0.02 eV. The complex index is n + ik = √ε, the absorption coefficient is α = 4πk/λ, and the reflectance face on is |(√ε − 1)/(√ε + 1)|². In the table n, k and α are those of the mean of the tensor's diagonal, and R is the mean over its three principal polarisations.

| Energy (eV) | ε₁ xx | ε₁ yy | ε₁ zz | ε₁ xy | ε₁ xz | ε₁ yz | ε₂ xx | ε₂ yy | ε₂ zz | ε₂ xy | ε₂ xz | ε₂ yz | n | k | α (1/µm) | R (%) |
| --- | --- | --- | --- | --- | --- | --- | --- | --- | --- | --- | --- | --- | --- | --- | --- | --- |
| 0.0 | 3.56 | 3.50 | 3.38 | -0.01 | 0.01 | 0.03 | 0.00 | 0.00 | 0.00 | 0.00 | 0.00 | 0.00 | 1.866 | 0.000 | 0.00 | 9.1 |
| 0.5 | 3.58 | 3.52 | 3.39 | -0.01 | 0.01 | 0.03 | 0.00 | 0.00 | 0.00 | 0.00 | 0.00 | 0.00 | 1.870 | 0.000 | 0.00 | 9.2 |
| 1.0 | 3.63 | 3.56 | 3.43 | -0.01 | 0.01 | 0.03 | 0.00 | 0.00 | 0.00 | 0.00 | 0.00 | 0.00 | 1.881 | 0.000 | 0.00 | 9.3 |
| 1.5 | 3.71 | 3.64 | 3.49 | -0.02 | 0.01 | 0.03 | 0.00 | 0.00 | 0.00 | 0.00 | 0.00 | 0.00 | 1.901 | 0.000 | 0.00 | 9.6 |
| 2.0 | 3.84 | 3.76 | 3.59 | -0.02 | 0.01 | 0.03 | 0.00 | 0.00 | 0.00 | 0.00 | 0.00 | 0.00 | 1.932 | 0.000 | 0.00 | 10.1 |
| 2.2 | 3.92 | 3.83 | 3.64 | -0.02 | 0.01 | 0.03 | 0.00 | 0.00 | 0.00 | 0.00 | 0.00 | 0.00 | 1.948 | 0.000 | 0.00 | 10.3 |
| 2.3 | 3.96 | 3.87 | 3.67 | -0.02 | 0.01 | 0.03 | 0.00 | 0.00 | 0.00 | 0.00 | 0.00 | 0.00 | 1.958 | 0.000 | 0.00 | 10.5 |
| 2.4 | 4.00 | 3.91 | 3.70 | -0.02 | 0.01 | 0.03 | 0.00 | 0.00 | 0.00 | 0.00 | 0.00 | 0.00 | 1.968 | 0.000 | 0.00 | 10.6 |
| 2.5 | 4.05 | 3.96 | 3.74 | -0.03 | 0.01 | 0.03 | 0.00 | 0.00 | 0.00 | 0.00 | 0.00 | 0.00 | 1.979 | 0.000 | 0.00 | 10.8 |
| 2.6 | 4.11 | 4.02 | 3.77 | -0.03 | 0.01 | 0.03 | 0.00 | 0.00 | 0.00 | 0.00 | 0.00 | 0.00 | 1.992 | 0.000 | 0.00 | 11.0 |
| 2.7 | 4.17 | 4.08 | 3.82 | -0.03 | 0.01 | 0.04 | 0.00 | 0.00 | 0.00 | 0.00 | 0.00 | 0.00 | 2.005 | 0.000 | 0.00 | 11.2 |
| 2.8 | 4.24 | 4.15 | 3.86 | -0.04 | 0.01 | 0.04 | 0.00 | 0.00 | 0.00 | 0.00 | 0.00 | 0.00 | 2.021 | 0.000 | 0.00 | 11.4 |
| 2.9 | 4.33 | 4.24 | 3.91 | -0.04 | 0.01 | 0.05 | 0.00 | 0.00 | 0.00 | 0.00 | 0.00 | 0.00 | 2.039 | 0.000 | 0.00 | 11.7 |
| 3.0 | 4.42 | 4.35 | 3.98 | -0.05 | 0.01 | 0.07 | 0.00 | 0.00 | 0.00 | 0.00 | 0.00 | 0.00 | 2.062 | 0.000 | 0.00 | 12.0 |
| 3.1 | 4.56 | 4.54 | 4.06 | -0.07 | 0.01 | 0.11 | 0.00 | 0.00 | 0.00 | 0.00 | 0.00 | 0.00 | 2.095 | 0.000 | 0.00 | 12.5 |
| 3.2 | 4.71 | 4.71 | 4.14 | -0.11 | -0.01 | 0.13 | 0.11 | 0.42 | 0.11 | -0.05 | 0.01 | 0.17 | 2.127 | 0.051 | 1.66 | 13.0 |
| 3.3 | 4.82 | 4.68 | 4.16 | -0.09 | -0.03 | 0.08 | 0.16 | 0.42 | 0.10 | -0.06 | 0.00 | 0.15 | 2.135 | 0.053 | 1.77 | 13.1 |
| 3.4 | 4.95 | 4.73 | 4.26 | -0.09 | -0.04 | 0.08 | 0.31 | 0.72 | 0.16 | -0.09 | -0.05 | 0.26 | 2.157 | 0.092 | 3.16 | 13.5 |
| 3.5 | 4.99 | 4.43 | 4.26 | -0.10 | 0.00 | -0.08 | 0.49 | 0.84 | 0.24 | -0.15 | -0.10 | 0.33 | 2.139 | 0.123 | 4.35 | 13.4 |
| 3.6 | 4.95 | 4.18 | 4.23 | -0.01 | 0.07 | -0.24 | 0.65 | 0.68 | 0.25 | -0.29 | -0.09 | 0.29 | 2.114 | 0.125 | 4.55 | 13.0 |
| 3.7 | 4.74 | 4.16 | 4.23 | 0.18 | 0.08 | -0.34 | 0.20 | 0.15 | 0.07 | -0.08 | -0.01 | 0.07 | 2.092 | 0.033 | 1.24 | 12.5 |
| 3.8 | 5.31 | 4.66 | 4.47 | 0.05 | 0.05 | -0.23 | 0.08 | 0.09 | 0.04 | -0.04 | -0.01 | 0.03 | 2.195 | 0.016 | 0.62 | 14.0 |
| 3.9 | 5.75 | 4.88 | 4.62 | 0.09 | 0.09 | -0.27 | 0.18 | 0.21 | 0.10 | -0.09 | -0.04 | 0.08 | 2.255 | 0.036 | 1.44 | 14.8 |
| 4.0 | 6.65 | 5.22 | 4.84 | 0.06 | 0.09 | -0.30 | 0.82 | 0.28 | 0.15 | -0.08 | 0.04 | 0.04 | 2.361 | 0.088 | 3.58 | 16.3 |
| 4.1 | 6.13 | 5.40 | 4.99 | 0.19 | 0.00 | -0.35 | 1.76 | 0.42 | 0.26 | -0.08 | 0.07 | 0.00 | 2.353 | 0.173 | 7.18 | 16.6 |
| 4.2 | 6.00 | 5.77 | 5.21 | 0.24 | -0.04 | -0.36 | 1.58 | 0.70 | 0.46 | 0.13 | 0.01 | 0.01 | 2.387 | 0.192 | 8.16 | 17.0 |
| 4.3 | 6.34 | 5.87 | 5.29 | 0.02 | 0.01 | -0.64 | 1.85 | 1.07 | 0.70 | 0.32 | -0.19 | -0.18 | 2.428 | 0.248 | 10.81 | 17.8 |
| 4.4 | 6.60 | 5.86 | 5.25 | -0.23 | 0.18 | -0.42 | 2.07 | 1.17 | 0.72 | 0.07 | 0.00 | -0.35 | 2.445 | 0.270 | 12.06 | 18.1 |
| 4.5 | 5.86 | 5.78 | 5.21 | -0.16 | 0.12 | -0.31 | 1.49 | 1.35 | 0.71 | 0.00 | 0.08 | 0.06 | 2.382 | 0.248 | 11.31 | 17.1 |
| 4.6 | 6.78 | 6.06 | 5.59 | -0.07 | -0.02 | -0.65 | 2.41 | 1.51 | 0.80 | -0.14 | 0.00 | -0.20 | 2.498 | 0.315 | 14.69 | 18.9 |
| 4.7 | 6.68 | 6.27 | 5.75 | 0.00 | 0.14 | -0.43 | 4.23 | 2.32 | 1.42 | -0.12 | -0.15 | -0.44 | 2.550 | 0.521 | 24.83 | 20.9 |
| 4.8 | 5.87 | 6.46 | 5.85 | -0.02 | 0.37 | -0.85 | 4.27 | 2.18 | 1.26 | -0.19 | 0.16 | -0.60 | 2.514 | 0.511 | 24.87 | 20.5 |
| 4.9 | 4.59 | 6.13 | 5.88 | 0.16 | 0.13 | -0.83 | 4.83 | 3.27 | 2.04 | -0.14 | 0.31 | -1.22 | 2.451 | 0.689 | 34.23 | 21.3 |
| 5.0 | 4.54 | 6.15 | 5.90 | 0.18 | -0.05 | -0.19 | 4.75 | 3.91 | 2.49 | -0.11 | 0.33 | -1.72 | 2.469 | 0.752 | 38.12 | 22.3 |
| 5.1 | 3.59 | 4.98 | 5.14 | 0.26 | -0.27 | 0.29 | 4.27 | 4.16 | 2.73 | 0.14 | 0.05 | -1.68 | 2.287 | 0.813 | 42.03 | 21.0 |
| 5.2 | 3.60 | 4.51 | 4.88 | -0.01 | -0.05 | 1.08 | 3.91 | 3.80 | 2.38 | 0.25 | -0.07 | -1.34 | 2.215 | 0.759 | 40.01 | 20.0 |
| 5.3 | 3.39 | 4.34 | 5.03 | -0.03 | -0.03 | 1.08 | 4.33 | 4.17 | 2.62 | 0.19 | -0.07 | -0.78 | 2.224 | 0.833 | 44.74 | 20.7 |
| 5.4 | 3.17 | 3.96 | 4.95 | -0.24 | 0.02 | 0.78 | 3.64 | 3.28 | 2.09 | 0.05 | -0.05 | -0.41 | 2.127 | 0.706 | 38.62 | 18.0 |
| 5.5 | 3.09 | 4.55 | 5.53 | -0.09 | 0.11 | 0.70 | 3.59 | 3.64 | 2.54 | -0.06 | -0.08 | -0.59 | 2.220 | 0.733 | 40.87 | 19.4 |
| 5.6 | 3.02 | 4.03 | 5.17 | -0.05 | 0.14 | 0.79 | 3.25 | 4.25 | 2.79 | -0.05 | 0.06 | -0.24 | 2.168 | 0.791 | 44.87 | 19.1 |
| 5.7 | 3.11 | 3.60 | 5.22 | 0.00 | 0.14 | 0.69 | 3.20 | 3.64 | 2.87 | -0.18 | 0.07 | -0.55 | 2.134 | 0.758 | 43.78 | 18.5 |
| 5.8 | 3.39 | 4.04 | 5.26 | 0.15 | 0.16 | 0.94 | 3.16 | 3.43 | 2.91 | -0.06 | 0.18 | -0.48 | 2.181 | 0.726 | 42.65 | 18.6 |
| 5.9 | 3.40 | 4.16 | 5.49 | 0.06 | 0.04 | 0.98 | 3.34 | 3.72 | 3.13 | -0.03 | 0.27 | -0.36 | 2.222 | 0.765 | 45.74 | 19.4 |
| 6.0 | 3.37 | 3.97 | 5.59 | 0.15 | -0.11 | 0.96 | 3.31 | 3.68 | 3.35 | -0.08 | 0.17 | -0.21 | 2.217 | 0.777 | 47.27 | 19.4 |
| 6.1 | 3.44 | 4.33 | 5.89 | 0.14 | -0.08 | 0.87 | 3.54 | 3.95 | 3.85 | 0.19 | 0.23 | -0.10 | 2.288 | 0.826 | 51.08 | 20.6 |
| 6.2 | 3.54 | 3.98 | 5.54 | -0.02 | -0.19 | 0.99 | 3.65 | 4.32 | 4.11 | 0.10 | 0.11 | -0.40 | 2.267 | 0.888 | 55.78 | 21.3 |
| 6.3 | 2.77 | 3.73 | 5.66 | -0.11 | -0.10 | 1.15 | 3.58 | 4.24 | 4.43 | 0.05 | -0.08 | -0.19 | 2.215 | 0.922 | 58.85 | 21.2 |
| 6.4 | 3.35 | 3.68 | 5.69 | -0.01 | -0.02 | 1.26 | 3.47 | 4.71 | 5.23 | -0.14 | -0.05 | 0.05 | 2.280 | 0.980 | 63.57 | 22.3 |
| 6.5 | 3.09 | 3.28 | 4.74 | 0.10 | 0.02 | 1.53 | 3.82 | 4.98 | 6.10 | 0.00 | 0.09 | 0.37 | 2.225 | 1.116 | 73.54 | 23.7 |
| 6.6 | 3.32 | 3.03 | 4.28 | 0.09 | -0.05 | 0.83 | 3.98 | 4.94 | 6.33 | 0.04 | 0.08 | 0.61 | 2.207 | 1.152 | 77.05 | 23.8 |
| 6.7 | 3.35 | 2.69 | 3.62 | -0.12 | -0.21 | 0.91 | 4.14 | 5.27 | 6.23 | 0.19 | 0.11 | 0.52 | 2.162 | 1.205 | 81.86 | 24.5 |
| 6.8 | 2.59 | 2.08 | 3.17 | -0.12 | -0.15 | 1.08 | 4.57 | 5.01 | 6.38 | -0.08 | -0.04 | 0.60 | 2.066 | 1.287 | 88.71 | 25.4 |
| 6.9 | 3.00 | 2.07 | 2.56 | 0.16 | -0.08 | 1.01 | 4.69 | 5.06 | 6.70 | 0.00 | -0.11 | 0.93 | 2.072 | 1.323 | 92.53 | 26.0 |
| 7.0 | 2.48 | 1.93 | 1.69 | -0.08 | 0.15 | 0.69 | 4.38 | 4.55 | 5.81 | 0.12 | -0.08 | 0.88 | 1.917 | 1.281 | 90.88 | 24.4 |
| 7.1 | 2.07 | 1.42 | 1.73 | -0.17 | 0.05 | 0.64 | 4.71 | 4.85 | 6.20 | -0.03 | 0.12 | 0.89 | 1.907 | 1.377 | 99.06 | 26.3 |
| 7.2 | 2.08 | 1.14 | 0.73 | -0.08 | 0.04 | 0.17 | 4.55 | 4.58 | 5.88 | -0.04 | -0.06 | 0.93 | 1.801 | 1.389 | 101.37 | 26.2 |
| 7.3 | 2.10 | 0.74 | 0.59 | -0.18 | 0.08 | 0.20 | 4.85 | 4.35 | 5.24 | -0.08 | 0.14 | 0.73 | 1.745 | 1.379 | 102.05 | 26.3 |
| 7.4 | 0.95 | 0.51 | 0.44 | 0.01 | -0.12 | 0.25 | 5.25 | 4.14 | 5.09 | -0.22 | 0.06 | 0.78 | 1.659 | 1.455 | 109.14 | 27.8 |
| 7.5 | 0.84 | 0.65 | 0.41 | 0.07 | -0.10 | 0.44 | 4.58 | 3.50 | 4.69 | 0.02 | 0.08 | 0.75 | 1.571 | 1.354 | 102.94 | 25.6 |
| 7.6 | 0.69 | 1.10 | 0.46 | -0.03 | -0.03 | 0.30 | 4.60 | 3.47 | 4.44 | 0.01 | 0.00 | 0.93 | 1.578 | 1.321 | 101.76 | 24.5 |
| 7.7 | 0.65 | 0.92 | 0.20 | -0.03 | -0.18 | 0.05 | 4.39 | 3.64 | 4.58 | 0.00 | 0.08 | 0.81 | 1.554 | 1.352 | 105.51 | 25.3 |
| 7.8 | 0.05 | 0.65 | 0.03 | -0.11 | -0.11 | -0.04 | 4.07 | 3.68 | 3.98 | -0.09 | -0.05 | 0.81 | 1.443 | 1.356 | 107.17 | 25.9 |
| 7.9 | 0.32 | 0.63 | 0.14 | 0.02 | -0.11 | 0.02 | 3.71 | 3.11 | 3.92 | -0.18 | -0.12 | 0.56 | 1.407 | 1.271 | 101.80 | 23.9 |
| 8.0 | 0.19 | 0.97 | 0.06 | 0.11 | 0.05 | 0.09 | 3.92 | 3.12 | 3.73 | -0.10 | -0.12 | 0.58 | 1.418 | 1.266 | 102.63 | 23.7 |
| 8.1 | -0.02 | 0.94 | 0.25 | 0.05 | -0.01 | 0.08 | 3.73 | 3.30 | 3.69 | -0.14 | -0.06 | 0.67 | 1.411 | 1.266 | 103.94 | 23.8 |
| 8.2 | -0.48 | 0.86 | 0.00 | 0.18 | 0.04 | -0.01 | 3.53 | 3.30 | 3.54 | -0.01 | -0.05 | 0.70 | 1.338 | 1.290 | 107.25 | 25.0 |
| 8.3 | -0.45 | 0.88 | -0.01 | 0.04 | 0.09 | 0.03 | 3.09 | 3.69 | 3.79 | 0.08 | -0.02 | 0.81 | 1.353 | 1.302 | 109.49 | 25.5 |
| 8.4 | -0.32 | 0.44 | -0.31 | 0.05 | -0.01 | -0.20 | 2.84 | 3.29 | 3.50 | 0.01 | 0.08 | 0.66 | 1.255 | 1.279 | 108.88 | 25.3 |
| 8.5 | -0.25 | 0.53 | -0.39 | 0.02 | -0.06 | -0.13 | 2.57 | 3.02 | 3.09 | 0.00 | 0.05 | 0.62 | 1.195 | 1.210 | 104.28 | 23.9 |
| 8.6 | -0.11 | 0.53 | -0.09 | 0.13 | 0.01 | -0.18 | 2.44 | 3.20 | 2.89 | 0.04 | -0.05 | 0.69 | 1.216 | 1.170 | 101.99 | 22.5 |
| 8.7 | -0.04 | 0.28 | -0.31 | 0.04 | -0.02 | -0.33 | 2.38 | 3.25 | 3.02 | 0.09 | 0.09 | 0.74 | 1.196 | 1.206 | 106.33 | 23.5 |
| 8.8 | -0.05 | 0.20 | -0.37 | -0.03 | -0.11 | -0.44 | 2.38 | 3.06 | 2.76 | 0.07 | -0.04 | 0.50 | 1.154 | 1.184 | 105.63 | 23.4 |
| 8.9 | 0.02 | 0.09 | -0.28 | -0.01 | -0.01 | -0.38 | 2.20 | 2.83 | 2.46 | -0.03 | -0.07 | 0.35 | 1.105 | 1.130 | 101.95 | 22.4 |
| 9.0 | 0.16 | 0.18 | -0.28 | 0.00 | -0.01 | -0.28 | 2.22 | 2.77 | 2.41 | 0.02 | -0.06 | 0.34 | 1.115 | 1.106 | 100.91 | 21.6 |
| 9.1 | 0.02 | 0.12 | -0.26 | 0.00 | 0.05 | -0.29 | 2.27 | 2.69 | 2.34 | -0.01 | -0.04 | 0.40 | 1.095 | 1.113 | 102.64 | 22.0 |
| 9.2 | 0.09 | 0.08 | -0.16 | 0.01 | 0.06 | -0.24 | 2.06 | 2.61 | 2.19 | -0.01 | -0.01 | 0.29 | 1.071 | 1.069 | 99.66 | 21.0 |
| 9.3 | 0.16 | 0.20 | -0.08 | 0.02 | -0.02 | -0.23 | 1.85 | 2.50 | 2.11 | -0.01 | 0.09 | 0.35 | 1.060 | 1.016 | 95.75 | 19.5 |
| 9.4 | 0.11 | 0.06 | -0.14 | 0.07 | -0.06 | -0.30 | 1.89 | 2.54 | 2.00 | -0.01 | -0.01 | 0.37 | 1.037 | 1.033 | 98.43 | 20.3 |
| 9.5 | 0.35 | 0.11 | 0.05 | 0.04 | -0.04 | -0.30 | 1.81 | 2.55 | 2.08 | 0.09 | -0.03 | 0.39 | 1.078 | 0.996 | 95.89 | 18.5 |
| 9.6 | 0.40 | 0.04 | -0.03 | -0.03 | 0.00 | -0.36 | 1.93 | 2.36 | 2.00 | 0.04 | -0.06 | 0.31 | 1.058 | 0.991 | 96.42 | 18.8 |
| 9.7 | 0.42 | 0.04 | 0.02 | 0.01 | 0.05 | -0.37 | 1.93 | 2.35 | 1.86 | 0.03 | 0.04 | 0.26 | 1.052 | 0.973 | 95.70 | 18.4 |
| 9.8 | 0.39 | 0.03 | 0.06 | -0.02 | -0.04 | -0.32 | 2.03 | 2.27 | 1.81 | 0.03 | 0.03 | 0.24 | 1.050 | 0.971 | 96.43 | 18.4 |
| 9.9 | 0.19 | -0.06 | 0.14 | -0.02 | -0.09 | -0.37 | 2.04 | 2.18 | 1.86 | 0.00 | -0.02 | 0.21 | 1.029 | 0.986 | 98.89 | 19.1 |
| 10.0 | 0.19 | -0.03 | 0.10 | 0.03 | -0.01 | -0.37 | 1.88 | 2.14 | 1.84 | 0.00 | -0.07 | 0.17 | 1.010 | 0.967 | 98.02 | 18.8 |
| 10.1 | 0.15 | -0.05 | 0.11 | -0.01 | 0.00 | -0.32 | 1.85 | 2.13 | 1.80 | 0.04 | -0.02 | 0.16 | 0.999 | 0.963 | 98.63 | 18.8 |
| 10.2 | 0.17 | -0.09 | 0.20 | 0.00 | 0.01 | -0.31 | 1.74 | 2.04 | 1.71 | 0.00 | -0.02 | 0.14 | 0.981 | 0.932 | 96.34 | 18.1 |
| 10.3 | 0.21 | -0.18 | 0.17 | 0.03 | 0.01 | -0.31 | 1.66 | 1.90 | 1.76 | -0.01 | -0.04 | 0.15 | 0.960 | 0.924 | 96.46 | 18.3 |
| 10.4 | 0.23 | -0.10 | 0.13 | 0.02 | 0.00 | -0.27 | 1.69 | 1.76 | 1.72 | 0.07 | -0.01 | 0.14 | 0.953 | 0.906 | 95.48 | 17.8 |
| 10.5 | 0.21 | -0.07 | 0.17 | -0.05 | -0.03 | -0.35 | 1.62 | 1.71 | 1.67 | 0.03 | -0.05 | 0.13 | 0.941 | 0.885 | 94.23 | 17.5 |
| 10.6 | 0.26 | -0.04 | 0.13 | -0.05 | 0.05 | -0.35 | 1.57 | 1.63 | 1.62 | 0.02 | -0.03 | 0.06 | 0.929 | 0.864 | 92.83 | 17.2 |
| 10.7 | 0.17 | -0.05 | 0.11 | -0.02 | 0.01 | -0.28 | 1.54 | 1.61 | 1.60 | -0.04 | 0.01 | 0.02 | 0.912 | 0.869 | 94.20 | 17.6 |
| 10.8 | 0.26 | -0.08 | 0.10 | 0.01 | -0.01 | -0.27 | 1.45 | 1.51 | 1.51 | 0.00 | 0.01 | 0.07 | 0.890 | 0.837 | 91.60 | 16.9 |
| 10.9 | 0.26 | 0.00 | 0.14 | 0.02 | -0.01 | -0.28 | 1.44 | 1.53 | 1.48 | 0.01 | -0.02 | 0.07 | 0.902 | 0.824 | 91.08 | 16.3 |
| 11.0 | 0.30 | -0.03 | 0.14 | 0.02 | 0.00 | -0.31 | 1.44 | 1.44 | 1.47 | 0.02 | -0.03 | 0.01 | 0.893 | 0.812 | 90.48 | 16.3 |
| 11.1 | 0.32 | 0.03 | 0.17 | -0.03 | 0.00 | -0.24 | 1.48 | 1.40 | 1.43 | 0.06 | 0.02 | -0.01 | 0.899 | 0.799 | 89.90 | 15.7 |
| 11.2 | 0.26 | 0.00 | 0.17 | -0.06 | -0.02 | -0.25 | 1.53 | 1.38 | 1.46 | -0.01 | -0.04 | 0.00 | 0.898 | 0.812 | 92.22 | 16.2 |
| 11.3 | 0.25 | 0.08 | 0.21 | -0.01 | -0.01 | -0.21 | 1.51 | 1.30 | 1.48 | -0.04 | -0.01 | -0.04 | 0.900 | 0.794 | 90.95 | 15.5 |
| 11.4 | 0.26 | 0.15 | 0.21 | 0.00 | 0.03 | -0.17 | 1.39 | 1.30 | 1.38 | -0.03 | -0.04 | 0.02 | 0.889 | 0.763 | 88.18 | 14.5 |
| 11.5 | 0.18 | 0.14 | 0.18 | -0.01 | 0.04 | -0.24 | 1.39 | 1.30 | 1.35 | 0.01 | -0.01 | 0.00 | 0.873 | 0.772 | 89.95 | 15.2 |
| 11.6 | 0.17 | 0.14 | 0.22 | 0.00 | 0.02 | -0.21 | 1.28 | 1.24 | 1.29 | 0.00 | -0.02 | 0.00 | 0.853 | 0.743 | 87.41 | 14.7 |
| 11.7 | 0.22 | 0.15 | 0.22 | -0.03 | 0.02 | -0.20 | 1.25 | 1.20 | 1.29 | -0.03 | 0.00 | -0.04 | 0.855 | 0.730 | 86.52 | 14.3 |
| 11.8 | 0.23 | 0.23 | 0.21 | 0.02 | 0.02 | -0.18 | 1.27 | 1.20 | 1.29 | -0.02 | -0.02 | -0.04 | 0.865 | 0.724 | 86.55 | 13.8 |
| 11.9 | 0.27 | 0.24 | 0.27 | 0.01 | 0.05 | -0.19 | 1.19 | 1.21 | 1.24 | 0.02 | 0.00 | -0.03 | 0.866 | 0.700 | 84.43 | 13.1 |
| 12.0 | 0.26 | 0.19 | 0.22 | 0.00 | 0.04 | -0.17 | 1.13 | 1.15 | 1.23 | 0.00 | 0.01 | -0.04 | 0.841 | 0.698 | 84.88 | 13.5 |
| 12.1 | 0.27 | 0.25 | 0.25 | 0.00 | 0.01 | -0.12 | 1.12 | 1.12 | 1.16 | -0.01 | 0.05 | -0.06 | 0.842 | 0.673 | 82.52 | 12.6 |
| 12.2 | 0.30 | 0.22 | 0.25 | 0.00 | 0.01 | -0.13 | 1.05 | 1.13 | 1.16 | 0.02 | 0.01 | 0.01 | 0.837 | 0.666 | 82.33 | 12.4 |
| 12.3 | 0.33 | 0.24 | 0.26 | -0.03 | 0.02 | -0.16 | 1.05 | 1.13 | 1.10 | -0.03 | 0.01 | -0.03 | 0.837 | 0.652 | 81.26 | 12.1 |
| 12.4 | 0.36 | 0.21 | 0.28 | 0.01 | 0.00 | -0.13 | 1.03 | 1.12 | 1.11 | -0.01 | 0.00 | -0.04 | 0.839 | 0.648 | 81.48 | 11.9 |
| 12.5 | 0.42 | 0.21 | 0.22 | -0.01 | 0.03 | -0.13 | 0.98 | 1.02 | 1.05 | -0.01 | 0.02 | -0.04 | 0.818 | 0.622 | 78.82 | 11.7 |
| 12.6 | 0.41 | 0.29 | 0.28 | -0.01 | 0.01 | -0.13 | 1.00 | 0.98 | 0.99 | -0.03 | 0.04 | -0.04 | 0.827 | 0.597 | 76.27 | 10.7 |
| 12.7 | 0.42 | 0.25 | 0.30 | 0.03 | 0.03 | -0.10 | 1.08 | 1.01 | 0.98 | -0.03 | 0.03 | -0.02 | 0.835 | 0.613 | 78.90 | 11.0 |
| 12.8 | 0.36 | 0.25 | 0.33 | 0.01 | -0.02 | -0.10 | 1.01 | 0.93 | 0.95 | 0.00 | 0.04 | 0.00 | 0.816 | 0.592 | 76.86 | 10.7 |
| 12.9 | 0.35 | 0.24 | 0.32 | 0.01 | -0.03 | -0.12 | 0.97 | 0.91 | 0.95 | 0.01 | 0.00 | -0.03 | 0.805 | 0.587 | 76.69 | 10.8 |
| 13.0 | 0.40 | 0.28 | 0.36 | 0.01 | -0.02 | -0.09 | 0.94 | 0.88 | 0.98 | 0.00 | 0.01 | -0.03 | 0.818 | 0.570 | 75.16 | 10.0 |
| 13.1 | 0.39 | 0.31 | 0.31 | -0.02 | 0.00 | -0.11 | 0.88 | 0.85 | 0.93 | 0.00 | -0.02 | 0.00 | 0.803 | 0.552 | 73.29 | 9.8 |
| 13.5 | 0.53 | 0.43 | 0.47 | 0.01 | -0.01 | -0.10 | 0.85 | 0.76 | 0.78 | 0.00 | 0.00 | 0.00 | 0.836 | 0.475 | 65.01 | 7.2 |
| 14.0 | 0.60 | 0.54 | 0.60 | 0.01 | -0.01 | -0.08 | 0.85 | 0.77 | 0.88 | 0.00 | 0.00 | -0.02 | 0.894 | 0.468 | 66.39 | 6.1 |
| 14.5 | 0.62 | 0.60 | 0.58 | -0.01 | 0.01 | -0.13 | 0.84 | 0.73 | 0.77 | -0.01 | 0.00 | -0.04 | 0.891 | 0.438 | 64.37 | 5.6 |
| 15.0 | 0.62 | 0.70 | 0.59 | 0.01 | 0.01 | -0.09 | 0.81 | 0.70 | 0.75 | 0.01 | 0.00 | -0.03 | 0.902 | 0.418 | 63.61 | 5.0 |
| 15.5 | 0.68 | 0.76 | 0.68 | 0.01 | -0.02 | -0.11 | 0.77 | 0.77 | 0.77 | 0.01 | 0.00 | -0.07 | 0.935 | 0.411 | 64.54 | 4.5 |
| 16.0 | 0.71 | 0.71 | 0.74 | -0.02 | 0.02 | -0.05 | 0.79 | 0.80 | 0.74 | -0.02 | 0.00 | -0.08 | 0.943 | 0.412 | 66.74 | 4.4 |
| 16.5 | 0.76 | 0.77 | 0.76 | 0.00 | 0.02 | -0.02 | 0.77 | 0.74 | 0.76 | 0.01 | 0.03 | -0.08 | 0.960 | 0.393 | 65.81 | 3.9 |
| 17.0 | 0.76 | 0.81 | 0.78 | -0.02 | -0.01 | -0.02 | 0.74 | 0.80 | 0.81 | 0.00 | -0.01 | -0.08 | 0.973 | 0.403 | 69.47 | 4.0 |
| 17.5 | 0.80 | 0.76 | 0.72 | 0.02 | -0.02 | 0.00 | 0.76 | 0.90 | 0.82 | -0.01 | 0.01 | -0.04 | 0.971 | 0.425 | 75.37 | 4.5 |
| 18.0 | 0.85 | 0.72 | 0.75 | 0.02 | 0.01 | -0.01 | 0.76 | 0.88 | 0.85 | -0.03 | 0.03 | -0.07 | 0.977 | 0.424 | 77.37 | 4.5 |
| 18.5 | 0.78 | 0.76 | 0.67 | 0.03 | -0.01 | 0.05 | 0.91 | 0.88 | 0.89 | -0.01 | 0.01 | -0.05 | 0.973 | 0.459 | 85.98 | 5.2 |
| 19.0 | 0.72 | 0.73 | 0.71 | 0.03 | -0.01 | 0.03 | 0.98 | 0.88 | 0.86 | 0.04 | -0.02 | 0.02 | 0.969 | 0.468 | 90.20 | 5.4 |
| 19.5 | 0.71 | 0.65 | 0.70 | 0.03 | -0.02 | -0.05 | 0.93 | 0.86 | 0.87 | 0.03 | -0.02 | 0.02 | 0.951 | 0.465 | 91.95 | 5.5 |
| 20.0 | 0.64 | 0.71 | 0.70 | 0.00 | 0.00 | 0.00 | 0.94 | 0.91 | 0.89 | 0.01 | 0.01 | 0.01 | 0.954 | 0.478 | 96.89 | 5.7 |
| 20.5 | 0.64 | 0.56 | 0.61 | 0.00 | 0.02 | -0.02 | 0.88 | 0.85 | 0.89 | 0.00 | 0.02 | 0.00 | 0.913 | 0.481 | 99.91 | 6.2 |
| 21.0 | 0.51 | 0.47 | 0.52 | -0.03 | 0.00 | -0.05 | 0.99 | 0.91 | 0.96 | 0.01 | -0.03 | 0.05 | 0.888 | 0.536 | 114.05 | 7.8 |
| 21.5 | 0.47 | 0.37 | 0.41 | -0.02 | 0.01 | -0.05 | 0.89 | 0.88 | 0.83 | 0.02 | 0.02 | -0.02 | 0.830 | 0.521 | 113.59 | 8.3 |
| 22.0 | 0.40 | 0.42 | 0.43 | 0.02 | -0.01 | -0.03 | 0.92 | 0.70 | 0.72 | 0.01 | -0.01 | -0.02 | 0.806 | 0.482 | 107.44 | 7.8 |
| 22.5 | 0.29 | 0.34 | 0.38 | 0.01 | 0.01 | -0.02 | 0.72 | 0.68 | 0.71 | -0.01 | 0.02 | -0.04 | 0.749 | 0.470 | 107.21 | 8.7 |
| 23.0 | 0.30 | 0.34 | 0.33 | -0.01 | 0.00 | -0.02 | 0.63 | 0.60 | 0.59 | 0.02 | -0.01 | -0.04 | 0.709 | 0.426 | 99.40 | 8.6 |
| 23.5 | 0.36 | 0.41 | 0.37 | -0.02 | 0.00 | 0.00 | 0.61 | 0.60 | 0.64 | 0.01 | -0.03 | -0.05 | 0.743 | 0.414 | 98.69 | 7.4 |
| 24.0 | 0.27 | 0.30 | 0.29 | 0.01 | 0.00 | 0.02 | 0.59 | 0.58 | 0.58 | 0.02 | -0.02 | -0.03 | 0.686 | 0.428 | 104.10 | 9.3 |
| 24.5 | 0.30 | 0.29 | 0.32 | -0.01 | 0.01 | 0.00 | 0.51 | 0.48 | 0.51 | 0.00 | -0.01 | -0.01 | 0.666 | 0.377 | 93.49 | 8.7 |

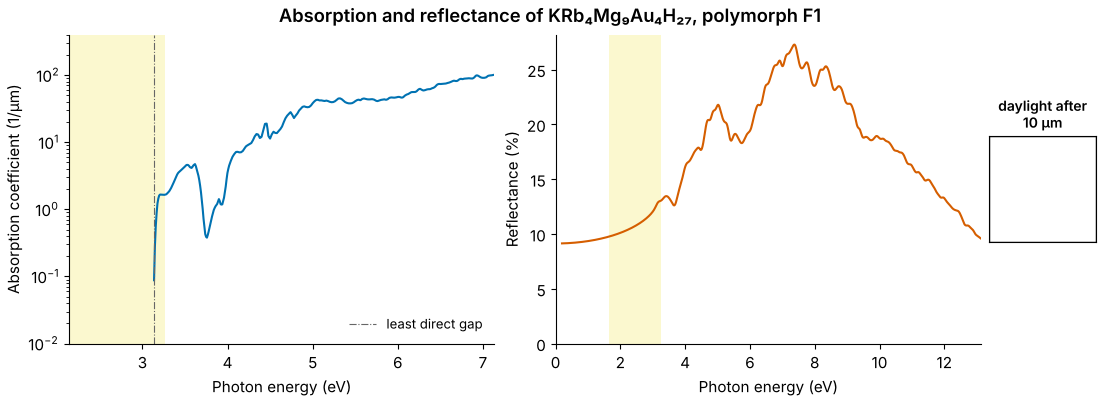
Ordering F1-1 (P1). The absorption coefficient of the mean permittivity (left), and the reflectance face on as a mean over polarisations, smoothed by 0.05 eV (middle), moved up by 0.54 eV to HSE06's gap. Yellow marks the visible range. The square is the colour of daylight after 10 µm of the crystal, with no loss to reflection.

Daylight that has passed 10 µm of the crystal has the CIELAB coordinates L* 100, a* 0, b* 0, which is colourless. With no shift it has L* 99, a* -27, b* 89, which is yellow. Daylight and the eye are the CIE's standards, D65 and the observer of 1931. Excitons, which are left out, absorb below the gap, and so could colour it.

These are the most prominent peaks of the mean ε₂ between bands below 13 eV, after smoothing by 0.1 eV. The shares are those of the transitions within 0.25 eV of each, by the shells on which they start and end.

| Energy (eV) | ε₂ | Largest shares |
| --- | --- | --- |
| 3.52 | 0.45 | Au d → Au p 12% and H s → Au p 12% |
| 6.80 | 5.31 | many pairs of shells |

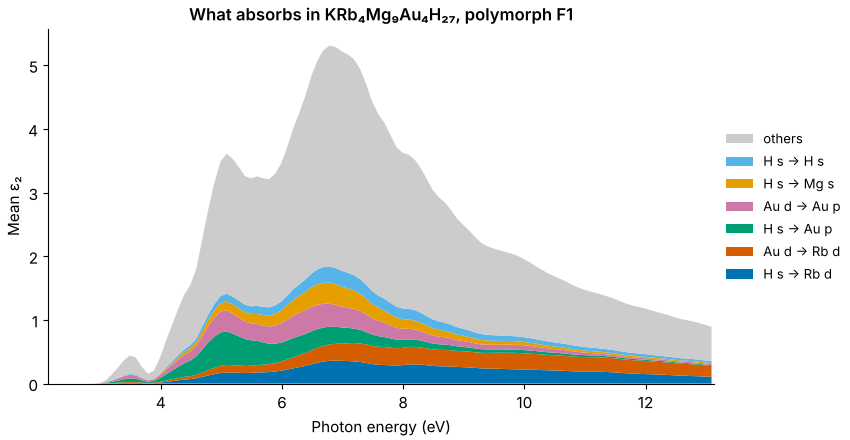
Ordering F1-1 (P1). The mean ε₂, moved up by 0.54 eV to HSE06's gap, smoothed by 0.1 eV and split by the shells on which its transitions start and end. The shares are those at the coarser mesh's points, by the states' weights in the atoms' spheres.

#### Energy loss and films

A fast electron loses energy in proportion to −Im(1/ε), which peaks at a plasmon, where ε₁ passes through zero. A peak at which ε₁ stays far from zero comes from transitions between bands, and the main plasmon can lie above the range shown. Local fields, which are left out, move such peaks, and transitions above 30 eV count here only by their static part. The curve is highest near the end of its range, and isn't reliable there, since local fields can damp such a rise strongly and the calculated bands are running out.

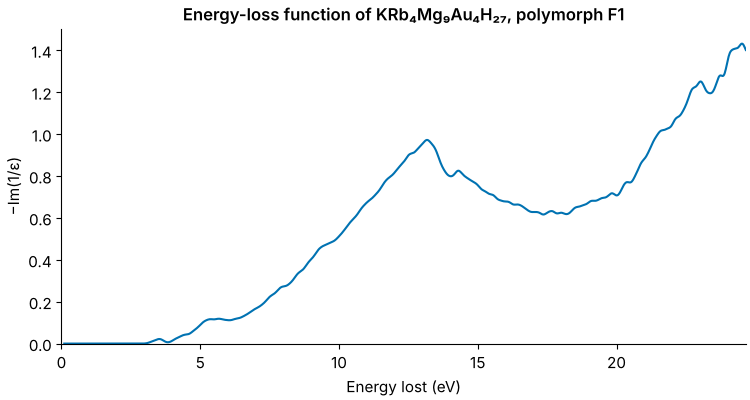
Ordering F1-1 (P1). The loss function of the mean permittivity, as fast electrons would see it at small angles, moved up by 0.54 eV to HSE06's gap, smoothed by 0.1 eV.

| Peak (eV) | −Im(1/ε) | ε₁ there | ε₂ there |
| --- | --- | --- | --- |
| 13.18 | 0.97 | 0.36 | 0.85 |

A free-standing film of thickness d passes the share |(1 − r²) e^(iδ) / (1 − r² e^(2iδ))|² of the light, with r = (√ε − 1)/(√ε + 1) and δ = 2π √ε d/λ. The table gives it in %, for the mean permittivity.

| Wavelength (nm) | 50 nm | 200 nm | 1000 nm |
| --- | --- | --- | --- |
| 193 | 2.7 | 0.0 | 0.0 |
| 248 | 10.6 | 0.0 | 0.0 |
| 355 | 52.3 | 29.0 | 1.1 |
| 405 | 61.1 | 98.2 | 73.6 |
| 486 | 66.5 | 68.6 | 87.5 |
| 589 | 72.7 | 73.6 | 68.1 |
| 656 | 76.2 | 88.3 | 92.4 |
| 1064 | 88.6 | 77.6 | 68.9 |
| 1550 | 94.2 | 69.0 | 70.3 |
| 2500 | 97.6 | 77.5 | 69.2 |

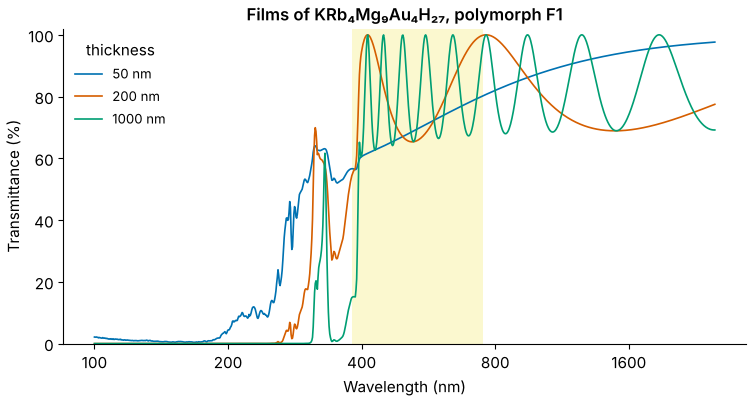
Ordering F1-1 (P1). The transmittance of free-standing films of fine grains, with their interference fringes, moved up by 0.54 eV to HSE06's gap. Yellow marks the visible range.

#### Refractive index

Under the gap the principal indices are the roots of the tensor's eigenvalues, and the birefringence is the greatest less the least. The lattice's part, which lowers the index in the infrared, is left out.

| Wavelength (nm) | Least | Middle | Greatest | Mean | Birefringence |
| --- | --- | --- | --- | --- | --- |
| 486 | 1.936 | 1.997 | 2.022 | 1.985 | 0.086 |
| 589 | 1.900 | 1.949 | 1.971 | 1.940 | 0.071 |
| 656 | 1.886 | 1.932 | 1.953 | 1.924 | 0.067 |
| 1064 | 1.854 | 1.894 | 1.911 | 1.886 | 0.057 |
| 1550 | 1.844 | 1.883 | 1.899 | 1.875 | 0.055 |
| 2500 | 1.839 | 1.877 | 1.892 | 1.870 | 0.053 |
| 5000 | 1.837 | 1.874 | 1.889 | 1.867 | 0.053 |

The Abbe number is (n₅₈₉ − 1)/(n₄₈₆ − n₆₅₆) = 0.9400/0.06131 = 15. Infrared phonons and excitons, which are missing, would both lower it.

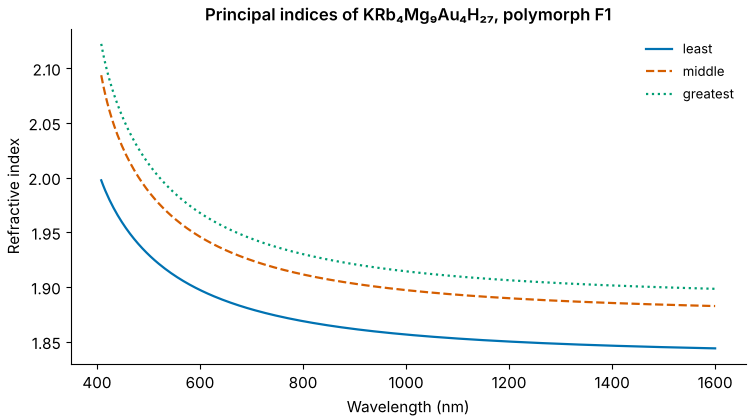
Ordering F1-1 (P1). The three principal refractive indices where the crystal doesn't absorb by direct transitions, moved up by 0.54 eV to HSE06's gap. The lattice's part is left out.

Up to 2.35 eV the mean permittivity fits Sellmeier's form n² = 2.0266 + 1.4561 λ²/(λ² − 0.05630), with λ in µm, and misses by 1.7e-04 as a root mean square. From it come the group index, n − λ dn/dλ, and the dispersion of the group velocity, λ³/(2πc²) d²n/dλ². The lattice's part, which turns the dispersion negative in the infrared, is left out.

| Wavelength (nm) | Index | Group index | Dispersion (fs²/mm) |
| --- | --- | --- | --- |
| 589 | 1.940 | 2.114 | 667 |
| 656 | 1.924 | 2.055 | 538 |
| 1064 | 1.887 | 1.929 | 255 |
| 1550 | 1.876 | 1.895 | 162 |
| 2500 | 1.870 | 1.877 | 96 |

#### Excitons

The gap is indirect, so this is the exciton between the two band edges, and not the one that light makes directly. The band structure's run gave the edges' curvatures along x, y and z, as inverse masses in units of the free electron's: 0.089, 0.451, 0.073 for holes and 1.407, -0.058, 0.357 for electrons. Their means are 0.204 and 0.569, so the reduced mass is μ = 1/(0.204 + 0.569) = 1.294. With the electronic permittivity ε = 3.48, the hydrogen model binds an exciton by 13.606 eV × μ/ε² = 1451 meV, at a radius of 0.529 Å × ε/μ = 1.4 Å. That radius is under 8 Å, the least at which the model is trusted here, so the number only says that the exciton is tightly bound.

#### As a solar absorber

A film of thickness d with a mirror behind it absorbs the share 1 − exp(−2αd) of each energy in the standard spectrum AM1.5G (ASTM G173, 1000 W/m²), which gives its short-circuit current J. Its dark current is taken as the emission of a perfect absorber with its gap of 3.0706 eV, without spin–orbit coupling, at 300 K: J₀ = 2πq (kT)³ (x² + 2x + 2) exp(−x)/(h³c²) = 1.02e-45 mA/cm², with q the electron's charge and x the gap over kT. So a weak edge lowers the current, and isn't allowed to raise the open-circuit voltage, V = kT ln(J/J₀ + 1)/q. The efficiency is the greatest power on the diode's curve, J × V × the fill factor, over the sunlight's. All the sunlight above the gap would give 1.5 mA/cm² and 3.8%, which is Shockley and Queisser's limit. Defects, reflection and transport are left out.

| Thickness (nm) | J (mA/cm²) | Share of the light above the gap (%) | V (V) | Fill factor | Efficiency (%) |
| --- | --- | --- | --- | --- | --- |
| 50 | 0.25 | 17 | 2.642 | 0.945 | 0.6 |
| 100 | 0.43 | 29 | 2.656 | 0.946 | 1.1 |
| 200 | 0.68 | 45 | 2.668 | 0.946 | 1.7 |
| 500 | 0.99 | 66 | 2.678 | 0.946 | 2.5 |
| 1000 | 1.13 | 76 | 2.681 | 0.946 | 2.9 |
| 2000 | 1.19 | 80 | 2.683 | 0.946 | 3.0 |
| 5000 | 1.22 | 82 | 2.683 | 0.946 | 3.1 |

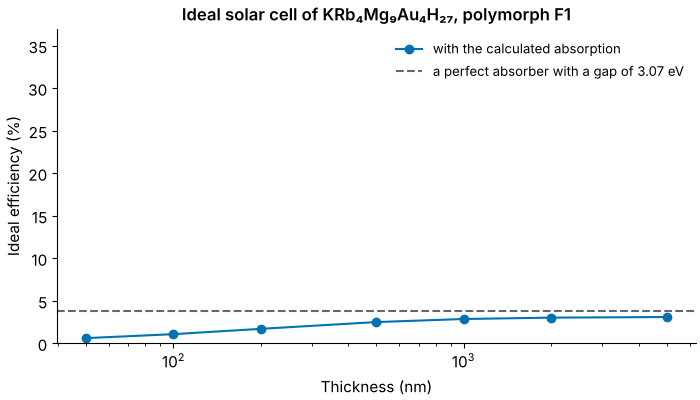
Ordering F1-1 (P1). An ideal solar cell's efficiency against the film's thickness, with two passes of the light and a perfect absorber's dark current.

#### Error bars

Each value was found again from the coarser mesh's spectrum, and with the gap raised by its own error bar. Its error bar is the root of the sum of the two changes' squares. That covers the sampling of the Brillouin zone alone. The last column has each value with r²SCAN+rVV10's own gap, and so shows how much it hangs on the functional. Neither covers excitons, local fields or the lattice's motion.

|  | Finer mesh | Coarser mesh | Gap raised by its error bar | ± | With no shift |
| --- | --- | --- | --- | --- | --- |
| Mean electronic permittivity after the shift | 3.483 | 3.480 | 3.468 | 0.015 | 3.684 |
| Least principal permittivity | 3.371 | 3.371 | 3.357 | 0.014 | 3.555 |
| Greatest principal permittivity | 3.566 | 3.554 | 3.550 | 0.020 | 3.783 |
| Mean index at 589 nm | 1.9400 | 1.9386 | 1.9342 | 0.0060 | 2.0235 |
| Birefringence at 589 nm without local fields | 0.0714 | 0.0662 | 0.0702 | 0.0054 | 0.0923 |
| Abbe number | 15.3 | 15.6 | 15.7 | 0.5 | – |
| Energy at which absorption first reaches 1 per µm (eV) | 3.170 | 3.174 | 3.213 | 0.043 | 2.637 |
| Absorption 0.5 eV above the least direct gap (1/µm) | 3.99 | 2.86 | 4.03 | 1.13 | 3.35 |
| Absorption 1 eV above the least direct gap (1/µm) | 7.07 | 7.35 | 7.14 | 0.28 | 6.10 |
| Ideal solar efficiency of a 500 nm film (%) | 2.51 | 2.39 | 2.31 | 0.22 | 8.12 |
| Ideal solar efficiency of a 2 µm film (%) | 3.03 | 2.96 | 2.77 | 0.26 | 10.02 |
| Solar limit of a perfect absorber with the same gap (%) | 3.80 | 3.80 | 3.34 | 0.46 | 11.94 |
| Reflectance at 589 nm (%) | 10.22 | 10.20 | 10.14 | 0.09 | 11.46 |

The error bar of HSE06's gaps is the 0.0439 eV between its two meshes, and covers the mesh alone.

### Ordering F1-2 (P1)

#### Set-up

The cell has 45 atoms, and these vectors in Å, which fix the axes x, y and z and all fractional coordinates: a₁ = (8.7421, 0.0190, -0.0008); a₂ = (-0.3016, 9.4065, 0.0139); a₃ = (-4.3683, -2.7900, 8.0903). The ground state is that of r²SCAN+rVV10 in VASP, at 600 eV on a 2×2×2 mesh, with 166 valence electrons.

```
       N       E                     dE             d eps       ncg     rms          rms(c)
DAV:   1     0.207388211555E+04    0.20739E+04   -0.78923E+04  2232   0.143E+03
DAV:   2     0.652234279266E+02   -0.20087E+04   -0.18407E+04  2760   0.530E+02
DAV:   3    -0.421594784173E+03   -0.48682E+03   -0.46457E+03  3648   0.330E+02
DAV:   4    -0.480624478069E+03   -0.59030E+02   -0.58246E+02  3600   0.157E+02
DAV:   5    -0.486146572421E+03   -0.55221E+01   -0.55096E+01  3608   0.404E+01
DAV:   6    -0.487382816541E+03   -0.12362E+01   -0.12356E+01  3752   0.127E+01    0.240E+02
DAV:   7    -0.419954795731E+03    0.67428E+02   -0.19220E+01  3312   0.359E+01    0.109E+02
DAV:   8    -0.416311092529E+03    0.36437E+01   -0.49737E+00  3968   0.121E+01    0.229E+01
DAV:   9    -0.415472607869E+03    0.83848E+00   -0.85613E-01  3856   0.528E+00    0.210E+01
DAV:  10    -0.409680068239E+03    0.57925E+01   -0.10795E+01  3776   0.274E+01    0.174E+01
DAV:  11    -0.409375841994E+03    0.30423E+00   -0.41378E+00  3416   0.811E+00    0.168E+01
DAV:  12    -0.408842878794E+03    0.53296E+00   -0.13067E+00  3520   0.130E+01    0.560E+00
DAV:  13    -0.408485943013E+03    0.35694E+00   -0.83373E-01  3304   0.480E+00    0.205E+00
DAV:  14    -0.408517751731E+03   -0.31809E-01   -0.31111E-01  3744   0.278E+00    0.211E+00
DAV:  15    -0.408515057665E+03    0.26941E-02   -0.22841E-02  3672   0.108E+00    0.160E+00
DAV:  16    -0.408516005772E+03   -0.94811E-03   -0.36871E-02  3512   0.140E+00    0.936E-01
DAV:  17    -0.408519770957E+03   -0.37652E-02   -0.16589E-02  3520   0.660E-01    0.783E-01
DAV:  18    -0.408517398034E+03    0.23729E-02   -0.34687E-03  3824   0.526E-01    0.644E-01
DAV:  19    -0.408517428717E+03   -0.30683E-04   -0.30944E-03  3664   0.423E-01    0.579E-01
DAV:  20    -0.408517623467E+03   -0.19475E-03   -0.77994E-04  3840   0.191E-01    0.377E-01
DAV:  21    -0.408517478881E+03    0.14459E-03   -0.52728E-04  3544   0.229E-01    0.163E-01
DAV:  22    -0.408517396303E+03    0.82578E-04   -0.79785E-04  3656   0.292E-01    0.360E-01
DAV:  23    -0.408517416991E+03   -0.20688E-04   -0.20637E-04  2920   0.843E-02    0.290E-01
DAV:  24    -0.408517404013E+03    0.12978E-04   -0.11638E-05  1920   0.496E-02
   1 F= -.40851740E+03 E0= -.40851740E+03  d E =-.973031E-33
```

Its density was then held while many empty bands were found on other meshes. ε₂ is the sum of the squared dipoles of all the vertical transitions at each energy, integrated by tetrahedra, and ε₁ follows from it by the Kramers–Kronig relation. This treats electrons and holes as independent, so it has no excitons, no local fields and no transitions that need a phonon. These are the optical run's main settings.

```
ENCUT = 600
NBANDS = 276
ISMEAR = -5
SIGMA = 0.03
METAGGA = R2SCAN
LUSE_VDW = True
BPARAM = 11.95
CPARAM = 0.0093
ICHARG = 11
LOPTICS = True
OMEGAMAX = 120
NEDOS = 12001
CSHIFT = 1e-06
```

#### Convergence

On the 3×2×3 mesh VASP's real part begins with the static tensor:

```
  frequency dependent      REAL DIELECTRIC FUNCTION (independent particle, no local field effects) density-density
     E(ev)        X           Y           Z          XY          YZ          ZX
    0.000000    3.799236    3.714684    3.571179   -0.023476    0.029216    0.005088
```

On the 4×3×4 mesh VASP's real part begins with the static tensor:

```
  frequency dependent      REAL DIELECTRIC FUNCTION (independent particle, no local field effects) density-density
     E(ev)        X           Y           Z          XY          YZ          ZX
    0.000000    3.819009    3.711087    3.571867   -0.024003    0.029042    0.005015
```

| Mesh | Distinct points | Bands | Complete to (eV) | Least direct gap (eV) | ε₁(0) along x | Along y | Along z | Mean |
| --- | --- | --- | --- | --- | --- | --- | --- | --- |
| 3×2×3 | 10 | 288 | 24.2 | 2.504 | 3.799 | 3.715 | 3.571 | 3.695 |
| 4×3×4 | 26 | 288 | 24.09 | 2.500 | 3.819 | 3.711 | 3.572 | 3.701 |

A run is complete up to its top band's lowest level, measured from the valence top. VASP rounds the number of bands up to suit its processors, so two meshes can have unlike numbers. The finer mesh is the one used from here on. As a check, the static limit was also summed directly from the dipoles at the mesh's points, as ε = 1 + (8π e²/V) Σ w r²/ΔE, where r² is the squared dipole as a mean over x, y and z, with e² = 14.400 eV Å, V = 665.64 Å³ and w each point's weight with its spins. That gives 3.703, against 3.701 from VASP. Up to 22 eV, where both runs are complete, this sum is 3.630 on the coarser mesh and 3.632 on the finer. The table shows how this sum and the oscillator strengths build up with the transitions' energy.

| Up to (eV) | ε₁(0) so far | Electrons' worth of strength |
| --- | --- | --- |
| 3 | 1.026 | 0.10 |
| 4 | 1.172 | 1.04 |
| 5 | 1.609 | 5.36 |
| 6 | 2.047 | 11.84 |
| 7 | 2.542 | 21.87 |
| 8 | 2.846 | 30.04 |
| 9 | 3.031 | 36.42 |
| 10 | 3.158 | 41.95 |
| 12 | 3.313 | 50.83 |
| 14 | 3.397 | 57.65 |
| 16 | 3.462 | 64.68 |
| 18 | 3.523 | 73.19 |
| 20 | 3.583 | 83.68 |
| 22 | 3.632 | 94.18 |
| 24 | 3.665 | 102.37 |
| 26 | 3.684 | 108.16 |
| 28 | 3.693 | 111.38 |
| 30 | 3.697 | 112.81 |
| all | 3.703 | 118.94 |

A complete set of bands would give about the cell's 166 electrons, so 47 are missing, all in transitions above 24.09 eV. One electron's strength at the energy ΔE adds (4π e² ħ²/mV)/ΔE² = 2.07 eV²/ΔE² to the static permittivity. So the permittivity here is too low, by at most 47 × 2.07/24.09² = 0.17, and by less as far as those transitions lie higher.

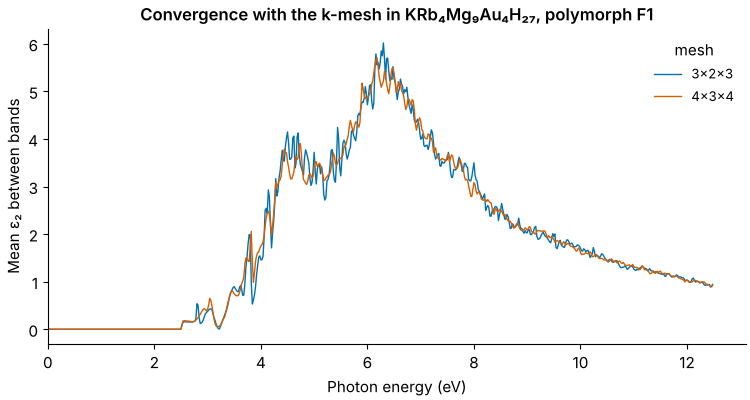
Ordering F1-2 (P1). The mean ε₂ of transitions between bands on each k-mesh, as calculated, with no shift and no further smoothing.

#### The gap

The band edges were sought on the finer mesh and in a further run at the held density, at Γ and at the band edges' own points. These are VASP's levels in eV round the gap, where the edges and the least direct gap lie.

```
 k-point    22 :       0.5000    0.0000    0.5000
  band No.  band energies     occupation
     82      -0.2695      2.00000
     83       0.5073      2.00000
     84       3.4144      0.00000
     85       3.6075      0.00000
 k-point     3 :       0.0000    0.3333    0.0000
  band No.  band energies     occupation
     82      -0.3705      2.00000
     83       0.4432      2.00000
     84       2.9587      0.00000
     85       3.1668      0.00000
 k-point     1 :       0.0000    0.0000    0.5000
  band No.  band energies     occupation
     82      -0.3969      2.00000
     83       0.4991      2.00000
     84       2.9988      0.00000
     85       3.4568      0.00000
```

So r²SCAN+rVV10 has the valence top at (0.5, 0, 0.5) and the conduction bottom at (0, 0.333, 0), and its gap is 2.9587 − 0.5073 = 2.451 eV. The least direct gap is 2.500 eV, at (0, 0, 0.5).

A semilocal functional tends to make gaps too narrow, so the levels were calculated again in the hybrid HSE06. A gap needs fewer k-points than a spectrum does. It was run at 500 eV on a 2×2×2 mesh, with the band edges' own points added at no weight where the mesh lacks them. r²SCAN was run first with the same settings and no rVV10, to give the starting orbitals and a gap to compare with.

```
 k-point     6 :       0.5000    0.0000    0.5000
  band No.  band energies     occupation
     82      -0.2548      2.00000
     83       0.5313      2.00000
     84       3.4884      0.00000
     85       3.6601      0.00000
 k-point     3 :       0.0000    0.5000    0.0000
  band No.  band energies     occupation
     82      -0.3933      2.00000
     83       0.4633      2.00000
     84       3.0392      0.00000
     85       3.1688      0.00000
 k-point     5 :       0.0000    0.0000    0.5000
  band No.  band energies     occupation
     82      -0.3814      2.00000
     83       0.5239      2.00000
     84       3.0838      0.00000
     85       3.5273      0.00000
```

Its gap is 3.0392 − 0.5313 = 2.508 eV, and its least direct gap among these few points 2.560 eV. The hybrid then took these settings and cycles.

```
ENCUT = 500
NBANDS = 104
GGA = PE
LHFCALC = True
HFSCREEN = 0.20787
PRECFOCK = Fast
```

```
       N       E                     dE             d eps       ncg     rms          rms(c)
DAV:   1    -0.148887729088E+03   -0.14889E+03   -0.31308E+00  3048   0.165E+01    0.890E+00
DAV:   2    -0.148934119309E+03   -0.46390E-01   -0.31278E-01  3536   0.234E+00    0.111E+01
DAV:   3    -0.148931868218E+03    0.22511E-02   -0.22126E-02  3560   0.101E+00    0.778E+00
DAV:   4    -0.148928714856E+03    0.31534E-02   -0.10478E-02  3464   0.610E-01    0.576E+00
DAV:   5    -0.148927607903E+03    0.11070E-02   -0.24763E-03  2264   0.328E-01    0.422E+00
DAV:   6    -0.148927161163E+03    0.44674E-03   -0.22182E-03  2008   0.270E-01    0.317E+00
DAV:   7    -0.148926954087E+03    0.20708E-03   -0.60067E-04  1408   0.232E-01
   1 F= -.14892695E+03 E0= -.14892695E+03  d E =-.553129E-93
```

These are its levels at every point that was run.

```
 k-point     1 :       0.0000    0.0000    0.0000
  band No.  band energies     occupation
     82      -0.6208      2.00000
     83       0.1160      2.00000
     84       3.2301      0.00000
     85       3.5778      0.00000
 k-point     2 :       0.5000    0.0000    0.0000
  band No.  band energies     occupation
     82      -0.7044      2.00000
     83       0.1478      2.00000
     84       3.6588      0.00000
     85       3.8634      0.00000
 k-point     3 :       0.0000    0.5000    0.0000
  band No.  band energies     occupation
     82      -0.7646      2.00000
     83       0.0875      2.00000
     84       3.1818      0.00000
     85       3.2981      0.00000
 k-point     4 :       0.5000    0.5000    0.0000
  band No.  band energies     occupation
     82      -0.7302      2.00000
     83       0.1098      2.00000
     84       3.6282      0.00000
     85       3.7418      0.00000
 k-point     5 :       0.0000    0.0000    0.5000
  band No.  band energies     occupation
     82      -0.7541      2.00000
     83       0.1581      2.00000
     84       3.2207      0.00000
     85       3.6713      0.00000
 k-point     6 :       0.5000    0.0000    0.5000
  band No.  band energies     occupation
     82      -0.6402      2.00000
     83       0.1622      2.00000
     84       3.6264      0.00000
     85       3.8207      0.00000
 k-point     7 :       0.0000    0.5000    0.5000
  band No.  band energies     occupation
     82      -0.8227      2.00000
     83       0.1138      2.00000
     84       3.2345      0.00000
     85       3.9205      0.00000
 k-point     8 :       0.5000    0.5000    0.5000
  band No.  band energies     occupation
     82      -0.6877      2.00000
     83       0.1082      2.00000
     84       3.6689      0.00000
     85       3.7488      0.00000
 k-point     9 :       0.3333    0.0000    0.3333
  band No.  band energies     occupation
     82      -0.7290      2.00000
     83       0.1561      2.00000
     84       3.5816      0.00000
     85       3.8077      0.00000
 k-point    10 :       0.0000    0.3333    0.0000
  band No.  band energies     occupation
     82      -0.7254      2.00000
     83       0.0947      2.00000
     84       3.1948      0.00000
     85       3.3687      0.00000
```

The valence top lies at (0.5, 0, 0.5) and the conduction bottom at (0, 0.5, 0), so the gap is 3.1818 − 0.1622 = 3.020 eV. Among these points the least direct gap is 3.063 eV, at (0, 0, 0.5). At the same settings the hybrid thus changes the gap by +0.512 eV. Those settings, with no rVV10, a lower cutoff and fewer points, take the gap from r²SCAN+rVV10's 2.451 to 2.508 eV, which no error bar here covers. Against the gap of the spectrum's own bands, HSE06's lies 3.0196 − 2.4514 = 0.5682 eV higher. Moving all their empty levels up by that puts their least direct gap at 2.500 + 0.568 = 3.07 eV.

For an error bar both were run again on a 2×1×1 mesh. First r²SCAN, then HSE06:

```
 k-point     3 :       0.3333    0.0000    0.3333
  band No.  band energies     occupation
     82      -0.3417      2.00000
     83       0.5282      2.00000
     84       3.4426      0.00000
     85       3.6798      0.00000
 k-point     4 :       0.0000    0.3333    0.0000
  band No.  band energies     occupation
     82      -0.3586      2.00000
     83       0.4732      2.00000
     84       3.0542      0.00000
     85       3.2417      0.00000
```

```
 k-point     3 :       0.3333    0.0000    0.3333
  band No.  band energies     occupation
     82      -0.7405      2.00000
     83       0.1512      2.00000
     84       3.5836      0.00000
     85       3.8114      0.00000
 k-point     4 :       0.0000    0.3333    0.0000
  band No.  band energies     occupation
     82      -0.7307      2.00000
     83       0.1017      2.00000
     84       3.1978      0.00000
     85       3.3697      0.00000
```

Here the gaps are 3.0542 − 0.5282 = 2.526 eV and 3.1978 − 0.1512 = 3.047 eV, so the hybrid's change is +0.521 eV. HSE06's gaps on the two meshes differ by |3.0196 − 3.0466| = 0.0270 eV.

Heavy atoms' orbitals make up part of the band edges, so r²SCAN was also run with spinors and spin–orbit coupling, self-consistently on a 2×2×2 mesh with the band edges' own points added. These are the edges without the coupling, and then with it, where each level holds one electron.

```
 k-point     6 :       0.5000    0.0000    0.5000
  band No.  band energies     occupation
     82      -0.5547      2.00000
     83       0.2304      2.00000
     84       3.1873      0.00000
     85       3.3589      0.00000
 k-point     3 :       0.0000    0.5000    0.0000
  band No.  band energies     occupation
     82      -0.6930      2.00000
     83       0.1621      2.00000
     84       2.7378      0.00000
     85       2.8674      0.00000
```

```
 k-point     6 :       0.5000    0.0000    0.5000
  band No.  band energies     occupation
    163      -0.5282      1.00000
    164      -0.5282      1.00000
    165       0.2411      1.00000
    166       0.2411      1.00000
    167       3.1369      0.00000
    168       3.1369      0.00000
    169       3.3660      0.00000
    170       3.3660      0.00000
 k-point     3 :       0.0000    0.5000    0.0000
  band No.  band energies     occupation
    163      -0.6567      1.00000
    164      -0.6567      1.00000
    165       0.1737      1.00000
    166       0.1737      1.00000
    167       2.7241      0.00000
    168       2.7241      0.00000
    169       2.8536      0.00000
    170       2.8536      0.00000
```

The gap goes from 2.7378 − 0.2304 = 2.507 eV to 2.7241 − 0.2411 = 2.483 eV, a change of -0.024 eV. Added to HSE06's gap, that gives 3.00 eV. The spectrum below leaves the coupling out.

#### Which transitions are allowed

A transition's oscillator strength along an axis is f = ΔE |r|² / (ħ²/2m), with r the dipole between its two states, read from VASP's file WAVEDER. It is added up over degenerate levels, for one spin. ħ²/2m is 3.810 eV Å². Here and below, physical constants are CODATA's. V1 is the highest filled band and C1 the lowest empty one. Here a transition counts as allowed if f reaches 0.05 along some axis, as forbidden if it stays under 0.001, and as weak in between. These are the lowest at the points of the further run, among those from at most the 11 highest filled bands to at most the 7 lowest empty ones, with r²SCAN+rVV10's own energies.

At (0, 0, 0.5):

| ΔE (eV) | From | To | r² along x, y, z (Å²) | f along x | f along y | f along z | Kind |
| --- | --- | --- | --- | --- | --- | --- | --- |
| 2.500 | V1 (H s 35%, Au d 31% and Au p 18%) | C1 (Au p 44% and Rb s 22%) | 0.0214, 0.0608, 0.0517 | 0.0141 | 0.0399 | 0.0339 | weak |
| 2.958 | V1 (H s 35%, Au d 31% and Au p 18%) | C2 (Au p 40% and Rb s 13%) | 0.0014, 0.0078, 0.0045 | 0.0011 | 0.0060 | 0.0035 | weak |
| 3.396 | V2 (H s 43%, Au d 31% and Au s 14%) | C1 (Au p 44% and Rb s 22%) | 0.7215, 0.0019, 0.0006 | 0.6430 | 0.0017 | 0.0005 | allowed |
| 3.689 | V1 (H s 35%, Au d 31% and Au p 18%) | C3 (Au p 30%, H s 14%, Rb d 14%, Mg s 13% and Au d 11%) | 0.0004, 0.0477, 0.0004 | 0.0004 | 0.0462 | 0.0004 | weak |
| 3.854 | V2 (H s 43%, Au d 31% and Au s 14%) | C2 (Au p 40% and Rb s 13%) | 0.0213, 0.0037, 0.0014 | 0.0216 | 0.0038 | 0.0014 | weak |
| 3.857 | V3 (H s 63% and Au d 20%) | C1 (Au p 44% and Rb s 22%) | 0.0011, 0.1673, 0.0923 | 0.0011 | 0.1694 | 0.0934 | allowed |
| 3.884 | V4 (H s 46% and Au d 31%) | C1 (Au p 44% and Rb s 22%) | 0.1423, 0.0003, 0.0048 | 0.1451 | 0.0003 | 0.0049 | allowed |
| 3.916 | V5 (H s 68% and Au d 15%) | C1 (Au p 44% and Rb s 22%) | 0.0242, 0.0025, 0.0275 | 0.0249 | 0.0026 | 0.0283 | weak |
| 3.959 | V6 (H s 62% and Au d 18%) | C1 (Au p 44% and Rb s 22%) | 0.1354, 0.0025, 0.0003 | 0.1408 | 0.0026 | 0.0003 | allowed |
| 3.989 | V1 (H s 35%, Au d 31% and Au p 18%) | C4 (Mg s 19%, Au d 18%, H s 13% and Rb d 10%) | 0.0979, 0.0309, 0.0027 | 0.1025 | 0.0324 | 0.0029 | allowed |
| 3.994 | V7 (H s 62% and Au d 19%) | C1 (Au p 44% and Rb s 22%) | 0.1071, 0.0023, 0.0218 | 0.1123 | 0.0024 | 0.0228 | allowed |
| 4.076 | V1 (H s 35%, Au d 31% and Au p 18%) | C5 (Rb d 23%, Au p 14% and Au d 14%) | 0.0169, 0.2777, 0.0530 | 0.0181 | 0.2971 | 0.0566 | allowed |

At (0.333, 0, 0.333):

| ΔE (eV) | From | To | r² along x, y, z (Å²) | f along x | f along y | f along z | Kind |
| --- | --- | --- | --- | --- | --- | --- | --- |
| 2.865 | V1 (H s 34%, Au d 33% and Au p 17%) | C1 (Au p 38% and Rb s 13%) | 0.0463, 0.0148, 0.0132 | 0.0348 | 0.0111 | 0.0099 | weak |
| 3.119 | V1 (H s 34%, Au d 33% and Au p 17%) | C2 (Au p 38% and Rb d 11%) | 0.0175, 0.0615, 0.0106 | 0.0143 | 0.0503 | 0.0087 | allowed |
| 3.219 | V1 (H s 34%, Au d 33% and Au p 17%) | C3 (Au p 27%, Mg s 15% and Au d 12%) | 0.0578, 0.0055, 0.0020 | 0.0488 | 0.0046 | 0.0017 | weak |
| 3.456 | V1 (H s 34%, Au d 33% and Au p 17%) | C4 (Au p 31%, Rb s 12% and Au d 11%) | 0.1038, 0.0082, 0.0349 | 0.0941 | 0.0074 | 0.0316 | allowed |
| 3.717 | V2 (H s 53% and Au d 25%) | C1 (Au p 38% and Rb s 13%) | 0.0829, 0.0416, 0.0261 | 0.0809 | 0.0406 | 0.0255 | allowed |
| 3.778 | V1 (H s 34%, Au d 33% and Au p 17%) | C5 (Au p 25%, Mg s 15%, H s 12%, Rb d 12% and Au d 10%) | 0.0161, 0.0357, 0.0174 | 0.0160 | 0.0354 | 0.0172 | weak |
| 3.812 | V3 (H s 42% and Au d 34%) | C1 (Au p 38% and Rb s 13%) | 0.0690, 0.1177, 0.0693 | 0.0691 | 0.1178 | 0.0693 | allowed |
| 3.971 | V2 (H s 53% and Au d 25%) | C2 (Au p 38% and Rb d 11%) | 0.0250, 0.0083, 0.0152 | 0.0260 | 0.0086 | 0.0159 | weak |
| 4.026 | V1 (H s 34%, Au d 33% and Au p 17%) | C6 (Rb d 19%, H s 14%, Mg s 14% and Au d 14%) | 0.0043, 0.0778, 0.0214 | 0.0046 | 0.0822 | 0.0226 | allowed |
| 4.066 | V3 (H s 42% and Au d 34%) | C2 (Au p 38% and Rb d 11%) | 0.0112, 0.1079, 0.0239 | 0.0120 | 0.1152 | 0.0255 | allowed |
| 4.071 | V2 (H s 53% and Au d 25%) | C3 (Au p 27%, Mg s 15% and Au d 12%) | 0.2186, 0.0135, 0.0062 | 0.2336 | 0.0144 | 0.0066 | allowed |
| 4.113 | V4 (H s 79%) | C1 (Au p 38% and Rb s 13%) | 0.0452, 0.0002, 0.0038 | 0.0488 | 0.0002 | 0.0041 | weak |

At (0, 0.333, 0):

| ΔE (eV) | From | To | r² along x, y, z (Å²) | f along x | f along y | f along z | Kind |
| --- | --- | --- | --- | --- | --- | --- | --- |
| 2.515 | V1 (H s 33%, Au d 32% and Au p 18%) | C1 (Au p 41% and Rb s 17%) | 0.0008, 0.0496, 0.0256 | 0.0006 | 0.0327 | 0.0169 | weak |
| 2.724 | V1 (H s 33%, Au d 32% and Au p 18%) | C2 (Au p 40% and Rb s 21%) | 0.0005, 0.2191, 0.0239 | 0.0004 | 0.1567 | 0.0171 | allowed |
| 3.329 | V2 (H s 39%, Au d 35% and Au s 16%) | C1 (Au p 41% and Rb s 17%) | 0.4928, 0.0037, 0.0003 | 0.4307 | 0.0032 | 0.0002 | allowed |
| 3.537 | V2 (H s 39%, Au d 35% and Au s 16%) | C2 (Au p 40% and Rb s 21%) | 0.3189, 0.0007, 0.0030 | 0.2960 | 0.0006 | 0.0028 | allowed |
| 3.697 | V3 (H s 67% and Au d 14%) | C1 (Au p 41% and Rb s 17%) | 0.0018, 0.1582, 0.0786 | 0.0018 | 0.1535 | 0.0763 | allowed |
| 3.740 | V1 (H s 33%, Au d 32% and Au p 18%) | C3 (Au p 29% and Rb d 17%) | 0.0009, 0.1114, 0.0200 | 0.0009 | 0.1094 | 0.0197 | allowed |
| 3.858 | V4 (H s 61% and Au d 19%) | C1 (Au p 41% and Rb s 17%) | 0.1652, 0.0119, 0.0082 | 0.1673 | 0.0120 | 0.0083 | allowed |
| 3.885 | V5 (H s 72% and Au d 12%) | C1 (Au p 41% and Rb s 17%) | 0.0659, 0.0246, 0.0010 | 0.0672 | 0.0251 | 0.0010 | allowed |
| 3.905 | V3 (H s 67% and Au d 14%) | C2 (Au p 40% and Rb s 21%) | 0.0013, 0.0025, 0.0023 | 0.0013 | 0.0025 | 0.0024 | weak |
| 3.946 | V1 (H s 33%, Au d 32% and Au p 18%) | C4 (Rb d 17%, Au d 17% and Au p 16%) | 0.0005, 0.1056, 0.0548 | 0.0005 | 0.1094 | 0.0568 | allowed |
| 3.959 | V6 (H s 40% and Au d 36%) | C1 (Au p 41% and Rb s 17%) | 0.0215, 0.1487, 0.0987 | 0.0223 | 0.1545 | 0.1025 | allowed |
| 4.066 | V4 (H s 61% and Au d 19%) | C2 (Au p 40% and Rb s 21%) | 0.1518, 0.0173, 0.0013 | 0.1620 | 0.0184 | 0.0014 | allowed |

At Γ:

| ΔE (eV) | From | To | r² along x, y, z (Å²) | f along x | f along y | f along z | Kind |
| --- | --- | --- | --- | --- | --- | --- | --- |
| 2.524 | V1 (H s 33%, Au d 32% and Au p 18%) | C1 (Au p 42% and Rb s 18%) | 0.0007, 0.0008, 0.0000 | 0.0004 | 0.0005 | 0.0000 | forbidden |
| 2.902 | V1 (H s 33%, Au d 32% and Au p 18%) | C2 (Au p 39% and Rb s 21%) | 0.0001, 0.2953, 0.1186 | 0.0001 | 0.2249 | 0.0903 | allowed |
| 3.253 | V2 (H s 44%, Au d 31% and Au s 15%) | C1 (Au p 42% and Rb s 18%) | 0.4065, 0.0046, 0.0000 | 0.3471 | 0.0039 | 0.0000 | allowed |
| 3.489 | V1 (H s 33%, Au d 32% and Au p 18%) | C3 (Au d 20%, Mg s 14%, K s 11% and Rb d 11%) | 0.0154, 0.2216, 0.0716 | 0.0141 | 0.2029 | 0.0656 | allowed |
| 3.631 | V2 (H s 44%, Au d 31% and Au s 15%) | C2 (Au p 39% and Rb s 21%) | 0.1750, 0.0065, 0.0000 | 0.1667 | 0.0062 | 0.0000 | allowed |
| 3.686 | V1 (H s 33%, Au d 32% and Au p 18%) | C4 (Au p 31%, Rb d 18% and Mg s 13%) | 0.0001, 0.1910, 0.0000 | 0.0001 | 0.1848 | 0.0000 | allowed |
| 3.803 | V3 (H s 57% and Au d 23%) | C1 (Au p 42% and Rb s 18%) | 0.0141, 0.1565, 0.0938 | 0.0141 | 0.1562 | 0.0936 | allowed |
| 3.916 | V4 (H s 81%) | C1 (Au p 42% and Rb s 18%) | 0.0004, 0.0041, 0.0035 | 0.0005 | 0.0042 | 0.0036 | weak |
| 3.947 | V1 (H s 33%, Au d 32% and Au p 18%) | C5 (Au p 26%, Rb d 22%, Au d 11% and Mg s 10%) | 0.0058, 0.1413, 0.0320 | 0.0060 | 0.1464 | 0.0331 | allowed |
| 3.987 | V5 (H s 47% and Au d 32%) | C1 (Au p 42% and Rb s 18%) | 0.4941, 0.0082, 0.0000 | 0.5170 | 0.0086 | 0.0000 | allowed |
| 4.086 | V6 (H s 72%) | C1 (Au p 42% and Rb s 18%) | 0.0449, 0.0387, 0.0044 | 0.0482 | 0.0415 | 0.0047 | weak |
| 4.128 | V7 (H s 37%, Au d 37% and Au p 11%) | C1 (Au p 42% and Rb s 18%) | 0.0023, 0.0192, 0.0099 | 0.0025 | 0.0208 | 0.0107 | weak |

The lowest transition, at (0, 0, 0.5), goes from H s 35%, Au d 31% and Au p 18% to Au p 44% and Rb s 22%. It is weak, with f = 0.040 along y. The lowest allowed one at the points listed lies 0.224 eV higher, at (0, 0.333, 0).

#### The spectrum

These are rows of VASP's imaginary part, every 0.1 eV and then every 0.5, on the 4×3×4 mesh, from just under the gap, before any shift.

```
  frequency dependent IMAGINARY DIELECTRIC FUNCTION (independent particle, no local field effects) density-density
     E(ev)      X         Y         Z        XY        YZ        ZX
    2.200000    0.000000    0.000000    0.000000    0.000000    0.000000    0.000000
    2.300000    0.000000    0.000000    0.000000    0.000000    0.000000    0.000000
    2.400000    0.000000    0.000000    0.000000    0.000000    0.000000    0.000000
    2.500000    0.000007    0.000020    0.000010    0.000002    0.000011    0.000004
    2.600000    0.118312    0.309581    0.099499   -0.043092    0.113824    0.020146
    2.700000    0.170474    0.230938    0.072688   -0.049579    0.079100    0.003618
    2.800000    0.302839    0.265241    0.077528   -0.065024    0.101315   -0.028747
    2.900000    0.424057    0.576552    0.177411   -0.106397    0.253370   -0.059945
    3.000000    0.338184    0.691082    0.243280   -0.159658    0.328650   -0.081273
    3.100000    0.534550    0.378183    0.171890   -0.217549    0.192856   -0.058665
    3.200000    0.067751    0.066244    0.034512   -0.031059    0.024113   -0.010442
    3.300000    0.347299    0.227838    0.120746   -0.111108    0.086884   -0.063704
    3.400000    1.493264    0.300819    0.153344   -0.075450    0.012032    0.000208
    3.500000    1.467381    0.489515    0.270804    0.012322   -0.014737    0.021053
    3.600000    1.253624    0.659926    0.404667    0.143878   -0.047869   -0.057518
    3.700000    2.117331    1.390259    0.803604    0.330693   -0.348232   -0.214045
    3.800000    2.582571    1.473595    0.877988    0.065444   -0.580605   -0.081653
    3.900000    2.215165    1.427312    0.742747   -0.171515    0.127319    0.142020
    4.000000    2.549909    1.757475    0.948069   -0.088222   -0.268054   -0.070589
    4.100000    3.603172    2.115992    1.352374   -0.149938   -0.274039   -0.166496
    4.200000    2.745062    1.864632    1.161742   -0.077606   -0.544795   -0.069739
    4.300000    4.648225    2.599319    1.647341   -0.266437   -0.680899    0.098083
    4.400000    5.031313    3.357537    1.948540   -0.261428   -1.307312    0.292965
    4.500000    4.516914    3.699325    2.322808    0.025818   -1.329661    0.094837
    4.600000    3.889535    3.501082    2.268571    0.205548   -1.067447   -0.015812
    4.700000    4.245547    3.981462    2.521020    0.065077   -1.076158   -0.140736
    4.800000    3.623666    3.558763    2.195781    0.121593   -0.702312   -0.095914
    4.900000    3.819710    3.410548    2.493670   -0.182811   -0.398877   -0.104233
    5.000000    3.544867    3.899649    2.824199   -0.184785   -0.363230   -0.115732
    5.100000    3.557204    4.041852    2.868396   -0.244197   -0.557198   -0.025193
    5.200000    3.175334    3.325505    2.838242   -0.079972   -0.625052    0.130375
    5.300000    3.261360    3.529971    2.965328   -0.095259   -0.608355    0.210958
    5.400000    3.354764    3.839597    3.207519   -0.078800   -0.427326    0.272855
    5.500000    3.231343    3.873802    3.645078    0.108107   -0.275007    0.098846
    5.600000    3.165079    4.391758    4.115134   -0.014753   -0.389754   -0.041810
    5.700000    4.040064    4.500223    4.371907   -0.029742   -0.230219   -0.003708
    5.800000    3.434084    4.689376    4.848911   -0.211455   -0.085570    0.006702
    5.900000    3.927119    5.284086    6.555259    0.039590   -0.254048    0.165009
    6.000000    3.506675    5.070811    6.095821    0.153968    0.678197    0.096080
    6.100000    3.931968    5.316233    6.381970    0.146526    0.478380    0.257421
    6.200000    4.599867    5.437470    6.518554   -0.083865    0.544650   -0.011497
    6.300000    4.329541    4.762454    6.565225   -0.138219    0.579882   -0.105480
    6.400000    4.423479    4.289164    6.092493    0.141412    0.727645   -0.192398
    6.500000    4.846607    5.023492    6.058495    0.190043    0.908293    0.061991
    6.600000    4.680344    4.519742    6.065853    0.125781    1.005938   -0.022879
    6.700000    4.453495    4.245269    5.559235   -0.054937    0.579220    0.133369
    6.800000    5.103485    4.023504    5.154771   -0.120332    0.644419    0.148253
    6.900000    4.692789    3.438791    4.771958    0.056109    0.518805   -0.074825
    7.000000    4.721522    3.550654    4.861616    0.026868    0.869981   -0.034108
    7.100000    4.138710    3.539709    4.384053    0.081463    0.794342    0.242670
    7.200000    4.289093    3.533085    4.268567    0.034083    0.816163   -0.001101
    7.300000    3.676086    3.303274    3.939180   -0.047395    0.656396   -0.028838
    7.400000    3.721412    3.124277    3.836881   -0.140838    0.604137   -0.121165
    7.500000    3.792845    3.358675    3.796031    0.017051    0.611726   -0.071442
    7.600000    3.786481    3.420905    3.709161   -0.007006    0.743444   -0.043566
    7.700000    3.266134    3.375539    3.536970    0.102671    0.648746   -0.031495
    7.800000    2.955726    3.561845    3.589366   -0.022006    0.598324    0.162091
    7.900000    2.760934    3.033024    3.224390    0.044193    0.646964   -0.016657
    8.000000    2.658435    3.314122    3.296759   -0.044233    0.822640    0.067299
    8.100000    2.464804    3.074795    3.084991    0.082223    0.670731    0.060304
    8.200000    2.346354    2.906079    2.943819    0.084785    0.579090    0.043467
    8.300000    2.351696    2.876740    2.772332    0.046398    0.525586   -0.025981
    8.400000    2.254384    2.808296    2.575343   -0.013444    0.388381   -0.086163
    8.500000    2.305935    2.671971    2.495736    0.023729    0.443499   -0.051423
    8.600000    2.153158    2.652222    2.298330    0.054414    0.338498    0.024494
    8.700000    1.976845    2.542181    2.126466    0.056068    0.336496    0.018932
    8.800000    1.877156    2.639984    2.149124    0.009596    0.441571    0.017473
    8.900000    1.747679    2.514892    1.958292    0.041982    0.344410   -0.045851
    9.000000    1.902536    2.379872    1.968164    0.050013    0.340159   -0.058104
    9.100000    1.901271    2.293529    1.880232   -0.002975    0.322005   -0.031495
    9.200000    1.964356    2.361017    1.896670    0.093578    0.206465    0.056740
    9.300000    2.086888    2.286864    1.824105   -0.003142    0.189637    0.008122
    9.400000    1.960497    2.145563    1.843215   -0.005793    0.179550   -0.057064
    9.500000    1.879191    2.113279    1.702573   -0.012486    0.190405   -0.030995
    9.600000    1.801307    2.047027    1.710232    0.000010    0.141588   -0.050224
    9.700000    1.789883    1.977771    1.699419   -0.000548    0.112232   -0.012298
    9.800000    1.666649    1.838706    1.784513    0.033977    0.084882   -0.030222
    9.900000    1.591062    1.748516    1.715203    0.017695    0.118757   -0.029631
   10.000000    1.516213    1.696216    1.629238   -0.031540    0.100080   -0.034875
   10.100000    1.517243    1.710126    1.601559   -0.007497    0.082063   -0.013587
   10.200000    1.526611    1.621933    1.612618    0.010429    0.070902    0.012950
   10.300000    1.512886    1.586922    1.610641    0.017072    0.113480    0.036165
   10.400000    1.434900    1.524927    1.517015    0.009002    0.019339    0.003605
   10.500000    1.421735    1.442820    1.469878    0.053189   -0.029606   -0.019948
   10.600000    1.506493    1.435820    1.438353    0.006233    0.025248   -0.022870
   10.700000    1.451844    1.338905    1.421465   -0.043773   -0.021282   -0.022636
   10.800000    1.432219    1.338585    1.469385   -0.045180   -0.012155   -0.051136
   10.900000    1.381410    1.274575    1.391083   -0.048491    0.028237    0.010830
   11.000000    1.338839    1.269883    1.324257   -0.011495    0.022129    0.005558
   11.100000    1.292684    1.227777    1.282749   -0.016730   -0.038438    0.008987
   11.200000    1.215317    1.219618    1.307453   -0.041543   -0.044843   -0.007238
   11.300000    1.138548    1.159202    1.199318    0.010817   -0.014754   -0.002271
   11.400000    1.157471    1.156759    1.197606   -0.032362   -0.049573    0.019340
   11.500000    1.239963    1.177817    1.232428   -0.003527   -0.063201    0.023152
   11.600000    1.144137    1.145579    1.170791   -0.005305    0.005340    0.006515
   11.700000    1.071862    1.120132    1.157695    0.003815    0.005727    0.023489
   11.800000    1.096216    1.166968    1.130273   -0.001741   -0.050726   -0.016359
   11.900000    1.014762    1.092774    1.059460    0.007264   -0.059835   -0.002489
   12.000000    1.048141    1.025040    1.033489   -0.036410   -0.055502    0.022100
   12.100000    1.002541    0.989739    0.993775   -0.012768   -0.031959    0.027842
   12.200000    1.018020    0.988873    0.984466   -0.024047   -0.024257    0.007057
   12.300000    1.023679    0.981799    0.976331   -0.022080   -0.006228    0.032264
   12.400000    0.960123    0.917654    0.917931    0.009203   -0.016772    0.031218
   12.500000    0.945284    0.895771    0.870058    0.012557   -0.012189   -0.010139
   13.000000    0.810241    0.751685    0.790238    0.010635   -0.016353   -0.009767
   13.500000    0.829483    0.784550    0.931182   -0.002479   -0.028848   -0.023156
   14.000000    0.799829    0.711628    0.803339   -0.002187   -0.032564   -0.012099
   14.500000    0.773678    0.737302    0.762932   -0.010466    0.011196   -0.006928
   15.000000    0.796665    0.760598    0.817098    0.001815   -0.041498   -0.011359
   15.500000    0.774333    0.772360    0.794445    0.000104   -0.090382    0.007475
   16.000000    0.731093    0.731388    0.766942    0.010645   -0.060400    0.022463
   16.500000    0.764277    0.920093    0.794220   -0.028913   -0.068992    0.027999
   17.000000    0.809148    0.936026    0.891464    0.022251   -0.021125    0.018378
   17.500000    0.820406    0.926097    0.868134   -0.022093   -0.070380    0.009695
   18.000000    0.918432    0.916375    0.838971    0.028254   -0.023791    0.011785
   18.500000    0.901021    0.888488    0.819929    0.038450    0.008693   -0.024256
   19.000000    0.991062    0.878463    0.843965    0.023190    0.001107   -0.026982
   19.500000    1.016710    0.937987    0.867478    0.028947   -0.016231    0.016952
   20.000000    0.971562    0.930240    0.926143    0.008722   -0.029020   -0.014420
   20.500000    0.862023    0.789965    0.903846   -0.006736   -0.054239   -0.030263
   21.000000    0.992516    0.761724    0.762225    0.001794   -0.049338   -0.009438
   21.500000    0.798579    0.709508    0.730500   -0.003337   -0.031746   -0.032982
   22.000000    0.654348    0.634685    0.724915    0.012954   -0.039183    0.010410
   22.500000    0.609155    0.600384    0.616056   -0.003430    0.005139   -0.012926
   23.000000    0.610070    0.596009    0.615856    0.002502    0.029710   -0.023482
   23.500000    0.565111    0.530251    0.558016   -0.013314   -0.029855    0.012955
   24.000000    0.466348    0.490380    0.482276   -0.009500   -0.018768    0.013571
```

Every transition under 30 eV was moved up by the 0.568 eV that brings the gap to HSE06's, with its dipole kept, and ε₁ was found again. That takes the mean static permittivity from 3.70 to 3.49, with principal values from 3.37 to 3.59.

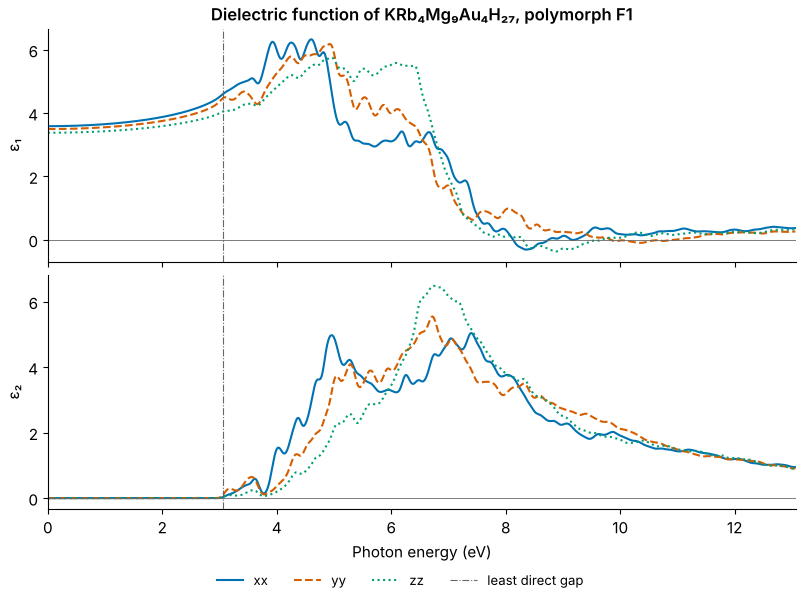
Ordering F1-2 (P1). The real (top) and imaginary (bottom) diagonal parts of the dielectric tensor from independent transitions in r²SCAN+rVV10, moved up by 0.57 eV to HSE06's gap, smoothed by 0.05 eV.

The table gives the tensor that results, in the axes above, each value as a mean over 0.02 eV. The complex index is n + ik = √ε, the absorption coefficient is α = 4πk/λ, and the reflectance face on is |(√ε − 1)/(√ε + 1)|². In the table n, k and α are those of the mean of the tensor's diagonal, and R is the mean over its three principal polarisations.

| Energy (eV) | ε₁ xx | ε₁ yy | ε₁ zz | ε₁ xy | ε₁ xz | ε₁ yz | ε₂ xx | ε₂ yy | ε₂ zz | ε₂ xy | ε₂ xz | ε₂ yz | n | k | α (1/µm) | R (%) |
| --- | --- | --- | --- | --- | --- | --- | --- | --- | --- | --- | --- | --- | --- | --- | --- | --- |
| 0.0 | 3.59 | 3.50 | 3.38 | -0.02 | 0.00 | 0.03 | 0.00 | 0.00 | 0.00 | 0.00 | 0.00 | 0.00 | 1.867 | 0.000 | 0.00 | 9.1 |
| 0.5 | 3.60 | 3.51 | 3.39 | -0.02 | 0.00 | 0.03 | 0.00 | 0.00 | 0.00 | 0.00 | 0.00 | 0.00 | 1.871 | 0.000 | 0.00 | 9.2 |
| 1.0 | 3.65 | 3.55 | 3.43 | -0.02 | 0.00 | 0.03 | 0.00 | 0.00 | 0.00 | 0.00 | 0.00 | 0.00 | 1.882 | 0.000 | 0.00 | 9.4 |
| 1.5 | 3.74 | 3.63 | 3.49 | -0.02 | 0.00 | 0.03 | 0.00 | 0.00 | 0.00 | 0.00 | 0.00 | 0.00 | 1.902 | 0.000 | 0.00 | 9.7 |
| 2.0 | 3.88 | 3.75 | 3.59 | -0.03 | 0.00 | 0.03 | 0.00 | 0.00 | 0.00 | 0.00 | 0.00 | 0.00 | 1.933 | 0.000 | 0.00 | 10.1 |
| 2.1 | 3.91 | 3.78 | 3.61 | -0.03 | 0.00 | 0.03 | 0.00 | 0.00 | 0.00 | 0.00 | 0.00 | 0.00 | 1.941 | 0.000 | 0.00 | 10.2 |
| 2.2 | 3.95 | 3.82 | 3.64 | -0.03 | 0.00 | 0.03 | 0.00 | 0.00 | 0.00 | 0.00 | 0.00 | 0.00 | 1.950 | 0.000 | 0.00 | 10.4 |
| 2.3 | 3.99 | 3.86 | 3.67 | -0.03 | 0.00 | 0.03 | 0.00 | 0.00 | 0.00 | 0.00 | 0.00 | 0.00 | 1.959 | 0.000 | 0.00 | 10.5 |
| 2.4 | 4.04 | 3.90 | 3.70 | -0.04 | 0.00 | 0.03 | 0.00 | 0.00 | 0.00 | 0.00 | 0.00 | 0.00 | 1.970 | 0.000 | 0.00 | 10.7 |
| 2.5 | 4.10 | 3.94 | 3.73 | -0.04 | 0.00 | 0.03 | 0.00 | 0.00 | 0.00 | 0.00 | 0.00 | 0.00 | 1.981 | 0.000 | 0.00 | 10.8 |
| 2.6 | 4.15 | 4.00 | 3.77 | -0.04 | 0.00 | 0.03 | 0.00 | 0.00 | 0.00 | 0.00 | 0.00 | 0.00 | 1.994 | 0.000 | 0.00 | 11.0 |
| 2.7 | 4.22 | 4.06 | 3.82 | -0.05 | 0.00 | 0.03 | 0.00 | 0.00 | 0.00 | 0.00 | 0.00 | 0.00 | 2.008 | 0.000 | 0.00 | 11.2 |
| 2.8 | 4.30 | 4.13 | 3.86 | -0.05 | 0.00 | 0.04 | 0.00 | 0.00 | 0.00 | 0.00 | 0.00 | 0.00 | 2.024 | 0.000 | 0.00 | 11.5 |
| 2.9 | 4.39 | 4.22 | 3.92 | -0.06 | 0.00 | 0.05 | 0.00 | 0.00 | 0.00 | 0.00 | 0.00 | 0.00 | 2.043 | 0.000 | 0.00 | 11.7 |
| 3.0 | 4.50 | 4.34 | 3.99 | -0.07 | 0.00 | 0.07 | 0.00 | 0.00 | 0.00 | 0.00 | 0.00 | 0.00 | 2.068 | 0.000 | 0.00 | 12.1 |
| 3.1 | 4.68 | 4.59 | 4.10 | -0.11 | 0.00 | 0.13 | 0.08 | 0.27 | 0.09 | -0.03 | 0.02 | 0.11 | 2.111 | 0.035 | 1.10 | 12.8 |
| 3.2 | 4.75 | 4.40 | 4.07 | -0.08 | -0.03 | 0.03 | 0.13 | 0.29 | 0.10 | -0.04 | 0.02 | 0.11 | 2.100 | 0.041 | 1.34 | 12.6 |
| 3.3 | 4.90 | 4.47 | 4.13 | -0.09 | -0.05 | 0.03 | 0.22 | 0.19 | 0.06 | -0.06 | -0.01 | 0.06 | 2.122 | 0.037 | 1.23 | 12.9 |
| 3.4 | 4.97 | 4.71 | 4.25 | -0.10 | -0.05 | 0.09 | 0.33 | 0.36 | 0.10 | -0.08 | -0.04 | 0.14 | 2.156 | 0.061 | 2.11 | 13.4 |
| 3.5 | 4.98 | 4.61 | 4.30 | -0.11 | -0.03 | 0.00 | 0.46 | 0.63 | 0.20 | -0.13 | -0.07 | 0.28 | 2.154 | 0.100 | 3.54 | 13.5 |
| 3.6 | 5.28 | 4.39 | 4.28 | -0.12 | 0.00 | -0.18 | 0.77 | 0.71 | 0.30 | -0.33 | -0.17 | 0.36 | 2.161 | 0.137 | 5.01 | 13.7 |
| 3.7 | 4.83 | 4.26 | 4.23 | 0.19 | 0.08 | -0.35 | 0.22 | 0.17 | 0.08 | -0.09 | -0.03 | 0.09 | 2.108 | 0.037 | 1.40 | 12.7 |
| 3.8 | 5.59 | 4.75 | 4.49 | 0.04 | 0.02 | -0.23 | 0.09 | 0.09 | 0.05 | -0.04 | -0.02 | 0.03 | 2.223 | 0.017 | 0.66 | 14.4 |
| 3.9 | 6.40 | 4.97 | 4.63 | 0.08 | 0.07 | -0.30 | 0.62 | 0.19 | 0.11 | -0.08 | -0.03 | 0.05 | 2.311 | 0.067 | 2.64 | 15.6 |
| 4.0 | 6.02 | 5.28 | 4.83 | 0.13 | 0.05 | -0.29 | 1.70 | 0.37 | 0.19 | -0.05 | 0.01 | 0.01 | 2.325 | 0.163 | 6.59 | 16.1 |
| 4.1 | 5.61 | 5.44 | 4.97 | 0.15 | -0.03 | -0.34 | 1.32 | 0.52 | 0.30 | 0.04 | 0.00 | -0.03 | 2.316 | 0.154 | 6.39 | 16.0 |
| 4.2 | 6.23 | 5.74 | 5.14 | 0.10 | -0.04 | -0.37 | 1.48 | 0.80 | 0.48 | 0.23 | -0.09 | -0.02 | 2.396 | 0.192 | 8.17 | 17.1 |
| 4.3 | 6.09 | 5.71 | 5.17 | -0.26 | 0.17 | -0.48 | 2.25 | 1.42 | 0.81 | 0.20 | -0.14 | -0.39 | 2.399 | 0.311 | 13.55 | 17.6 |
| 4.4 | 5.02 | 5.32 | 4.93 | -0.21 | 0.15 | 0.16 | 3.00 | 1.24 | 0.76 | -0.21 | 0.17 | -0.31 | 2.286 | 0.365 | 16.26 | 16.7 |
| 4.5 | 6.03 | 5.90 | 5.37 | -0.06 | -0.05 | -0.52 | 2.30 | 1.60 | 0.85 | -0.15 | 0.12 | -0.09 | 2.423 | 0.327 | 14.91 | 18.0 |
| 4.6 | 6.46 | 5.77 | 5.47 | -0.06 | -0.03 | -0.54 | 2.84 | 1.66 | 0.93 | -0.06 | -0.11 | -0.42 | 2.457 | 0.369 | 17.21 | 18.7 |
| 4.7 | 5.97 | 5.74 | 5.44 | -0.08 | 0.16 | -0.52 | 3.88 | 2.12 | 1.39 | -0.20 | -0.11 | -0.29 | 2.443 | 0.504 | 24.00 | 19.4 |
| 4.8 | 6.27 | 6.24 | 5.73 | -0.10 | 0.24 | -0.54 | 3.42 | 2.20 | 1.33 | -0.15 | 0.01 | -0.61 | 2.509 | 0.462 | 22.48 | 20.0 |
| 4.9 | 5.38 | 6.08 | 5.64 | 0.06 | 0.19 | -0.61 | 4.97 | 2.65 | 1.66 | -0.29 | 0.17 | -0.87 | 2.468 | 0.627 | 31.13 | 20.9 |
| 5.0 | 4.10 | 6.06 | 5.81 | 0.32 | -0.05 | -0.12 | 5.08 | 3.92 | 2.26 | -0.16 | 0.29 | -1.12 | 2.433 | 0.771 | 39.09 | 22.2 |
| 5.1 | 3.49 | 5.00 | 5.29 | 0.26 | -0.17 | 0.27 | 4.20 | 3.52 | 2.24 | 0.07 | 0.05 | -1.27 | 2.265 | 0.733 | 37.88 | 20.0 |
| 5.2 | 3.88 | 5.33 | 5.49 | 0.06 | -0.12 | 0.46 | 4.08 | 3.77 | 2.47 | 0.22 | -0.05 | -1.11 | 2.333 | 0.737 | 38.86 | 20.6 |
| 5.3 | 3.27 | 4.60 | 5.08 | 0.00 | -0.01 | 0.73 | 4.48 | 4.43 | 2.77 | 0.13 | -0.15 | -1.02 | 2.251 | 0.864 | 46.42 | 21.3 |
| 5.4 | 3.23 | 4.02 | 5.10 | -0.26 | 0.05 | 0.82 | 3.77 | 3.35 | 2.15 | -0.01 | -0.07 | -0.54 | 2.152 | 0.717 | 39.26 | 18.5 |
| 5.5 | 2.98 | 4.45 | 5.38 | -0.08 | 0.08 | 0.55 | 3.68 | 3.46 | 2.60 | -0.20 | -0.11 | -0.50 | 2.195 | 0.740 | 41.24 | 19.1 |
| 5.6 | 3.04 | 4.34 | 5.30 | -0.02 | 0.18 | 0.57 | 3.55 | 4.01 | 2.99 | -0.19 | -0.09 | -0.29 | 2.205 | 0.797 | 45.26 | 19.6 |
| 5.7 | 2.88 | 3.77 | 5.16 | 0.14 | 0.27 | 0.54 | 3.43 | 3.89 | 2.88 | -0.21 | 0.08 | -0.52 | 2.137 | 0.795 | 45.92 | 19.0 |
| 5.8 | 3.06 | 4.17 | 5.33 | 0.14 | 0.20 | 0.73 | 3.23 | 3.46 | 2.89 | -0.03 | 0.19 | -0.52 | 2.174 | 0.734 | 43.15 | 18.6 |
| 5.9 | 3.14 | 4.48 | 5.56 | 0.10 | 0.08 | 0.86 | 3.25 | 3.97 | 3.24 | -0.12 | 0.22 | -0.62 | 2.237 | 0.780 | 46.65 | 19.8 |
| 6.0 | 3.06 | 3.96 | 5.60 | 0.22 | -0.10 | 0.94 | 3.28 | 3.78 | 3.36 | -0.06 | 0.20 | -0.42 | 2.198 | 0.790 | 48.03 | 19.5 |
| 6.1 | 3.18 | 4.20 | 5.66 | 0.09 | -0.14 | 0.87 | 3.23 | 4.00 | 3.72 | 0.15 | 0.10 | -0.19 | 2.239 | 0.815 | 50.39 | 20.0 |
| 6.2 | 3.72 | 3.96 | 5.45 | 0.04 | -0.05 | 0.98 | 3.53 | 4.43 | 4.15 | -0.01 | -0.03 | -0.40 | 2.272 | 0.889 | 55.84 | 21.3 |
| 6.3 | 2.73 | 3.74 | 5.56 | 0.01 | 0.00 | 1.15 | 3.65 | 4.41 | 4.47 | -0.08 | -0.05 | -0.29 | 2.214 | 0.944 | 60.25 | 21.6 |
| 6.4 | 3.07 | 3.53 | 5.47 | 0.23 | 0.11 | 1.20 | 3.42 | 4.61 | 4.79 | -0.17 | -0.05 | -0.05 | 2.224 | 0.961 | 62.31 | 21.7 |
| 6.5 | 2.87 | 3.23 | 4.79 | 0.26 | 0.07 | 1.57 | 3.66 | 5.12 | 6.14 | 0.16 | 0.17 | 0.05 | 2.213 | 1.124 | 74.05 | 23.8 |
| 6.6 | 3.35 | 3.00 | 4.27 | 0.02 | 0.00 | 0.96 | 3.63 | 5.08 | 6.05 | 0.09 | 0.13 | 0.59 | 2.192 | 1.123 | 75.14 | 23.3 |
| 6.7 | 3.53 | 2.71 | 3.72 | -0.04 | -0.11 | 1.07 | 4.18 | 5.80 | 6.44 | 0.17 | 0.26 | 0.77 | 2.205 | 1.241 | 84.31 | 25.4 |
| 6.8 | 2.64 | 1.62 | 2.91 | -0.06 | -0.18 | 0.94 | 4.23 | 5.12 | 6.38 | -0.09 | -0.04 | 0.69 | 2.019 | 1.298 | 89.48 | 25.4 |
| 6.9 | 2.84 | 1.58 | 2.31 | 0.24 | -0.08 | 0.92 | 4.75 | 4.86 | 6.54 | -0.01 | -0.05 | 0.73 | 2.010 | 1.339 | 93.65 | 26.2 |
| 7.0 | 2.79 | 2.02 | 2.03 | 0.09 | 0.12 | 0.84 | 4.84 | 4.68 | 6.21 | 0.14 | -0.07 | 0.93 | 2.000 | 1.310 | 92.98 | 25.4 |
| 7.1 | 1.90 | 1.07 | 1.51 | -0.02 | 0.05 | 0.54 | 4.61 | 4.73 | 5.90 | 0.14 | 0.04 | 0.68 | 1.842 | 1.379 | 99.22 | 26.2 |
| 7.2 | 1.73 | 1.01 | 1.00 | -0.12 | 0.06 | 0.22 | 4.49 | 4.58 | 6.17 | 0.10 | 0.05 | 1.04 | 1.800 | 1.412 | 103.01 | 26.5 |
| 7.3 | 2.01 | 0.81 | 0.73 | -0.15 | 0.02 | 0.32 | 4.56 | 4.10 | 5.29 | -0.14 | 0.12 | 0.61 | 1.729 | 1.345 | 99.50 | 25.5 |
| 7.4 | 1.37 | 0.67 | 0.67 | 0.09 | -0.13 | 0.34 | 5.23 | 3.94 | 5.17 | -0.07 | 0.13 | 0.69 | 1.698 | 1.407 | 105.52 | 26.7 |
| 7.5 | 0.85 | 0.82 | 0.59 | 0.03 | -0.02 | 0.50 | 4.58 | 3.43 | 4.73 | 0.01 | 0.01 | 0.60 | 1.592 | 1.335 | 101.49 | 25.1 |
| 7.6 | 0.36 | 0.92 | 0.19 | 0.02 | 0.06 | 0.33 | 4.36 | 3.57 | 4.61 | 0.13 | 0.03 | 0.96 | 1.532 | 1.363 | 105.02 | 25.7 |
| 7.7 | 0.62 | 0.91 | 0.25 | -0.07 | -0.17 | 0.12 | 4.14 | 3.61 | 4.44 | -0.01 | 0.11 | 0.78 | 1.533 | 1.325 | 103.42 | 24.8 |
| 7.8 | 0.15 | 0.74 | 0.02 | -0.03 | -0.18 | 0.06 | 3.95 | 3.49 | 3.99 | 0.02 | -0.04 | 0.80 | 1.436 | 1.327 | 104.90 | 25.2 |
| 7.9 | 0.30 | 0.65 | 0.18 | -0.07 | -0.14 | 0.01 | 3.68 | 3.09 | 4.02 | -0.10 | -0.10 | 0.61 | 1.413 | 1.272 | 101.85 | 23.8 |
| 8.0 | 0.36 | 0.98 | 0.02 | 0.09 | -0.01 | 0.04 | 3.82 | 3.16 | 3.73 | -0.14 | -0.17 | 0.62 | 1.424 | 1.254 | 101.71 | 23.4 |
| 8.1 | 0.06 | 0.93 | 0.10 | 0.06 | 0.05 | 0.08 | 3.69 | 3.35 | 3.73 | 0.02 | -0.08 | 0.57 | 1.409 | 1.273 | 104.48 | 24.0 |
| 8.2 | -0.27 | 0.78 | -0.02 | 0.11 | 0.05 | 0.03 | 3.45 | 3.38 | 3.53 | 0.01 | 0.00 | 0.79 | 1.345 | 1.282 | 106.58 | 24.7 |
| 8.3 | -0.28 | 0.79 | 0.09 | 0.03 | 0.11 | -0.07 | 3.29 | 3.58 | 3.78 | 0.12 | 0.03 | 0.67 | 1.370 | 1.296 | 108.99 | 25.0 |
| 8.4 | -0.28 | 0.29 | -0.29 | 0.04 | -0.08 | -0.04 | 2.87 | 3.26 | 3.38 | 0.03 | 0.11 | 0.56 | 1.241 | 1.277 | 108.72 | 25.4 |
| 8.5 | -0.31 | 0.42 | -0.27 | 0.02 | 0.00 | -0.04 | 2.57 | 2.93 | 3.04 | 0.05 | 0.00 | 0.66 | 1.181 | 1.203 | 103.67 | 23.9 |
| 8.6 | -0.14 | 0.33 | -0.28 | 0.08 | -0.05 | -0.24 | 2.58 | 3.21 | 3.09 | -0.01 | 0.06 | 0.76 | 1.210 | 1.223 | 106.57 | 23.9 |
| 8.7 | -0.10 | 0.23 | -0.26 | 0.06 | -0.06 | -0.30 | 2.39 | 2.91 | 3.01 | 0.10 | 0.02 | 0.62 | 1.167 | 1.187 | 104.63 | 23.3 |
| 8.8 | 0.10 | 0.31 | -0.33 | 0.00 | -0.10 | -0.35 | 2.32 | 2.97 | 2.81 | 0.13 | 0.01 | 0.50 | 1.167 | 1.156 | 103.15 | 22.4 |
| 8.9 | -0.03 | 0.19 | -0.47 | -0.08 | -0.09 | -0.37 | 2.36 | 2.80 | 2.62 | 0.03 | -0.09 | 0.45 | 1.116 | 1.162 | 104.83 | 23.2 |
| 9.0 | 0.14 | 0.22 | -0.27 | 0.01 | 0.02 | -0.27 | 2.22 | 2.74 | 2.52 | -0.03 | -0.06 | 0.40 | 1.124 | 1.109 | 101.18 | 21.5 |
| 9.1 | 0.03 | 0.22 | -0.35 | 0.03 | 0.04 | -0.32 | 2.31 | 2.67 | 2.38 | 0.03 | -0.02 | 0.41 | 1.101 | 1.115 | 102.79 | 22.0 |
| 9.2 | -0.02 | 0.20 | -0.28 | -0.01 | 0.00 | -0.29 | 2.05 | 2.61 | 2.23 | 0.03 | 0.01 | 0.33 | 1.063 | 1.079 | 100.62 | 21.5 |
| 9.3 | 0.05 | 0.20 | -0.20 | -0.02 | -0.01 | -0.25 | 1.93 | 2.48 | 2.06 | 0.07 | 0.07 | 0.37 | 1.042 | 1.034 | 97.50 | 20.3 |
| 9.4 | 0.14 | 0.16 | -0.17 | -0.03 | -0.05 | -0.33 | 1.86 | 2.64 | 2.08 | -0.01 | 0.03 | 0.41 | 1.058 | 1.037 | 98.79 | 20.1 |
| 9.5 | 0.37 | 0.09 | 0.01 | 0.02 | -0.03 | -0.32 | 1.78 | 2.49 | 2.00 | 0.05 | -0.02 | 0.34 | 1.061 | 0.985 | 94.87 | 18.4 |
| 9.6 | 0.42 | 0.09 | -0.03 | -0.03 | -0.01 | -0.34 | 2.00 | 2.44 | 1.97 | 0.04 | -0.06 | 0.33 | 1.074 | 0.996 | 96.93 | 18.7 |
| 9.7 | 0.34 | 0.08 | 0.00 | 0.02 | 0.04 | -0.42 | 1.89 | 2.31 | 1.86 | 0.03 | 0.00 | 0.27 | 1.040 | 0.972 | 95.52 | 18.5 |
| 9.8 | 0.37 | 0.03 | 0.06 | -0.06 | -0.05 | -0.37 | 1.94 | 2.35 | 1.92 | 0.07 | 0.04 | 0.18 | 1.055 | 0.981 | 97.41 | 18.6 |
| 9.9 | 0.20 | -0.08 | 0.06 | -0.03 | -0.05 | -0.32 | 2.06 | 2.25 | 1.85 | 0.01 | -0.01 | 0.20 | 1.029 | 0.999 | 100.24 | 19.5 |
| 10.0 | 0.19 | 0.00 | 0.07 | -0.02 | -0.02 | -0.30 | 1.88 | 2.10 | 1.81 | -0.01 | -0.06 | 0.18 | 1.004 | 0.960 | 97.30 | 18.7 |
| 10.1 | 0.16 | -0.02 | 0.12 | -0.01 | 0.01 | -0.32 | 1.80 | 2.09 | 1.65 | 0.00 | -0.01 | 0.18 | 0.984 | 0.938 | 96.02 | 18.2 |
| 10.2 | 0.15 | -0.06 | 0.18 | 0.00 | 0.01 | -0.31 | 1.73 | 1.99 | 1.68 | 0.01 | -0.03 | 0.14 | 0.972 | 0.926 | 95.75 | 18.1 |
| 10.3 | 0.16 | -0.09 | 0.25 | -0.01 | -0.01 | -0.30 | 1.75 | 1.91 | 1.67 | 0.00 | -0.02 | 0.11 | 0.972 | 0.915 | 95.47 | 17.9 |
| 10.4 | 0.14 | -0.09 | 0.18 | -0.03 | 0.00 | -0.26 | 1.63 | 1.82 | 1.78 | 0.04 | -0.03 | 0.10 | 0.954 | 0.912 | 96.15 | 18.0 |
| 10.5 | 0.20 | -0.02 | 0.16 | -0.06 | 0.02 | -0.27 | 1.55 | 1.72 | 1.68 | 0.00 | -0.05 | 0.12 | 0.940 | 0.877 | 93.37 | 17.2 |
| 10.6 | 0.22 | -0.01 | 0.11 | -0.01 | 0.03 | -0.28 | 1.48 | 1.69 | 1.56 | -0.02 | -0.04 | 0.11 | 0.919 | 0.858 | 92.13 | 16.9 |
| 10.7 | 0.28 | -0.02 | 0.21 | -0.01 | 0.04 | -0.28 | 1.50 | 1.67 | 1.59 | 0.00 | 0.01 | 0.07 | 0.936 | 0.849 | 92.11 | 16.5 |
| 10.8 | 0.26 | -0.03 | 0.19 | 0.00 | 0.02 | -0.24 | 1.44 | 1.55 | 1.58 | 0.03 | 0.02 | 0.08 | 0.914 | 0.834 | 91.31 | 16.3 |
| 10.9 | 0.26 | -0.03 | 0.13 | -0.03 | -0.01 | -0.30 | 1.48 | 1.53 | 1.54 | -0.01 | 0.03 | 0.11 | 0.905 | 0.838 | 92.58 | 16.6 |
| 11.0 | 0.30 | 0.01 | 0.16 | 0.00 | -0.03 | -0.30 | 1.41 | 1.49 | 1.49 | 0.03 | -0.03 | 0.02 | 0.902 | 0.811 | 90.40 | 16.0 |
| 11.1 | 0.37 | 0.05 | 0.20 | -0.06 | 0.01 | -0.23 | 1.42 | 1.39 | 1.46 | 0.05 | 0.01 | 0.01 | 0.906 | 0.784 | 88.23 | 15.0 |
| 11.2 | 0.32 | 0.05 | 0.21 | -0.09 | -0.01 | -0.26 | 1.49 | 1.40 | 1.40 | -0.04 | -0.02 | 0.01 | 0.904 | 0.790 | 89.68 | 15.4 |
| 11.3 | 0.27 | 0.08 | 0.23 | -0.03 | -0.01 | -0.22 | 1.47 | 1.35 | 1.47 | -0.02 | -0.04 | -0.02 | 0.905 | 0.790 | 90.52 | 15.2 |
| 11.4 | 0.26 | 0.08 | 0.18 | -0.04 | 0.05 | -0.18 | 1.37 | 1.27 | 1.43 | -0.06 | -0.02 | -0.01 | 0.878 | 0.774 | 89.44 | 15.1 |
| 11.5 | 0.26 | 0.17 | 0.18 | 0.02 | 0.03 | -0.21 | 1.37 | 1.28 | 1.35 | -0.02 | 0.01 | 0.03 | 0.881 | 0.757 | 88.22 | 14.5 |
| 11.6 | 0.26 | 0.17 | 0.18 | -0.02 | 0.02 | -0.23 | 1.34 | 1.28 | 1.28 | -0.03 | 0.00 | 0.01 | 0.872 | 0.746 | 87.74 | 14.4 |
| 11.7 | 0.26 | 0.22 | 0.28 | -0.01 | 0.02 | -0.22 | 1.29 | 1.25 | 1.29 | -0.03 | 0.02 | -0.07 | 0.881 | 0.723 | 85.77 | 13.6 |
| 11.8 | 0.25 | 0.16 | 0.20 | 0.03 | 0.01 | -0.16 | 1.22 | 1.22 | 1.31 | -0.02 | -0.01 | -0.02 | 0.856 | 0.728 | 87.12 | 14.0 |
| 11.9 | 0.32 | 0.23 | 0.24 | -0.02 | 0.03 | -0.19 | 1.16 | 1.18 | 1.19 | -0.02 | 0.00 | -0.03 | 0.858 | 0.686 | 82.71 | 12.8 |
| 12.0 | 0.33 | 0.23 | 0.26 | 0.02 | 0.02 | -0.16 | 1.18 | 1.19 | 1.24 | -0.01 | 0.03 | -0.05 | 0.869 | 0.693 | 84.34 | 12.8 |
| 12.1 | 0.27 | 0.23 | 0.22 | 0.00 | 0.00 | -0.12 | 1.19 | 1.15 | 1.18 | 0.00 | 0.03 | -0.07 | 0.848 | 0.693 | 84.93 | 13.1 |
| 12.2 | 0.26 | 0.23 | 0.26 | 0.01 | 0.02 | -0.13 | 1.14 | 1.16 | 1.19 | -0.02 | 0.03 | 0.02 | 0.850 | 0.685 | 84.68 | 12.7 |
| 12.3 | 0.31 | 0.23 | 0.23 | 0.00 | -0.02 | -0.16 | 1.05 | 1.12 | 1.15 | 0.01 | 0.03 | -0.01 | 0.835 | 0.665 | 82.85 | 12.5 |
| 12.4 | 0.31 | 0.20 | 0.19 | -0.02 | 0.00 | -0.15 | 1.06 | 1.12 | 1.08 | -0.02 | -0.02 | -0.04 | 0.823 | 0.663 | 83.34 | 12.8 |
| 12.5 | 0.36 | 0.17 | 0.23 | -0.02 | 0.02 | -0.11 | 1.01 | 1.06 | 1.02 | -0.01 | 0.02 | -0.04 | 0.811 | 0.637 | 80.72 | 12.2 |
| 12.6 | 0.37 | 0.23 | 0.26 | 0.01 | 0.00 | -0.10 | 1.01 | 1.00 | 0.98 | -0.02 | 0.00 | -0.04 | 0.815 | 0.613 | 78.28 | 11.4 |
| 12.7 | 0.43 | 0.27 | 0.32 | 0.00 | 0.00 | -0.09 | 1.05 | 1.01 | 1.01 | -0.02 | 0.03 | -0.03 | 0.842 | 0.608 | 78.32 | 10.7 |
| 12.8 | 0.39 | 0.25 | 0.31 | 0.01 | 0.01 | -0.09 | 1.02 | 0.98 | 0.98 | -0.02 | 0.02 | -0.02 | 0.824 | 0.601 | 78.00 | 10.8 |
| 12.9 | 0.36 | 0.23 | 0.30 | 0.03 | 0.00 | -0.11 | 1.01 | 0.96 | 0.97 | -0.01 | 0.03 | -0.01 | 0.813 | 0.603 | 78.85 | 11.1 |
| 13.0 | 0.36 | 0.26 | 0.32 | 0.00 | -0.03 | -0.10 | 0.94 | 0.90 | 0.90 | -0.01 | 0.03 | -0.01 | 0.799 | 0.571 | 75.22 | 10.4 |
| 13.5 | 0.49 | 0.41 | 0.50 | 0.02 | -0.03 | -0.10 | 0.85 | 0.77 | 0.80 | 0.01 | 0.00 | 0.00 | 0.836 | 0.483 | 66.07 | 7.4 |
| 14.0 | 0.59 | 0.58 | 0.66 | 0.02 | -0.02 | -0.08 | 0.81 | 0.75 | 0.86 | 0.01 | -0.01 | -0.02 | 0.900 | 0.448 | 63.59 | 5.6 |
| 14.5 | 0.61 | 0.61 | 0.56 | 0.00 | 0.00 | -0.11 | 0.82 | 0.72 | 0.77 | 0.01 | -0.01 | -0.02 | 0.886 | 0.435 | 63.97 | 5.5 |
| 15.0 | 0.65 | 0.71 | 0.61 | 0.00 | 0.00 | -0.06 | 0.76 | 0.70 | 0.73 | 0.00 | 0.00 | 0.00 | 0.906 | 0.404 | 61.48 | 4.6 |
| 15.5 | 0.70 | 0.75 | 0.74 | 0.01 | 0.00 | -0.14 | 0.79 | 0.72 | 0.71 | 0.00 | 0.00 | -0.03 | 0.942 | 0.395 | 62.04 | 4.2 |
| 16.0 | 0.72 | 0.75 | 0.71 | 0.00 | 0.02 | -0.09 | 0.77 | 0.76 | 0.79 | -0.02 | 0.00 | -0.06 | 0.946 | 0.409 | 66.39 | 4.4 |
| 16.5 | 0.77 | 0.80 | 0.75 | -0.01 | 0.01 | -0.06 | 0.75 | 0.75 | 0.80 | 0.01 | 0.02 | -0.06 | 0.965 | 0.398 | 66.61 | 4.0 |
| 17.0 | 0.81 | 0.89 | 0.72 | -0.02 | 0.00 | -0.06 | 0.77 | 0.76 | 0.75 | -0.01 | 0.01 | -0.03 | 0.979 | 0.388 | 66.83 | 3.8 |
| 17.5 | 0.77 | 0.74 | 0.71 | 0.04 | 0.00 | 0.02 | 0.76 | 0.83 | 0.79 | -0.01 | 0.00 | -0.02 | 0.956 | 0.416 | 73.77 | 4.4 |
| 18.0 | 0.85 | 0.82 | 0.75 | 0.02 | -0.01 | -0.04 | 0.77 | 0.85 | 0.88 | -0.01 | 0.01 | -0.09 | 0.990 | 0.421 | 76.72 | 4.3 |
| 18.5 | 0.88 | 0.71 | 0.68 | 0.04 | -0.01 | 0.08 | 0.84 | 0.91 | 0.85 | 0.02 | 0.00 | -0.07 | 0.977 | 0.445 | 83.36 | 4.9 |
| 19.0 | 0.78 | 0.71 | 0.67 | 0.03 | -0.02 | 0.00 | 0.89 | 0.84 | 0.81 | 0.02 | 0.00 | 0.02 | 0.957 | 0.443 | 85.38 | 5.0 |
| 19.5 | 0.80 | 0.67 | 0.66 | 0.00 | -0.02 | -0.03 | 0.97 | 0.87 | 0.84 | 0.01 | -0.02 | 0.01 | 0.962 | 0.463 | 91.59 | 5.4 |
| 20.0 | 0.64 | 0.65 | 0.65 | 0.00 | 0.01 | -0.04 | 0.97 | 0.89 | 0.84 | 0.03 | -0.01 | 0.01 | 0.935 | 0.481 | 97.55 | 5.9 |
| 20.5 | 0.60 | 0.61 | 0.67 | -0.02 | -0.04 | -0.02 | 0.94 | 0.92 | 0.86 | 0.01 | 0.03 | -0.03 | 0.930 | 0.488 | 101.32 | 6.1 |
| 21.0 | 0.46 | 0.43 | 0.55 | -0.03 | -0.01 | -0.05 | 0.94 | 0.83 | 0.97 | 0.02 | -0.04 | -0.07 | 0.868 | 0.525 | 111.72 | 7.9 |
| 21.5 | 0.39 | 0.35 | 0.38 | 0.02 | 0.00 | -0.02 | 0.95 | 0.76 | 0.81 | 0.00 | 0.02 | -0.02 | 0.803 | 0.523 | 113.93 | 8.9 |
| 22.0 | 0.39 | 0.37 | 0.40 | 0.01 | -0.02 | -0.02 | 0.79 | 0.73 | 0.76 | -0.02 | 0.00 | -0.05 | 0.787 | 0.482 | 107.42 | 8.1 |
| 22.5 | 0.27 | 0.35 | 0.38 | 0.01 | 0.00 | 0.00 | 0.65 | 0.63 | 0.70 | 0.00 | 0.00 | -0.07 | 0.733 | 0.451 | 102.81 | 8.6 |
| 23.0 | 0.38 | 0.42 | 0.41 | 0.00 | -0.01 | 0.01 | 0.59 | 0.58 | 0.60 | 0.01 | 0.00 | -0.02 | 0.749 | 0.395 | 92.05 | 6.8 |
| 23.5 | 0.32 | 0.39 | 0.35 | 0.00 | -0.01 | 0.02 | 0.58 | 0.55 | 0.57 | 0.00 | -0.01 | -0.01 | 0.716 | 0.396 | 94.34 | 7.7 |
| 24.0 | 0.33 | 0.34 | 0.29 | -0.01 | 0.01 | -0.04 | 0.55 | 0.54 | 0.58 | 0.02 | -0.02 | 0.00 | 0.694 | 0.401 | 97.55 | 8.4 |
| 24.5 | 0.29 | 0.35 | 0.33 | -0.01 | 0.01 | -0.02 | 0.48 | 0.48 | 0.47 | -0.01 | -0.01 | -0.02 | 0.671 | 0.354 | 87.81 | 8.0 |

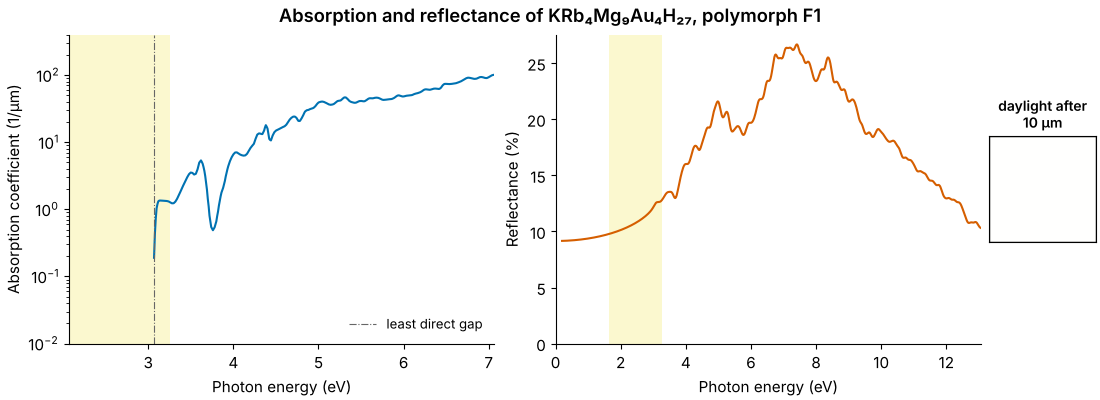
Ordering F1-2 (P1). The absorption coefficient of the mean permittivity (left), and the reflectance face on as a mean over polarisations, smoothed by 0.05 eV (middle), moved up by 0.57 eV to HSE06's gap. Yellow marks the visible range. The square is the colour of daylight after 10 µm of the crystal, with no loss to reflection.

Daylight that has passed 10 µm of the crystal has the CIELAB coordinates L* 100, a* 0, b* 0, which is colourless. With no shift it has L* 97, a* -22, b* 121, which is yellow. Daylight and the eye are the CIE's standards, D65 and the observer of 1931. Excitons, which are left out, absorb below the gap, and so could colour it.

These are the most prominent peaks of the mean ε₂ between bands below 13 eV, after smoothing by 0.1 eV. The shares are those of the transitions within 0.25 eV of each, by the shells on which they start and end.

| Energy (eV) | ε₂ | Largest shares |
| --- | --- | --- |
| 3.56 | 0.40 | H s → Au p 13% and Au d → Au p 13% |
| 6.78 | 5.31 | many pairs of shells |

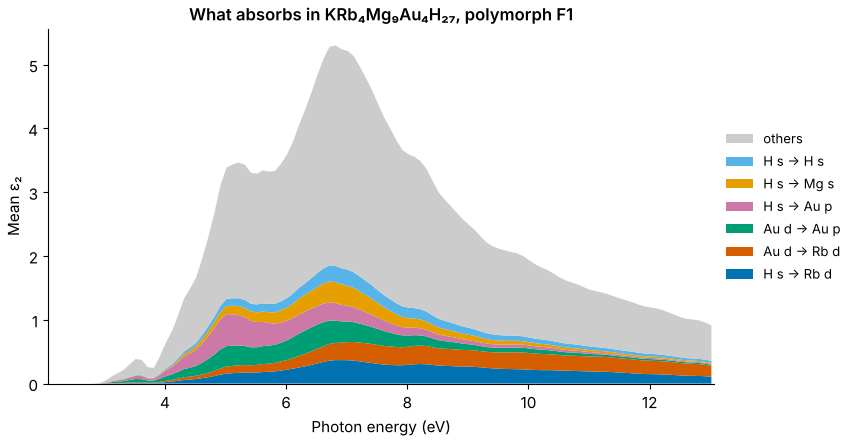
Ordering F1-2 (P1). The mean ε₂, moved up by 0.57 eV to HSE06's gap, smoothed by 0.1 eV and split by the shells on which its transitions start and end. The shares are those at the coarser mesh's points, by the states' weights in the atoms' spheres.

#### Energy loss and films

A fast electron loses energy in proportion to −Im(1/ε), which peaks at a plasmon, where ε₁ passes through zero. A peak at which ε₁ stays far from zero comes from transitions between bands, and the main plasmon can lie above the range shown. Local fields, which are left out, move such peaks, and transitions above 30 eV count here only by their static part. The curve is highest near the end of its range, and isn't reliable there, since local fields can damp such a rise strongly and the calculated bands are running out.

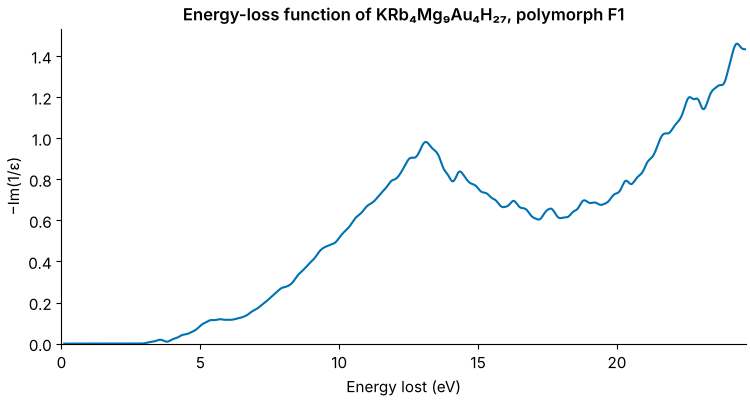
Ordering F1-2 (P1). The loss function of the mean permittivity, as fast electrons would see it at small angles, moved up by 0.57 eV to HSE06's gap, smoothed by 0.1 eV.

| Peak (eV) | −Im(1/ε) | ε₁ there | ε₂ there |
| --- | --- | --- | --- |
| 13.12 | 0.98 | 0.36 | 0.83 |

A free-standing film of thickness d passes the share |(1 − r²) e^(iδ) / (1 − r² e^(2iδ))|² of the light, with r = (√ε − 1)/(√ε + 1) and δ = 2π √ε d/λ. The table gives it in %, for the mean permittivity.

| Wavelength (nm) | 50 nm | 200 nm | 1000 nm |
| --- | --- | --- | --- |
| 193 | 3.1 | 0.0 | 0.0 |
| 248 | 10.2 | 0.0 | 0.0 |
| 355 | 53.7 | 33.1 | 2.3 |
| 405 | 60.3 | 95.9 | 63.0 |
| 486 | 66.4 | 68.7 | 86.5 |
| 589 | 72.6 | 73.5 | 68.2 |
| 656 | 76.1 | 88.2 | 92.8 |
| 1064 | 88.6 | 77.6 | 68.9 |
| 1550 | 94.1 | 68.9 | 70.2 |
| 2500 | 97.6 | 77.4 | 69.1 |

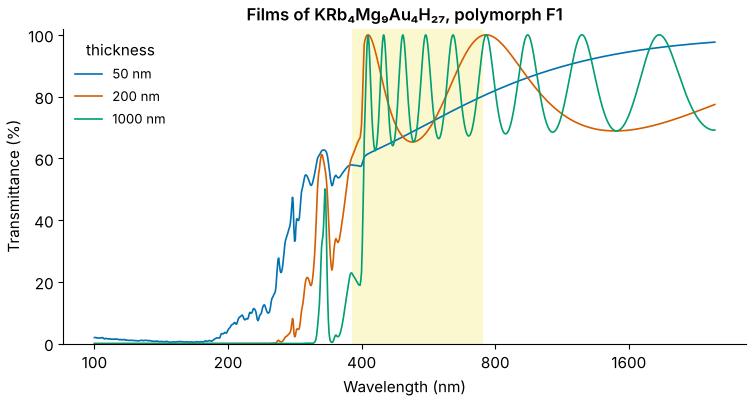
Ordering F1-2 (P1). The transmittance of free-standing films of fine grains, with their interference fringes, moved up by 0.57 eV to HSE06's gap. Yellow marks the visible range.

#### Refractive index

Under the gap the principal indices are the roots of the tensor's eigenvalues, and the birefringence is the greatest less the least. The lattice's part, which lowers the index in the infrared, is left out.

| Wavelength (nm) | Least | Middle | Greatest | Mean | Birefringence |
| --- | --- | --- | --- | --- | --- |
| 486 | 1.936 | 1.991 | 2.033 | 1.987 | 0.097 |
| 589 | 1.900 | 1.945 | 1.980 | 1.941 | 0.080 |
| 656 | 1.886 | 1.928 | 1.961 | 1.925 | 0.075 |
| 1064 | 1.854 | 1.891 | 1.918 | 1.888 | 0.064 |
| 1550 | 1.844 | 1.880 | 1.905 | 1.877 | 0.061 |
| 2500 | 1.839 | 1.874 | 1.899 | 1.871 | 0.060 |
| 5000 | 1.837 | 1.871 | 1.896 | 1.868 | 0.059 |

The Abbe number is (n₅₈₉ − 1)/(n₄₈₆ − n₆₅₆) = 0.9415/0.06186 = 15. Infrared phonons and excitons, which are missing, would both lower it.

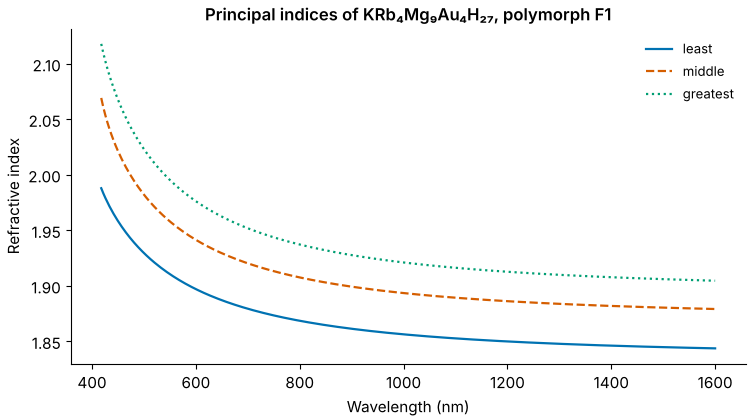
Ordering F1-2 (P1). The three principal refractive indices where the crystal doesn't absorb by direct transitions, moved up by 0.57 eV to HSE06's gap. The lattice's part is left out.

Up to 2.30 eV the mean permittivity fits Sellmeier's form n² = 2.0238 + 1.4628 λ²/(λ² − 0.05639), with λ in µm, and misses by 1.5e-04 as a root mean square. From it come the group index, n − λ dn/dλ, and the dispersion of the group velocity, λ³/(2πc²) d²n/dλ². The lattice's part, which turns the dispersion negative in the infrared, is left out.

| Wavelength (nm) | Index | Group index | Dispersion (fs²/mm) |
| --- | --- | --- | --- |
| 589 | 1.942 | 2.116 | 671 |
| 656 | 1.925 | 2.057 | 541 |
| 1064 | 1.888 | 1.930 | 257 |
| 1550 | 1.877 | 1.896 | 163 |
| 2500 | 1.871 | 1.878 | 96 |

#### Excitons

The gap is indirect, so this is the exciton between the two band edges, and not the one that light makes directly. The band structure's run gave the edges' curvatures along x, y and z, as inverse masses in units of the free electron's: -0.010, 0.205, 0.052 for holes and 1.575, 0.100, -0.005 for electrons. Their means are 0.082 and 0.557, so the reduced mass is μ = 1/(0.082 + 0.557) = 1.565. With the electronic permittivity ε = 3.49, the hydrogen model binds an exciton by 13.606 eV × μ/ε² = 1752 meV, at a radius of 0.529 Å × ε/μ = 1.2 Å. That radius is under 8 Å, the least at which the model is trusted here, so the number only says that the exciton is tightly bound.

#### As a solar absorber

A film of thickness d with a mirror behind it absorbs the share 1 − exp(−2αd) of each energy in the standard spectrum AM1.5G (ASTM G173, 1000 W/m²), which gives its short-circuit current J. Its dark current is taken as the emission of a perfect absorber with its gap of 3.0196 eV, without spin–orbit coupling, at 300 K: J₀ = 2πq (kT)³ (x² + 2x + 2) exp(−x)/(h³c²) = 7.12e-45 mA/cm², with q the electron's charge and x the gap over kT. So a weak edge lowers the current, and isn't allowed to raise the open-circuit voltage, V = kT ln(J/J₀ + 1)/q. The efficiency is the greatest power on the diode's curve, J × V × the fill factor, over the sunlight's. All the sunlight above the gap would give 1.8 mA/cm² and 4.4%, which is Shockley and Queisser's limit. Defects, reflection and transport are left out.

| Thickness (nm) | J (mA/cm²) | Share of the light above the gap (%) | V (V) | Fill factor | Efficiency (%) |
| --- | --- | --- | --- | --- | --- |
| 50 | 0.25 | 14 | 2.592 | 0.945 | 0.6 |
| 100 | 0.45 | 26 | 2.607 | 0.945 | 1.1 |
| 200 | 0.73 | 42 | 2.620 | 0.945 | 1.8 |
| 500 | 1.14 | 65 | 2.631 | 0.945 | 2.8 |
| 1000 | 1.37 | 78 | 2.636 | 0.945 | 3.4 |
| 2000 | 1.47 | 84 | 2.638 | 0.945 | 3.7 |
| 5000 | 1.51 | 86 | 2.639 | 0.945 | 3.8 |

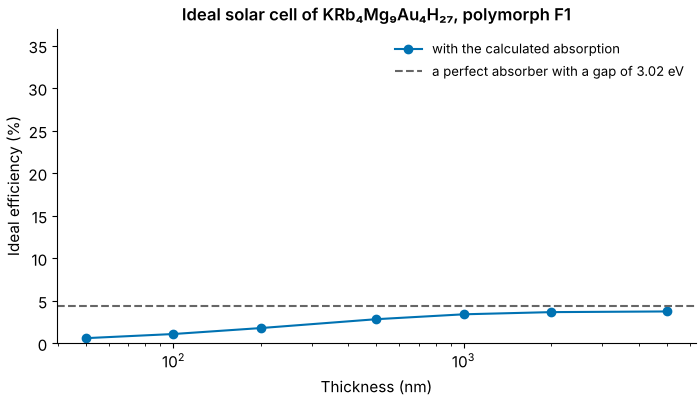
Ordering F1-2 (P1). An ideal solar cell's efficiency against the film's thickness, with two passes of the light and a perfect absorber's dark current.

#### Error bars

Each value was found again from the coarser mesh's spectrum, and with the gap raised by its own error bar. Its error bar is the root of the sum of the two changes' squares. That covers the sampling of the Brillouin zone alone. The last column has each value with r²SCAN+rVV10's own gap, and so shows how much it hangs on the functional. Neither covers excitons, local fields or the lattice's motion.

|  | Finer mesh | Coarser mesh | Gap raised by its error bar | ± | With no shift |
| --- | --- | --- | --- | --- | --- |
| Mean electronic permittivity after the shift | 3.486 | 3.482 | 3.477 | 0.010 | 3.701 |
| Least principal permittivity | 3.371 | 3.370 | 3.362 | 0.008 | 3.566 |
| Greatest principal permittivity | 3.590 | 3.574 | 3.580 | 0.018 | 3.824 |
| Mean index at 589 nm | 1.9415 | 1.9394 | 1.9379 | 0.0042 | 2.0312 |
| Birefringence at 589 nm without local fields | 0.0802 | 0.0741 | 0.0794 | 0.0062 | 0.1059 |
| Abbe number | 15.2 | 15.4 | 15.5 | 0.3 | – |
| Energy at which absorption first reaches 1 per µm (eV) | 3.097 | 3.104 | 3.124 | 0.028 | 2.537 |
| Absorption 0.5 eV above the least direct gap (1/µm) | 3.62 | 3.17 | 3.62 | 0.45 | 2.92 |
| Absorption 1 eV above the least direct gap (1/µm) | 6.70 | 7.89 | 6.74 | 1.19 | 5.69 |
| Ideal solar efficiency of a 500 nm film (%) | 2.84 | 2.72 | 2.64 | 0.24 | 9.15 |
| Ideal solar efficiency of a 2 µm film (%) | 3.68 | 3.61 | 3.38 | 0.30 | 11.94 |
| Solar limit of a perfect absorber with the same gap (%) | 4.38 | 4.38 | 4.07 | 0.30 | 13.50 |
| Reflectance at 589 nm (%) | 10.24 | 10.21 | 10.19 | 0.06 | 11.57 |

The error bar of HSE06's gaps is the 0.0270 eV between its two meshes, and covers the mesh alone.

### Means over the orderings

The weights are scaled to add to one: 0.645 and 0.355. The spread is the weighted standard deviation, and the error bar is the weighted mean of the orderings' own.

|  | F1-1 (P1) | F1-2 (P1) | Weighted mean | Spread |
| --- | --- | --- | --- | --- |
| Gap in r²SCAN+rVV10 (eV) | 2.53 | 2.45 | 2.50 | 0.04 |
| Least direct gap in r²SCAN+rVV10 (eV) | 2.60 | 2.50 | 2.56 | 0.05 |
| Gap in HSE06 (eV) | 3.07 | 3.02 | 3.05 ± 0.04 | 0.02 |
| Least direct gap after the shift (eV) | 3.14 | 3.07 | 3.11 ± 0.04 | 0.03 |
| Change of the gap by spin–orbit coupling (eV) | -0.03 | -0.02 | -0.03 | 0.00 |
| Gap in HSE06 with r²SCAN's spin–orbit change (eV) | 3.04 | 3.00 | 3.03 ± 0.04 | 0.02 |
| Mean electronic permittivity after the shift | 3.48 | 3.49 | 3.48 ± 0.01 | 0.00 |
| Most that the missing bands could add to it, by the sum rule | 0.17 | 0.17 | 0.17 | 0.00 |
| Least principal permittivity | 3.37 | 3.37 | 3.37 ± 0.01 | 0.00 |
| Greatest principal permittivity | 3.57 | 3.59 | 3.57 ± 0.02 | 0.01 |
| Mean permittivity with no shift | 3.68 | 3.70 | 3.69 | 0.01 |
| Mean index at 589 nm | 1.940 | 1.941 | 1.941 ± 0.005 | 0.001 |
| Birefringence at 589 nm without local fields | 0.071 | 0.080 | 0.075 ± 0.006 | 0.004 |
| Abbe number | 15 | 15 | 15 ± 1 | 0 |
| Energy at which absorption first reaches 1 per µm (eV) | 3.17 | 3.10 | 3.14 ± 0.04 | 0.03 |
| Absorption 0.5 eV above the least direct gap (1/µm) | 4.0 | 3.6 | 3.9 ± 0.9 | 0.2 |
| Absorption 1 eV above the least direct gap (1/µm) | 7.1 | 6.7 | 6.9 ± 0.6 | 0.2 |
| Exciton's radius in the hydrogen model (Å) | 1.4 | 1.2 | 1.3 | 0.1 |
| Ideal solar efficiency of a 500 nm film (%) | 2.5 | 2.8 | 2.6 ± 0.2 | 0.2 |
| Ideal solar efficiency of a 2 µm film (%) | 3.0 | 3.7 | 3.3 ± 0.3 | 0.3 |
| Solar limit of a perfect absorber with the same gap (%) | 3.8 | 4.4 | 4.0 ± 0.4 | 0.3 |
| Reflectance at 589 nm (%) | 10.2 | 10.2 | 10.2 ± 0.1 | 0.0 |

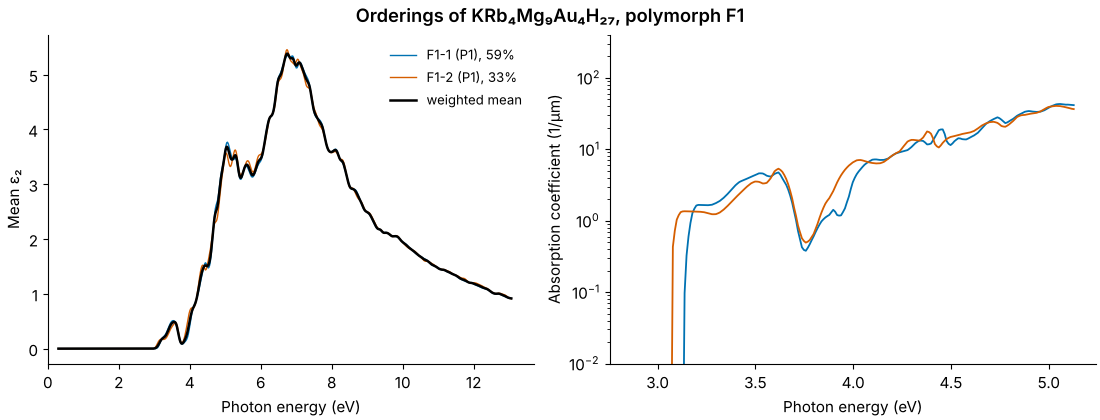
The mean ε₂ of each ordering, with the weight that it stands for at 300 K, and their weighted mean, smoothed by 0.05 eV (left), and each one's absorption near its edge (right). Any shift is each ordering's own.

### Limits

The least gap is 0.07 eV under the least direct one, and absorption between the two, which needs a phonon, is left out.

The shift rests on HSE06. Another hybrid can give another gap, which the error bars don't cover.

The exciton's radius is too small for the hydrogen model, so its binding is only a rough size.

Local fields differ between the axes, so they can change the birefringence by far more than its error bar here. A self-consistent response to a field includes them, and this spectrum doesn't.



Further known sources of error: the limited number of empty bands.

## Carrier masses, polarons and mobility of KRb4Mg9Au4H27 (F1)

The bands are VASP's, in r²SCAN, with a Hubbard U where the polymorph has one.

The values are those of one ordering, F1-1, which stands for 59% of the polymorph at 300 K. The other orderings are left out, and so is the scattering by disorder.

### The bands

The cell, in Å, is the one relaxed in r²SCAN+rVV10, with 45 atoms. Tensors below are in its Cartesian frame, directions in square brackets are the nearest short multiples of its vectors, within 8°, and k-points are fractions of its reciprocal vectors.

```
    8.7342    -0.0031    -0.0020
   -0.3688     9.4152     0.0158
   -4.3637    -2.7885     8.0791
```

The density was found in r²SCAN without spin–orbit coupling, in VASP, with plane waves to 500 eV on a 4×3×3 mesh. rVV10, which serves the forces, is left out.

VASP printed these iterations, with the energy, its change and the residuals:

```
       N       E                     dE             d eps       ncg     rms          rms(c)
DAV:   1    -0.414277428636E+03   -0.41428E+03   -0.62226E+00  6800   0.181E+01    0.281E+01
DAV:   2    -0.414212181368E+03    0.65247E-01   -0.62321E-01  7864   0.493E+00    0.234E+01
DAV:   3    -0.414218170966E+03   -0.59896E-02   -0.62273E-01  8208   0.414E+00    0.403E+01
DAV:   4    -0.414158950025E+03    0.59221E-01   -0.33260E-01  8200   0.341E+00    0.658E+00
DAV:   5    -0.414167706501E+03   -0.87565E-02   -0.10216E-01  9064   0.110E+00    0.616E+00
DAV:   6    -0.414167720477E+03   -0.13976E-04   -0.93547E-03  8344   0.568E-01    0.352E+00
DAV:   7    -0.414167837126E+03   -0.11665E-03   -0.48311E-03  8704   0.312E-01    0.136E+00
DAV:   8    -0.414167861318E+03   -0.24192E-04   -0.74408E-04  6448   0.163E-01    0.111E+00
DAV:   9    -0.414167854083E+03    0.72347E-05   -0.14447E-04  4920   0.108E-01    0.124E+00
DAV:  10    -0.414167839328E+03    0.14755E-04   -0.87793E-05  4536   0.805E-02    0.124E+00
DAV:  11    -0.414167811760E+03    0.27568E-04   -0.66624E-05  3384   0.706E-02    0.938E-01
DAV:  12    -0.414167794179E+03    0.17581E-04   -0.15559E-04  4192   0.709E-02    0.138E-01
DAV:  13    -0.414167798921E+03   -0.47418E-05   -0.36535E-05  3088   0.669E-02
   1 F= -.41416780E+03 E0= -.41416780E+03  d E =-.157809E-18
```

Transport needs the bands' slopes within a few kT of each edge, which a uniform mesh smooths over where a valley is narrow. So the levels were found on a 6×6×6 mesh, and its spacing was then halved, up to three times, wherever a band bends sharply near an edge. That gave 338 distinct k-points, 112 of them on the uniform mesh. 3 valence and 6 conduction bands come within 1.2 eV of the edges, and BoltzTraP2 fitted each by a Fourier series that reaches 99 Å in real space.

These are the levels in eV that VASP returned at the 160 k-points that come nearest to either edge, with the nearest first. V1 is the highest valence level and C1 the lowest conduction level.

| k | V3 | V2 | V1 | C1 | C2 | C3 |
| --- | --- | --- | --- | --- | --- | --- |
| (0, 0.5, 0) | −0.6940 | −0.4396 | 0.4155 | 3.0894 | 3.1568 | 4.2971 |
| (0.5, 0, 0.5) | −0.4434 | −0.3033 | 0.5140 | 3.5052 | 3.6747 | 3.7306 |
| (0.5, 0, 0.333) | −0.4392 | −0.3128 | 0.5088 | 3.5101 | 3.6798 | 3.7614 |
| (0, 0.417, 0) | −0.6975 | −0.4300 | 0.4188 | 3.0965 | 3.1693 | 4.2790 |
| (0.333, 0, 0.5) | −0.5180 | −0.3541 | 0.5043 | 3.4427 | 3.6138 | 3.8064 |
| (0.333, 0, −0.333) | −0.5704 | −0.3107 | 0.5030 | 3.4066 | 3.6080 | 3.8157 |
| (0, 0.5, 0.083) | −0.6911 | −0.4419 | 0.4168 | 3.1042 | 3.1691 | 4.2904 |
| (0.5, 0, 0.167) | −0.4268 | −0.3389 | 0.4989 | 3.5336 | 3.7083 | 3.8164 |
| (0, 0.417, 0.083) | −0.6923 | −0.4247 | 0.4223 | 3.1059 | 3.2014 | 4.2804 |
| (0.5, 0.167, 0.333) | −0.4464 | −0.3165 | 0.4971 | 3.5187 | 3.5977 | 3.8262 |
| (0.333, 0, 0.333) | −0.4757 | −0.4001 | 0.4962 | 3.4689 | 3.6448 | 3.8137 |
| (0.083, 0.5, −0.083) | −0.6906 | −0.4366 | 0.4155 | 3.1080 | 3.1869 | 4.2787 |
| (0.5, 0, 0) | −0.4158 | −0.3584 | 0.4942 | 3.5522 | 3.7476 | 3.8247 |
| (0.333, 0, −0.167) | −0.5939 | −0.3026 | 0.4941 | 3.3947 | 3.6394 | 3.8316 |
| (0, 0.417, −0.083) | −0.6991 | −0.4411 | 0.4181 | 3.1094 | 3.1672 | 4.2640 |
| (0, 0.333, 0) | −0.7136 | −0.4037 | 0.4281 | 3.1099 | 3.2094 | 4.2249 |
| (0.083, 0.5, 0) | −0.6801 | −0.4421 | 0.4167 | 3.1102 | 3.1819 | 4.2730 |
| (0.5, 0.167, 0.5) | −0.4402 | −0.3141 | 0.4924 | 3.5131 | 3.6085 | 3.8425 |
| (0.5, 0.167, 0.167) | −0.4351 | −0.3415 | 0.4921 | 3.5382 | 3.5996 | 3.7849 |
| (0, 0.333, 0.083) | −0.7084 | −0.3949 | 0.4328 | 3.1114 | 3.2622 | 4.2349 |
| (0.333, 0.167, 0.333) | −0.4775 | −0.4116 | 0.4897 | 3.3947 | 3.6207 | 3.8573 |
| (0.167, 0, 0.5) | −0.7213 | −0.4185 | 0.4893 | 3.2535 | 3.5019 | 4.0323 |
| (0.083, 0.417, −0.083) | −0.6786 | −0.4372 | 0.4166 | 3.1147 | 3.1878 | 4.2480 |
| (0.083, −0.417, 0) | −0.7037 | −0.4311 | 0.4206 | 3.1152 | 3.1922 | 4.2547 |
| (0.167, 0, −0.333) | −0.7554 | −0.3584 | 0.4881 | 3.2436 | 3.4524 | 4.0173 |
| (0.333, 0.167, 0.5) | −0.4786 | −0.4075 | 0.4881 | 3.3768 | 3.5265 | 3.8246 |
| (0.083, −0.417, −0.083) | −0.7093 | −0.4185 | 0.4216 | 3.1160 | 3.2101 | 4.2696 |
| (0.333, 0, 0.167) | −0.5171 | −0.3751 | 0.4874 | 3.4738 | 3.6550 | 3.7969 |
| (0.333, −0.167, −0.333) | −0.5887 | −0.3002 | 0.4873 | 3.4685 | 3.6958 | 3.8055 |
| (0.333, 0, 0) | −0.5748 | −0.3305 | 0.4867 | 3.4288 | 3.6617 | 3.8083 |
| (0, 0.333, 0.167) | −0.7029 | −0.3973 | 0.4388 | 3.1181 | 3.3532 | 4.2338 |
| (0.083, 0.417, 0) | −0.6688 | −0.4332 | 0.4197 | 3.1182 | 3.1974 | 4.2516 |
| (0.333, −0.167, −0.167) | −0.6038 | −0.3094 | 0.4848 | 3.3990 | 3.6179 | 3.8429 |
| (0.083, 0, 0.5) | −0.8131 | −0.4365 | 0.4848 | 3.1710 | 3.4819 | 4.2074 |
| (0.083, 0, −0.417) | −0.8144 | −0.4159 | 0.4847 | 3.1722 | 3.4579 | 4.1893 |
| (0, 0.333, −0.083) | −0.7183 | −0.4214 | 0.4263 | 3.1188 | 3.1931 | 4.1987 |
| (0, 0.25, 0.083) | −0.7401 | −0.3609 | 0.4457 | 3.1191 | 3.3359 | 4.1537 |
| (0, 0.417, 0.167) | −0.6851 | −0.4273 | 0.4273 | 3.1191 | 3.2799 | 4.2705 |
| (0, 0, 0.5) | −0.8683 | −0.4425 | 0.4832 | 3.1408 | 3.4760 | 4.3080 |
| (0.167, 0, 0.333) | −0.7318 | −0.4202 | 0.4831 | 3.2547 | 3.5090 | 4.0384 |
| (0.083, 0, 0.417) | −0.8151 | −0.4368 | 0.4831 | 3.1707 | 3.4837 | 4.2142 |
| (0.083, 0, −0.333) | −0.8156 | −0.3828 | 0.4826 | 3.1716 | 3.4268 | 4.1585 |
| (0, 0.25, 0.167) | −0.7358 | −0.3667 | 0.4518 | 3.1210 | 3.4292 | 4.1652 |
| (0.083, 0.083, 0.5) | −0.8122 | −0.4457 | 0.4824 | 3.1717 | 3.4636 | 4.1970 |
| (0.5, 0.167, 0) | −0.4190 | −0.3624 | 0.4823 | 3.5572 | 3.6371 | 3.7444 |
| (0, 0, 0.417) | −0.8610 | −0.4317 | 0.4823 | 3.1416 | 3.4631 | 4.2966 |
| (0, 0.25, 0) | −0.7453 | −0.3688 | 0.4410 | 3.1214 | 3.2703 | 4.1318 |
| (0.083, 0.083, 0.417) | −0.8027 | −0.4381 | 0.4820 | 3.1668 | 3.5091 | 4.2141 |
| (0.5, 0.167, −0.333) | −0.4282 | −0.3298 | 0.4818 | 3.5226 | 3.6350 | 3.8415 |
| (0.083, −0.083, −0.417) | −0.7953 | −0.4076 | 0.4818 | 3.1704 | 3.5269 | 4.1915 |
| (0.333, −0.167, 0.5) | −0.5420 | −0.3326 | 0.4816 | 3.5454 | 3.7160 | 3.7984 |
| (0.083, −0.083, 0.5) | −0.7949 | −0.4338 | 0.4809 | 3.1737 | 3.5132 | 4.2028 |
| (0.083, 0.083, −0.417) | −0.8170 | −0.4327 | 0.4807 | 3.1761 | 3.4053 | 4.1713 |
| (0.083, −0.083, −0.333) | −0.7996 | −0.3726 | 0.4807 | 3.1677 | 3.5117 | 4.1582 |
| (0.333, 0.167, 0.167) | −0.5222 | −0.3705 | 0.4806 | 3.4175 | 3.6756 | 3.8601 |
| (0, 0.083, 0.417) | −0.8281 | −0.4282 | 0.4805 | 3.1386 | 3.5130 | 4.2880 |
| (0, 0.083, 0.5) | −0.8435 | −0.4460 | 0.4803 | 3.1427 | 3.4820 | 4.3016 |
| (0.083, 0, 0.333) | −0.8260 | −0.4172 | 0.4802 | 3.1710 | 3.4631 | 4.2084 |
| (0.167, 0, −0.167) | −0.7782 | −0.3104 | 0.4801 | 3.2210 | 3.4507 | 3.9883 |
| (0, 0.5, 0.167) | −0.6843 | −0.4490 | 0.4204 | 3.1234 | 3.2295 | 4.2695 |
| (0, 0, 0.333) | −0.8499 | −0.4034 | 0.4799 | 3.1427 | 3.4334 | 4.2618 |
| (0.083, 0.083, 0.333) | −0.8035 | −0.4133 | 0.4795 | 3.1638 | 3.5254 | 4.2140 |
| (0.083, 0, −0.25) | −0.8157 | −0.3478 | 0.4789 | 3.1669 | 3.4059 | 4.1083 |
| (0, 0.083, 0.333) | −0.8192 | −0.3964 | 0.4787 | 3.1364 | 3.5116 | 4.2449 |
| (0.083, −0.083, 0.417) | −0.8055 | −0.4420 | 0.4785 | 3.1775 | 3.4699 | 4.1969 |
| (0, 0.083, −0.417) | −0.8554 | −0.4430 | 0.4784 | 3.1477 | 3.4271 | 4.2891 |
| (0.333, −0.167, 0) | −0.5659 | −0.3544 | 0.4781 | 3.3822 | 3.5849 | 3.8389 |
| (0.167, 0.167, 0.5) | −0.7091 | −0.4492 | 0.4777 | 3.2438 | 3.4519 | 3.9962 |
| (0.083, −0.083, −0.25) | −0.8048 | −0.3393 | 0.4777 | 3.1645 | 3.4806 | 4.1014 |
| (0, 0.25, 0.25) | −0.7327 | −0.3856 | 0.4571 | 3.1258 | 3.5353 | 4.1716 |
| (0, 0.25, −0.083) | −0.7518 | −0.3887 | 0.4392 | 3.1259 | 3.2404 | 4.1049 |
| (0, 0.333, 0.25) | −0.6978 | −0.4111 | 0.4441 | 3.1259 | 3.4763 | 4.2185 |
| (0.167, 0.167, 0.333) | −0.7179 | −0.4237 | 0.4773 | 3.2328 | 3.5942 | 4.0495 |
| (0.333, 0.167, −0.333) | −0.5172 | −0.3666 | 0.4772 | 3.3483 | 3.5161 | 3.8460 |
| (0.083, 0.083, −0.333) | −0.8121 | −0.4041 | 0.4771 | 3.1743 | 3.3596 | 4.1390 |
| (0.5, 0.167, −0.167) | −0.4208 | −0.3506 | 0.4767 | 3.5485 | 3.6674 | 3.7653 |
| (0.083, 0, 0.25) | −0.8410 | −0.3856 | 0.4766 | 3.1690 | 3.4354 | 4.1885 |
| (0, 0.167, 0.167) | −0.7769 | −0.3430 | 0.4633 | 3.1271 | 3.4711 | 4.1000 |
| (0, 0, 0.25) | −0.8436 | −0.3677 | 0.4763 | 3.1411 | 3.4051 | 4.1959 |
| (0.167, 0, 0.167) | −0.7875 | −0.3655 | 0.4762 | 3.2417 | 3.4726 | 4.0348 |
| (0, 0.167, 0.083) | −0.7804 | −0.3316 | 0.4580 | 3.1273 | 3.3941 | 4.0639 |
| (0.083, 0.083, 0.25) | −0.8067 | −0.3803 | 0.4757 | 3.1619 | 3.5131 | 4.1898 |
| (0, 0.417, −0.167) | −0.6971 | −0.4559 | 0.4205 | 3.1280 | 3.2101 | 4.2318 |
| (0, 0.083, 0.25) | −0.8162 | −0.3610 | 0.4753 | 3.1350 | 3.4862 | 4.1720 |
| (0.167, −0.167, −0.333) | −0.7508 | −0.3462 | 0.4752 | 3.2498 | 3.5974 | 4.0391 |
| (0.083, 0.167, 0.417) | −0.7714 | −0.4452 | 0.4752 | 3.1658 | 3.5455 | 4.1990 |
| (0.083, −0.083, 0.333) | −0.8289 | −0.4296 | 0.4752 | 3.1788 | 3.4146 | 4.1790 |
| (0, 0.083, −0.333) | −0.8541 | −0.4206 | 0.4750 | 3.1493 | 3.3717 | 4.2520 |
| (0, 0.417, 0.25) | −0.6780 | −0.4383 | 0.4323 | 3.1286 | 3.4051 | 4.2462 |
| (0.083, 0, −0.167) | −0.8170 | −0.3201 | 0.4745 | 3.1606 | 3.3993 | 4.0420 |
| (0.167, 0, 0) | −0.7955 | −0.3154 | 0.4744 | 3.2185 | 3.4629 | 4.0079 |
| (0, 0.167, 0) | −0.7856 | −0.3354 | 0.4541 | 3.1291 | 3.3307 | 4.0398 |
| (0, 0.167, 0.25) | −0.7754 | −0.3676 | 0.4683 | 3.1291 | 3.5425 | 4.1498 |
| (0.083, 0.167, 0.5) | −0.7841 | −0.4585 | 0.4741 | 3.1737 | 3.4670 | 4.1715 |
| (0.083, −0.333, 0) | −0.7324 | −0.4043 | 0.4306 | 3.1296 | 3.2259 | 4.1993 |
| (0, 0.333, −0.167) | −0.7223 | −0.4441 | 0.4281 | 3.1297 | 3.2203 | 4.1629 |
| (0, 0.167, −0.083) | −0.7929 | −0.3536 | 0.4532 | 3.1299 | 3.2942 | 4.0384 |
| (0.083, 0.167, 0.333) | −0.7652 | −0.4184 | 0.4735 | 3.1592 | 3.5870 | 4.2014 |
| (0.083, −0.083, −0.167) | −0.8116 | −0.3160 | 0.4734 | 3.1607 | 3.4441 | 4.0383 |
| (0, 0.25, −0.167) | −0.7606 | −0.4163 | 0.4410 | 3.1301 | 3.2488 | 4.0978 |
| (0.083, −0.333, −0.083) | −0.7320 | −0.3884 | 0.4332 | 3.1301 | 3.2596 | 4.2198 |
| (0.333, −0.167, 0.333) | −0.5014 | −0.3825 | 0.4733 | 3.5677 | 3.6492 | 3.7615 |
| (0.083, 0.333, 0) | −0.6790 | −0.4067 | 0.4286 | 3.1302 | 3.2439 | 4.2040 |
| (0, 0.167, 0.417) | −0.7817 | −0.4330 | 0.4731 | 3.1392 | 3.5675 | 4.2645 |
| (0.083, 0, 0.167) | −0.8410 | −0.3517 | 0.4731 | 3.1632 | 3.4159 | 4.1407 |
| (0.083, −0.167, −0.417) | −0.7662 | −0.4085 | 0.4730 | 3.1714 | 3.5958 | 4.1791 |
| (0.083, 0.333, −0.083) | −0.6854 | −0.4180 | 0.4248 | 3.1306 | 3.2141 | 4.1931 |
| (0.167, −0.167, 0.5) | −0.7148 | −0.4066 | 0.4728 | 3.2693 | 3.6122 | 4.0186 |
| (0.083, 0.083, −0.25) | −0.8045 | −0.3701 | 0.4723 | 3.1647 | 3.3423 | 4.0933 |
| (0.083, −0.167, −0.333) | −0.7712 | −0.3747 | 0.4723 | 3.1650 | 3.5832 | 4.1444 |
| (0, 0, 0.167) | −0.8392 | −0.3346 | 0.4722 | 3.1371 | 3.3893 | 4.1004 |
| (0, 0.167, 0.5) | −0.7943 | −0.4553 | 0.4722 | 3.1469 | 3.5028 | 4.2818 |
| (0.333, −0.167, 0.167) | −0.5079 | −0.3974 | 0.4720 | 3.4617 | 3.5989 | 3.7748 |
| (0, 0.167, 0.333) | −0.7761 | −0.4004 | 0.4718 | 3.1330 | 3.5821 | 4.2116 |
| (0.083, −0.167, 0.5) | −0.7655 | −0.4376 | 0.4717 | 3.1785 | 3.5530 | 4.1851 |
| (0.083, −0.083, 0.25) | −0.8512 | −0.4019 | 0.4717 | 3.1726 | 3.3722 | 4.1514 |
| (0.083, 0.083, 0.167) | −0.8034 | −0.3488 | 0.4714 | 3.1593 | 3.4836 | 4.1360 |
| (0, 0.167, −0.167) | −0.8039 | −0.3824 | 0.4553 | 3.1321 | 3.2857 | 4.0748 |
| (0, 0.083, −0.083) | −0.8269 | −0.3258 | 0.4640 | 3.1324 | 3.3432 | 4.0182 |
| (0.083, 0, −0.083) | −0.8209 | −0.3058 | 0.4710 | 3.1563 | 3.4005 | 3.9951 |
| (0, 0.083, 0) | −0.8218 | −0.3120 | 0.4639 | 3.1326 | 3.3704 | 3.9952 |
| (0, 0.5, 0.25) | −0.6766 | −0.4605 | 0.4251 | 3.1326 | 3.3460 | 4.2347 |
| (0, 0.083, 0.167) | −0.8157 | −0.3313 | 0.4708 | 3.1336 | 3.4494 | 4.0873 |
| (0, 0.083, −0.25) | −0.8453 | −0.3871 | 0.4708 | 3.1438 | 3.3379 | 4.1806 |
| (0, 0.25, 0.333) | −0.7314 | −0.4138 | 0.4607 | 3.1328 | 3.6172 | 4.1855 |
| (0, 0.083, 0.083) | −0.8178 | −0.3139 | 0.4665 | 3.1329 | 3.4086 | 4.0216 |
| (0.083, 0.167, −0.417) | −0.7925 | −0.4534 | 0.4705 | 3.1787 | 3.3835 | 4.1396 |
| (0.083, 0, 0.083) | −0.8339 | −0.3236 | 0.4704 | 3.1573 | 3.4073 | 4.0590 |
| (0.083, 0.5, −0.167) | −0.6967 | −0.4354 | 0.4169 | 3.1331 | 3.2174 | 4.2688 |
| (0, 0, 0) | −0.8371 | −0.3036 | 0.4675 | 3.1333 | 3.3831 | 3.9875 |
| (0.333, 0.167, 0) | −0.5484 | −0.3423 | 0.4700 | 3.4187 | 3.6425 | 3.8095 |
| (0.167, −0.167, −0.167) | −0.7854 | −0.3165 | 0.4699 | 3.2255 | 3.4698 | 4.0254 |
| (0.083, 0.167, 0.25) | −0.7616 | −0.3868 | 0.4696 | 3.1549 | 3.5742 | 4.1670 |
| (0.083, 0, 0) | −0.8269 | −0.3072 | 0.4695 | 3.1550 | 3.4036 | 4.0000 |
| (0.083, −0.167, −0.25) | −0.7783 | −0.3455 | 0.4695 | 3.1596 | 3.5261 | 4.1021 |
| (0, 0, 0.083) | −0.8372 | −0.3117 | 0.4688 | 3.1341 | 3.3840 | 4.0188 |
| (0.083, −0.083, −0.083) | −0.8206 | −0.3073 | 0.4692 | 3.1570 | 3.4075 | 3.9982 |
| (0, 0.167, −0.417) | −0.8093 | −0.4594 | 0.4691 | 3.1531 | 3.4166 | 4.2634 |
| (0.083, −0.167, 0.417) | −0.7738 | −0.4526 | 0.4690 | 3.1843 | 3.4740 | 4.1653 |
| (0, 0.333, 0.333) | −0.6946 | −0.4335 | 0.4478 | 3.1345 | 3.6033 | 4.1864 |
| (0.083, −0.417, −0.167) | −0.7080 | −0.4130 | 0.4246 | 3.1348 | 3.2607 | 4.2658 |
| (0.083, −0.083, 0.167) | −0.8511 | −0.3679 | 0.4686 | 3.1606 | 3.3555 | 4.1061 |
| (0.333, 0.167, −0.167) | −0.5429 | −0.3412 | 0.4681 | 3.3712 | 3.5637 | 3.8408 |
| (0, 0.083, −0.167) | −0.8354 | −0.3527 | 0.4667 | 3.1356 | 3.3309 | 4.0881 |
| (0.083, 0.417, 0.083) | −0.6614 | −0.4343 | 0.4251 | 3.1356 | 3.2440 | 4.2431 |
| (0.083, 0.083, −0.167) | −0.7979 | −0.3400 | 0.4678 | 3.1563 | 3.3489 | 4.0379 |
| (0.167, 0.167, −0.333) | −0.7074 | −0.4148 | 0.4676 | 3.2263 | 3.3503 | 3.9786 |
| (0.167, 0.167, 0.167) | −0.7220 | −0.3708 | 0.4675 | 3.2272 | 3.5787 | 4.0526 |
| (0, 0.417, −0.25) | −0.6924 | −0.4715 | 0.4250 | 3.1361 | 3.3075 | 4.1915 |
| (0.083, 0.083, 0.083) | −0.7987 | −0.3259 | 0.4673 | 3.1563 | 3.4461 | 4.0653 |
| (0.167, −0.167, 0.333) | −0.7126 | −0.4379 | 0.4668 | 3.2723 | 3.4698 | 3.9768 |
| (0.083, −0.083, 0) | −0.8300 | −0.3148 | 0.4668 | 3.1536 | 3.3774 | 4.0001 |
| (0.083, −0.083, 0.083) | −0.8406 | −0.3365 | 0.4668 | 3.1532 | 3.3593 | 4.0442 |
| (0.083, 0.417, −0.167) | −0.6898 | −0.4446 | 0.4168 | 3.1367 | 3.2035 | 4.2292 |
| (0, 0.417, 0.333) | −0.6730 | −0.4551 | 0.4362 | 3.1370 | 3.5551 | 4.2009 |
| (0.083, 0.333, 0.083) | −0.6761 | −0.4040 | 0.4349 | 3.1370 | 3.3110 | 4.2055 |
| (0.083, 0.5, 0.083) | −0.6687 | −0.4510 | 0.4203 | 3.1373 | 3.2053 | 4.2466 |
| (0, 0.333, −0.25) | −0.7234 | −0.4665 | 0.4326 | 3.1380 | 3.2886 | 4.1445 |
| (0.083, −0.167, 0.333) | −0.7922 | −0.4480 | 0.4654 | 3.1837 | 3.3927 | 4.1369 |
| (0.083, −0.167, −0.167) | −0.7868 | −0.3277 | 0.4651 | 3.1555 | 3.4516 | 4.0665 |

BoltzTraP2 returned 0.5140 eV for the valence band's top and 3.0895 eV for the conduction band's bottom. Their difference is a gap of 2.576 eV, against 2.546 eV in the run that relaxed the cell, which had rVV10 and other settings. A semilocal gap is too narrow, and a hybrid functional widens it by mixing in exact exchange. In separate runs in our DFT code, the dielectric-dependent hybrid of r²SCAN made this state's gap 1.586 eV wider than r²SCAN did, so for transport the two sides were moved that much further apart. That matters only for carriers that heat excites across it, and leaves the masses as they are.

A series can swing between its points, so 40 further k-points beside the edges were calculated and kept out of the fit:

| k | V1 calculated | V1 fitted | C1 calculated | C1 fitted |
| --- | --- | --- | --- | --- |
| (−0.005, 0.174, 0.183) | 0.4635 | 0.4635 | 3.1270 | 3.1271 |
| (0.026, 0.148, 0.149) | 0.4643 | 0.4643 | 3.1304 | 3.1303 |
| (0.016, 0.214, 0.119) | 0.4538 | 0.4537 | 3.1232 | 3.1231 |
| (0.068, 0.129, 0.04) | 0.4607 | 0.4607 | 3.1451 | 3.1451 |
| (−0.005, 0.341, 0.017) | 0.4279 | 0.4279 | 3.1084 | 3.1084 |
| (0.026, 0.315, −0.018) | 0.4298 | 0.4298 | 3.1151 | 3.1151 |
| (0.016, 0.381, −0.048) | 0.4207 | 0.4207 | 3.1060 | 3.1061 |
| (0.068, 0.295, −0.127) | 0.4302 | 0.4302 | 3.1361 | 3.1361 |
| (−0.005, 0.341, 0.183) | 0.4387 | 0.4387 | 3.1196 | 3.1196 |
| (0.026, 0.315, 0.149) | 0.4411 | 0.4411 | 3.1198 | 3.1197 |
| (0.016, 0.381, 0.119) | 0.4291 | 0.4291 | 3.1142 | 3.1145 |
| (0.068, 0.295, 0.04) | 0.4364 | 0.4364 | 3.1291 | 3.1292 |
| (−0.005, −0.493, 0.017) | 0.4155 | 0.4155 | 3.0900 | 3.0901 |
| (0.026, 0.481, −0.018) | 0.4155 | 0.4155 | 3.0914 | 3.0915 |
| (0.016, −0.453, −0.048) | 0.4176 | 0.4176 | 3.0958 | 3.0956 |
| (0.068, 0.462, −0.127) | 0.4154 | 0.4154 | 3.1178 | 3.1180 |
| (−0.005, −0.493, 0.183) | 0.4207 | 0.4207 | 3.1259 | 3.1259 |
| (0.026, 0.481, 0.149) | 0.4217 | 0.4218 | 3.1241 | 3.1243 |
| (0.016, −0.453, 0.119) | 0.4183 | 0.4183 | 3.1198 | 3.1192 |
| (0.068, 0.462, 0.04) | 0.4186 | 0.4186 | 3.1156 | 3.1150 |
| (0.329, 0.007, −0.483) | 0.5043 | 0.5043 | 3.4314 | 3.4311 |
| (0.359, −0.019, 0.482) | 0.5055 | 0.5055 | 3.4761 | 3.4769 |
| (0.349, 0.047, 0.452) | 0.5046 | 0.5046 | 3.4343 | 3.4374 |
| (0.401, −0.038, 0.373) | 0.5020 | 0.5020 | 3.5235 | 3.5265 |
| (0.329, 0.007, −0.317) | 0.5016 | 0.5016 | 3.3962 | 3.3960 |
| (0.359, −0.019, −0.351) | 0.5060 | 0.5060 | 3.4401 | 3.4397 |
| (0.349, 0.047, −0.381) | 0.5030 | 0.5030 | 3.4045 | 3.4068 |
| (0.401, −0.038, −0.46) | 0.5093 | 0.5093 | 3.4974 | 3.4951 |
| (0.495, 0.007, 0.183) | 0.5000 | 0.5001 | 3.5316 | 3.5323 |
| (−0.474, −0.019, 0.149) | 0.4971 | 0.4971 | 3.5262 | 3.5246 |
| (−0.484, 0.047, 0.119) | 0.4980 | 0.4980 | 3.5352 | 3.5354 |
| (−0.432, −0.038, 0.04) | 0.4915 | 0.4915 | 3.5240 | 3.5234 |
| (0.495, 0.007, 0.35) | 0.5099 | 0.5099 | 3.5095 | 3.5099 |
| (−0.474, −0.019, 0.316) | 0.5069 | 0.5069 | 3.5004 | 3.4990 |
| (−0.484, 0.047, 0.285) | 0.5077 | 0.5077 | 3.5099 | 3.5123 |
| (−0.432, −0.038, 0.206) | 0.4979 | 0.4979 | 3.4830 | 3.4813 |
| (0.495, 0.007, −0.483) | 0.5139 | 0.5139 | 3.5048 | 3.5047 |
| (−0.474, −0.019, 0.482) | 0.5134 | 0.5134 | 3.4991 | 3.5002 |
| (−0.484, 0.047, 0.452) | 0.5125 | 0.5124 | 3.5085 | 3.5077 |
| (−0.432, −0.038, 0.373) | 0.5079 | 0.5079 | 3.4682 | 3.4688 |

Over all the bands, weighted by how near each level is to its edge, the root mean square miss is 0.4 meV. The series doesn't overshoot the calculated edges.

### Valleys and band edges

A valley is a minimum of a band's distance from the gap. Minima with a barrier of under 15 meV between them count as one valley, which is placed at a point of symmetry if it holds one, and its depth is that of its lowest point. These lie within 0.3 eV of their edge. Copies are those that symmetry makes, less any that are joined in that way, and more copies or bands hold more carriers at the same energy.

| Carriers | k | Depth (eV) | Copies | Bands |
| --- | --- | --- | --- | --- |
| holes | (0.5, 0, 0.5) | 0.000 | 1 | 1 |
| electrons | (0, 0.5, 0) | 0.000 | 1 | 1 |
| electrons | (0, 0.5, 0) | 0.067 | 1 | 1 |

The highest valence band is 0.10 eV wide among the calculated points, and the lowest conduction band 0.48 eV.

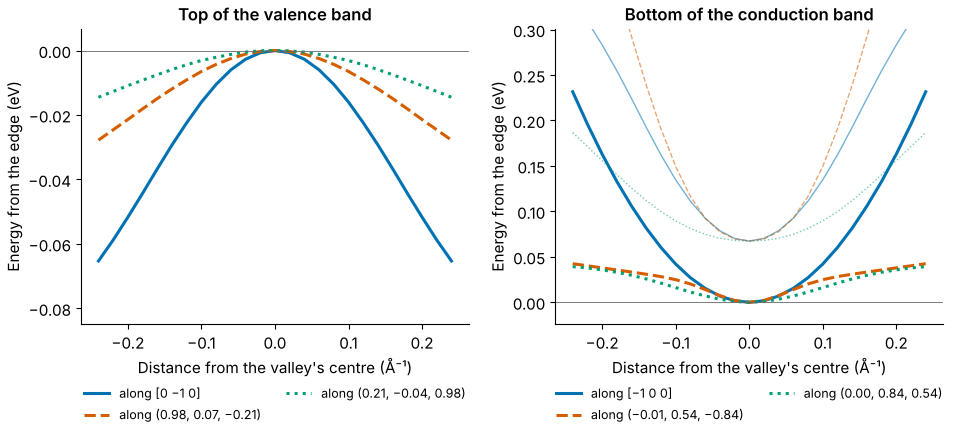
The interpolated bands of KRb4Mg9Au4H27 (F1) near each edge, in r²SCAN, along the three principal axes of that side's conductivity. Thick lines are the band at the edge, and thin ones any of the next three that come into view. The two panels have their own scales.

The band at the holes' edge, in eV from that edge, through k = (0.5, 0, 0.5):

| Distance (Å⁻¹) | Along [0 −1 0] | Along (0.98, 0.07, −0.21) | Along (0.21, −0.04, 0.98) |
| --- | --- | --- | --- |
| −0.24 | −0.0653 | −0.0278 | −0.0145 |
| −0.22 | −0.0588 | −0.0246 | −0.0127 |
| −0.20 | −0.0517 | −0.0214 | −0.0109 |
| −0.18 | −0.0443 | −0.0181 | −0.0092 |
| −0.16 | −0.0367 | −0.0149 | −0.0075 |
| −0.14 | −0.0293 | −0.0119 | −0.0059 |
| −0.12 | −0.0224 | −0.0091 | −0.0044 |
| −0.10 | −0.0160 | −0.0065 | −0.0031 |
| −0.08 | −0.0105 | −0.0043 | −0.0021 |
| −0.06 | −0.0060 | −0.0025 | −0.0012 |
| −0.04 | −0.0027 | −0.0011 | −0.0005 |
| −0.02 | −0.0007 | −0.0003 | −0.0001 |
| 0.00 | 0.0000 | 0.0000 | 0.0000 |
| 0.02 | −0.0007 | −0.0003 | −0.0001 |
| 0.04 | −0.0027 | −0.0011 | −0.0005 |
| 0.06 | −0.0060 | −0.0025 | −0.0012 |
| 0.08 | −0.0105 | −0.0043 | −0.0021 |
| 0.10 | −0.0160 | −0.0065 | −0.0031 |
| 0.12 | −0.0224 | −0.0091 | −0.0044 |
| 0.14 | −0.0293 | −0.0119 | −0.0059 |
| 0.16 | −0.0367 | −0.0149 | −0.0075 |
| 0.18 | −0.0443 | −0.0181 | −0.0092 |
| 0.20 | −0.0517 | −0.0214 | −0.0109 |
| 0.22 | −0.0588 | −0.0246 | −0.0127 |
| 0.24 | −0.0653 | −0.0278 | −0.0145 |

Its rise is its mean move away from the gap at ±0.04 Å⁻¹, and a parabola has m/mₑ = 3.81 eV Å² × k² over that rise. These masses are the fitted series' at this one point, and the next section's average over all the warm carriers.

| Along | Rise (meV) | Mass (mₑ) |
| --- | --- | --- |
| [0 −1 0] | 2.70 | 2.3 |
| (0.98, 0.07, −0.21) | 1.10 | 5.5 |
| (0.21, −0.04, 0.98) | 0.50 | 12 |

The band at the electrons' edge, in eV from that edge, through k = (0, 0.5, 0):

| Distance (Å⁻¹) | Along [−1 0 0] | Along (−0.01, 0.54, −0.84) | Along (0.00, 0.84, 0.54) |
| --- | --- | --- | --- |
| −0.24 | 0.2316 | 0.0424 | 0.0391 |
| −0.22 | 0.1960 | 0.0401 | 0.0377 |
| −0.20 | 0.1630 | 0.0378 | 0.0356 |
| −0.18 | 0.1329 | 0.0355 | 0.0330 |
| −0.16 | 0.1058 | 0.0332 | 0.0296 |
| −0.14 | 0.0815 | 0.0308 | 0.0256 |
| −0.12 | 0.0602 | 0.0282 | 0.0210 |
| −0.10 | 0.0420 | 0.0248 | 0.0161 |
| −0.08 | 0.0270 | 0.0201 | 0.0112 |
| −0.06 | 0.0153 | 0.0140 | 0.0069 |
| −0.04 | 0.0068 | 0.0073 | 0.0033 |
| −0.02 | 0.0016 | 0.0019 | 0.0008 |
| 0.00 | −0.0001 | −0.0001 | −0.0001 |
| 0.02 | 0.0016 | 0.0019 | 0.0008 |
| 0.04 | 0.0068 | 0.0073 | 0.0033 |
| 0.06 | 0.0153 | 0.0140 | 0.0069 |
| 0.08 | 0.0270 | 0.0201 | 0.0112 |
| 0.10 | 0.0420 | 0.0248 | 0.0161 |
| 0.12 | 0.0602 | 0.0282 | 0.0210 |
| 0.14 | 0.0815 | 0.0308 | 0.0256 |
| 0.16 | 0.1058 | 0.0332 | 0.0296 |
| 0.18 | 0.1329 | 0.0355 | 0.0330 |
| 0.20 | 0.1630 | 0.0378 | 0.0356 |
| 0.22 | 0.1960 | 0.0401 | 0.0377 |
| 0.24 | 0.2316 | 0.0424 | 0.0391 |

Its rises and masses are found in the same way.

| Along | Rise (meV) | Mass (mₑ) |
| --- | --- | --- |
| [−1 0 0] | 6.90 | 0.88 |
| (−0.01, 0.54, −0.84) | 7.40 | 0.82 |
| (0.00, 0.84, 0.54) | 3.40 | 1.8 |

### Effective masses

The mass that counts for conduction averages over every valley and band that the carriers occupy. With one time τ between collisions, σ = ne²τ/m, so the calculated σ/τ and n give the tensor 1/m without any knowledge of τ.

For holes at 300 K, BoltzTraP2 returned these densities and conductivities, with σ/τ in 10¹⁶ S/(m s):

| Fermi level into the band (eV) | Holes per cm³ | xx | xy | xz | yy | yz | zz |
| --- | --- | --- | --- | --- | --- | --- | --- |
| −0.280 | 1.06×10¹⁶ | 0.0010 | −0.0003 | −0.0001 | 0.0058 | 0.0003 | 0.0004 |
| −0.260 | 2.30×10¹⁶ | 0.0022 | −0.0006 | −0.0003 | 0.0125 | 0.0005 | 0.0010 |
| −0.240 | 4.99×10¹⁶ | 0.0048 | −0.0013 | −0.0007 | 0.0272 | 0.0012 | 0.0021 |
| −0.220 | 1.08×10¹⁷ | 0.0105 | −0.0028 | −0.0015 | 0.0589 | 0.0026 | 0.0046 |
| −0.200 | 2.34×10¹⁷ | 0.0227 | −0.0061 | −0.0032 | 0.1277 | 0.0056 | 0.0099 |
| −0.180 | 5.08×10¹⁷ | 0.0491 | −0.0132 | −0.0068 | 0.2767 | 0.0121 | 0.0215 |
| −0.160 | 1.10×10¹⁸ | 0.1063 | −0.0285 | −0.0148 | 0.5994 | 0.0261 | 0.0465 |
| −0.140 | 2.38×10¹⁸ | 0.2300 | −0.0617 | −0.0321 | 1.2977 | 0.0565 | 0.1006 |
| −0.120 | 5.16×10¹⁸ | 0.4968 | −0.1334 | −0.0693 | 2.8054 | 0.1220 | 0.2174 |
| −0.100 | 1.11×10¹⁹ | 1.0682 | −0.2875 | −0.1492 | 6.0462 | 0.2621 | 0.4678 |
| −0.080 | 2.39×10¹⁹ | 2.2761 | −0.6156 | −0.3185 | 12.9448 | 0.5570 | 0.9983 |
| −0.060 | 5.10×10¹⁹ | 4.7574 | −1.3000 | −0.6683 | 27.3333 | 1.1576 | 2.0940 |

Between those rows, the 1.0×10¹⁷ holes per cm³ of a net doping of 10¹⁷ have this σ/τ, in the same unit:

```
    0.009671    -0.002592    -0.001348
   -0.002592     0.054507     0.002378
   -0.001348     0.002378     0.004229
```

Dividing by ne²/mₑ = 0.2818, also in that unit, gives 1/m in 1/mₑ:

```
    0.03432    -0.00920    -0.00478
   -0.00920     0.19343     0.00844
   -0.00478     0.00844     0.01501
```

Its principal masses are 5.1 along [0 1 0], 29 along (0.98, 0.07, −0.21) and over 30 along (0.21, −0.04, 0.98). The conductivity mass of grains side by side is their harmonic mean, 12.4 mₑ. The Fermi level lies 0.222 eV from the edge, inside the gap, where one parabolic band of free electrons would hold 4.68×10¹⁵ per cm³. The density-of-states mass is therefore (1.00×10¹⁷/4.68×10¹⁵)^(2/3) = 7.70 mₑ.

With four different tenths of the k-points left out of the fit, though never the two at the edges, the conductivity mass is 12.37, 12.37, 12.36 and 12.36. Its largest change, 0.013 mₑ, is taken as the error from the sampling.

For electrons at 300 K, BoltzTraP2 returned these densities and conductivities, with σ/τ in 10¹⁶ S/(m s):

| Fermi level into the band (eV) | Electrons per cm³ | xx | xy | xz | yy | yz | zz |
| --- | --- | --- | --- | --- | --- | --- | --- |
| −0.230 | 1.41×10¹⁶ | 0.0618 | 0.0002 | −0.0004 | 0.0041 | −0.0020 | 0.0059 |
| −0.210 | 3.05×10¹⁶ | 0.1338 | 0.0004 | −0.0009 | 0.0088 | −0.0044 | 0.0128 |
| −0.190 | 6.60×10¹⁶ | 0.2901 | 0.0009 | −0.0020 | 0.0192 | −0.0094 | 0.0278 |
| −0.170 | 1.43×10¹⁷ | 0.6288 | 0.0019 | −0.0044 | 0.0415 | −0.0205 | 0.0603 |
| −0.150 | 3.10×10¹⁷ | 1.3625 | 0.0040 | −0.0095 | 0.0900 | −0.0444 | 0.1307 |
| −0.130 | 6.72×10¹⁷ | 2.9512 | 0.0088 | −0.0206 | 0.1948 | −0.0960 | 0.2828 |
| −0.110 | 1.45×10¹⁸ | 6.3871 | 0.0190 | −0.0447 | 0.4209 | −0.2076 | 0.6109 |
| −0.090 | 3.14×10¹⁸ | 13.7987 | 0.0414 | −0.0968 | 0.9062 | −0.4475 | 1.3142 |
| −0.070 | 6.75×10¹⁸ | 29.6967 | 0.0903 | −0.2095 | 1.9367 | −0.9587 | 2.8030 |
| −0.050 | 1.44×10¹⁹ | 63.4039 | 0.1980 | −0.4519 | 4.0772 | −2.0282 | 5.8748 |
| −0.030 | 3.02×10¹⁹ | 133.2180 | 0.4355 | −0.9662 | 8.3422 | −4.1925 | 11.9087 |
| −0.010 | 6.14×10¹⁹ | 271.5970 | 0.9480 | −2.0122 | 16.2817 | −8.3462 | 22.8052 |

Between those rows, the 1.0×10¹⁷ electrons per cm³ of a net doping of 10¹⁷ have this σ/τ, in the same unit:

```
    0.4392     0.0013    -0.0031
    0.0013     0.0290    -0.0143
   -0.0031    -0.0143     0.0422
```

Dividing by ne²/mₑ = 0.2818, also in that unit, gives 1/m in 1/mₑ:

```
    1.559     0.005    -0.011
    0.005     0.103    -0.051
   -0.011    -0.051     0.150
```

Its principal masses are 0.64 along [1 0 0], 5.5 along (0.01, −0.54, 0.84) and 14 along (0.00, 0.84, 0.54). The conductivity mass of grains side by side is their harmonic mean, 1.66 mₑ. The Fermi level lies 0.179 eV from the edge, inside the gap, where one parabolic band of free electrons would hold 2.44×10¹⁶ per cm³. The density-of-states mass is therefore (1.00×10¹⁷/2.44×10¹⁶)^(2/3) = 2.56 mₑ.

With four different tenths of the k-points left out of the fit, though never the two at the edges, the conductivity mass is 1.660, 1.659, 1.658 and 1.647. Its largest change, 0.0089 mₑ, is taken as the error from the sampling. BoltzTraP2's four fits and sums, for both carriers, took 7 s on 4 CPUs (Intel Xeon).

Hotter carriers reach further from the edge, where a band is no longer a parabola and other valleys begin:

| Carriers | T (K) | Lightest | Middle | Heaviest | Conductivity mass | Density-of-states mass |
| --- | --- | --- | --- | --- | --- | --- |
| holes | 300 | 5.14 | 28.8 | over 30 | 12.4 | 7.70 |
| holes | 600 | 9.42 | over 30 | over 30 | 23.3 | 6.41 |
| holes | 900 | 13.9 | over 30 | over 30 | over 30 | 5.21 |
| electrons | 300 | 0.642 | 5.49 | 14.2 | 1.66 | 2.56 |
| electrons | 600 | 0.675 | 4.91 | 19.2 | 1.73 | 2.72 |
| electrons | 900 | 0.744 | 3.87 | 18.7 | 1.81 | 2.60 |

### Polarons

A carrier in a polar crystal polarises the ions round it, and drags that cloud along. The coupling comes from the gap between the electronic permittivity ε∞ and the static one ε₀, which were calculated with the infrared response:

```
    3.578    -0.021     0.011
   -0.021     3.496     0.008
    0.011     0.008     3.339
```

```
    7.964    -0.070     0.431
   -0.070     7.341    -0.351
    0.431    -0.351     8.642
```

For long waves along x, y and z the longitudinal modes are the zeros of ε(ω), and each contributes a part of 1/ε∞ − 1/ε₀, here divided by three for the mean over the directions. The strongest are:

| Wave along | Energy (meV) | Frequency (THz) | Part of 1/ε∞ − 1/ε₀ |
| --- | --- | --- | --- |
| x | 141.7 | 34.27 | 0.0119 |
| z | 122.9 | 29.71 | 0.0100 |
| y | 140.0 | 33.86 | 0.0058 |
| z | 146.7 | 35.48 | 0.0048 |
| y | 133.8 | 32.35 | 0.0046 |
| x | 9.5 | 2.31 | 0.0036 |
| z | 87.6 | 21.17 | 0.0031 |
| x | 4.2 | 1.02 | 0.0031 |
| x | 143.4 | 34.67 | 0.0030 |
| y | 5.9 | 1.44 | 0.0028 |
| y | 14.8 | 3.59 | 0.0026 |
| y | 95.5 | 23.10 | 0.0025 |
| z | 94.3 | 22.79 | 0.0025 |
| x | 123.7 | 29.91 | 0.0024 |
| z | 30.8 | 7.46 | 0.0023 |
| z | 120.6 | 29.16 | 0.0022 |
| x | 10.4 | 2.52 | 0.0022 |
| x | 4.2 | 1.01 | 0.0022 |
| y | 87.0 | 21.04 | 0.0020 |
| x | 107.2 | 25.92 | 0.0020 |
| z | 75.3 | 18.21 | 0.0018 |
| z | 5.9 | 1.42 | 0.0017 |
| y | 141.2 | 34.15 | 0.0017 |
| z | 121.6 | 29.39 | 0.0017 |
| z | 7.3 | 1.76 | 0.0017 |
| x | 205.4 | 49.66 | 0.0016 |
| y | 96.5 | 23.33 | 0.0016 |
| y | 7.1 | 1.71 | 0.0016 |
| z | 119.7 | 28.94 | 0.0015 |
| z | 150.2 | 36.32 | 0.0014 |

All of them add up to 0.1625. They are replaced by the one phonon that a slow carrier would absorb as often, which is 30.9 meV at 300 K.

For holes, with their conductivity mass at 300 K, Fröhlich's coupling is α = (1/ε∞ − 1/ε₀) √(m Ry/ħω) = 0.1625 × √(12.4 × 13.606/0.0309) = 11.99. Feynman's model ties the carrier by a spring to a second particle that stands for the cloud, and chooses its two frequencies v and w, in units of ω, to make the energy least. At 0 K they are 18.60 and 1.13, which binds the polaron by 560 meV. At 300 K the free energy is least for 22.91 and 2.12. The length √(ħ/mω) is 4.5 Å, so the radius is 4.5 × √(3v/(2(v² − w²))) = 1.1 Å. That is under 5 Å, no more than a few bonds, so the continuum fails: its binding isn't to be believed, and its mass and mobility aren't given. Such a carrier is likely to trap itself on one site and move by hopping.

For electrons, with their conductivity mass at 300 K, Fröhlich's coupling is α = (1/ε∞ − 1/ε₀) √(m Ry/ħω) = 0.1625 × √(1.66 × 13.606/0.0309) = 4.39. Feynman's model ties the carrier by a spring to a second particle that stands for the cloud, and chooses its two frequencies v and w, in units of ω, to make the energy least. At 0 K they are 3.79 and 2.28, which binds the polaron by 146 meV. At 300 K the free energy is least for 8.11 and 4.47. The length √(ħ/mω) is 12.2 Å, so the radius is 12.2 × √(3v/(2(v² − w²))) = 6.3 Å. That is only a few atoms, so the continuum is marginal. The mass rises by a factor of about (v/w)² = 3.30, and Hellwarth and Biaggio's formula gives a mobility of 1.9 cm²/(V s).

| Carriers | T (K) | Phonon (meV) | α | v | w | Radius (Å) | Mobility (cm²/(V s)) |
| --- | --- | --- | --- | --- | --- | --- | --- |
| holes | 300 | 30.9 | 11.99 | 22.91 | 2.12 | 1.1 | none |
| holes | 600 | 36.4 | 11.05 | 23.09 | 4.60 | 1.1 | none |
| holes | 900 | 37.4 | 10.89 | 26.69 | 7.89 | 1.0 | none |
| electrons | 300 | 30.9 | 4.39 | 8.11 | 4.47 | 6.3 | 1.9 |
| electrons | 600 | 36.4 | 4.04 | 11.91 | 7.92 | 5.3 | 1.5 |
| electrons | 900 | 37.4 | 3.99 | 16.38 | 11.82 | 4.8 | none |

The model takes one round, parabolic band, with its mass at 300 K in every row, and one phonon, and leaves out the short-range pull of the lattice, which can trap a carrier even where the radius is large. Unlike the Boltzmann solver below, it allows for a collision that only deflects a carrier slightly, and doesn't follow hot carriers into other parts of the bands.

### Deformation potentials

A sound wave scatters a carrier by moving its level. So the cell was stretched and sheared by 1% in each of the six ways, which takes 6 distinct runs, and every level was followed on a 3×3×3 mesh, without spin–orbit coupling. The atoms shift with each strain, as they would in a sound wave, by the linear response of the potential PET-MAD, at most 0.150 Å here. Without rVV10 the cell isn't quite at rest, so a strain can lower the energy. A periodic cell has no vacuum to measure from, so levels are measured from the mean electrostatic potential at the atoms' cores. The table has the highest valence and lowest conduction levels on that mesh.

For the unstrained cell VASP printed:

```
       N       E                     dE             d eps       ncg     rms          rms(c)
DAV:   1     0.187989092235E+04    0.18799E+04   -0.73365E+04  3944   0.126E+03
DAV:   2     0.250509640945E+02   -0.18548E+04   -0.17008E+04  4888   0.544E+02
DAV:   3    -0.433364000617E+03   -0.45841E+03   -0.43830E+03  6352   0.311E+02
DAV:   4    -0.486633650370E+03   -0.53270E+02   -0.52650E+02  6256   0.150E+02
DAV:   5    -0.491865860183E+03   -0.52322E+01   -0.52228E+01  6272   0.371E+01
DAV:   6    -0.492945787471E+03   -0.10799E+01   -0.10794E+01  6520   0.117E+01    0.137E+02
DAV:   7    -0.425371540492E+03    0.67574E+02   -0.17917E+01  5760   0.350E+01    0.680E+01
DAV:   8    -0.421632739191E+03    0.37388E+01   -0.45142E+00  6920   0.122E+01    0.310E+01
DAV:   9    -0.419039871530E+03    0.25929E+01   -0.22731E+00  6584   0.104E+01    0.216E+01
DAV:  10    -0.415112654564E+03    0.39272E+01   -0.85432E+00  6680   0.260E+01    0.145E+01
DAV:  11    -0.415006156970E+03    0.10650E+00   -0.25585E+00  5904   0.596E+00    0.141E+01
DAV:  12    -0.414343174686E+03    0.66298E+00   -0.10918E+00  6216   0.987E+00    0.653E+00
DAV:  13    -0.414138383961E+03    0.20479E+00   -0.64042E-01  5744   0.349E+00    0.479E+00
DAV:  14    -0.414163926143E+03   -0.25542E-01   -0.14610E-01  6360   0.169E+00    0.515E+00
DAV:  15    -0.414157244808E+03    0.66813E-02   -0.24738E-02  6576   0.136E+00    0.365E+00
DAV:  16    -0.414165717963E+03   -0.84732E-02   -0.34589E-02  6488   0.115E+00    0.118E+00
DAV:  17    -0.414166801574E+03   -0.10836E-02   -0.99442E-03  6496   0.102E+00    0.924E-01
DAV:  18    -0.414167090577E+03   -0.28900E-03   -0.55420E-03  6312   0.410E-01    0.341E-01
DAV:  19    -0.414167443309E+03   -0.35273E-03   -0.16516E-03  6224   0.243E-01    0.526E-01
DAV:  20    -0.414167652000E+03   -0.20869E-03   -0.39454E-04  4472   0.133E-01    0.366E-01
DAV:  21    -0.414167826851E+03   -0.17485E-03   -0.52499E-04  4728   0.162E-01    0.142E-01
DAV:  22    -0.414167834340E+03   -0.74889E-05   -0.17153E-04  4056   0.759E-02    0.133E-01
DAV:  23    -0.414167835008E+03   -0.66822E-06   -0.23204E-05  2264   0.621E-02
   1 F= -.41416784E+03 E0= -.41416784E+03  d E =-.273373E-30
```

Its potentials at the cores, in eV, are H −33.1937, H −34.6734, H −33.0288, H −33.3005, H −34.7501, H −33.0202, H −33.4205, H −33.2064, H −32.9515, H −32.9386, H −34.4902, H −33.3104, H −33.0681, H −34.5516, H −33.3172, H −32.8447, H −34.4046, H −33.3796, H −33.6190, H −34.5669, H −33.5484, H −33.7936, H −34.9093, H −33.7792, H −33.7485, H −34.7578, H −33.6708, Mg −42.8431, Mg −42.8798, Mg −42.8220, Mg −42.7734, Mg −42.8097, Mg −42.8903, Mg −43.4134, Mg −43.5757, Mg −43.5610, K −85.3979, Rb −60.5371, Rb −60.0306, Rb −60.0676, Rb −60.2102, Au −98.2864, Au −98.6479, Au −98.2993 and Au −98.3787. A shift in the table is the change in a level less the change in their mean.

| Strain | Energy change (meV) | Core potential (eV) | Valence top (eV) | Conduction bottom (eV) | Top's shift (meV) | Bottom's shift (meV) |
| --- | --- | --- | --- | --- | --- | --- |
| none | 0.0 | −44.8371 | 0.5028 | 3.1091 | 0.0 | 0.0 |
| +xx | 3.2 | −44.8817 | 0.4445 | 3.0727 | −13.7 | +8.2 |
| +yy | −7.8 | −44.8807 | 0.4262 | 3.0527 | −33.0 | −12.8 |
| +zz | −7.0 | −44.8835 | 0.4399 | 3.0558 | −16.5 | −6.9 |
| +yz | 5.4 | −44.8388 | 0.4812 | 3.1154 | −19.9 | +8.0 |
| +xz | 3.9 | −44.8271 | 0.5076 | 3.1104 | −5.1 | −8.6 |
| +xy | 3.2 | −44.8376 | 0.5025 | 3.1180 | +0.2 | +9.4 |

A deformation potential is the size of a level's shift over the strain. AMSET takes each level's own. To sum them up, each level counts by exp(−ΔE/30 meV), where ΔE is its distance from the edge. These levels have 85% of the weight at the holes' edge, with their potentials in eV:

| Level | k | ΔE (meV) | Weight | xx | yy | zz | yz | xz | xy |
| --- | --- | --- | --- | --- | --- | --- | --- | --- | --- |
| V1 | (0.333, 0, −0.333) | 0 | 0.117 | 1.37 | 3.30 | 1.65 | 1.99 | 0.51 | 0.02 |
| V1 | (−0.333, 0, 0.333) | 0 | 0.117 | 1.37 | 3.30 | 1.65 | 1.99 | 0.51 | 0.02 |
| V1 | (0.333, 0, 0.333) | 7 | 0.093 | 1.38 | 3.47 | 1.63 | 2.09 | 0.45 | 0.26 |
| V1 | (−0.333, 0, −0.333) | 7 | 0.093 | 1.38 | 3.47 | 1.63 | 2.09 | 0.45 | 0.26 |
| V1 | (0.333, 0, 0) | 16 | 0.067 | 1.25 | 3.35 | 1.61 | 2.01 | 0.36 | 0.40 |
| V1 | (−0.333, 0, 0) | 16 | 0.067 | 1.25 | 3.35 | 1.61 | 2.01 | 0.36 | 0.40 |
| V1 | (0, 0, 0.333) | 23 | 0.054 | 1.68 | 4.81 | 2.43 | 2.67 | 0.55 | 0.32 |
| V1 | (0, 0, −0.333) | 23 | 0.054 | 1.68 | 4.81 | 2.43 | 2.67 | 0.55 | 0.32 |
| V1 | (0, 0, 0) | 36 | 0.036 | 1.47 | 4.56 | 2.59 | 2.52 | 0.48 | 0.26 |
| V1 | (0.333, 0.333, 0.333) | 44 | 0.026 | 1.25 | 3.52 | 1.67 | 2.06 | 0.62 | 0.02 |
| V1 | (−0.333, −0.333, −0.333) | 44 | 0.026 | 1.25 | 3.52 | 1.67 | 2.06 | 0.62 | 0.02 |
| V1 | (0.333, −0.333, 0) | 52 | 0.020 | 1.33 | 3.66 | 1.69 | 2.09 | 0.71 | 0.00 |
| V1 | (−0.333, 0.333, 0) | 52 | 0.020 | 1.33 | 3.66 | 1.69 | 2.09 | 0.71 | 0.00 |
| V1 | (0, 0.333, 0.333) | 55 | 0.018 | 1.81 | 5.04 | 2.51 | 2.76 | 0.66 | 0.24 |
| V1 | (0, −0.333, −0.333) | 55 | 0.018 | 1.81 | 5.04 | 2.51 | 2.76 | 0.66 | 0.24 |
| V1 | (0.333, −0.333, −0.333) | 56 | 0.018 | 1.30 | 3.40 | 1.48 | 1.92 | 0.55 | 0.04 |

The mean over all the levels is:

```
    1.40     0.19     0.52
    0.19     3.73     2.17
    0.52     2.17     1.81
```

These levels have 100% of the weight at the electrons' edge, with their potentials in eV:

| Level | k | ΔE (meV) | Weight | xx | yy | zz | yz | xz | xy |
| --- | --- | --- | --- | --- | --- | --- | --- | --- | --- |
| C1 | (0, 0.333, 0) | 0 | 0.215 | 0.82 | 1.28 | 0.69 | 0.80 | 0.86 | 0.94 |
| C1 | (0, −0.333, 0) | 0 | 0.215 | 0.82 | 1.28 | 0.69 | 0.80 | 0.86 | 0.94 |
| C1 | (0, 0, 0) | 23 | 0.099 | 0.87 | 1.98 | 1.11 | 0.44 | 0.65 | 1.23 |
| C1 | (0, 0.333, 0.333) | 25 | 0.093 | 0.65 | 1.92 | 1.69 | 0.31 | 0.46 | 1.37 |
| C1 | (0, −0.333, −0.333) | 25 | 0.093 | 0.65 | 1.92 | 1.69 | 0.31 | 0.46 | 1.37 |
| C1 | (0, 0, 0.333) | 33 | 0.072 | 0.49 | 2.32 | 2.05 | 0.13 | 0.45 | 1.52 |
| C1 | (0, 0, −0.333) | 33 | 0.072 | 0.49 | 2.32 | 2.05 | 0.13 | 0.45 | 1.52 |
| C1 | (0, 0.333, −0.333) | 37 | 0.063 | 0.13 | 2.08 | 1.74 | 0.47 | 0.45 | 1.38 |
| C1 | (0, −0.333, 0.333) | 37 | 0.063 | 0.13 | 2.08 | 1.74 | 0.47 | 0.45 | 1.38 |
| C2 | (0, 0.333, 0) | 100 | 0.008 | 0.18 | 1.92 | 0.72 | 0.58 | 0.74 | 0.78 |
| C2 | (0, −0.333, 0) | 100 | 0.008 | 0.18 | 1.92 | 0.72 | 0.58 | 0.74 | 0.78 |

The mean over all the levels is:

```
    0.65     1.19     0.66
    1.19     1.72     0.53
    0.66     0.53     1.24
```

### Mobility from the Boltzmann equation

AMSET 0.6.0 sums each state's rate of scattering into all the others, weighted by the overlaps of their orbitals (from the strained runs' mesh, without spin–orbit coupling), and then solves the Boltzmann equation with each state's own time. It counts polar optical phonons, from the permittivities and the one effective phonon above; sound waves, from the deformation potentials and the elastic constants; their piezoelectric fields; and ionised dopants, screened by the carriers. The carriers aren't allowed to screen the phonons' fields. To shorten its table of energies, AMSET is given a gap of 25 kT at most, which shows in the Fermi levels that it prints and lets heat excite too many carriers. That can spoil the conductivity and the Seebeck coefficient of the lightest doping, of which only the mobility is used. The elastic constants from the calculation of the elasticity, in GPa, were:

```
   76.3    10.7    13.5    -1.0     0.2     0.4
   10.7    31.1    15.9     4.8     0.3    -0.8
   13.5    15.9    40.8    -4.4    -0.1     0.7
   -1.0     4.8    -4.4    10.4     0.3    -0.1
    0.2     0.3    -0.1     0.3    14.6    -3.9
    0.4    -0.8     0.7    -0.1    -3.9     5.3
```

The piezoelectric constants from the calculation of the infrared response, in C/m², with rows for x, y and z and columns for the strains xx, yy, zz, yz, xz and xy, were:

```
   -0.082    -0.049    -0.049    -0.013     0.067     0.048
    0.007     0.063     0.043    -0.104     0.004    -0.050
    0.044    -0.098    -0.055     0.035    -0.049    -0.008
```

For electrons at 300 K the rates were summed on a 17×15×17 mesh. Its first doping is so light that it stands for the pure crystal, and a negative one means electrons. AMSET printed:

```
DOS parameters:
  ├── emin: -0.10 eV
  ├── emax: 1.26 eV
  ├── dos weight: 2
  └── n points: 315
Generating tetrahedral DOS:
  └── time: 0.3030 s
Intrinsic DOS Fermi level: 0.3231 eV
Calculated Fermi levels:
  conc [cm⁻³]    temp [K]    E_fermi [eV]
-------------  ----------  --------------
    -1.00e+15         300          0.3591
    -3.00e+17         300          0.4962
    -1.00e+18         300          0.5273
    -3.00e+18         300          0.5559
    -1.00e+19         300          0.5874
    -3.00e+19         300          0.6168
    -1.00e+20         300          0.6517
    -3.00e+20         300          0.6909
    -1.00e+21         300          0.7738
Calculated Fermi–Dirac cut-offs:
  ├── min: -0.091 eV
  └── max: 1.035 eV
Scattering mechanisms to be calculated: ADP, IMP, PIE, POP
Initializing deformation potential interpolator
Inverse screening length (β) and impurity concentration (Nᵢᵢ):
  conc [cm⁻³]    temp [K]    β² [a₀⁻²]    Nᵢᵢ [cm⁻³]
-------------  ----------  -----------  ------------
    -1.00e+15         300     4.89e-07      1.00e+15
    -3.00e+17         300     7.36e-05      3.00e+17
    -1.00e+18         300     2.45e-04      1.00e+18
    -3.00e+18         300     7.32e-04      3.00e+18
    -1.00e+19         300     2.40e-03      1.00e+19
    -3.00e+19         300     6.94e-03      3.00e+19
    -1.00e+20         300     2.04e-02      1.00e+20
    -3.00e+20         300     4.45e-02      3.00e+20
    -1.00e+21         300     5.29e-02      1.00e+21
Initializing POP scattering
  ├── average N_po: 0.4339
  ├── ω_po: 46.95 2π THz
  └── ħω: 0.0309 eV
Forking 16 processes to calculate scattering
  └── time: 1.1818 s
Scattering information:
  └── # ir k-points: 2168
Calculating rates for spin-up band 1
  ├── # k-points within Fermi–Dirac cut-offs: 4335
  └── time: 369.1758 s
Calculating rates for spin-up band 2
  ├── # k-points within Fermi–Dirac cut-offs: 4027
  └── time: 585.8868 s
Calculating rates for spin-up band 3
  ├── # k-points within Fermi–Dirac cut-offs: 1955
  └── time: 381.6507 s
Calculating rates for spin-up band 4
  ├── # k-points within Fermi–Dirac cut-offs: 0
  └── time: 0.0014 s
Interpolating missing scattering rates
  └── time: 0.1295 s
Filling scattering rates [s⁻¹] outside FD cutoffs with:
  conc [cm⁻³]    temp [K]       ADP       IMP       PIE       POP
-------------  ----------  --------  --------  --------  --------
    -1.00e+15         300  1.19e+14  1.43e+11  5.41e+12  6.85e+14
    -3.00e+17         300  1.19e+14  4.66e+12  5.41e+12  6.85e+14
    -1.00e+18         300  1.19e+14  9.80e+12  5.41e+12  6.85e+14
    -3.00e+18         300  1.19e+14  1.95e+13  5.41e+12  6.85e+14
    -1.00e+19         300  1.19e+14  3.94e+13  5.41e+12  6.85e+14
    -3.00e+19         300  1.19e+14  6.54e+13  5.41e+12  6.85e+14
    -1.00e+20         300  1.19e+14  9.52e+13  5.41e+12  6.84e+14
    -3.00e+20         300  1.19e+14  1.32e+14  5.41e+12  6.84e+14
    -1.00e+21         300  1.19e+14  3.61e+14  5.41e+12  6.90e+14
Calculating conductivity, Seebeck, and electronic thermal conductivity
  └── time: 0.3268 s
Calculating overall mobility
  └── time: 0.2895 s
Average conductivity (σ), Seebeck (S) and mobility (μ) results:
  conc [cm⁻³]    temp [K]    σ [S/m]    S [µV/K]    μ [cm²/Vs]
-------------  ----------  ---------  ----------  ------------
    -1.00e+15         300   5.87e-02   -1.02e+03           2.4
    -3.00e+17         300   1.11e+01   -6.93e+02           2.3
    -1.00e+18         300   3.56e+01   -5.93e+02           2.2
    -3.00e+18         300   1.01e+02   -5.02e+02           2.1
    -1.00e+19         300   3.18e+02   -4.01e+02           2.0
    -3.00e+19         300   9.20e+02   -3.11e+02           1.9
    -1.00e+20         300   2.92e+03   -2.25e+02           1.8
    -3.00e+20         300   8.23e+03   -1.68e+02           1.7
    -1.00e+21         300   2.98e+04   -9.43e+01           1.9
```

Without the dopants' scattering, the mobility that it returned for the pure crystal is, in cm²/(V s):

```
    6.00     0.03    -0.02
    0.03     0.52    -0.24
   -0.02    -0.24     0.75
```

Its mean is 2.42, and a coarser mesh of 13×13×13 gives 2.68. Single entries are less sure, and any that symmetry forbids come from the mesh. By how much the mobility falls as each cause's rates rise, the scattering is 87% by polar optical phonons, 11% by sound waves' deformation of the bands and 2% by sound waves' piezoelectric fields. With a mass of 1.66 mₑ the time between collisions is τ = μm/e = 2.3 fs. The thermal speed √(3kT/m) is 0.91 Å/fs, so the free path is 2.1 Å. That is no more than an atomic spacing, so the Boltzmann equation has failed here, and the value shows only that the mobility is low. AMSET's two meshes together took 1828 s on 16 CPUs (AMD EPYC).

| Electrons per cm³ | Fermi level into the band (eV) | μ xx | μ yy | μ zz | Mean μ | Mean without the dopants' scattering |
| --- | --- | --- | --- | --- | --- | --- |
| 3×10¹⁷ | −0.150 | 5.76 | 0.489 | 0.691 | 2.31 | 2.42 |
| 10¹⁸ | −0.119 | 5.54 | 0.467 | 0.657 | 2.22 | 2.42 |
| 3×10¹⁸ | −0.090 | 5.26 | 0.441 | 0.619 | 2.11 | 2.41 |
| 10¹⁹ | −0.059 | 4.96 | 0.417 | 0.581 | 1.99 | 2.39 |
| 3×10¹⁹ | −0.029 | 4.81 | 0.394 | 0.541 | 1.91 | 2.33 |
| 10²⁰ | +0.005 | 4.68 | 0.347 | 0.449 | 1.83 | 2.20 |
| 3×10²⁰ | +0.045 | 4.47 | 0.319 | 0.349 | 1.71 | 2.04 |
| 10²¹ | +0.128 | 4.55 | 0.554 | 0.482 | 1.86 | 2.41 |

For electrons at 600 K the rates were summed on a 17×15×15 mesh. Its first doping is so light that it stands for the pure crystal, and a negative one means electrons. AMSET printed:

```
Average conductivity (σ), Seebeck (S) and mobility (μ) results:
  conc [cm⁻³]    temp [K]    σ [S/m]    S [µV/K]    μ [cm²/Vs]
-------------  ----------  ---------  ----------  ------------
    -1.00e+15         600   5.16e-02   -1.08e+03           1.1
    -3.00e+17         600   5.36e+00   -8.18e+02           1.1
    -1.00e+18         600   1.76e+01   -7.16e+02           1.1
    -3.00e+18         600   5.18e+01   -6.23e+02           1.1
    -1.00e+19         600   1.67e+02   -5.23e+02           1.0
    -3.00e+19         600   4.87e+02   -4.30e+02           1.0
    -1.00e+20         600   1.60e+03   -3.29e+02           1.0
    -3.00e+20         600   4.80e+03   -2.40e+02           1.0
    -1.00e+21         600   1.70e+04   -1.35e+02           1.1
```

Without the dopants' scattering, the mobility that it returned for the pure crystal is, in cm²/(V s):

```
    2.79     0.03    -0.02
    0.03     0.30    -0.18
   -0.02    -0.18     0.30
```

Its mean is 1.13, and a coarser mesh of 13×11×13 gives 1.27. By how much the mobility falls as each cause's rates rise, the scattering is 90% by polar optical phonons, 9% by sound waves' deformation of the bands and 1% by sound waves' piezoelectric fields. With a mass of 1.73 mₑ the time between collisions is τ = μm/e = 1.1 fs. The thermal speed √(3kT/m) is 1.3 Å/fs, so the free path is 1.4 Å. That is no more than an atomic spacing, so the Boltzmann equation has failed here, and the value shows only that the mobility is low. AMSET's two meshes together took 2141 s on 16 CPUs (Intel Xeon @ 2.80GHz).

| Electrons per cm³ | Fermi level into the band (eV) | μ xx | μ yy | μ zz | Mean μ | Mean without the dopants' scattering |
| --- | --- | --- | --- | --- | --- | --- |
| 3×10¹⁷ | −0.360 | 2.75 | 0.294 | 0.298 | 1.12 | 1.13 |
| 10¹⁸ | −0.298 | 2.72 | 0.290 | 0.294 | 1.10 | 1.13 |
| 3×10¹⁸ | −0.241 | 2.66 | 0.285 | 0.287 | 1.08 | 1.13 |
| 10¹⁹ | −0.178 | 2.57 | 0.279 | 0.278 | 1.04 | 1.13 |
| 3×10¹⁹ | −0.120 | 2.49 | 0.274 | 0.272 | 1.01 | 1.13 |
| 10²⁰ | −0.054 | 2.44 | 0.276 | 0.267 | 0.996 | 1.12 |
| 3×10²⁰ | +0.014 | 2.43 | 0.295 | 0.272 | 0.998 | 1.12 |
| 10²¹ | +0.123 | 2.44 | 0.398 | 0.341 | 1.06 | 1.22 |

For electrons at 900 K the rates were summed on a 15×13×15 mesh. Its first doping is so light that it stands for the pure crystal, and a negative one means electrons. AMSET printed:

```
Average conductivity (σ), Seebeck (S) and mobility (μ) results:
  conc [cm⁻³]    temp [K]    σ [S/m]    S [µV/K]    μ [cm²/Vs]
-------------  ----------  ---------  ----------  ------------
    -1.00e+15         900   4.96e-02   -1.13e+03           0.8
    -3.00e+17         900   3.71e+00   -8.53e+02           0.8
    -1.00e+18         900   1.23e+01   -7.50e+02           0.8
    -3.00e+18         900   3.65e+01   -6.56e+02           0.8
    -1.00e+19         900   1.19e+02   -5.54e+02           0.7
    -3.00e+19         900   3.50e+02   -4.60e+02           0.7
    -1.00e+20         900   1.14e+03   -3.57e+02           0.7
    -3.00e+20         900   3.39e+03   -2.61e+02           0.7
    -1.00e+21         900   1.12e+04   -1.48e+02           0.7
```

Without the dopants' scattering, the mobility that it returned for the pure crystal is, in cm²/(V s):

```
    1.83     0.02    -0.01
    0.02     0.26    -0.17
   -0.01    -0.17     0.24
```

Its mean is 0.777, and a coarser mesh of 13×11×11 gives 0.816. By how much the mobility falls as each cause's rates rise, the scattering is 92% by polar optical phonons, 7% by sound waves' deformation of the bands and 1% by sound waves' piezoelectric fields. With a mass of 1.81 mₑ the time between collisions is τ = μm/e = 0.80 fs. The thermal speed √(3kT/m) is 1.5 Å/fs, so the free path is 1.2 Å. That is no more than an atomic spacing, so the Boltzmann equation has failed here, and the value shows only that the mobility is low. AMSET's two meshes together took 1593 s on 16 CPUs (AMD EPYC).

| Electrons per cm³ | Fermi level into the band (eV) | μ xx | μ yy | μ zz | Mean μ | Mean without the dopants' scattering |
| --- | --- | --- | --- | --- | --- | --- |
| 3×10¹⁷ | −0.582 | 1.82 | 0.259 | 0.234 | 0.772 | 0.777 |
| 10¹⁸ | −0.488 | 1.81 | 0.257 | 0.233 | 0.768 | 0.777 |
| 3×10¹⁸ | −0.403 | 1.79 | 0.255 | 0.230 | 0.760 | 0.777 |
| 10¹⁹ | −0.309 | 1.76 | 0.252 | 0.226 | 0.745 | 0.777 |
| 3×10¹⁹ | −0.223 | 1.71 | 0.248 | 0.223 | 0.728 | 0.777 |
| 10²⁰ | −0.126 | 1.67 | 0.248 | 0.221 | 0.712 | 0.776 |
| 3×10²⁰ | −0.029 | 1.63 | 0.258 | 0.227 | 0.706 | 0.775 |
| 10²¹ | +0.109 | 1.53 | 0.302 | 0.257 | 0.697 | 0.778 |

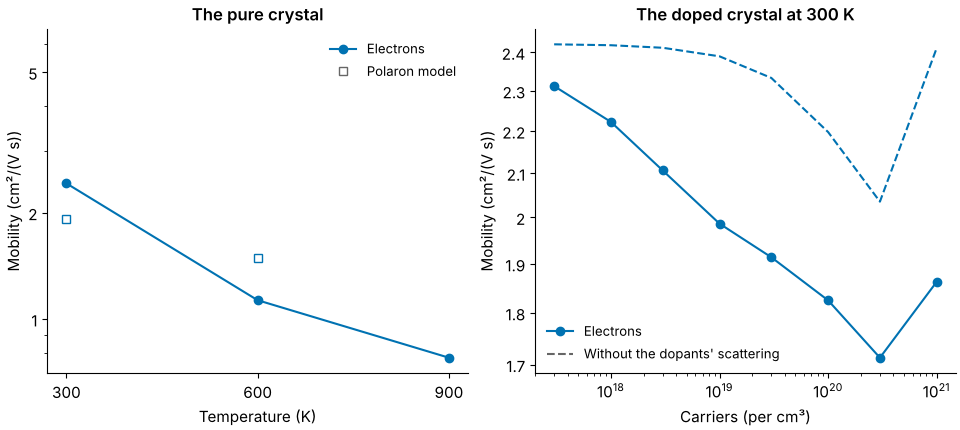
The mobility of electrons in KRb4Mg9Au4H27 (F1), from the Boltzmann equation with calculated scattering rates. Lines are means over the three directions. Open squares are the polaron model's values, which count polar phonons alone and keep the mass at 300 K. On the right each carrier comes from one singly charged dopant. The free path is too short for the Boltzmann equation for electrons at 300, 600 and 900 K.

### Rates of scattering

A carrier can emit a polar phonon only once it has that much energy, so that rate steps up there. Dopants scatter slow carriers most.

At 300 K AMSET returned these rates for electrons, per ps, averaged over the states in each range of energy. The dopants' are for 10¹⁹ per cm³.

| Energy from the edge (eV) | States | Deformation | Dopants | Piezoelectric | Polar phonons |
| --- | --- | --- | --- | --- | --- |
| 0.007 | 12 | 5.63 | 91.5 | 6.83 | 232 |
| 0.016 | 20 | 7.81 | 67.5 | 4.29 | 245 |
| 0.026 | 38 | 15.2 | 92.6 | 4.49 | 237 |
| 0.035 | 72 | 30.8 | 101 | 5.46 | 263 |
| 0.044 | 177 | 3.34×10⁶ | 129 | 9.79 | 269 |
| 0.053 | 220 | 102 | 133 | 11.3 | 274 |
| 0.063 | 186 | 114 | 142 | 12.0 | 370 |
| 0.072 | 148 | 64.5 | 78.5 | 6.34 | 637 |
| 0.082 | 122 | 36.8 | 42.2 | 3.59 | 932 |
| 0.091 | 118 | 34.0 | 30.5 | 3.08 | 922 |
| 0.102 | 136 | 36.0 | 26.6 | 2.63 | 829 |
| 0.111 | 132 | 30.4 | 23.9 | 2.21 | 648 |
| 0.121 | 90 | 22.6 | 18.9 | 1.83 | 564 |
| 0.131 | 106 | 19.5 | 12.4 | 1.47 | 521 |
| 0.141 | 98 | 18.8 | 15.1 | 1.49 | 489 |
| 0.150 | 110 | 21.0 | 12.4 | 1.27 | 495 |
| 0.160 | 100 | 20.0 | 12.5 | 1.27 | 467 |
| 0.169 | 108 | 18.7 | 10.7 | 1.31 | 441 |
| 0.179 | 102 | 16.8 | 10.5 | 1.29 | 421 |
| 0.189 | 144 | 16.3 | 7.77 | 1.06 | 426 |
| 0.199 | 122 | 15.4 | 6.58 | 0.902 | 423 |
| 0.208 | 98 | 13.7 | 9.50 | 1.04 | 406 |
| 0.218 | 100 | 14.3 | 10.7 | 1.27 | 395 |
| 0.227 | 100 | 13.9 | 8.15 | 1.07 | 393 |

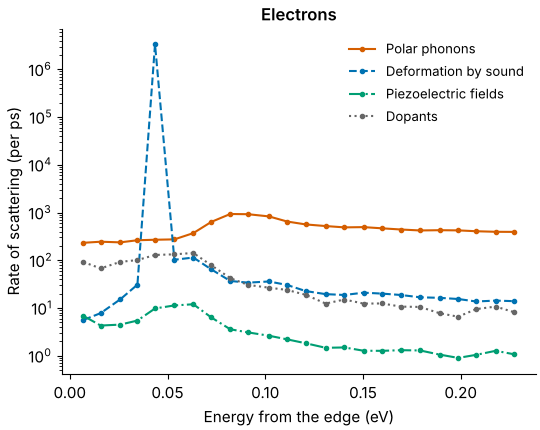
The rates at which electrons in KRb4Mg9Au4H27 (F1) are scattered at 300 K, by cause, averaged over the states at each energy. The dopants' rate is for the doping that the table gives.

### The undoped crystal, and its dopants

A band holds carriers as N = 2(m kT/2πħ²)^(3/2) levels at its edge would, with m the density-of-states mass above. Heat then excites nᵢ = √(N_c N_v) exp(−E_g/2kT) of each kind. The gap is 2.576 + 1.586 = 4.162 eV, with the correction from the dielectric-dependent hybrid of r²SCAN, and is kept at its value for atoms at rest. Hybrids differ in how much exact exchange they mix in, and so in the gap. In the calculation of this polymorph's optics, HSE06 widens it by 3.053 − 2.503 = 0.550 eV. That would multiply nᵢ at 300 K by exp((1.586 − 0.550) eV/2kT), which is about 5.0×10⁸, and shows how uncertain nᵢ is.

| T (K) | N_c (per cm³) | N_v (per cm³) | E_g/2kT | nᵢ (per cm³) | Fermi level above the valence top (eV) |
| --- | --- | --- | --- | --- | --- |
| 300 | 1.03×10²⁰ | 5.37×10²⁰ | 80.49 | 2.60×10⁻¹⁵ | 2.102 |
| 600 | 3.19×10²⁰ | 1.15×10²¹ | 40.24 | 2020 | 2.114 |
| 900 | 5.47×10²⁰ | 1.55×10²¹ | 26.83 | 2.05×10⁹ | 2.121 |

A singly charged acceptor that kept the band's shape would hold one of its holes as a hydrogen atom does. With the mean static permittivity of 7.982, it is bound by 13.606 eV × 12.4/7.982² = 2640 meV, at a radius of 0.529 Å × 7.982/12.4 = 0.34 Å. That is under 5 Å, too small for this picture, so the real level depends on the dopant and is likely to be deep.

A singly charged donor that kept the band's shape would hold one of its electrons as a hydrogen atom does. With the mean static permittivity of 7.982, it is bound by 13.606 eV × 1.66/7.982² = 354 meV, at a radius of 0.529 Å × 7.982/1.66 = 2.6 Å. That is under 5 Å, too small for this picture, so the real level depends on the dopant and is likely to be deep.

Doping fills the band, which moves the absorption edge up once the Fermi level is inside it, and the free carriers reflect light below their plasma energy ħ√((σ/τ)/(ε_vac ε∞)), where ε_vac is the vacuum's permittivity. Carriers with a mass over 3 are left out. With a mean ε∞ of 3.47, at 300 K:

| Carriers | Per cm³ | Fermi level into the band (eV) | Mean σ/τ (10¹⁶ S/(m s)) | Plasma energy (eV) |
| --- | --- | --- | --- | --- |
| electrons | 10¹⁸ | −0.120 | 1.70 | 0.0155 |
| electrons | 10¹⁹ | −0.060 | 17.0 | 0.0489 |
| electrons | 10²⁰ | +0.005 | 168 | 0.154 |
| electrons | 10²¹ | +0.127 | 1610 | 0.477 |

### Limits

A mass's error bar is its largest change when a tenth of the k-points is left out of the fit. An error bar on a value with calculated scattering is its change on a coarser mesh. That covers the sampling alone, and not the functional or the model. The electrons' coupling to polar phonons is α = 4.4, and AMSET's rates are only of the first order in it, so their mobility from the Boltzmann equation is rough. Along (0.01, −0.54, 0.84) and (0.00, 0.84, 0.54) the electrons' mass is over 3, so their motion that way would be by hopping, and band transport's values along it aren't to be believed. At 300, 600 and 900 K the electrons' free path is no more than an atomic spacing, so the Boltzmann equation fails there, with all that rests on it. Spin–orbit coupling is left out of F1-1, though heavy elements make up much of a band edge in the run that relaxed the cell, so that side's mass is uncertain. No Boltzmann mobility is given for holes. The holes' conductivity mass is over 3 electron masses, so they would go only about an atomic spacing between collisions, and band transport doesn't describe them. Scattering by optical phonons' short-range forces, by other defects and by grain boundaries is left out, which makes a mobility too high. AMSET counts each collision with a polar phonon in full, though most only deflect a carrier slightly, which makes it too low. These mobilities are of carriers that stay in their bands. One that traps itself on a site hops in every direction, and its band's mobility then doesn't apply. AMSET can't tell whether that happens. Whether the crystal can be doped is a question for its defects.

Further known sources of error: the electrons' incomplete convergence; the mesh of k-points or wave vectors.

## The gap against temperature of KRb4Mg9Au4H27 in polymorph F1

Structure: F1-1 (P1), 45 atoms, which stands for 59% of the polymorph's weight at 300 K; these results are for that ordering alone

Atoms move even at 0 K, and that moves the band edges. The shift is found here by freezing the motion. In a supercell every phonon is given its root mean square amplitude at a temperature, with a random sign, and DFT gives the levels of that one arrangement. Each pattern of signs is calculated forward and reversed, which cancels every term that is odd in the displacements, and several patterns show how much is left of the cross terms between modes. The same signs serve at every temperature. Freezing the atoms is sound between levels that lie far more than a phonon's energy apart, and is rough for closer ones.

The levels are from VASP with r²SCAN+rVV10 at a cutoff of 500 eV. The density is summed at the one wave vector (¼, ¼, ¼) of the supercell, which can split degenerate levels a little, and the wave vectors of the band edges are added with no weight. The weighted point alone sets the Fermi level, so the occupations that VASP prints at the others mean nothing, and the edges are found by counting bands. Only differences from the same supercell at rest are used. A single edge's shift is measured from the cell's mean electrostatic potential, and only the gap's is free of that reference.

### The supercells and their phonons

A displaced supercell samples only the phonons whose waves fit it, so it should be wide in every direction. Among the multiples of the cell of its size, the roundest was taken, and a smaller one to show how much the size matters.

| Supercell | Atoms | Rows, in the cell's vectors | Lengths (Å) | Volume (Å³) |
| --- | --- | --- | --- | --- |
| Main | 135 | 0 −1 −1; 1 1 0; 1 −1 1 | 11.48, 12.59, 15.38 | 1994 |
| Small | 45 | 1 0 0; 0 1 0; 0 0 1 | 8.73, 9.42, 9.60 | 665 |

The phonons come from PET-MAD, a potential learned from r²SCAN, which is the one meant here unless another is named, by displacements of 0.02 Å at DFT's lattice. Relaxed in it, the atoms moved by up to 1.17 Å, to another structure, so its curvatures were taken at DFT's own positions, where its forces reach 0.21 eV/Å. The main supercell has 402 modes besides the translations, of which 6 lie under 0.25 THz or are imaginary and are given no amplitude. Their frequencies in THz are:

```
1.02i 0.77i 0.77i 0.62i 0.55i 0.55i 0.47 0.47 0.70 0.74 0.74 0.78 0.78 0.84 0.84 0.86
0.99 0.99 1.02 1.09 1.11 1.11 1.14 1.14 1.22 1.26 1.26 1.34 1.34 1.34 1.35 1.39
1.39 1.46 1.49 1.49 1.52 1.60 1.65 1.65 1.71 1.73 1.75 1.75 1.84 1.84 1.84 1.92
1.94 1.94 2.02 2.09 2.09 2.10 2.12 2.12 2.20 2.20 2.22 2.22 2.23 2.32 2.32 2.44
2.53 2.53 2.56 2.67 2.74 2.77 2.77 2.96 2.96 2.98 3.11 3.11 3.16 3.31 3.31 3.38
3.38 3.39 3.52 3.52 3.68 3.68 3.69 3.82 3.89 3.89 3.99 3.99 4.02 4.07 4.31 4.31
4.43 4.43 4.49 4.61 4.61 4.65 4.69 4.74 4.74 4.89 4.93 5.01 5.01 5.27 5.27 5.27
5.42 5.53 5.53 5.53 5.62 5.62 5.64 5.87 5.87 5.87 6.03 6.03 6.10 6.26 6.26 6.35
6.35 6.54 6.54 6.77 6.77 7.08 7.13 7.13 7.29 7.47 7.47 7.47 8.11 8.11 8.21 8.52
8.54 8.54 8.63 8.63 8.67 8.67 9.03 9.17 9.36 9.36 9.82 10.03 10.03 10.13 10.16 10.21
10.38 10.38 10.46 10.48 10.54 10.72 10.72 11.05 11.07 11.07 11.47 11.47 11.57 11.57 13.12 13.15
13.15 14.23 14.26 14.26 14.45 14.48 14.48 14.53 14.63 14.63 14.98 14.98 15.06 15.34 15.34 15.37
15.52 15.82 15.83 15.83 16.03 16.03 16.25 16.25 16.29 16.35 16.43 16.43 16.98 16.98 17.14 17.68
17.86 17.86 18.79 18.79 18.87 19.10 19.25 19.25 19.73 19.77 19.77 20.00 20.00 20.12 20.40 20.45
20.45 20.91 21.09 21.09 21.28 21.28 21.30 21.42 21.50 21.50 21.84 21.84 21.91 22.37 22.37 22.41
23.05 23.92 23.92 23.94 24.45 24.67 24.67 25.23 25.24 25.24 25.35 25.35 25.68 25.77 25.77 26.02
26.02 26.20 26.45 26.47 26.47 26.74 26.74 27.03 27.04 27.07 27.07 27.31 27.31 27.36 27.53 27.62
27.62 27.94 28.08 28.08 28.11 28.33 28.46 28.46 28.72 28.84 28.84 29.14 29.40 29.40 29.59 29.63
29.63 29.90 29.90 30.12 30.13 30.13 30.36 31.05 31.05 31.12 31.12 31.20 31.66 31.66 31.83 31.89
31.89 32.33 32.33 32.51 32.65 32.65 32.73 32.88 33.21 33.25 33.25 33.39 33.53 33.67 33.67 33.70
33.82 33.85 33.85 33.97 34.16 34.16 34.39 34.39 34.78 34.78 34.92 35.12 35.12 35.23 35.40 35.40
35.66 35.66 35.78 35.95 35.95 36.12 36.14 36.14 36.28 36.35 36.35 36.54 36.67 37.12 37.12 37.52
37.52 37.87 38.39 38.71 38.71 39.02 39.02 39.21 39.66 39.66 39.73 40.72 40.72 40.73 41.65 41.65
41.67 41.84 41.92 41.92 42.34 42.43 42.43 43.30 43.30 43.59 49.03 49.32 49.32 53.94 53.96 53.96
54.07 54.11 54.11 54.67 54.68 54.68 55.58 55.58 55.75 60.77 60.77 60.81 61.39 61.39 61.44 61.74
61.74 61.83
```

A mode of angular frequency ω has the mean square amplitude σ² = (ħ/2ω) coth(ħω/2kT), in coordinates weighted by the square root of the mass. Summed over the modes, that gives each element's root mean square displacement along one axis, in pm:

| T (K) | H | Mg | K | Rb | Au |
| --- | --- | --- | --- | --- | --- |
| 0 | 15.2 | 6.3 | 6.6 | 5.8 | 4.2 |
| 75 | 15.9 | 7.2 | 8.7 | 9.3 | 7.7 |
| 150 | 17.2 | 9.0 | 11.5 | 12.9 | 10.8 |
| 300 | 20.1 | 12.1 | 16.0 | 18.1 | 15.2 |
| 600 | 25.8 | 16.9 | 22.5 | 25.5 | 21.4 |

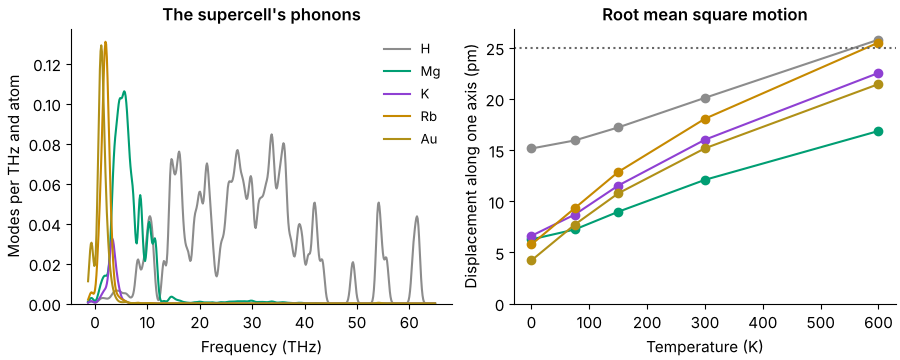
The phonons from which the supercell of 135 atoms is displaced, divided among the elements by their shares of each mode's kinetic energy (left), and each element's harmonic motion (right). Temperatures at which any element passes the dotted line aren't used.

Harmonic motion is taken as a guide only up to 25 pm, and the supercells are displaced as at 0, 150 and 300 K.

### The main supercell, of 135 atoms

At rest its 498 electrons fill 249 bands. VASP's settings, its cycles and its levels round the gap were:

```
ENCUT = 500
EDIFF = 4.0499999999999995e-05
NBANDS = 371
ISMEAR = 0
SIGMA = 0.02
METAGGA = R2SCAN
LUSE_VDW = True
BPARAM = 11.95
CPARAM = 0.0093
ISYM = -1
```

```
       N       E                     dE             d eps       ncg     rms          rms(c)
DAV:   1    -0.122550243263E+04   -0.12255E+04   -0.16934E+01  3195   0.173E+01    0.302E+01
DAV:   2    -0.122531617215E+04    0.18626E+00   -0.14994E+00  3765   0.471E+00    0.261E+01
DAV:   3    -0.122521192909E+04    0.10424E+00   -0.54137E-01  4005   0.243E+00    0.207E+00
DAV:   4    -0.122522378729E+04   -0.11858E-01   -0.20522E-01  4230   0.184E+00    0.265E+00
DAV:   5    -0.122522878130E+04   -0.49940E-02   -0.51993E-02  4485   0.579E-01    0.335E+00
DAV:   6    -0.122522978021E+04   -0.99891E-03   -0.96627E-03  4290   0.346E-01    0.379E+00
DAV:   7    -0.122522959996E+04    0.18026E-03   -0.45278E-03  4320   0.299E-01    0.211E+00
DAV:   8    -0.122522993761E+04   -0.33766E-03   -0.43667E-03  4260   0.334E-01    0.128E+00
DAV:   9    -0.122522989284E+04    0.44776E-04   -0.14470E-03  3870   0.118E-01    0.158E+00
DAV:  10    -0.122522953444E+04    0.35840E-03   -0.35080E-04  3300   0.121E-01    0.166E+00
DAV:  11    -0.122522935613E+04    0.17831E-03   -0.68640E-04  3510   0.102E-01    0.112E+00
DAV:  12    -0.122522928763E+04    0.68503E-04   -0.85599E-05  2100   0.653E-02    0.815E-01
DAV:  13    -0.122522923734E+04    0.50283E-04   -0.35915E-04  2985   0.891E-02    0.128E-01
DAV:  14    -0.122522925404E+04   -0.16694E-04   -0.15515E-04  2205   0.475E-02
   1 F= -.12252293E+04 E0= -.12252293E+04  d E =-.213096E-58
```

```
 k-point     2 :      -0.3333   -0.3333    0.0000
  band No.  band energies     occupation
    244      -0.4464      2.00000
    245      -0.3985      2.00000
    246      -0.3225      2.00000
    247       0.4201      2.00000
    248       0.4236      2.00000
    249       0.4804      2.00000
    250       3.0563      0.00000
    251       3.3000      0.00000
    252       3.3266      0.00000
    253       3.4585      0.00000
    254       3.5287      0.00000
    255       3.5435      0.00000
 k-point     3 :      -0.3333    0.3333   -0.3333
  band No.  band energies     occupation
    244      -0.4161      2.00000
    245      -0.4126      2.00000
    246      -0.4083      2.00000
    247       0.4037      2.00000
    248       0.4345      2.00000
    249       0.4730      2.00000
    250       3.0246      0.00000
    251       3.1375      0.00000
    252       3.3070      0.00000
    253       3.3992      0.00000
    254       3.5823      0.00000
    255       3.6092      0.00000
```

In the supercell's zone the valence edge lies at (−0.333, −0.333, 0), and the conduction edge at (−0.333, 0.333, −0.333). The gap at rest is 3.0246 − 0.4804 = 2.5442 eV, the energy is −1225.2293 eV, and the root mean square force 0.006 eV/Å.

Vibrations mix levels that are closer than a phonon's energy, which here reaches 256 meV. So each edge is followed as the mean of a group of levels, cut off at the widest spacing that starts within 100 meV of the edge and ends beyond 35 meV. That is the mean of 3 levels within 0.060 eV for the valence edge, at 0.4414 eV, and one level for the conduction edge, at 3.0246 eV. Their separation at rest is 2.5832 eV, and its change is taken as the gap's shift.

#### Main supercell at 0 K

Pattern 1, forward: 12 cycles, energy −1216.6244 eV, root mean square force 0.604 eV/Å.

```
 k-point     2 :      -0.3333   -0.3333    0.0000
  band No.  band energies     occupation
    244      -0.3521      2.00000
    245      -0.2448      2.00000
    246      -0.0668      2.00000
    247       0.3955      2.00000
    248       0.5377      2.00000
    249       0.5688      2.00000
    250       3.0193      0.00000
    251       3.2370      0.00000
    252       3.2875      0.00000
    253       3.3311      0.00000
    254       3.4896      0.00000
    255       3.5918      0.00000
 k-point     3 :      -0.3333    0.3333   -0.3333
  band No.  band energies     occupation
    244      -0.3299      2.00000
    245      -0.2266      2.00000
    246      -0.0934      2.00000
    247       0.3911      2.00000
    248       0.5412      2.00000
    249       0.5676      2.00000
    250       2.9935      0.00000
    251       3.1025      0.00000
    252       3.2524      0.00000
    253       3.3646      0.00000
    254       3.4546      0.00000
    255       3.5964      0.00000
```

Pattern 1, reversed: 12 cycles, energy −1216.6534 eV, root mean square force 0.705 eV/Å.

```
 k-point     2 :      -0.3333   -0.3333    0.0000
  band No.  band energies     occupation
    244      -0.3332      2.00000
    245      -0.2366      2.00000
    246      -0.1534      2.00000
    247       0.3588      2.00000
    248       0.4401      2.00000
    249       0.5615      2.00000
    250       2.9913      0.00000
    251       3.2263      0.00000
    252       3.2729      0.00000
    253       3.3085      0.00000
    254       3.4491      0.00000
    255       3.4993      0.00000
 k-point     3 :      -0.3333    0.3333   -0.3333
  band No.  band energies     occupation
    244      -0.3088      2.00000
    245      -0.2360      2.00000
    246      -0.1914      2.00000
    247       0.3586      2.00000
    248       0.4293      2.00000
    249       0.5562      2.00000
    250       2.9742      0.00000
    251       3.0771      0.00000
    252       3.1996      0.00000
    253       3.3501      0.00000
    254       3.4271      0.00000
    255       3.5068      0.00000
```

Pattern 2, forward: 12 cycles, energy −1216.1521 eV, root mean square force 0.656 eV/Å.

```
 k-point     2 :      -0.3333   -0.3333    0.0000
  band No.  band energies     occupation
    244      -0.3724      2.00000
    245      -0.3104      2.00000
    246      -0.1899      2.00000
    247       0.4363      2.00000
    248       0.4890      2.00000
    249       0.8774      2.00000
    250       3.0341      0.00000
    251       3.2114      0.00000
    252       3.2557      0.00000
    253       3.3278      0.00000
    254       3.4127      0.00000
    255       3.5076      0.00000
 k-point     3 :      -0.3333    0.3333   -0.3333
  band No.  band energies     occupation
    244      -0.3804      2.00000
    245      -0.3420      2.00000
    246      -0.1959      2.00000
    247       0.4298      2.00000
    248       0.4847      2.00000
    249       0.8735      2.00000
    250       2.9294      0.00000
    251       3.1010      0.00000
    252       3.2693      0.00000
    253       3.3442      0.00000
    254       3.4571      0.00000
    255       3.5463      0.00000
```

Pattern 2, reversed: 12 cycles, energy −1217.2034 eV, root mean square force 0.549 eV/Å.

```
 k-point     2 :      -0.3333   -0.3333    0.0000
  band No.  band energies     occupation
    244      -0.2725      2.00000
    245      -0.1921      2.00000
    246      -0.1411      2.00000
    247       0.3265      2.00000
    248       0.4826      2.00000
    249       0.7910      2.00000
    250       3.0395      0.00000
    251       3.1977      0.00000
    252       3.2970      0.00000
    253       3.4567      0.00000
    254       3.5428      0.00000
    255       3.5996      0.00000
 k-point     3 :      -0.3333    0.3333   -0.3333
  band No.  band energies     occupation
    244      -0.2480      2.00000
    245      -0.2221      2.00000
    246      -0.1325      2.00000
    247       0.3206      2.00000
    248       0.4785      2.00000
    249       0.7889      2.00000
    250       3.0363      0.00000
    251       3.1306      0.00000
    252       3.2573      0.00000
    253       3.3598      0.00000
    254       3.5174      0.00000
    255       3.6344      0.00000
```

Pattern 3, forward: 12 cycles, energy −1216.5017 eV, root mean square force 0.601 eV/Å.

```
 k-point     2 :      -0.3333   -0.3333    0.0000
  band No.  band energies     occupation
    244      -0.2761      2.00000
    245      -0.1154      2.00000
    246      -0.0297      2.00000
    247       0.2445      2.00000
    248       0.2685      2.00000
    249       0.8484      2.00000
    250       3.0082      0.00000
    251       3.1523      0.00000
    252       3.2092      0.00000
    253       3.2788      0.00000
    254       3.4162      0.00000
    255       3.4508      0.00000
 k-point     3 :      -0.3333    0.3333   -0.3333
  band No.  band energies     occupation
    244      -0.2480      2.00000
    245      -0.1202      2.00000
    246      -0.0635      2.00000
    247       0.2375      2.00000
    248       0.2719      2.00000
    249       0.8444      2.00000
    250       2.9286      0.00000
    251       3.0638      0.00000
    252       3.1452      0.00000
    253       3.2694      0.00000
    254       3.4368      0.00000
    255       3.5430      0.00000
```

Pattern 3, reversed: 12 cycles, energy −1216.5274 eV, root mean square force 0.624 eV/Å.

```
 k-point     2 :      -0.3333   -0.3333    0.0000
  band No.  band energies     occupation
    244      -0.4064      2.00000
    245      -0.3268      2.00000
    246      -0.2056      2.00000
    247       0.3468      2.00000
    248       0.5579      2.00000
    249       0.6511      2.00000
    250       2.9529      0.00000
    251       3.2458      0.00000
    252       3.3044      0.00000
    253       3.4011      0.00000
    254       3.4457      0.00000
    255       3.5480      0.00000
 k-point     3 :      -0.3333    0.3333   -0.3333
  band No.  band energies     occupation
    244      -0.3756      2.00000
    245      -0.3482      2.00000
    246      -0.2123      2.00000
    247       0.3462      2.00000
    248       0.5528      2.00000
    249       0.6471      2.00000
    250       2.9423      0.00000
    251       3.0818      0.00000
    252       3.2863      0.00000
    253       3.3573      0.00000
    254       3.4710      0.00000
    255       3.5709      0.00000
```

| Pattern | Separation, forward (eV) | Reversed (eV) | Their mean (eV) | Less that at rest (meV) | Valence edge's shift (meV) | Conduction edge's shift (meV) |
| --- | --- | --- | --- | --- | --- | --- |
| 1 | 2.4928 | 2.5207 | 2.5068 | −76.4 | +35.7 | −40.7 |
| 2 | 2.3285 | 2.5029 | 2.4157 | −167.5 | +125.8 | −41.7 |
| 3 | 2.4748 | 2.4237 | 2.4493 | −134.0 | +44.8 | −89.2 |

The mean shift of the gap is −126.0 meV, with a standard error of 26.6 meV over the 3 patterns.

#### Main supercell at 150 K

Pattern 1, forward: 12 cycles, energy −1215.7195 eV, root mean square force 0.624 eV/Å.

```
 k-point     2 :      -0.3333   -0.3333    0.0000
  band No.  band energies     occupation
    244      -0.3178      2.00000
    245      -0.2022      2.00000
    246      -0.0320      2.00000
    247       0.3384      2.00000
    248       0.5399      2.00000
    249       0.6109      2.00000
    250       3.0050      0.00000
    251       3.2237      0.00000
    252       3.2721      0.00000
    253       3.3228      0.00000
    254       3.4700      0.00000
    255       3.5494      0.00000
 k-point     3 :      -0.3333    0.3333   -0.3333
  band No.  band energies     occupation
    244      -0.2878      2.00000
    245      -0.1861      2.00000
    246      -0.0583      2.00000
    247       0.3352      2.00000
    248       0.5449      2.00000
    249       0.6086      2.00000
    250       2.9915      0.00000
    251       3.1009      0.00000
    252       3.2373      0.00000
    253       3.3561      0.00000
    254       3.4331      0.00000
    255       3.5606      0.00000
```

Pattern 1, reversed: 12 cycles, energy −1215.9431 eV, root mean square force 0.703 eV/Å.

```
 k-point     2 :      -0.3333   -0.3333    0.0000
  band No.  band energies     occupation
    244      -0.3321      2.00000
    245      -0.2373      2.00000
    246      -0.1184      2.00000
    247       0.2678      2.00000
    248       0.4334      2.00000
    249       0.5774      2.00000
    250       3.0247      0.00000
    251       3.1794      0.00000
    252       3.2623      0.00000
    253       3.2837      0.00000
    254       3.4021      0.00000
    255       3.4887      0.00000
 k-point     3 :      -0.3333    0.3333   -0.3333
  band No.  band energies     occupation
    244      -0.3258      2.00000
    245      -0.2385      2.00000
    246      -0.1470      2.00000
    247       0.2657      2.00000
    248       0.4253      2.00000
    249       0.5710      2.00000
    250       2.9794      0.00000
    251       3.0807      0.00000
    252       3.1391      0.00000
    253       3.3394      0.00000
    254       3.4277      0.00000
    255       3.4644      0.00000
```

Pattern 2, forward: 28 cycles, energy −1215.3203 eV, root mean square force 0.663 eV/Å.

```
 k-point     2 :      -0.3333   -0.3333    0.0000
  band No.  band energies     occupation
    244      -0.3466      2.00000
    245      -0.2665      2.00000
    246      -0.1903      2.00000
    247       0.4484      2.00000
    248       0.4987      2.00000
    249       0.8771      2.00000
    250       3.0469      0.00000
    251       3.2040      0.00000
    252       3.2541      0.00000
    253       3.3270      0.00000
    254       3.4326      0.00000
    255       3.5015      0.00000
 k-point     3 :      -0.3333    0.3333   -0.3333
  band No.  band energies     occupation
    244      -0.3543      2.00000
    245      -0.2880      2.00000
    246      -0.1902      2.00000
    247       0.4455      2.00000
    248       0.4893      2.00000
    249       0.8731      2.00000
    250       2.9251      0.00000
    251       3.1162      0.00000
    252       3.2748      0.00000
    253       3.3627      0.00000
    254       3.4552      0.00000
    255       3.5447      0.00000
```

Pattern 2, reversed: 12 cycles, energy −1216.5001 eV, root mean square force 0.558 eV/Å.

```
 k-point     2 :      -0.3333   -0.3333    0.0000
  band No.  band energies     occupation
    244      -0.2509      2.00000
    245      -0.1697      2.00000
    246      -0.1046      2.00000
    247       0.3611      2.00000
    248       0.4885      2.00000
    249       0.7928      2.00000
    250       3.0515      0.00000
    251       3.1728      0.00000
    252       3.3046      0.00000
    253       3.4447      0.00000
    254       3.5382      0.00000
    255       3.5966      0.00000
 k-point     3 :      -0.3333    0.3333   -0.3333
  band No.  band energies     occupation
    244      -0.2216      2.00000
    245      -0.2027      2.00000
    246      -0.0954      2.00000
    247       0.3526      2.00000
    248       0.4837      2.00000
    249       0.7907      2.00000
    250       3.0470      0.00000
    251       3.1295      0.00000
    252       3.2616      0.00000
    253       3.3527      0.00000
    254       3.5037      0.00000
    255       3.6154      0.00000
```

Pattern 3, forward: 12 cycles, energy −1215.5773 eV, root mean square force 0.603 eV/Å.

```
 k-point     2 :      -0.3333   -0.3333    0.0000
  band No.  band energies     occupation
    244      -0.2147      2.00000
    245      -0.0741      2.00000
    246       0.0010      2.00000
    247       0.2336      2.00000
    248       0.2878      2.00000
    249       0.8116      2.00000
    250       3.0213      0.00000
    251       3.1352      0.00000
    252       3.2198      0.00000
    253       3.2695      0.00000
    254       3.4261      0.00000
    255       3.4447      0.00000
 k-point     3 :      -0.3333    0.3333   -0.3333
  band No.  band energies     occupation
    244      -0.1948      2.00000
    245      -0.0810      2.00000
    246      -0.0347      2.00000
    247       0.2349      2.00000
    248       0.2851      2.00000
    249       0.8066      2.00000
    250       2.9431      0.00000
    251       3.0754      0.00000
    252       3.1259      0.00000
    253       3.2708      0.00000
    254       3.4285      0.00000
    255       3.5483      0.00000
```

Pattern 3, reversed: 28 cycles, energy −1215.3960 eV, root mean square force 0.652 eV/Å.

```
 k-point     2 :      -0.3333   -0.3333    0.0000
  band No.  band energies     occupation
    244      -0.4109      2.00000
    245      -0.3231      2.00000
    246      -0.1816      2.00000
    247       0.3959      2.00000
    248       0.4877      2.00000
    249       0.6674      2.00000
    250       2.9481      0.00000
    251       3.2130      0.00000
    252       3.3125      0.00000
    253       3.3699      0.00000
    254       3.3994      0.00000
    255       3.5333      0.00000
 k-point     3 :      -0.3333    0.3333   -0.3333
  band No.  band energies     occupation
    244      -0.3909      2.00000
    245      -0.3535      2.00000
    246      -0.1772      2.00000
    247       0.4015      2.00000
    248       0.4774      2.00000
    249       0.6639      2.00000
    250       2.9227      0.00000
    251       3.0680      0.00000
    252       3.2658      0.00000
    253       3.3356      0.00000
    254       3.4645      0.00000
    255       3.5410      0.00000
```

| Pattern | Separation, forward (eV) | Reversed (eV) | Their mean (eV) | Less that at rest (meV) | Valence edge's shift (meV) | Conduction edge's shift (meV) |
| --- | --- | --- | --- | --- | --- | --- |
| 1 | 2.4951 | 2.5532 | 2.5241 | −59.1 | +19.9 | −39.1 |
| 2 | 2.3170 | 2.4995 | 2.4083 | −174.9 | +136.4 | −38.5 |
| 3 | 2.4988 | 2.4057 | 2.4522 | −131.0 | +39.3 | −91.7 |

The mean shift of the gap is −121.7 meV, with a standard error of 33.8 meV over the 3 patterns.

#### Main supercell at 300 K

Pattern 1, forward: 12 cycles, energy −1213.8601 eV, root mean square force 0.664 eV/Å.

```
 k-point     2 :      -0.3333   -0.3333    0.0000
  band No.  band energies     occupation
    244      -0.2770      2.00000
    245      -0.1645      2.00000
    246       0.0202      2.00000
    247       0.2866      2.00000
    248       0.5596      2.00000
    249       0.6365      2.00000
    250       2.9931      0.00000
    251       3.1934      0.00000
    252       3.2383      0.00000
    253       3.3149      0.00000
    254       3.4146      0.00000
    255       3.5220      0.00000
 k-point     3 :      -0.3333    0.3333   -0.3333
  band No.  band energies     occupation
    244      -0.2501      2.00000
    245      -0.1478      2.00000
    246      -0.0066      2.00000
    247       0.2857      2.00000
    248       0.5660      2.00000
    249       0.6337      2.00000
    250       2.9823      0.00000
    251       3.0933      0.00000
    252       3.2140      0.00000
    253       3.3380      0.00000
    254       3.3971      0.00000
    255       3.5132      0.00000
```

Pattern 1, reversed: 24 cycles, energy −1214.3832 eV, root mean square force 0.708 eV/Å.

```
 k-point     2 :      -0.3333   -0.3333    0.0000
  band No.  band energies     occupation
    244      -0.2817      2.00000
    245      -0.2104      2.00000
    246      -0.0661      2.00000
    247       0.2252      2.00000
    248       0.4374      2.00000
    249       0.5988      2.00000
    250       3.0261      0.00000
    251       3.0732      0.00000
    252       3.2333      0.00000
    253       3.2742      0.00000
    254       3.3599      0.00000
    255       3.4714      0.00000
 k-point     3 :      -0.3333    0.3333   -0.3333
  band No.  band energies     occupation
    244      -0.2795      2.00000
    245      -0.2180      2.00000
    246      -0.0860      2.00000
    247       0.2222      2.00000
    248       0.4307      2.00000
    249       0.5913      2.00000
    250       2.9556      0.00000
    251       3.0347      0.00000
    252       3.0902      0.00000
    253       3.2971      0.00000
    254       3.4136      0.00000
    255       3.4459      0.00000
```

Pattern 2, forward: 12 cycles, energy −1213.4542 eV, root mean square force 0.687 eV/Å.

```
 k-point     2 :      -0.3333   -0.3333    0.0000
  band No.  band energies     occupation
    244      -0.2920      2.00000
    245      -0.1915      2.00000
    246      -0.0697      2.00000
    247       0.4502      2.00000
    248       0.5211      2.00000
    249       0.9100      2.00000
    250       3.0549      0.00000
    251       3.1863      0.00000
    252       3.2416      0.00000
    253       3.3344      0.00000
    254       3.4392      0.00000
    255       3.4783      0.00000
 k-point     3 :      -0.3333    0.3333   -0.3333
  band No.  band energies     occupation
    244      -0.2964      2.00000
    245      -0.2089      2.00000
    246      -0.0606      2.00000
    247       0.4488      2.00000
    248       0.5087      2.00000
    249       0.9059      2.00000
    250       2.9191      0.00000
    251       3.1291      0.00000
    252       3.2622      0.00000
    253       3.3726      0.00000
    254       3.4465      0.00000
    255       3.5232      0.00000
```

Pattern 2, reversed: 12 cycles, energy −1214.9078 eV, root mean square force 0.584 eV/Å.

```
 k-point     2 :      -0.3333   -0.3333    0.0000
  band No.  band energies     occupation
    244      -0.2161      2.00000
    245      -0.1317      2.00000
    246      -0.0610      2.00000
    247       0.3918      2.00000
    248       0.5102      2.00000
    249       0.8187      2.00000
    250       3.0442      0.00000
    251       3.1242      0.00000
    252       3.3001      0.00000
    253       3.4304      0.00000
    254       3.5203      0.00000
    255       3.5870      0.00000
 k-point     3 :      -0.3333    0.3333   -0.3333
  band No.  band energies     occupation
    244      -0.1842      2.00000
    245      -0.1670      2.00000
    246      -0.0488      2.00000
    247       0.3826      2.00000
    248       0.5030      2.00000
    249       0.8167      2.00000
    250       3.0392      0.00000
    251       3.1164      0.00000
    252       3.2542      0.00000
    253       3.3336      0.00000
    254       3.4860      0.00000
    255       3.5890      0.00000
```

Pattern 3, forward: 12 cycles, energy −1213.5512 eV, root mean square force 0.635 eV/Å.

```
 k-point     2 :      -0.3333   -0.3333    0.0000
  band No.  band energies     occupation
    244      -0.0774      2.00000
    245      -0.0254      2.00000
    246       0.0417      2.00000
    247       0.2339      2.00000
    248       0.2887      2.00000
    249       0.7987      2.00000
    250       3.0095      0.00000
    251       3.1069      0.00000
    252       3.2001      0.00000
    253       3.2548      0.00000
    254       3.4183      0.00000
    255       3.4289      0.00000
 k-point     3 :      -0.3333    0.3333   -0.3333
  band No.  band energies     occupation
    244      -0.0795      2.00000
    245      -0.0368      2.00000
    246       0.0147      2.00000
    247       0.2420      2.00000
    248       0.2817      2.00000
    249       0.7928      2.00000
    250       2.9328      0.00000
    251       3.0561      0.00000
    252       3.1077      0.00000
    253       3.2640      0.00000
    254       3.4010      0.00000
    255       3.5346      0.00000
```

Pattern 3, reversed: 26 cycles, energy −1213.1490 eV, root mean square force 0.703 eV/Å.

```
 k-point     2 :      -0.3333   -0.3333    0.0000
  band No.  band energies     occupation
    244      -0.3877      2.00000
    245      -0.3101      2.00000
    246      -0.1448      2.00000
    247       0.3958      2.00000
    248       0.4638      2.00000
    249       0.6759      2.00000
    250       2.9400      0.00000
    251       3.1641      0.00000
    252       3.2689      0.00000
    253       3.3037      0.00000
    254       3.4013      0.00000
    255       3.5093      0.00000
 k-point     3 :      -0.3333    0.3333   -0.3333
  band No.  band energies     occupation
    244      -0.3750      2.00000
    245      -0.3389      2.00000
    246      -0.1361      2.00000
    247       0.4053      2.00000
    248       0.4511      2.00000
    249       0.6717      2.00000
    250       2.8996      0.00000
    251       3.0531      0.00000
    252       3.2060      0.00000
    253       3.3015      0.00000
    254       3.4586      0.00000
    255       3.4921      0.00000
```

| Pattern | Separation, forward (eV) | Reversed (eV) | Their mean (eV) | Less that at rest (meV) | Valence edge's shift (meV) | Conduction edge's shift (meV) |
| --- | --- | --- | --- | --- | --- | --- |
| 1 | 2.4881 | 2.5351 | 2.5116 | −71.6 | +16.0 | −55.6 |
| 2 | 2.2920 | 2.4656 | 2.3788 | −204.4 | +159.0 | −45.5 |
| 3 | 2.4924 | 2.3878 | 2.4401 | −143.2 | +34.8 | −108.4 |

The mean shift of the gap is −139.7 meV, with a standard error of 38.4 meV over the 3 patterns.

### The small supercell, of 45 atoms

At rest its 166 electrons fill 83 bands. VASP's settings, its cycles and its levels round the gap were:

```
ENCUT = 500
EDIFF = 1.35e-05
NBANDS = 124
ISMEAR = 0
SIGMA = 0.02
METAGGA = R2SCAN
LUSE_VDW = True
BPARAM = 11.95
CPARAM = 0.0093
ISYM = -1
```

```
       N       E                     dE             d eps       ncg     rms          rms(c)
DAV:   1    -0.408650706900E+03   -0.40865E+03   -0.51419E+00  1035   0.101E+01    0.168E+01
DAV:   2    -0.408613911214E+03    0.36796E-01   -0.50225E-01  1485   0.481E+00    0.165E+01
DAV:   3    -0.408596875093E+03    0.17036E-01   -0.11031E-01  1560   0.185E+00    0.852E+00
DAV:   4    -0.408594476355E+03    0.23987E-02   -0.48024E-02  1365   0.990E-01    0.642E+00
DAV:   5    -0.408594549085E+03   -0.72730E-04   -0.13930E-02  1275   0.495E-01    0.251E+00
DAV:   6    -0.408594404166E+03    0.14492E-03   -0.10103E-02  1590   0.425E-01    0.397E+00
DAV:   7    -0.408594180719E+03    0.22345E-03   -0.17017E-03  1305   0.180E-01    0.215E+00
DAV:   8    -0.408594194210E+03   -0.13491E-04   -0.89849E-04  1575   0.109E-01    0.281E-01
DAV:   9    -0.408594171653E+03    0.22557E-04   -0.37034E-04  1350   0.121E-01    0.101E+00
DAV:  10    -0.408594154805E+03    0.16848E-04   -0.13127E-04  1170   0.801E-02    0.264E-01
DAV:  11    -0.408594165143E+03   -0.10338E-04   -0.87298E-05  1095   0.372E-02    0.313E-01
DAV:  12    -0.408594160889E+03    0.42537E-05   -0.15721E-05   630   0.282E-02
   1 F= -.40859416E+03 E0= -.40859416E+03  d E =-.110321E-51
```

```
 k-point     2 :      -0.3333    0.0000    0.3333
  band No.  band energies     occupation
     78      -1.0170      2.00000
     79      -0.9083      2.00000
     80      -0.8433      2.00000
     81      -0.5882      2.00000
     82      -0.3264      2.00000
     83       0.4782      2.00000
     84       3.3223      0.00000
     85       3.5396      0.00000
     86       3.7550      0.00000
     87       4.0238      0.00000
     88       4.1704      0.00000
     89       4.3060      0.00000
 k-point     3 :       0.0000    0.3333    0.0000
  band No.  band energies     occupation
     78      -1.0775      2.00000
     79      -0.9385      2.00000
     80      -0.9122      2.00000
     81      -0.7265      2.00000
     82      -0.4221      2.00000
     83       0.4016      2.00000
     84       3.0205      0.00000
     85       3.1328      0.00000
     86       4.1575      0.00000
     87       4.3802      0.00000
     88       4.5929      0.00000
     89       4.6353      0.00000
```

In the supercell's zone the valence edge lies at (−0.333, 0, 0.333), and the conduction edge at (0, 0.333, 0). The gap at rest is 3.0205 − 0.4782 = 2.5423 eV, the energy is −408.5942 eV, and the root mean square force 0.010 eV/Å.

Vibrations mix levels that are closer than a phonon's energy, which here reaches 256 meV. So each edge is followed as the mean of a group of levels, cut off at the widest spacing that starts within 100 meV of the edge and ends beyond 35 meV. That is one level for the valence edge, at 0.4782 eV, and one level for the conduction edge, at 3.0205 eV. Their separation at rest is 2.5423 eV, and its change is taken as the gap's shift.

#### Small supercell at 300 K

Pattern 1, forward: 12 cycles, energy −404.8402 eV, root mean square force 0.710 eV/Å.

```
 k-point     2 :      -0.3333    0.0000    0.3333
  band No.  band energies     occupation
     78      -0.9733      2.00000
     79      -0.8819      2.00000
     80      -0.7517      2.00000
     81      -0.6382      2.00000
     82      -0.0266      2.00000
     83       0.9547      2.00000
     84       3.2494      0.00000
     85       3.3750      0.00000
     86       3.6371      0.00000
     87       3.8084      0.00000
     88       4.0178      0.00000
     89       4.2433      0.00000
 k-point     3 :       0.0000    0.3333    0.0000
  band No.  band energies     occupation
     78      -1.0292      2.00000
     79      -0.8912      2.00000
     80      -0.8387      2.00000
     81      -0.6747      2.00000
     82      -0.0610      2.00000
     83       0.9093      2.00000
     84       2.9750      0.00000
     85       3.1235      0.00000
     86       3.9248      0.00000
     87       4.1463      0.00000
     88       4.3479      0.00000
     89       4.4788      0.00000
```

Pattern 1, reversed: 14 cycles, energy −404.5162 eV, root mean square force 0.708 eV/Å.

```
 k-point     2 :      -0.3333    0.0000    0.3333
  band No.  band energies     occupation
     78      -0.8588      2.00000
     79      -0.7100      2.00000
     80      -0.6175      2.00000
     81      -0.4313      2.00000
     82      -0.2853      2.00000
     83       0.3478      2.00000
     84       3.0576      0.00000
     85       3.3972      0.00000
     86       3.6874      0.00000
     87       3.7569      0.00000
     88       3.9579      0.00000
     89       4.2238      0.00000
 k-point     3 :       0.0000    0.3333    0.0000
  band No.  band energies     occupation
     78      -0.8140      2.00000
     79      -0.7867      2.00000
     80      -0.6048      2.00000
     81      -0.4882      2.00000
     82      -0.3383      2.00000
     83       0.0032      2.00000
     84       2.8977      0.00000
     85       3.0952      0.00000
     86       3.6435      0.00000
     87       4.0009      0.00000
     88       4.2129      0.00000
     89       4.4268      0.00000
```

Pattern 2, forward: 12 cycles, energy −405.1998 eV, root mean square force 0.561 eV/Å.

```
 k-point     2 :      -0.3333    0.0000    0.3333
  band No.  band energies     occupation
     78      -0.8116      2.00000
     79      -0.7403      2.00000
     80      -0.6656      2.00000
     81      -0.3184      2.00000
     82      -0.1688      2.00000
     83       0.3676      2.00000
     84       3.1891      0.00000
     85       3.4563      0.00000
     86       3.7061      0.00000
     87       3.8344      0.00000
     88       3.9883      0.00000
     89       4.1264      0.00000
 k-point     3 :       0.0000    0.3333    0.0000
  band No.  band energies     occupation
     78      -0.9136      2.00000
     79      -0.8351      2.00000
     80      -0.7072      2.00000
     81      -0.4038      2.00000
     82      -0.2230      2.00000
     83       0.2497      2.00000
     84       2.9544      0.00000
     85       3.1730      0.00000
     86       3.9557      0.00000
     87       4.1255      0.00000
     88       4.2814      0.00000
     89       4.4010      0.00000
```

Pattern 2, reversed: 17 cycles, energy −404.9655 eV, root mean square force 0.688 eV/Å.

```
 k-point     2 :      -0.3333    0.0000    0.3333
  band No.  band energies     occupation
     78      -0.9495      2.00000
     79      -0.6752      2.00000
     80      -0.6334      2.00000
     81      -0.4800      2.00000
     82      -0.1725      2.00000
     83       0.5239      2.00000
     84       3.3259      0.00000
     85       3.4556      0.00000
     86       3.5843      0.00000
     87       3.9119      0.00000
     88       4.0693      0.00000
     89       4.1724      0.00000
 k-point     3 :       0.0000    0.3333    0.0000
  band No.  band energies     occupation
     78      -0.9594      2.00000
     79      -0.7875      2.00000
     80      -0.7222      2.00000
     81      -0.4759      2.00000
     82      -0.3115      2.00000
     83       0.4825      2.00000
     84       3.0725      0.00000
     85       3.1605      0.00000
     86       4.0022      0.00000
     87       4.1391      0.00000
     88       4.3531      0.00000
     89       4.5360      0.00000
```

| Pattern | Separation, forward (eV) | Reversed (eV) | Their mean (eV) | Less that at rest (meV) | Valence edge's shift (meV) | Conduction edge's shift (meV) |
| --- | --- | --- | --- | --- | --- | --- |
| 1 | 2.0203 | 2.5499 | 2.2851 | −257.2 | +173.0 | −84.2 |
| 2 | 2.5868 | 2.5486 | 2.5677 | +25.4 | −32.5 | −7.1 |

The mean shift of the gap is −115.9 meV, with a standard error of 141.3 meV over the 2 patterns.

### Wider groups of levels

Displacements also make the edge's levels repel those a little further out. That narrows the gap in the real crystal too, but a supercell holds only a few of those levels, and one that happens to lie close can push far too hard. In a flat band the outermost level is also just that of the site which the displacements favour most. The mean of a wider group, cut off at the widest spacing between 0.15 and 0.35 eV from the edge, has none of these effects among its own levels, real or not, though it keeps those with deeper ones, and may take in other bands that move differently. Its difference from the edge's own shift is counted as an error. In the main supercell the wide groups have 3 and 2 of the valence and conduction levels, whose means lie 2.6397 eV apart at rest. In the small supercell the wide groups have 1 and 2 of the valence and conduction levels, whose means lie 2.5984 eV apart at rest.

| Supercell | T (K) | Pattern | Separation, forward (eV) | Reversed (eV) | Their mean less that at rest (meV) |
| --- | --- | --- | --- | --- | --- |
| Main | 0 | 1 | 2.5473 | 2.5722 | −79.9 |
| Main | 0 | 2 | 2.4143 | 2.5501 | −157.5 |
| Main | 0 | 3 | 2.5424 | 2.4934 | −121.8 |
| Main | 150 | 1 | 2.5498 | 2.6038 | −62.9 |
| Main | 150 | 2 | 2.4126 | 2.5408 | −163.0 |
| Main | 150 | 3 | 2.5649 | 2.4784 | −118.1 |
| Main | 300 | 1 | 2.5436 | 2.5747 | −80.6 |
| Main | 300 | 2 | 2.3970 | 2.5042 | −189.1 |
| Main | 300 | 3 | 2.5540 | 2.4645 | −130.4 |
| Small | 300 | 1 | 2.0945 | 2.6487 | −226.8 |
| Small | 300 | 2 | 2.6961 | 2.5926 | +45.9 |

### The amplitudes against DFT's forces

The displaced supercells also test the amplitudes. DFT's forces F do the work W = −F·u against the displacements u, which for harmonic motion is twice the energy E above rest. So 2E − W/2 is the quadratic part of DFT's energy, which should equal the potential's harmonic energy, and W/2 − E is the quartic part.

| T (K) | Pattern | Potential's harmonic energy (eV) | E, mean of the pair (eV) | W, mean of the pair (eV) | Quadratic part (eV) | Quartic part (eV) |
| --- | --- | --- | --- | --- | --- | --- |
| 0 | 1 | 8.082 | 8.590 | 17.520 | 8.421 | 0.169 |
| 0 | 2 | 8.082 | 8.551 | 17.401 | 8.403 | 0.149 |
| 0 | 3 | 8.082 | 8.715 | 17.809 | 8.525 | 0.190 |
| 150 | 1 | 8.632 | 9.398 | 19.281 | 9.156 | 0.242 |
| 150 | 2 | 8.632 | 9.319 | 19.101 | 9.087 | 0.232 |
| 150 | 3 | 8.632 | 9.743 | 20.296 | 9.337 | 0.405 |
| 300 | 1 | 9.804 | 11.108 | 23.102 | 10.664 | 0.444 |
| 300 | 2 | 9.804 | 11.048 | 23.168 | 10.513 | 0.535 |
| 300 | 3 | 9.804 | 11.879 | 25.541 | 10.988 | 0.892 |

The mean work over twice the potential's mean harmonic energy is r = 1.087 at 0 K, r = 1.133 at 150 K and r = 1.221 at 300 K. A ratio above 1, from either part, means that DFT's own amplitudes would be smaller. Their squares, and with them the shift, go as 1/√r at 0 K and nearer to 1/r when warm.

### Polar waves longer than the supercell

A periodic supercell holds no wave longer than itself, and so misses the long-range field of those longitudinal optical phonons, which binds a free electron and a free hole. That part is added by Fröhlich's model, to lowest order, over a sphere of wave vectors with the volume of the supercell's zone. Its radius is q = (6π²/1994)^(1/3) = 0.3097 Å⁻¹. A phonon of energy ħω and strength s moves an edge of mass m into the gap by s (e²k/π) [(n + 1) arctan(q/k) + (n/2) ln|(q − k)/(q + k)|], where k = √(2mω/ħ), n is its Bose occupation and e² = 14.400 eV Å. The second term, for absorption, works against the first, so this part need not grow on warming. Its singularity at q = k is rounded off over a tenth of k.

The phonons and strengths are the poles of the inverse of the direction-averaged permittivity, from this structure's Born charges, modes at Γ and electronic permittivity, ε∞ = 3.471. Those three are taken from the calculation of the permittivity and Born charges, by perturbation theory and finite displacements. The strengths add up to 0.1616, which is 1/ε∞ less the inverse of the static permittivity. The bands' curvatures are second differences of VASP's r²SCAN levels in the relaxed structure, at each edge and 0.05 Å⁻¹ to either side of it:

| Inverse mass (1/mₑ) | Along x | Along y | Along z |
| --- | --- | --- | --- |
| Holes | 0.089 | 0.451 | 0.073 |
| Electrons | 1.407 | −0.058 | 0.357 |

The masses are the inverses of these, and are capped at 50 electron masses. An inverse mass under 0.1 means that the level moves by under 1 meV over that step, or the wrong way, so it shows little more than that the band is flat there. The formula is averaged over 400 directions d, along each of which the inverse mass is the sum of d²/m over x, y and z.

| Phonon (meV) | Strength s | Hole at 0 K (meV) | Electron at 0 K (meV) | Hole at 150 K (meV) | Electron at 150 K (meV) | Hole at 300 K (meV) | Electron at 300 K (meV) |
| --- | --- | --- | --- | --- | --- | --- | --- |
| 3.73 | 0.0024 | 1.1 | 0.8 | 3.8 | 2.7 | 6.8 | 4.9 |
| 4.03 | 0.0028 | 1.4 | 0.9 | 4.2 | 3.1 | 7.6 | 5.5 |
| 4.23 | 0.0027 | 1.3 | 0.9 | 3.9 | 2.8 | 6.9 | 5.0 |
| 5.03 | 0.0008 | 0.4 | 0.3 | 1.1 | 0.8 | 2.0 | 1.4 |
| 5.34 | 0.0006 | 0.3 | 0.2 | 0.7 | 0.5 | 1.2 | 0.9 |
| 5.64 | 0.0006 | 0.3 | 0.2 | 0.7 | 0.5 | 1.2 | 0.9 |
| 5.87 | 0.0051 | 2.8 | 2.0 | 6.4 | 4.7 | 10.8 | 8.0 |
| 6.27 | 0.0016 | 0.9 | 0.6 | 1.9 | 1.4 | 3.2 | 2.4 |
| 6.48 | 0.0012 | 0.7 | 0.5 | 1.5 | 1.1 | 2.5 | 1.8 |
| 6.72 | 0.0003 | 0.2 | 0.1 | 0.4 | 0.3 | 0.6 | 0.4 |
| 7.00 | 0.0006 | 0.3 | 0.2 | 0.7 | 0.5 | 1.1 | 0.8 |
| 7.20 | 0.0028 | 1.7 | 1.2 | 3.2 | 2.4 | 5.3 | 4.0 |
| 7.34 | 0.0006 | 0.4 | 0.3 | 0.7 | 0.5 | 1.2 | 0.9 |
| 8.13 | 0.0002 | 0.2 | 0.1 | 0.3 | 0.2 | 0.4 | 0.3 |
| 8.25 | 0.0004 | 0.2 | 0.2 | 0.4 | 0.3 | 0.6 | 0.5 |
| 8.49 | 0.0002 | 0.1 | 0.1 | 0.2 | 0.2 | 0.3 | 0.3 |
| 9.03 | 0.0003 | 0.2 | 0.1 | 0.3 | 0.2 | 0.5 | 0.4 |
| 9.32 | 0.0059 | 3.9 | 2.7 | 6.1 | 4.6 | 9.3 | 7.2 |
| 10.33 | 0.0020 | 1.4 | 1.0 | 2.0 | 1.5 | 3.0 | 2.3 |
| 11.24 | 0.0010 | 0.7 | 0.5 | 1.0 | 0.7 | 1.4 | 1.1 |
| 11.43 | 0.0006 | 0.4 | 0.3 | 0.6 | 0.4 | 0.8 | 0.6 |
| 12.04 | 0.0026 | 1.9 | 1.3 | 2.5 | 1.9 | 3.5 | 2.8 |
| 13.35 | 0.0006 | 0.4 | 0.3 | 0.5 | 0.4 | 0.7 | 0.6 |
| 14.19 | 0.0002 | 0.2 | 0.1 | 0.2 | 0.2 | 0.3 | 0.2 |
| 14.68 | 0.0036 | 2.8 | 2.0 | 3.3 | 2.6 | 4.4 | 3.6 |
| 17.43 | 0.0007 | 0.6 | 0.4 | 0.7 | 0.5 | 0.8 | 0.7 |
| 17.57 | 0.0007 | 0.5 | 0.4 | 0.6 | 0.5 | 0.7 | 0.6 |
| 17.89 | 0.0004 | 0.3 | 0.2 | 0.3 | 0.3 | 0.4 | 0.4 |
| 19.01 | 0.0004 | 0.3 | 0.2 | 0.4 | 0.3 | 0.4 | 0.4 |
| 20.09 | 0.0012 | 1.0 | 0.8 | 1.1 | 0.9 | 1.2 | 1.1 |
| 20.24 | 0.0010 | 0.8 | 0.6 | 0.9 | 0.7 | 1.0 | 0.9 |
| 20.47 | 0.0003 | 0.3 | 0.2 | 0.3 | 0.2 | 0.3 | 0.3 |
| 20.95 | 0.0009 | 0.8 | 0.6 | 0.8 | 0.6 | 0.9 | 0.8 |
| 21.08 | 0.0003 | 0.3 | 0.2 | 0.3 | 0.2 | 0.3 | 0.3 |
| 22.74 | 0.0002 | 0.1 | 0.1 | 0.1 | 0.1 | 0.2 | 0.1 |
| 24.66 | 0.0004 | 0.4 | 0.3 | 0.4 | 0.3 | 0.4 | 0.4 |
| 26.07 | 0.0007 | 0.6 | 0.5 | 0.6 | 0.5 | 0.6 | 0.6 |
| 30.39 | 0.0033 | 3.1 | 2.3 | 3.0 | 2.4 | 2.9 | 2.8 |
| 31.63 | 0.0001 | 0.1 | 0.1 | 0.1 | 0.1 | 0.1 | 0.1 |
| 39.00 | 0.0005 | 0.5 | 0.4 | 0.5 | 0.4 | 0.5 | 0.5 |
| 46.77 | 0.0003 | 0.3 | 0.2 | 0.3 | 0.2 | 0.3 | 0.3 |
| 47.36 | 0.0001 | 0.1 | 0.1 | 0.1 | 0.1 | 0.1 | 0.1 |
| 53.71 | 0.0004 | 0.5 | 0.4 | 0.5 | 0.4 | 0.4 | 0.4 |
| 58.50 | 0.0009 | 1.0 | 0.8 | 1.0 | 0.8 | 1.0 | 0.8 |
| 62.12 | 0.0038 | 4.1 | 3.3 | 4.1 | 3.3 | 4.0 | 3.3 |
| 63.32 | 0.0003 | 0.3 | 0.3 | 0.3 | 0.3 | 0.3 | 0.3 |
| 65.43 | 0.0005 | 0.6 | 0.5 | 0.6 | 0.5 | 0.6 | 0.5 |
| 66.56 | 0.0014 | 1.6 | 1.3 | 1.6 | 1.3 | 1.5 | 1.3 |
| 68.02 | 0.0006 | 0.6 | 0.5 | 0.6 | 0.5 | 0.6 | 0.5 |
| 70.13 | 0.0001 | 0.1 | 0.1 | 0.1 | 0.1 | 0.1 | 0.1 |
| 71.38 | 0.0005 | 0.6 | 0.5 | 0.6 | 0.5 | 0.6 | 0.5 |
| 73.32 | 0.0017 | 1.9 | 1.5 | 1.9 | 1.5 | 1.8 | 1.5 |
| 74.91 | 0.0008 | 0.9 | 0.8 | 0.9 | 0.8 | 0.9 | 0.8 |
| 79.13 | 0.0003 | 0.4 | 0.3 | 0.4 | 0.3 | 0.4 | 0.3 |
| 82.49 | 0.0006 | 0.7 | 0.6 | 0.7 | 0.6 | 0.7 | 0.6 |
| 86.29 | 0.0043 | 5.0 | 4.1 | 4.9 | 4.1 | 4.9 | 4.1 |
| 92.94 | 0.0014 | 1.6 | 1.4 | 1.6 | 1.4 | 1.6 | 1.4 |
| 93.87 | 0.0005 | 0.6 | 0.5 | 0.6 | 0.5 | 0.6 | 0.5 |
| 97.08 | 0.0011 | 1.3 | 1.1 | 1.3 | 1.1 | 1.3 | 1.1 |
| 98.55 | 0.0024 | 2.9 | 2.4 | 2.8 | 2.4 | 2.8 | 2.4 |
| 98.82 | 0.0008 | 0.9 | 0.8 | 0.9 | 0.8 | 0.9 | 0.8 |
| 99.34 | 0.0014 | 1.6 | 1.4 | 1.6 | 1.4 | 1.6 | 1.4 |
| 101.13 | 0.0001 | 0.2 | 0.1 | 0.2 | 0.1 | 0.2 | 0.1 |
| 102.07 | 0.0004 | 0.4 | 0.4 | 0.4 | 0.4 | 0.4 | 0.4 |
| 102.87 | 0.0026 | 3.0 | 2.5 | 3.0 | 2.5 | 3.0 | 2.5 |
| 105.82 | 0.0007 | 0.8 | 0.7 | 0.8 | 0.7 | 0.8 | 0.7 |
| 109.23 | 0.0025 | 3.0 | 2.5 | 3.0 | 2.5 | 3.0 | 2.5 |
| 111.43 | 0.0001 | 0.2 | 0.1 | 0.2 | 0.1 | 0.2 | 0.1 |
| 112.46 | 0.0016 | 2.0 | 1.7 | 2.0 | 1.7 | 2.0 | 1.6 |
| 114.63 | 0.0030 | 3.7 | 3.1 | 3.7 | 3.1 | 3.6 | 3.1 |
| 115.92 | 0.0011 | 1.3 | 1.1 | 1.3 | 1.1 | 1.3 | 1.1 |
| 116.55 | 0.0013 | 1.6 | 1.4 | 1.6 | 1.4 | 1.6 | 1.4 |
| 118.50 | 0.0030 | 3.6 | 3.1 | 3.6 | 3.1 | 3.6 | 3.0 |
| 120.01 | 0.0003 | 0.4 | 0.3 | 0.4 | 0.3 | 0.4 | 0.3 |
| 121.24 | 0.0006 | 0.8 | 0.7 | 0.8 | 0.7 | 0.8 | 0.7 |
| 122.14 | 0.0009 | 1.1 | 0.9 | 1.1 | 0.9 | 1.1 | 0.9 |
| 122.73 | 0.0009 | 1.1 | 0.9 | 1.1 | 0.9 | 1.1 | 0.9 |
| 126.49 | 0.0005 | 0.6 | 0.5 | 0.6 | 0.5 | 0.6 | 0.5 |
| 129.00 | 0.0078 | 9.5 | 8.1 | 9.5 | 8.1 | 9.5 | 8.1 |
| 133.68 | 0.0066 | 8.1 | 6.9 | 8.1 | 6.9 | 8.1 | 6.9 |
| 134.91 | 0.0038 | 4.7 | 4.0 | 4.7 | 4.0 | 4.7 | 4.0 |
| 135.86 | 0.0005 | 0.6 | 0.5 | 0.6 | 0.5 | 0.6 | 0.5 |
| 136.27 | 0.0029 | 3.5 | 3.0 | 3.5 | 3.0 | 3.5 | 3.0 |
| 137.71 | 0.0011 | 1.4 | 1.2 | 1.4 | 1.2 | 1.4 | 1.2 |
| 137.97 | 0.0004 | 0.5 | 0.5 | 0.5 | 0.5 | 0.5 | 0.5 |
| 138.34 | 0.0020 | 2.4 | 2.1 | 2.4 | 2.1 | 2.4 | 2.1 |
| 138.64 | 0.0003 | 0.4 | 0.3 | 0.4 | 0.3 | 0.4 | 0.3 |
| 139.60 | 0.0108 | 13.4 | 11.4 | 13.4 | 11.4 | 13.3 | 11.4 |
| 141.14 | 0.0014 | 1.7 | 1.5 | 1.7 | 1.5 | 1.7 | 1.5 |
| 143.59 | 0.0025 | 3.1 | 2.7 | 3.1 | 2.7 | 3.1 | 2.7 |
| 145.58 | 0.0117 | 14.5 | 12.5 | 14.5 | 12.5 | 14.5 | 12.5 |
| 147.12 | 0.0006 | 0.8 | 0.7 | 0.8 | 0.7 | 0.8 | 0.7 |
| 150.07 | 0.0029 | 3.6 | 3.1 | 3.6 | 3.1 | 3.6 | 3.1 |
| 151.17 | 0.0007 | 0.8 | 0.7 | 0.8 | 0.7 | 0.8 | 0.7 |
| 155.08 | 0.0001 | 0.1 | 0.1 | 0.1 | 0.1 | 0.1 | 0.1 |
| 159.24 | 0.0012 | 1.4 | 1.2 | 1.4 | 1.2 | 1.4 | 1.2 |
| 161.57 | 0.0002 | 0.3 | 0.2 | 0.3 | 0.2 | 0.3 | 0.2 |
| 164.92 | 0.0002 | 0.3 | 0.2 | 0.3 | 0.2 | 0.3 | 0.2 |
| 169.23 | 0.0030 | 3.8 | 3.3 | 3.8 | 3.3 | 3.8 | 3.3 |
| 173.74 | 0.0011 | 1.3 | 1.2 | 1.3 | 1.2 | 1.3 | 1.2 |
| 204.40 | 0.0016 | 2.1 | 1.8 | 2.1 | 1.8 | 2.1 | 1.8 |
| 223.08 | 0.0002 | 0.3 | 0.3 | 0.3 | 0.3 | 0.3 | 0.3 |
| 224.38 | 0.0012 | 1.5 | 1.4 | 1.5 | 1.4 | 1.5 | 1.4 |
| 225.72 | 0.0019 | 2.4 | 2.2 | 2.4 | 2.2 | 2.4 | 2.2 |
| Sum | 0.1616 | 168.2 | 137.8 | 191.0 | 155.9 | 219.9 | 180.3 |

Both edges move into the gap, so its shift is minus their sum. A band isn't parabolic over the whole sphere, so the sum is repeated with every mass halved and doubled, and the larger change is its error bar.

| T (K) | Shift of the gap (meV) | With the masses halved | Doubled | Error bar |
| --- | --- | --- | --- | --- |
| 0 | −305.9 | −262.3 | −345.1 | 43.7 |
| 150 | −346.9 | −298.3 | −383.6 | 48.7 |
| 300 | −400.1 | −346.9 | −430.8 | 53.2 |

Fröhlich's coupling constant, the sum of s e²k/2ħω averaged over directions, is 7.91 for holes and 5.23 for electrons with these masses. The carriers' calculation uses its own bands' thermally averaged masses and one effective phonon, so its constants differ.

### Thermal expansion

The supercells keep the static lattice. In the calculation of compression and biaxial strain, VASP's relaxations under pressure changed this polymorph's gap by dE/d ln V = −1.08 eV. The calculation of thermal expansion and heat capacity works to first order in the phonons' Grüneisen tensors, in the structure search's learned potential, which isn't PET-MAD. It gave the volume's expansion coefficient, in 10⁻⁶/K, as 37.2 at 100 K, 48.9 at 200 K and 57.2 at 300 K. That is joined by straight lines from zero at 0 K and integrated. This leaves out the expansion by zero-point motion, and takes the cell to swell in the shape in which it shrinks under pressure.

| T (K) | ΔV/V | Shift of the gap (meV) |
| --- | --- | --- |
| 150 | 0.00387 | −1.08 eV × 0.00387 = −4.2 |
| 300 | 0.01147 | −1.08 eV × 0.01147 = −12.4 |

### Error bars and the sum

The sampling error is the standard error over the patterns. The error from the choice of levels is the difference from the wide groups' mean shifts, of −119.7 meV at 0 K, −114.6 meV at 150 K and −133.3 meV at 300 K. The error from the size is the difference between the two supercells' wide groups at 300 K, |−133.3 − (−90.5)| = 42.9 meV, or that difference's standard error of 139.9 meV if it is more. It includes the smaller supercell's sampling noise and its coarser sum over the electrons' wave vectors, and tests no direction in which the two are equally long. At another temperature it is multiplied by the ratio of the wide groups' shifts, capped at 2. The error from the amplitudes is the shift times |1/√r − 1| at 0 K, and times |1/r − 1| above.

| T (K) | Sampling (meV) | Choice of levels (meV) | Supercell's size, by the wider groups (meV) | Amplitudes (meV) | In quadrature (meV) | DFT's restoring work over the harmonic one |
| --- | --- | --- | --- | --- | --- | --- |
| 0 | 26.6 | 6.3 | 125.6 | 5.2 | 128.7 | 1.09 |
| 150 | 33.8 | 7.0 | 120.3 | 14.3 | 126.0 | 1.13 |
| 300 | 38.4 | 6.4 | 139.9 | 25.3 | 147.4 | 1.22 |

The parts add up as follows, and their bars in quadrature.

| T (K) | In the supercell (meV) | By longer polar waves (meV) | By expansion (meV) | In all (meV) |
| --- | --- | --- | --- | --- |
| 0 | −126 ± 129 | −306 ± 44 | 0 | −432 ± 136 |
| 150 | −122 ± 126 | −347 ± 49 | −4 | −473 ± 135 |
| 300 | −140 ± 147 | −400 ± 53 | −12 | −552 ± 157 |

Between 150 and 300 K the slope is (−552 − (−473))/150 = −0.527 meV/K. The patterns' own slopes in the supercell are −0.084, −0.196 and −0.081 meV/K, with a standard error of 0.038. The errors from the levels, the size and the amplitudes change between those temperatures by 0.004, 0.131 and 0.073 meV/K, and all four in quadrature give ±0.155 meV/K.

If one phonon of energy E did it all, the supercell's shift would be A coth(E/2kT). A least-squares fit to the three temperatures gives A = −123.5 meV and E = 72.5 meV, and misses by at most 2.8 meV. Fitted one at a time, the patterns give 96.8, 61.0 and 84.0 meV, a standard error of 10.5. Fitted in the same way, the wider groups of levels give 70.9. The supercell's mean phonon has 80.4 meV.

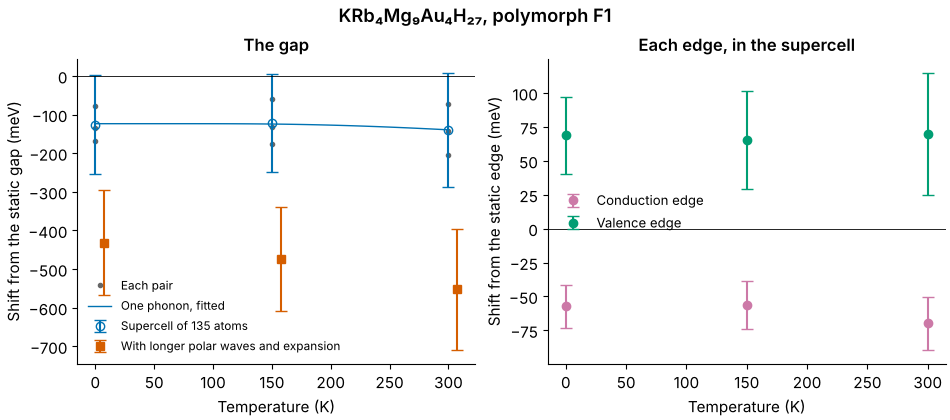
The gap's shift from its value with the atoms at rest, with its error bars (left), and each edge's shift in the main supercell, with its standard error (right). Points of one temperature are set a little apart.

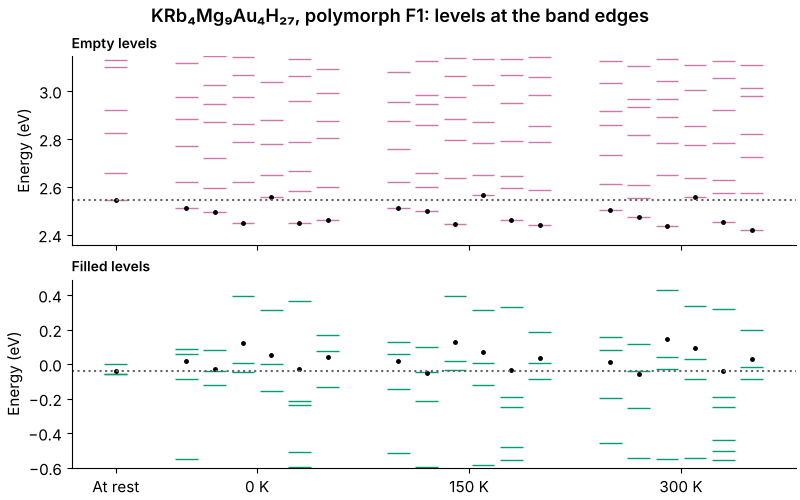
The levels at each band edge's wave vector in the main supercell, at rest and in each displaced arrangement that is used, measured from the highest filled level at rest. Black dots are the means that stand for the edges, and the dotted lines are those at rest.

### Limits

No bar covers the functional's error in the coupling, or the error of the expansion's part. Self-trapping and spin–orbit coupling are left out. Each edge is followed at one wave vector, and another may pass it.

6 of the supercell's 402 modes are imaginary or under 0.25 THz in the potential. They are given no amplitude, so their part of the harmonic shift is missing and no bar covers it.

The potential has no minimum at this structure, as relaxing moved its atoms by up to 1.17 Å. Its curvatures were taken at DFT's positions, where its forces reach 0.21 eV/Å, and no dynamics was run in it.

Fröhlich's coupling constant is 7.9 for holes and 5.2 for electrons, from the masses at the very edges and summed over all polar phonons (thermally averaged masses and one effective phonon, as used for mobility, give other values). The longer polar waves are taken only to lowest order, which no bar covers.

The longer polar waves' part is for a free electron and a free hole, and would be smaller for a bound pair. Its bar is from halving and doubling the masses.

The expansion by zero-point motion is left out.

Harmonic motion would pass 25 pm at 600 K, so no harmonic displacements were made above 300 K.

### Wall time and hardware

Phonons by finite displacements in PET-MAD, supercells of 135 and 45 atoms: 200 s of wall time on 16 virtual x86-64 CPUs (AMD EPYC), loading included
